# Simulated properties of Zn3Ga8Co, polymorph F2 (part 2 of 3)

Zn3Ga8Co is treated as an alloy, with no charges. A structure search gave the polymorphs and their orderings their names. Our DFT code, like VASP, is a plane-wave DFT code. These logs supplement a report on the compound, whose other calculations supply the inputs that aren't derived here.

F2-183, an ordering of polymorph F2, as partly relaxed in r²SCAN+rVV10 with no U, in fractional coordinates:
P1; a 6.412, b 10.846, c 12.092, α 69.4, β 84.6, γ 87.5
Zn 0.107 0.252 0.379
Zn 0.160 0.883 0.448
Zn 0.954 0.930 0.753
Zn 0.755 0.361 0.244
Zn 0.607 0.992 0.233
Zn 0.620 0.743 0.372
Zn 0.656 0.405 0.449
Zn 0.341 0.595 0.553
Zn 0.446 0.429 0.758
Zn 0.266 0.460 0.426
Zn 0.073 0.299 0.781
Zn 0.924 0.703 0.220
Ga 0.057 0.071 0.250
Ga 0.895 0.759 0.624
Ga 0.851 0.107 0.553
Ga 0.767 0.964 0.428
Ga 0.527 0.190 0.438
Ga 0.379 0.010 0.759
Ga 0.247 0.634 0.759
Ga 0.478 0.811 0.565
Ga 0.576 0.802 0.771
Ga 0.241 0.033 0.561
Ga 0.566 0.552 0.902
Ga 0.802 0.225 0.103
Ga 0.433 0.447 0.106
Ga 0.497 0.998 0.000
Ga 0.189 0.774 0.901
Ga 0.754 0.749 0.000
Ga 0.429 0.199 0.233
Ga 0.559 0.572 0.249
Ga 0.380 0.280 0.628
Ga 0.249 0.861 0.238
Ga 0.042 0.670 0.424
Ga 0.873 0.501 0.769
Ga 0.759 0.139 0.761
Ga 0.969 0.329 0.571
Ga 0.733 0.549 0.567
Ga 0.075 0.050 0.901
Ga 0.301 0.720 0.097
Ga 0.919 0.949 0.102
Ga 0.996 0.496 0.002
Ga 0.693 0.272 0.906
Ga 0.248 0.254 0.992
Ga 0.104 0.492 0.234
Co 0.899 0.683 0.844
Co 0.108 0.310 0.154
Co 0.410 0.181 0.842
Co 0.589 0.812 0.152
Zn has 7 to 10 neighbours at 2.46–2.95 Å (uncounted ones from 2.94); Ga has 2 to 9 neighbours at 2.30–2.98 Å (uncounted ones from 2.84); Co has 9 neighbours at 2.30–2.57 Å.

F2-567, an ordering of polymorph F2, as partly relaxed in r²SCAN+rVV10 with no U, in fractional coordinates:
P1; a 6.413, b 10.840, c 12.077, α 70.0, β 84.4, γ 87.3
Zn 0.062 0.069 0.241
Zn 0.159 0.906 0.446
Zn 0.906 0.758 0.625
Zn 0.845 0.096 0.557
Zn 0.955 0.927 0.754
Zn 0.241 0.633 0.760
Zn 0.499 0.998 0.004
Zn 0.425 0.198 0.226
Zn 0.389 0.256 0.623
Zn 0.461 0.432 0.746
Zn 0.030 0.693 0.435
Zn 0.744 0.545 0.565
Ga 0.106 0.230 0.372
Ga 0.773 0.960 0.428
Ga 0.739 0.357 0.240
Ga 0.537 0.179 0.430
Ga 0.373 0.002 0.776
Ga 0.469 0.831 0.568
Ga 0.585 0.805 0.768
Ga 0.240 0.044 0.571
Ga 0.557 0.557 0.895
Ga 0.810 0.221 0.094
Ga 0.425 0.441 0.096
Ga 0.191 0.765 0.901
Ga 0.752 0.755 0.001
Ga 0.617 0.994 0.230
Ga 0.628 0.740 0.381
Ga 0.543 0.568 0.244
Ga 0.646 0.400 0.449
Ga 0.344 0.611 0.555
Ga 0.248 0.467 0.435
Ga 0.253 0.857 0.247
Ga 0.873 0.511 0.762
Ga 0.741 0.134 0.760
Ga 0.963 0.318 0.569
Ga 0.087 0.311 0.772
Ga 0.059 0.061 0.897
Ga 0.315 0.739 0.089
Ga 0.931 0.946 0.099
Ga 0.988 0.496 0.998
Ga 0.684 0.274 0.901
Ga 0.259 0.239 0.009
Ga 0.125 0.494 0.231
Ga 0.938 0.698 0.230
Co 0.891 0.683 0.850
Co 0.087 0.316 0.157
Co 0.395 0.187 0.843
Co 0.605 0.803 0.167
Zn has 2 to 10 neighbours at 2.41–2.97 Å (uncounted ones from 2.89); Ga has 2 to 8 neighbours at 2.31–2.95 Å (uncounted ones from 2.80); Co has 9 neighbours at 2.31–2.56 Å.

A calculation below may use another cell or other axes, or relax the structure again.

## The vibrations under pressure: polymorph F2 of Zn3Ga8Co

### Ordering F2-183 (P1)

It stands for 85% of the polymorph at 300 K. Its modes are its own, so what follows isn't averaged with other orderings.

The modes are from r²SCAN+rVV10, in our DFT code. The log of the vibrations tells of the occupations.

Pressure shortens bonds and usually raises their frequencies, and a mode that falls instead may point to a coming distortion. The elastic constants and the atoms' shifts under strain, from strained cells, gave the cell and the atoms for a small pressure of each sign. Each of those cells then had its force constants calculated as the relaxed one had, by displacements of 0.015 Å in r²SCAN+rVV10, in our DFT code.

The relaxed cell was strained in each of the six ways, in both senses, with the atoms held at their fractional places. The stress in GPa, positive in tension, and the forces in eV/Å are from r²SCAN+rVV10 on a mesh of 6×4×4 k-points. Shears are engineering strains, and tensors are listed as xx, yy, zz, yz, xz and xy. Our DFT code returned:

```
strain xx +1%
stress 1.4186 0.5343 0.5464 0.0434 0.0144 -0.1170
Co1 0.02910 0.00225 0.02197
Co2 -0.00692 -0.00387 -0.02010
Co3 0.02358 0.01314 0.01796
Co4 -0.02175 -0.01143 -0.02048
Zn1 0.01725 -0.01544 0.00523
Zn2 -0.01273 0.00410 0.02178
Zn3 0.01983 -0.00720 0.00563
Zn4 0.02183 0.00370 -0.00913
Zn5 0.00719 -0.01676 -0.01074
Zn6 0.01535 -0.00982 -0.00255
Zn7 -0.03186 -0.00026 0.01230
Zn8 0.02362 0.00768 -0.01715
Zn9 0.02016 -0.00991 0.00951
Zn10 0.01358 -0.00604 0.01466
Zn11 0.02274 -0.01271 -0.00761
Zn12 -0.02896 0.00648 -0.00085
Ga1 -0.01252 0.01640 -0.00749
Ga2 -0.01365 0.01338 -0.00001
Ga3 0.01783 -0.00456 -0.01661
Ga4 0.02284 -0.01103 0.00509
Ga5 -0.02127 -0.00843 0.02869
Ga6 -0.01443 0.01039 0.01396
Ga7 -0.02217 -0.00449 0.00295
Ga8 0.01172 0.00530 -0.02481
Ga9 0.03482 -0.01187 -0.00866
Ga10 -0.02106 0.01263 -0.00592
Ga11 0.04442 0.00295 -0.04254
Ga12 0.06231 0.01166 0.03732
Ga13 -0.05169 -0.00347 0.04082
Ga14 0.00098 0.00048 -0.00027
Ga15 -0.07383 -0.00991 -0.03570
Ga16 0.00003 0.00446 0.00460
Ga17 -0.03441 0.00486 -0.00656
Ga18 -0.01343 0.02703 0.00055
Ga19 -0.01662 0.00427 0.00091
Ga20 0.02544 0.00176 -0.00891
Ga21 -0.00645 -0.02028 0.03696
Ga22 -0.01485 0.01188 0.01636
Ga23 -0.02078 -0.00232 0.01864
Ga24 0.01682 0.01542 -0.03007
Ga25 -0.02335 0.01131 -0.02319
Ga26 0.03556 -0.00169 -0.03929
Ga27 0.06488 0.00946 0.04060
Ga28 -0.04308 0.00274 0.03676
Ga29 0.00456 -0.00042 0.00111
Ga30 -0.06881 -0.00939 -0.03442
Ga31 0.01002 -0.00697 -0.00355
Ga32 0.00814 -0.01546 -0.01774

strain xx -1%
stress -1.5764 -0.5278 -0.5414 -0.0226 0.0448 0.0751
Co1 -0.02911 -0.01287 -0.01000
Co2 0.02053 0.00904 0.00208
Co3 -0.02666 -0.01117 -0.01217
Co4 0.02644 0.01249 0.00127
Zn1 -0.01419 0.01591 -0.00712
Zn2 0.00645 -0.00358 -0.02843
Zn3 -0.01908 0.01476 -0.01839
Zn4 -0.01956 -0.01095 0.00969
Zn5 -0.00727 0.01325 0.02315
Zn6 -0.00175 0.01080 -0.00211
Zn7 0.03473 0.00533 -0.01806
Zn8 -0.03715 -0.00721 0.02463
Zn9 -0.02515 0.00281 -0.02264
Zn10 -0.01708 0.01466 -0.02398
Zn11 -0.03082 0.01258 0.00443
Zn12 0.03979 -0.00767 0.00298
Ga1 0.02039 -0.01744 0.00526
Ga2 0.00750 -0.01803 -0.00260
Ga3 -0.03155 0.00037 0.02751
Ga4 -0.03201 0.00979 -0.01513
Ga5 0.00675 -0.00052 -0.02270
Ga6 0.01937 -0.00341 -0.01537
Ga7 0.01454 0.00856 -0.00871
Ga8 -0.00124 -0.01133 0.03191
Ga9 -0.03538 0.01014 0.00848
Ga10 0.03033 -0.01628 0.01357
Ga11 -0.03371 0.01152 0.03002
Ga12 -0.06666 -0.00462 -0.02678
Ga13 0.03588 -0.01111 -0.02824
Ga14 -0.00174 0.00289 0.00076
Ga15 0.06906 0.00382 0.03092
Ga16 0.00339 -0.00048 0.00124
Ga17 0.04178 -0.00426 0.00217
Ga18 0.02194 -0.01353 0.01568
Ga19 0.01744 -0.00407 0.00494
Ga20 -0.02571 -0.00921 0.01040
Ga21 -0.00607 0.01815 -0.03208
Ga22 0.03465 -0.00684 -0.02647
Ga23 0.01935 0.00583 -0.01526
Ga24 -0.00985 -0.00886 0.03096
Ga25 0.02642 -0.01220 0.03042
Ga26 -0.03599 0.00964 0.01775
Ga27 -0.07086 -0.00996 -0.03077
Ga28 0.03739 -0.01174 -0.01849
Ga29 0.00255 0.00576 0.00317
Ga30 0.06372 -0.00244 0.02976
Ga31 -0.00617 0.00122 0.00344
Ga32 -0.01563 0.02044 0.01889

strain yy +1%
stress 0.4956 1.6001 0.4918 -0.0236 0.0411 0.0296
Co1 -0.00387 -0.00436 0.01480
Co2 0.00399 -0.00417 -0.02099
Co3 -0.00873 0.00037 0.01764
Co4 -0.00081 -0.00398 -0.02398
Zn1 -0.01701 0.01833 -0.01190
Zn2 -0.00884 -0.00765 0.00345
Zn3 -0.01953 0.01113 0.01048
Zn4 -0.00281 -0.00732 -0.01665
Zn5 -0.01816 -0.01125 -0.00566
Zn6 -0.00486 0.00719 -0.01048
Zn7 -0.00005 -0.01468 0.01197
Zn8 0.00089 0.01711 -0.00359
Zn9 -0.02293 0.00066 -0.00022
Zn10 -0.00124 0.03073 0.01212
Zn11 -0.01760 0.00511 0.02039
Zn12 0.00638 -0.00444 -0.02363
Ga1 0.02422 -0.00748 -0.01901
Ga2 0.01046 -0.01656 0.01212
Ga3 0.00000 0.01787 -0.01048
Ga4 0.00268 0.01894 0.02435
Ga5 0.03064 0.02268 0.02219
Ga6 0.03055 0.02131 0.01908
Ga7 0.00414 0.00339 0.01719
Ga8 -0.02226 -0.02681 -0.01571
Ga9 -0.01115 0.00252 0.02551
Ga10 -0.00664 -0.02959 -0.03238
Ga11 0.01922 0.03440 -0.04371
Ga12 0.02503 0.04290 0.04978
Ga13 -0.02071 -0.03285 0.04470
Ga14 0.00173 -0.00331 0.00307
Ga15 -0.02556 -0.04437 -0.04888
Ga16 -0.00018 -0.00125 0.00265
Ga17 0.00562 0.00126 -0.03195
Ga18 0.02317 0.00638 -0.00325
Ga19 0.01948 0.00345 0.01701
Ga20 -0.01184 -0.01492 -0.01582
Ga21 0.02926 0.02672 0.01650
Ga22 0.03495 0.01450 0.01582
Ga23 0.01096 0.01235 0.01637
Ga24 -0.03303 -0.02972 -0.01581
Ga25 -0.00781 -0.02633 -0.02251
Ga26 0.00710 0.03902 -0.05083
Ga27 0.02510 0.03855 0.05131
Ga28 -0.00894 -0.04096 0.05124
Ga29 0.00566 0.00116 0.00559
Ga30 -0.02305 -0.04535 -0.05245
Ga31 0.00112 -0.00765 -0.00107
Ga32 -0.02475 -0.01303 -0.00436

strain yy -1%
stress -0.5685 -1.6902 -0.4868 0.0400 0.0147 -0.0820
Co1 0.00423 -0.00188 -0.00197
Co2 0.01169 0.00657 0.00083
Co3 0.00896 0.00433 -0.00956
Co4 0.00276 0.00374 0.00295
Zn1 0.02311 -0.02173 0.01089
Zn2 0.00191 0.01150 -0.01049
Zn3 0.02584 -0.00354 -0.02541
Zn4 0.01158 -0.00095 0.01712
Zn5 0.02325 0.00552 0.01928
Zn6 0.02170 -0.00837 0.00728
Zn7 -0.00107 0.02185 -0.01872
Zn8 -0.01141 -0.01933 0.01028
Zn9 0.02372 -0.00687 -0.01419
Zn10 0.00445 -0.02646 -0.02207
Zn11 0.01759 -0.00878 -0.02393
Zn12 -0.00376 0.00678 0.02593
Ga1 -0.02138 0.00684 0.02014
Ga2 -0.01973 0.01481 -0.01544
Ga3 -0.01151 -0.02487 0.02247
Ga4 -0.00803 -0.02528 -0.03711
Ga5 -0.04836 -0.03638 -0.01700
Ga6 -0.03254 -0.01486 -0.02322
Ga7 -0.01899 0.00267 -0.02143
Ga8 0.03631 0.02678 0.02095
Ga9 0.01908 -0.00769 -0.02595
Ga10 0.01002 0.03229 0.04222
Ga11 -0.00531 -0.02046 0.03171
Ga12 -0.02460 -0.03479 -0.03787
Ga13 0.00091 0.01823 -0.03303
Ga14 -0.00263 0.00662 -0.00282
Ga15 0.01673 0.03642 0.04457
Ga16 0.00388 0.00497 0.00368
Ga17 -0.00758 0.00262 0.02867
Ga18 -0.01918 0.00644 0.02304
Ga19 -0.02323 -0.00344 -0.01329
Ga20 0.01894 0.00642 0.01688
Ga21 -0.04524 -0.03407 -0.00964
Ga22 -0.02068 -0.01140 -0.02797
Ga23 -0.01975 -0.00650 -0.01099
Ga24 0.04551 0.04294 0.01425
Ga25 0.00318 0.03027 0.02970
Ga26 -0.00293 -0.03227 0.02943
Ga27 -0.02723 -0.03742 -0.04161
Ga28 -0.00053 0.03305 -0.03314
Ga29 0.00145 0.00453 -0.00158
Ga30 0.01375 0.03194 0.04788
Ga31 0.00342 0.00190 0.00068
Ga32 0.02167 0.01729 0.00757

strain zz +1%
stress 0.5065 0.4917 1.7411 0.0395 0.0955 -0.0126
Co1 -0.01106 0.00031 0.04007
Co2 0.01498 0.00027 -0.05305
Co3 -0.00101 -0.01043 0.03862
Co4 0.00654 0.00693 -0.04677
Zn1 0.00511 0.01058 -0.03561
Zn2 -0.00291 0.00177 -0.01722
Zn3 0.00511 -0.00795 -0.00902
Zn4 0.00499 -0.01238 -0.00005
Zn5 0.02444 -0.01533 0.01161
Zn6 0.01286 0.00195 -0.04110
Zn7 0.00543 0.01541 -0.02215
Zn8 -0.01587 -0.00905 0.01971
Zn9 -0.00552 -0.01907 -0.00847
Zn10 -0.01676 -0.00602 -0.03376
Zn11 0.00860 -0.01887 -0.00979
Zn12 0.00437 0.02028 0.00929
Ga1 -0.00327 0.01308 0.00027
Ga2 -0.01195 -0.00386 0.03933
Ga3 -0.00440 -0.00365 0.03112
Ga4 -0.01810 -0.01111 -0.03635
Ga5 -0.02876 -0.01778 -0.03267
Ga6 -0.02747 0.01382 -0.01447
Ga7 -0.01267 0.01149 -0.00323
Ga8 0.02521 0.00117 0.04088
Ga9 0.00733 -0.02734 -0.01116
Ga10 0.02607 0.01991 0.05049
Ga11 -0.00617 -0.00027 0.04546
Ga12 -0.03443 -0.00799 -0.04992
Ga13 0.00589 -0.00497 -0.04711
Ga14 -0.00312 0.00069 -0.00339
Ga15 0.03009 0.00846 0.05777
Ga16 -0.00146 0.00037 0.00564
Ga17 0.00351 0.02580 0.00559
Ga18 0.00486 0.01429 0.01138
Ga19 -0.01272 0.00691 0.04532
Ga20 0.01223 -0.01167 0.00648
Ga21 -0.02778 -0.00757 -0.02949
Ga22 -0.01569 0.01597 -0.02572
Ga23 -0.01180 0.00827 -0.00477
Ga24 0.02820 0.00370 0.03203
Ga25 0.02356 0.01481 0.04503
Ga26 -0.00947 -0.00359 0.03387
Ga27 -0.04209 -0.01144 -0.05710
Ga28 0.00524 -0.00157 -0.04312
Ga29 0.00667 0.00270 -0.00217
Ga30 0.03153 0.00583 0.04933
Ga31 -0.00266 0.00037 0.00367
Ga32 0.02436 -0.01326 0.01466

strain zz -1%
stress -0.5839 -0.4873 -1.8411 -0.0230 -0.0490 -0.0329
Co1 0.01140 -0.00855 -0.02578
Co2 -0.00081 0.00395 0.03578
Co3 0.00060 0.01401 -0.02948
Co4 -0.00560 -0.00792 0.02600
Zn1 0.00170 -0.01011 0.03864
Zn2 -0.00495 -0.00023 0.01587
Zn3 -0.00265 0.01386 -0.00167
Zn4 0.00203 0.00618 -0.00321
Zn5 -0.02638 0.00885 -0.00192
Zn6 0.00566 -0.00109 0.04148
Zn7 -0.00619 -0.01205 0.02229
Zn8 0.00741 0.00993 -0.01816
Zn9 0.00308 0.01140 -0.00273
Zn10 0.01923 0.01495 0.02878
Zn11 -0.01276 0.01908 0.01117
Zn12 0.00040 -0.02195 -0.01189
Ga1 0.01197 -0.01273 -0.00413
Ga2 0.00185 -0.00114 -0.04774
Ga3 -0.00576 -0.00136 -0.02597
Ga4 0.01541 0.00880 0.03075
Ga5 0.01710 0.01030 0.04559
Ga6 0.03325 -0.00444 0.01622
Ga7 0.00010 -0.00695 0.00182
Ga8 -0.01627 -0.00736 -0.04229
Ga9 -0.00305 0.02684 0.01469
Ga10 -0.02623 -0.02361 -0.05026
Ga11 0.02480 0.01701 -0.06956
Ga12 0.04102 0.01980 0.07199
Ga13 -0.03025 -0.01224 0.07200
Ga14 0.00270 0.00240 0.00445
Ga15 -0.04487 -0.01910 -0.07303
Ga16 0.00556 0.00363 0.00037
Ga17 -0.00350 -0.02723 -0.01436
Ga18 0.00287 0.00251 0.00247
Ga19 0.00897 -0.00626 -0.04504
Ga20 -0.00732 0.00526 -0.01004
Ga21 0.01688 0.00465 0.04251
Ga22 0.03665 -0.01044 0.02101
Ga23 0.00528 -0.00293 0.01389
Ga24 -0.02260 0.00261 -0.03924
Ga25 -0.02942 -0.01563 -0.04560
Ga26 0.01742 0.01434 -0.06708
Ga27 0.04643 0.01496 0.07833
Ga28 -0.01921 -0.01058 0.07262
Ga29 0.00048 0.00214 0.00657
Ga30 -0.04675 -0.02213 -0.06505
Ga31 0.00804 -0.00779 -0.00480
Ga32 -0.03371 0.01634 -0.01629

strain yz +2%
stress 0.0454 -0.0980 0.0276 1.1438 0.0427 0.0026
Co1 0.00093 -0.00245 0.00005
Co2 0.01947 -0.01554 -0.01388
Co3 0.00010 0.01168 -0.02726
Co4 0.00641 -0.02780 0.00079
Zn1 0.02709 -0.02828 0.01588
Zn2 0.02135 0.00015 0.00619
Zn3 -0.00924 0.04322 -0.03227
Zn4 0.02124 -0.03446 -0.03811
Zn5 0.01103 -0.05086 -0.02124
Zn6 0.02109 -0.02773 -0.00827
Zn7 0.01907 0.00458 0.02394
Zn8 -0.02692 -0.00887 -0.00831
Zn9 -0.01496 0.02830 -0.03066
Zn10 0.03660 0.01960 -0.01671
Zn11 -0.00119 0.04381 -0.05381
Zn12 0.02080 -0.04667 0.05203
Ga1 0.01554 -0.05783 0.02383
Ga2 -0.03231 0.04103 0.00673
Ga3 -0.03828 0.00176 0.00247
Ga4 0.04303 0.02129 -0.01152
Ga5 0.01507 -0.01447 -0.02275
Ga6 -0.01276 0.07180 0.02461
Ga7 -0.01252 0.03393 0.03491
Ga8 -0.00831 0.00929 0.01924
Ga9 -0.00231 0.03623 -0.06792
Ga10 -0.06279 -0.03467 0.01907
Ga11 0.02206 -0.05824 -0.01252
Ga12 -0.03153 0.06104 -0.00222
Ga13 -0.01692 0.06931 0.00749
Ga14 -0.00379 0.01015 -0.00358
Ga15 0.01334 -0.07777 0.00650
Ga16 0.00055 0.01312 0.00246
Ga17 0.02598 -0.04779 0.06495
Ga18 0.00249 -0.04796 0.02965
Ga19 -0.01874 0.05008 0.02512
Ga20 0.01561 -0.03508 -0.03273
Ga21 0.00168 -0.00855 -0.00919
Ga22 -0.00145 0.06516 0.02572
Ga23 -0.01013 0.03693 0.03195
Ga24 -0.00580 0.00869 0.00466
Ga25 -0.04747 -0.02010 0.01173
Ga26 0.02344 -0.05811 -0.02039
Ga27 -0.01370 0.06834 0.00109
Ga28 -0.02776 0.06610 0.01586
Ga29 -0.00298 0.00800 0.00164
Ga30 0.00801 -0.08329 0.01437
Ga31 0.00322 0.00281 -0.00756
Ga32 0.00666 -0.03991 -0.03203

strain yz -2%
stress -0.0875 0.0290 -0.0977 -1.1634 0.0147 -0.0405
Co1 0.00011 -0.00787 -0.00493
Co2 -0.00494 0.02197 0.01164
Co3 -0.00039 -0.00842 0.01724
Co4 -0.00343 0.03183 -0.00296
Zn1 -0.02088 0.02432 -0.01826
Zn2 -0.03060 -0.00737 -0.00726
Zn3 0.01055 -0.03381 0.01992
Zn4 -0.01254 0.03367 0.03563
Zn5 -0.01483 0.05008 0.02991
Zn6 -0.00472 0.02536 0.00233
Zn7 -0.02320 -0.00658 -0.02457
Zn8 0.01978 0.01517 0.01022
Zn9 0.01071 -0.03148 0.01859
Zn10 -0.03767 -0.01637 0.00373
Zn11 -0.00094 -0.03726 0.04978
Zn12 -0.01505 0.03725 -0.05008
Ga1 -0.00691 0.05575 -0.02198
Ga2 0.02082 -0.04435 -0.01023
Ga3 0.02867 -0.00066 0.00326
Ga4 -0.04747 -0.02814 0.00050
Ga5 -0.02727 0.00292 0.03290
Ga6 0.01919 -0.06995 -0.02856
Ga7 -0.00080 -0.03472 -0.03643
Ga8 0.01943 -0.01009 -0.01346
Ga9 0.00684 -0.03012 0.06698
Ga10 0.06486 0.03625 -0.00760
Ga11 -0.00919 0.07141 0.00594
Ga12 0.03037 -0.05235 0.01128
Ga13 -0.00224 -0.08144 -0.00234
Ga14 0.00295 -0.00659 0.00493
Ga15 -0.02088 0.07115 -0.00821
Ga16 0.00425 -0.00921 0.00403
Ga17 -0.02621 0.03990 -0.07081
Ga18 0.00644 0.05826 -0.01158
Ga19 0.01452 -0.05189 -0.02123
Ga20 -0.00636 0.03293 0.03064
Ga21 -0.01448 0.00138 0.01977
Ga22 0.02287 -0.06358 -0.03643
Ga23 0.00191 -0.03709 -0.02406
Ga24 0.01427 0.00191 -0.00710
Ga25 0.04685 0.02551 -0.00147
Ga26 -0.01983 0.06383 0.00226
Ga27 0.01327 -0.07087 0.00505
Ga28 0.01764 -0.07312 -0.00081
Ga29 0.00961 -0.00220 0.00277
Ga30 -0.01833 0.07229 -0.01525
Ga31 0.00128 -0.00587 0.00619
Ga32 -0.01802 0.04826 0.03014

strain xz +2%
stress -0.0867 0.0294 0.1117 0.0286 1.2070 0.0942
Co1 0.01057 -0.00644 0.00539
Co2 -0.01129 0.00329 -0.00079
Co3 -0.00728 -0.00777 0.01859
Co4 -0.00116 0.00800 -0.00461
Zn1 0.00418 0.03259 -0.01605
Zn2 0.03520 0.03249 -0.00144
Zn3 0.03025 0.00415 0.01852
Zn4 -0.03064 0.01803 0.00749
Zn5 -0.02812 0.00775 0.06201
Zn6 -0.01183 0.01522 -0.00224
Zn7 0.02913 0.02534 -0.00218
Zn8 -0.03090 -0.02542 -0.02057
Zn9 0.01807 -0.00514 0.01334
Zn10 0.00935 0.02479 -0.04760
Zn11 0.02032 -0.00593 0.00885
Zn12 -0.02721 0.01383 0.00225
Ga1 -0.02337 0.00410 -0.04394
Ga2 -0.00785 -0.03164 0.00923
Ga3 -0.02767 -0.04472 0.00193
Ga4 0.00746 0.03922 -0.02099
Ga5 0.05792 0.01358 -0.02423
Ga6 0.03007 -0.00834 -0.08531
Ga7 0.02921 -0.01756 -0.00187
Ga8 -0.03780 -0.01290 0.02368
Ga9 0.03251 -0.01334 0.00613
Ga10 -0.00781 -0.05289 0.05489
Ga11 -0.04158 0.03014 -0.04353
Ga12 0.03750 -0.02385 -0.02797
Ga13 0.02906 -0.02126 0.04517
Ga14 0.00114 -0.00180 -0.00448
Ga15 -0.02457 0.02069 0.03685
Ga16 -0.00076 -0.00467 -0.01542
Ga17 -0.05623 0.02670 0.00318
Ga18 -0.02354 0.01270 -0.01574
Ga19 0.01642 -0.02442 0.00089
Ga20 -0.05092 0.03286 0.00447
Ga21 0.06170 0.01848 -0.01544
Ga22 0.03587 -0.00018 -0.08659
Ga23 0.04082 -0.02805 0.00169
Ga24 -0.03021 -0.00911 0.02098
Ga25 -0.02383 -0.03611 0.05876
Ga26 -0.03434 0.02435 -0.05497
Ga27 0.02446 -0.01615 -0.04155
Ga28 0.02916 -0.02795 0.05910
Ga29 0.00302 -0.00340 0.00728
Ga30 -0.02613 0.01403 0.03782
Ga31 0.00474 0.00147 -0.00309
Ga32 -0.03310 0.00520 0.07212

strain xz -2%
stress -0.0250 -0.0264 -0.1769 0.0028 -1.1522 -0.1261
Co1 -0.01570 -0.00333 -0.00253
Co2 0.02973 0.00263 -0.00668
Co3 0.00003 0.00938 -0.02328
Co4 0.00952 -0.00624 -0.00464
Zn1 0.00079 -0.03105 0.01116
Zn2 -0.04624 -0.02656 -0.01103
Zn3 -0.03342 0.00389 -0.03241
Zn4 0.03743 -0.02179 -0.00874
Zn5 0.02166 -0.01134 -0.05093
Zn6 0.02420 -0.01461 -0.00372
Zn7 -0.03359 -0.01658 -0.00848
Zn8 0.02676 0.02305 0.03095
Zn9 -0.02583 -0.00059 -0.02656
Zn10 -0.00413 -0.01446 0.04272
Zn11 -0.02645 0.00781 -0.00722
Zn12 0.03417 -0.01760 -0.00833
Ga1 0.03782 -0.00435 0.04033
Ga2 0.00268 0.02562 -0.01011
Ga3 0.02200 0.03202 0.01443
Ga4 -0.01114 -0.03851 0.01672
Ga5 -0.07378 -0.02057 0.03423
Ga6 -0.01959 0.01425 0.08395
Ga7 -0.04099 0.01964 -0.00141
Ga8 0.04701 0.00567 -0.01893
Ga9 -0.03186 0.01448 -0.00192
Ga10 0.00740 0.04763 -0.05250
Ga11 0.05453 -0.01197 0.03450
Ga12 -0.03649 0.03591 0.04449
Ga13 -0.04731 0.00383 -0.03505
Ga14 -0.00197 0.00658 0.00631
Ga15 0.01533 -0.03372 -0.04557
Ga16 0.00400 0.00674 0.02022
Ga17 0.05900 -0.03025 -0.01228
Ga18 0.03815 0.00269 0.03137
Ga19 -0.01475 0.02296 0.00393
Ga20 0.05445 -0.03689 -0.00462
Ga21 -0.07472 -0.02024 0.02398
Ga22 -0.01124 0.00471 0.08025
Ga23 -0.04622 0.02880 0.00227
Ga24 0.03861 0.01594 -0.02359
Ga25 0.01679 0.03370 -0.05612
Ga26 0.03836 -0.01291 0.03607
Ga27 -0.02609 0.01997 0.05668
Ga28 -0.03851 0.01488 -0.04072
Ga29 0.00331 0.00991 -0.00292
Ga30 0.01779 -0.03020 -0.04583
Ga31 0.00024 -0.00699 0.00492
Ga32 0.01825 -0.00196 -0.07337

strain xy +2%
stress -0.2684 0.1037 0.0335 0.0225 0.1469 0.9103
Co1 0.01382 0.00720 0.00149
Co2 -0.00811 -0.00801 0.00379
Co3 0.01419 0.01322 -0.00298
Co4 -0.04683 -0.02360 0.00138
Zn1 0.00057 0.01273 0.01696
Zn2 -0.00570 -0.02743 0.02367
Zn3 0.00026 -0.03158 -0.01548
Zn4 0.01187 -0.04650 0.01417
Zn5 -0.00634 -0.05221 0.02728
Zn6 0.01517 0.01320 0.00644
Zn7 -0.00588 -0.00894 0.02445
Zn8 0.00664 0.00881 -0.01821
Zn9 -0.00196 -0.05348 -0.02111
Zn10 -0.02720 -0.03850 0.01953
Zn11 -0.02170 -0.05156 0.00329
Zn12 0.01774 0.04109 0.00870
Ga1 0.02767 0.03916 0.01113
Ga2 0.00542 -0.03071 -0.02470
Ga3 -0.00581 0.03122 -0.00249
Ga4 -0.04608 -0.02837 -0.00498
Ga5 -0.05122 0.00852 0.00688
Ga6 -0.00447 0.05869 -0.03149
Ga7 -0.01102 0.06366 -0.01854
Ga8 0.03432 -0.01398 0.00287
Ga9 -0.01645 -0.04546 -0.00417
Ga10 0.05533 0.02504 -0.01952
Ga11 -0.00347 0.03198 0.01040
Ga12 0.01703 0.04422 -0.00383
Ga13 0.00254 -0.03336 -0.00537
Ga14 0.00121 0.00843 -0.00083
Ga15 -0.02805 -0.05235 0.00001
Ga16 0.01280 -0.00494 -0.00062
Ga17 0.02109 0.03121 0.01680
Ga18 0.04327 0.05526 0.00854
Ga19 0.00035 -0.01712 -0.00239
Ga20 -0.00007 -0.04368 0.01958
Ga21 -0.06147 0.06138 -0.00856
Ga22 0.00437 0.04638 -0.02321
Ga23 0.00431 0.05537 -0.01552
Ga24 0.03443 -0.03877 0.02306
Ga25 0.04500 0.03938 -0.02842
Ga26 -0.00423 0.03119 0.00370
Ga27 0.01838 0.05043 0.00307
Ga28 0.00101 -0.04052 -0.00898
Ga29 -0.00314 0.00998 -0.00650
Ga30 -0.02123 -0.05145 -0.00856
Ga31 0.00213 -0.00772 -0.00139
Ga32 -0.03047 -0.03752 0.02065

strain xy -2%
stress 0.1164 -0.1187 -0.0071 -0.0184 -0.0743 -1.0208
Co1 -0.01323 -0.01586 0.00309
Co2 0.02330 0.01226 -0.01493
Co3 -0.01712 -0.01181 0.00027
Co4 0.05244 0.02689 -0.01242
Zn1 0.00451 -0.01408 -0.02056
Zn2 -0.00273 0.02663 -0.03209
Zn3 0.00407 0.03521 -0.00130
Zn4 -0.00687 0.03557 -0.01273
Zn5 0.00667 0.04142 -0.01243
Zn6 -0.00088 -0.01386 -0.01158
Zn7 0.00473 0.01405 -0.03169
Zn8 -0.01532 -0.00868 0.02720
Zn9 0.00384 0.04172 0.00548
Zn10 0.02884 0.04106 -0.02807
Zn11 0.01482 0.04711 -0.00455
Zn12 -0.00928 -0.03829 -0.00982
Ga1 -0.02184 -0.03559 -0.00685
Ga2 -0.01345 0.02749 0.02043
Ga3 -0.00869 -0.03606 0.01883
Ga4 0.03884 0.02113 -0.00754
Ga5 0.03269 -0.02125 0.00075
Ga6 0.00501 -0.04568 0.02686
Ga7 -0.00072 -0.05505 0.01166
Ga8 -0.01780 0.01178 0.00164
Ga9 0.01732 0.04072 0.00626
Ga10 -0.04704 -0.02169 0.02867
Ga11 0.01492 -0.01427 -0.02319
Ga12 -0.02156 -0.03047 0.01453
Ga13 -0.01747 0.01424 0.01742
Ga14 -0.00157 -0.00428 0.00187
Ga15 0.02271 0.04128 -0.00407
Ga16 -0.00741 0.00735 0.00705
Ga17 -0.01655 -0.02987 -0.02333
Ga18 -0.03603 -0.03507 0.01156
Ga19 -0.00286 0.01538 0.00635
Ga20 0.00276 0.03297 -0.01567
Ga21 0.04410 -0.06713 0.01529
Ga22 0.00973 -0.03624 0.01103
Ga23 -0.00787 -0.04670 0.01829
Ga24 -0.02086 0.04822 -0.02285
Ga25 -0.04725 -0.03187 0.03409
Ga26 0.00364 -0.01792 -0.02628
Ga27 -0.02553 -0.04598 0.00684
Ga28 -0.00557 0.02522 0.02734
Ga29 0.00891 -0.00322 0.01029
Ga30 0.01547 0.03608 0.00483
Ga31 0.00370 0.00129 0.00119
Ga32 0.02247 0.03581 -0.01719
```

### The squeezed cell

Its vectors, as rows in Å, are:

```
 6.3849  -0.0108   0.0206
 0.4554  10.7788  -0.0756
 1.1545   4.1042  11.2086
```

It returned this stress in GPa, positive in tension:

```
-1.0360  -0.0038  -0.0059
-0.0038  -1.0327   0.0020
-0.0059   0.0020  -1.0433
```

So its pressure is +1.0424 GPa from the relaxed cell's -0.0051, at a volume -1.20% from it. The largest force left on an atom is 3.8 meV/Å. Its displaced cells returned these forces in eV/Å, with the shifts in Å:

```
at rest
Co1 -0.00041 -0.00086 0.00039
Co2 0.00240 -0.00007 -0.00110
Co3 -0.00005 0.00175 0.00085
Co4 -0.00004 -0.00074 -0.00013
Zn1 -0.00181 0.00068 -0.00219
Zn2 -0.00103 -0.00093 0.00136
Zn3 -0.00047 0.00109 0.00101
Zn4 -0.00121 0.00081 0.00153
Zn5 0.00095 0.00065 0.00077
Zn6 -0.00143 -0.00032 0.00100
Zn7 0.00034 -0.00064 0.00079
Zn8 -0.00174 0.00210 -0.00149
Zn9 -0.00187 -0.00037 0.00213
Zn10 0.00020 0.00232 0.00056
Zn11 -0.00061 0.00039 0.00053
Zn12 0.00181 -0.00010 -0.00057
Ga1 -0.00010 -0.00139 -0.00063
Ga2 0.00267 -0.00045 0.00131
Ga3 0.00073 0.00011 -0.00028
Ga4 0.00102 0.00097 -0.00071
Ga5 0.00033 0.00146 -0.00100
Ga6 -0.00207 -0.00074 -0.00096
Ga7 0.00078 -0.00073 -0.00050
Ga8 -0.00116 -0.00059 0.00004
Ga9 -0.00134 0.00010 0.00001
Ga10 -0.00025 -0.00200 0.00010
Ga11 0.00043 0.00042 -0.00049
Ga12 -0.00018 0.00213 -0.00096
Ga13 0.00010 -0.00104 0.00020
Ga14 -0.00010 -0.00052 0.00043
Ga15 0.00093 0.00114 0.00121
Ga16 -0.00109 0.00128 0.00007
Ga17 -0.00051 0.00016 -0.00062
Ga18 0.00160 0.00018 -0.00141
Ga19 0.00188 -0.00107 0.00080
Ga20 0.00001 0.00112 -0.00029
Ga21 0.00123 -0.00071 0.00045
Ga22 -0.00041 -0.00123 -0.00130
Ga23 0.00093 -0.00136 0.00012
Ga24 0.00019 0.00184 0.00112
Ga25 0.00049 -0.00333 -0.00165
Ga26 0.00074 -0.00037 0.00033
Ga27 -0.00092 -0.00004 -0.00154
Ga28 -0.00089 -0.00165 -0.00057
Ga29 0.00011 -0.00010 0.00014
Ga30 0.00051 0.00057 0.00067
Ga31 -0.00040 0.00013 -0.00014
Ga32 -0.00029 -0.00005 0.00058

Co1 moved by 0.01500 -0.00003 0.00005
Co1 -0.16895 0.00054 -0.00870
Co2 0.00382 -0.00007 -0.00126
Co3 0.00254 0.00334 0.00077
Co4 0.00213 -0.00042 0.00004
Zn1 -0.00126 0.00077 -0.00211
Zn2 -0.00237 -0.00112 0.00082
Zn3 -0.00180 0.00334 -0.00248
Zn4 -0.00103 0.00080 0.00097
Zn5 0.00103 0.00044 0.00026
Zn6 -0.00043 -0.00042 0.00151
Zn7 0.00009 -0.00058 0.00082
Zn8 -0.00082 0.00177 -0.00117
Zn9 -0.00108 0.00201 -0.00006
Zn10 0.00041 0.00310 0.00017
Zn11 -0.00056 0.00030 0.00043
Zn12 0.00220 0.00011 0.00041
Ga1 -0.00057 -0.00167 -0.00060
Ga2 0.00340 0.00180 0.00507
Ga3 0.00151 -0.00029 -0.00042
Ga4 0.00108 0.00052 -0.00140
Ga5 -0.00003 0.00149 -0.00065
Ga6 -0.00162 0.00355 0.00055
Ga7 0.03140 -0.01524 -0.01397
Ga8 0.00296 -0.00343 0.00127
Ga9 0.03351 -0.01967 0.01260
Ga10 0.00007 -0.00103 -0.00061
Ga11 0.02259 0.01205 -0.01230
Ga12 0.00054 0.00231 -0.00161
Ga13 0.00229 0.00088 0.00208
Ga14 -0.00072 -0.00059 0.00088
Ga15 0.03752 0.02406 0.02011
Ga16 0.00821 -0.01143 -0.01624
Ga17 0.00002 -0.00050 -0.00046
Ga18 0.00200 0.00063 -0.00073
Ga19 0.00174 -0.00154 0.00033
Ga20 0.00043 0.00092 0.00062
Ga21 0.00248 -0.00005 0.00037
Ga22 0.00002 0.00365 0.00292
Ga23 0.00080 -0.00192 -0.00055
Ga24 0.00067 0.00195 0.00132
Ga25 0.00161 -0.00143 -0.00085
Ga26 0.00209 0.00023 0.00071
Ga27 0.00186 0.00242 -0.00239
Ga28 -0.00027 -0.00151 -0.00041
Ga29 0.00959 -0.01012 0.01274
Ga30 0.00221 0.00030 0.00135
Ga31 -0.00109 -0.00064 -0.00028
Ga32 -0.00023 0.00033 0.00013

Co1 moved by -0.01500 0.00003 -0.00005
Co1 0.16745 -0.00321 0.00927
Co2 0.00095 -0.00013 -0.00086
Co3 -0.00267 0.00016 0.00093
Co4 -0.00220 -0.00100 -0.00023
Zn1 -0.00237 0.00059 -0.00226
Zn2 0.00029 -0.00072 0.00188
Zn3 0.00075 -0.00125 0.00452
Zn4 -0.00138 0.00083 0.00209
Zn5 0.00086 0.00086 0.00132
Zn6 -0.00244 -0.00021 0.00049
Zn7 0.00057 -0.00071 0.00075
Zn8 -0.00261 0.00240 -0.00183
Zn9 -0.00266 -0.00282 0.00427
Zn10 0.00000 0.00153 0.00097
Zn11 -0.00069 0.00045 0.00061
Zn12 0.00145 -0.00033 -0.00158
Ga1 0.00036 -0.00111 -0.00063
Ga2 0.00204 -0.00270 -0.00229
Ga3 -0.00006 0.00049 -0.00014
Ga4 0.00096 0.00140 -0.00002
Ga5 0.00067 0.00143 -0.00134
Ga6 -0.00253 -0.00499 -0.00251
Ga7 -0.02816 0.01283 0.01208
Ga8 -0.00529 0.00230 -0.00133
Ga9 -0.03801 0.02110 -0.01341
Ga10 -0.00057 -0.00301 0.00084
Ga11 -0.02310 -0.01208 0.01188
Ga12 -0.00090 0.00196 -0.00031
Ga13 -0.00212 -0.00301 -0.00162
Ga14 0.00054 -0.00044 -0.00002
Ga15 -0.03360 -0.02022 -0.01683
Ga16 -0.01032 0.01409 0.01649
Ga17 -0.00106 0.00083 -0.00076
Ga18 0.00121 -0.00028 -0.00206
Ga19 0.00201 -0.00062 0.00124
Ga20 -0.00042 0.00134 -0.00120
Ga21 0.00000 -0.00135 0.00055
Ga22 -0.00069 -0.00598 -0.00548
Ga23 0.00108 -0.00079 0.00080
Ga24 -0.00029 0.00171 0.00094
Ga25 -0.00062 -0.00524 -0.00245
Ga26 -0.00065 -0.00093 -0.00003
Ga27 -0.00369 -0.00248 -0.00061
Ga28 -0.00149 -0.00179 -0.00074
Ga29 -0.00935 0.00985 -0.01240
Ga30 -0.00117 0.00078 0.00001
Ga31 0.00030 0.00091 0.00000
Ga32 -0.00034 -0.00043 0.00102

Co1 moved by 0.00063 0.01499 -0.00011
Co1 -0.00592 -0.19002 -0.01209
Co2 0.00285 0.00189 -0.00315
Co3 0.00153 0.01066 0.00073
Co4 0.00076 0.00014 0.00291
Zn1 -0.00154 0.00138 -0.00157
Zn2 -0.00102 -0.00083 0.00105
Zn3 0.00289 0.02766 -0.01042
Zn4 -0.00174 0.00091 0.00169
Zn5 0.00081 0.00041 0.00143
Zn6 -0.00162 0.00037 0.00075
Zn7 0.00010 -0.00123 0.00036
Zn8 -0.00208 0.00274 -0.00172
Zn9 -0.00262 0.00060 0.00095
Zn10 0.00032 0.00228 0.00095
Zn11 -0.00047 0.00090 0.00203
Zn12 0.00154 0.00053 -0.00118
Ga1 -0.00044 -0.00195 -0.00112
Ga2 0.00420 0.00175 0.00359
Ga3 0.00095 0.00148 -0.00063
Ga4 0.00162 0.00113 0.00029
Ga5 -0.00039 0.00058 -0.00084
Ga6 -0.00383 0.00207 -0.00026
Ga7 -0.00987 0.00568 0.00098
Ga8 -0.00032 0.00000 -0.00041
Ga9 -0.01180 0.00891 -0.00344
Ga10 -0.00080 -0.00014 -0.00092
Ga11 0.01192 0.00826 -0.00435
Ga12 -0.00057 0.00072 -0.00165
Ga13 0.00248 0.00012 0.00092
Ga14 -0.00071 -0.00208 0.00161
Ga15 0.02297 0.01809 0.00992
Ga16 -0.01408 0.02962 0.03101
Ga17 -0.00063 0.00027 -0.00093
Ga18 0.00192 0.00174 -0.00173
Ga19 0.00155 -0.00200 0.00100
Ga20 0.00043 0.00104 -0.00033
Ga21 0.00200 0.00002 -0.00092
Ga22 0.00467 0.04004 0.01115
Ga23 0.00061 -0.00047 -0.00044
Ga24 0.00024 0.00119 0.00072
Ga25 0.00080 -0.00023 0.00017
Ga26 0.00329 0.00227 -0.00150
Ga27 0.00142 0.00239 -0.00200
Ga28 -0.00113 -0.00266 -0.00012
Ga29 -0.01109 0.02394 -0.02777
Ga30 0.00193 0.00052 0.00464
Ga31 -0.00101 -0.00176 -0.00095
Ga32 -0.00016 0.00107 0.00156

Co1 moved by -0.00063 -0.01499 0.00011
Co1 0.00498 0.18889 0.01204
Co2 0.00199 -0.00201 0.00107
Co3 -0.00161 -0.00717 0.00095
Co4 -0.00093 -0.00163 -0.00305
Zn1 -0.00208 -0.00003 -0.00282
Zn2 -0.00106 -0.00101 0.00167
Zn3 -0.00358 -0.02361 0.01150
Zn4 -0.00068 0.00069 0.00138
Zn5 0.00109 0.00090 0.00012
Zn6 -0.00124 -0.00100 0.00126
Zn7 0.00056 -0.00010 0.00121
Zn8 -0.00137 0.00144 -0.00126
Zn9 -0.00111 -0.00139 0.00326
Zn10 0.00009 0.00235 0.00021
Zn11 -0.00075 -0.00025 -0.00102
Zn12 0.00209 -0.00074 0.00004
Ga1 0.00022 -0.00084 -0.00015
Ga2 0.00115 -0.00260 -0.00095
Ga3 0.00049 -0.00122 0.00006
Ga4 0.00041 0.00080 -0.00172
Ga5 0.00103 0.00233 -0.00117
Ga6 -0.00031 -0.00349 -0.00173
Ga7 0.01156 -0.00716 -0.00204
Ga8 -0.00199 -0.00117 0.00050
Ga9 0.00886 -0.00859 0.00336
Ga10 0.00033 -0.00383 0.00110
Ga11 -0.01160 -0.00768 0.00356
Ga12 0.00024 0.00353 -0.00024
Ga13 -0.00231 -0.00221 -0.00050
Ga14 0.00053 0.00107 -0.00072
Ga15 -0.02013 -0.01534 -0.00711
Ga16 0.01142 -0.02621 -0.02967
Ga17 -0.00041 0.00005 -0.00030
Ga18 0.00129 -0.00137 -0.00109
Ga19 0.00219 -0.00014 0.00055
Ga20 -0.00042 0.00122 -0.00026
Ga21 0.00043 -0.00145 0.00183
Ga22 -0.00586 -0.04541 -0.01482
Ga23 0.00123 -0.00218 0.00064
Ga24 0.00016 0.00255 0.00154
Ga25 0.00013 -0.00645 -0.00357
Ga26 -0.00180 -0.00293 0.00222
Ga27 -0.00323 -0.00248 -0.00105
Ga28 -0.00066 -0.00062 -0.00101
Ga29 0.01178 -0.02487 0.02915
Ga30 -0.00094 0.00049 -0.00328
Ga31 0.00022 0.00200 0.00071
Ga32 -0.00042 -0.00116 -0.00043

Co1 moved by 0.00144 0.00513 0.01402
Co1 -0.02383 -0.07813 -0.17360
Co2 0.00252 -0.00136 0.00304
Co3 0.00051 0.00480 -0.00005
Co4 0.00127 0.00276 0.00686
Zn1 -0.00187 0.00082 -0.00168
Zn2 -0.00055 0.00016 0.00170
Zn3 -0.00224 0.00017 0.00171
Zn4 -0.00075 0.00077 0.00109
Zn5 0.00059 0.00038 0.00006
Zn6 -0.00085 0.00059 0.00173
Zn7 -0.00010 -0.00130 0.00019
Zn8 -0.00248 0.00277 -0.00089
Zn9 -0.00139 -0.00006 0.00227
Zn10 0.00035 0.00241 0.00014
Zn11 -0.00035 -0.00002 0.00135
Zn12 0.00120 0.00064 -0.00104
Ga1 -0.00012 -0.00161 -0.00142
Ga2 0.00278 -0.00029 0.03679
Ga3 0.00085 0.00034 0.00058
Ga4 0.00041 0.00274 -0.00356
Ga5 0.00044 0.00145 -0.00086
Ga6 -0.00337 0.00007 -0.00006
Ga7 -0.01139 0.00317 0.00639
Ga8 0.00168 -0.00119 0.00229
Ga9 0.01053 -0.00397 0.00489
Ga10 -0.00032 -0.00220 0.00056
Ga11 0.00278 0.00236 0.00402
Ga12 0.00056 0.00280 -0.00077
Ga13 -0.00281 -0.00202 0.00068
Ga14 0.00002 -0.00203 0.00158
Ga15 0.02063 0.01364 0.01473
Ga16 -0.02014 0.03668 0.05136
Ga17 -0.00124 -0.00021 -0.00061
Ga18 0.00249 0.00174 -0.00159
Ga19 0.00167 -0.00134 0.00115
Ga20 0.00124 0.00150 -0.00043
Ga21 0.00176 -0.00254 -0.00246
Ga22 0.00460 0.02740 0.00914
Ga23 0.00032 -0.00048 0.00065
Ga24 0.00060 0.00085 0.00100
Ga25 0.00068 0.00179 0.00176
Ga26 0.00250 0.00102 -0.00042
Ga27 0.00389 0.00275 -0.00122
Ga28 -0.00229 -0.00308 0.00052
Ga29 0.00996 -0.01455 0.02843
Ga30 0.00054 -0.00014 0.00195
Ga31 -0.00086 0.00043 0.00077
Ga32 -0.00044 -0.00047 0.00125

Co1 moved by -0.00144 -0.00513 -0.01402
Co1 0.02317 0.07574 0.17325
Co2 0.00234 0.00116 -0.00517
Co3 -0.00062 -0.00133 0.00174
Co4 -0.00144 -0.00409 -0.00696
Zn1 -0.00175 0.00051 -0.00270
Zn2 -0.00155 -0.00200 0.00096
Zn3 0.00127 0.00190 0.00035
Zn4 -0.00166 0.00084 0.00198
Zn5 0.00130 0.00093 0.00152
Zn6 -0.00198 -0.00122 0.00026
Zn7 0.00076 -0.00002 0.00139
Zn8 -0.00096 0.00141 -0.00210
Zn9 -0.00235 -0.00071 0.00197
Zn10 0.00008 0.00222 0.00102
Zn11 -0.00087 0.00077 -0.00030
Zn12 0.00245 -0.00084 -0.00006
Ga1 -0.00010 -0.00118 0.00015
Ga2 0.00246 -0.00058 -0.03708
Ga3 0.00062 -0.00013 -0.00114
Ga4 0.00162 -0.00083 0.00211
Ga5 0.00021 0.00145 -0.00113
Ga6 -0.00076 -0.00156 -0.00189
Ga7 0.01327 -0.00476 -0.00754
Ga8 -0.00409 0.00009 -0.00225
Ga9 -0.01323 0.00428 -0.00478
Ga10 -0.00019 -0.00181 -0.00036
Ga11 -0.00180 -0.00144 -0.00504
Ga12 -0.00090 0.00147 -0.00114
Ga13 0.00299 -0.00007 -0.00024
Ga14 -0.00019 0.00097 -0.00068
Ga15 -0.01810 -0.01093 -0.01217
Ga16 0.01664 -0.03171 -0.04815
Ga17 0.00021 0.00052 -0.00063
Ga18 0.00074 -0.00137 -0.00121
Ga19 0.00208 -0.00081 0.00041
Ga20 -0.00124 0.00074 -0.00016
Ga21 0.00070 0.00116 0.00336
Ga22 -0.00555 -0.03125 -0.01203
Ga23 0.00155 -0.00223 -0.00042
Ga24 -0.00022 0.00288 0.00125
Ga25 0.00025 -0.00861 -0.00519
Ga26 -0.00104 -0.00173 0.00111
Ga27 -0.00567 -0.00283 -0.00174
Ga28 0.00052 -0.00023 -0.00166
Ga29 -0.00939 0.01369 -0.02717
Ga30 0.00049 0.00127 -0.00060
Ga31 0.00005 -0.00014 -0.00103
Ga32 -0.00014 0.00039 -0.00012

Co2 moved by 0.01500 -0.00003 0.00005
Co1 0.00104 -0.00047 0.00017
Co2 -0.17137 0.00528 -0.00683
Co3 0.00199 0.00181 0.00041
Co4 0.00269 0.00116 -0.00006
Zn1 -0.00053 0.00192 0.00055
Zn2 -0.00054 -0.00096 0.00113
Zn3 -0.00102 0.00073 0.00104
Zn4 0.02157 -0.00851 -0.00995
Zn5 0.00226 0.00204 0.00265
Zn6 -0.00156 -0.00068 0.00059
Zn7 0.00109 -0.00077 0.00055
Zn8 -0.00185 0.00263 -0.00134
Zn9 -0.00161 -0.00004 0.00265
Zn10 0.00140 0.00355 0.00185
Zn11 -0.00033 0.00078 0.00188
Zn12 0.00145 -0.00020 -0.00052
Ga1 0.00011 0.00135 -0.00568
Ga2 0.00323 -0.00075 0.00190
Ga3 0.00025 -0.00030 -0.00077
Ga4 0.00060 0.00252 -0.00204
Ga5 0.00429 -0.00058 -0.00050
Ga6 -0.00164 -0.00086 -0.00169
Ga7 0.00107 -0.00056 -0.00096
Ga8 -0.00166 -0.00077 0.00099
Ga9 -0.00093 -0.00042 -0.00013
Ga10 -0.00009 -0.00235 -0.00051
Ga11 0.00276 0.00263 0.00096
Ga12 0.03485 0.01980 0.01503
Ga13 0.02526 0.01298 -0.01050
Ga14 -0.00041 -0.00073 0.00090
Ga15 0.00144 0.00110 0.00042
Ga16 -0.00216 0.00060 0.00004
Ga17 0.03899 -0.01814 0.01349
Ga18 0.00196 0.00068 -0.00448
Ga19 0.00257 -0.00088 0.00128
Ga20 0.00035 0.00140 -0.00087
Ga21 0.00182 -0.00111 0.00091
Ga22 -0.00033 -0.00094 -0.00167
Ga23 0.00143 -0.00148 0.00047
Ga24 0.00101 0.00257 0.00058
Ga25 0.00073 -0.00270 -0.00200
Ga26 0.00125 0.00004 0.00072
Ga27 0.00102 0.00038 -0.00099
Ga28 0.00083 -0.00070 -0.00086
Ga29 0.01124 -0.01325 0.01629
Ga30 0.00389 0.00271 -0.00084
Ga31 0.01080 -0.01263 -0.01734
Ga32 0.00076 0.00213 0.00306

Co2 moved by -0.01500 0.00003 -0.00005
Co1 -0.00183 -0.00118 0.00050
Co2 0.17637 -0.00462 0.00481
Co3 -0.00212 0.00162 0.00122
Co4 -0.00275 -0.00264 -0.00020
Zn1 -0.00312 -0.00058 -0.00503
Zn2 -0.00152 -0.00089 0.00158
Zn3 0.00007 0.00146 0.00096
Zn4 -0.02533 0.01093 0.01380
Zn5 -0.00039 -0.00078 -0.00103
Zn6 -0.00130 0.00003 0.00143
Zn7 -0.00045 -0.00050 0.00107
Zn8 -0.00164 0.00157 -0.00163
Zn9 -0.00214 -0.00070 0.00159
Zn10 -0.00101 0.00109 -0.00073
Zn11 -0.00088 0.00001 -0.00081
Zn12 0.00221 0.00001 -0.00063
Ga1 -0.00022 -0.00403 0.00440
Ga2 0.00213 -0.00015 0.00073
Ga3 0.00124 0.00049 0.00024
Ga4 0.00141 -0.00055 0.00058
Ga5 -0.00364 0.00346 -0.00144
Ga6 -0.00248 -0.00061 -0.00024
Ga7 0.00049 -0.00090 -0.00003
Ga8 -0.00065 -0.00040 -0.00091
Ga9 -0.00172 0.00063 0.00015
Ga10 -0.00044 -0.00163 0.00073
Ga11 -0.00188 -0.00174 -0.00201
Ga12 -0.03747 -0.01704 -0.01774
Ga13 -0.02361 -0.01406 0.01042
Ga14 0.00023 -0.00029 -0.00004
Ga15 0.00040 0.00117 0.00201
Ga16 -0.00002 0.00191 0.00009
Ga17 -0.03787 0.01729 -0.01366
Ga18 0.00125 -0.00025 0.00167
Ga19 0.00119 -0.00126 0.00033
Ga20 -0.00038 0.00084 0.00029
Ga21 0.00064 -0.00031 0.00000
Ga22 -0.00048 -0.00153 -0.00092
Ga23 0.00042 -0.00125 -0.00023
Ga24 -0.00065 0.00111 0.00168
Ga25 0.00024 -0.00396 -0.00132
Ga26 0.00023 -0.00077 -0.00005
Ga27 -0.00290 -0.00042 -0.00209
Ga28 -0.00256 -0.00267 -0.00031
Ga29 -0.01108 0.01327 -0.01623
Ga30 -0.00289 -0.00161 0.00210
Ga31 -0.01171 0.01281 0.01693
Ga32 -0.00138 -0.00233 -0.00199

Co2 moved by 0.00063 0.01499 -0.00011
Co1 -0.00033 0.00109 -0.00177
Co2 0.00000 -0.18245 -0.00776
Co3 0.00023 0.00287 0.00488
Co4 0.00151 0.00725 -0.00035
Zn1 -0.00069 0.00039 0.00160
Zn2 -0.00076 -0.00044 0.00220
Zn3 -0.00082 0.00047 0.00055
Zn4 -0.01008 0.00430 0.00344
Zn5 -0.00146 0.00263 0.00090
Zn6 -0.00167 -0.00068 0.00080
Zn7 0.00039 -0.00018 0.00091
Zn8 -0.00163 0.00243 -0.00153
Zn9 -0.00162 0.00071 0.00177
Zn10 0.00052 0.00443 0.00219
Zn11 -0.00086 0.00115 0.00003
Zn12 0.00175 -0.00056 0.00081
Ga1 0.00370 0.03161 -0.01416
Ga2 0.00276 -0.00007 0.00204
Ga3 0.00057 -0.00001 -0.00045
Ga4 0.00081 0.00288 -0.00080
Ga5 0.00102 0.00170 -0.00052
Ga6 -0.00205 -0.00086 -0.00046
Ga7 0.00031 -0.00020 0.00013
Ga8 -0.00188 -0.00104 0.00067
Ga9 -0.00115 -0.00022 -0.00050
Ga10 0.00037 -0.00162 0.00048
Ga11 0.00301 0.00174 0.00026
Ga12 0.01967 0.01654 0.00719
Ga13 0.01327 0.00913 -0.00393
Ga14 -0.00051 -0.00186 0.00191
Ga15 0.00030 -0.00061 0.00025
Ga16 -0.00213 -0.00076 -0.00089
Ga17 -0.01147 0.00693 -0.00336
Ga18 -0.00002 0.00090 -0.00377
Ga19 0.00181 -0.00097 0.00053
Ga20 0.00007 0.00101 -0.00175
Ga21 0.00105 -0.00102 0.00076
Ga22 -0.00003 -0.00006 -0.00083
Ga23 0.00139 -0.00125 -0.00028
Ga24 0.00076 0.00271 -0.00045
Ga25 0.00051 -0.00337 -0.00145
Ga26 0.00068 -0.00118 0.00114
Ga27 0.00162 0.00136 0.00205
Ga28 0.00155 0.00047 -0.00230
Ga29 -0.01334 0.02603 -0.03113
Ga30 0.00300 0.00305 0.00060
Ga31 -0.01167 0.02746 0.02794
Ga32 0.00156 0.03818 0.01239

Co2 moved by -0.00063 -0.01499 0.00011
Co1 -0.00053 -0.00284 0.00243
Co2 0.00528 0.18220 0.00608
Co3 -0.00027 0.00061 -0.00332
Co4 -0.00160 -0.00872 0.00010
Zn1 -0.00291 0.00091 -0.00597
Zn2 -0.00129 -0.00148 0.00053
Zn3 -0.00013 0.00173 0.00148
Zn4 0.00752 -0.00268 -0.00033
Zn5 0.00335 -0.00137 0.00070
Zn6 -0.00118 0.00004 0.00122
Zn7 0.00026 -0.00109 0.00067
Zn8 -0.00186 0.00180 -0.00144
Zn9 -0.00213 -0.00146 0.00249
Zn10 -0.00008 0.00022 -0.00100
Zn11 -0.00036 -0.00037 0.00102
Zn12 0.00187 0.00045 -0.00190
Ga1 -0.00418 -0.03674 0.01422
Ga2 0.00259 -0.00081 0.00059
Ga3 0.00091 0.00021 -0.00012
Ga4 0.00116 -0.00097 -0.00061
Ga5 -0.00039 0.00121 -0.00151
Ga6 -0.00209 -0.00063 -0.00144
Ga7 0.00125 -0.00124 -0.00115
Ga8 -0.00045 -0.00014 -0.00056
Ga9 -0.00150 0.00044 0.00052
Ga10 -0.00087 -0.00239 -0.00026
Ga11 -0.00212 -0.00091 -0.00126
Ga12 -0.02094 -0.01264 -0.00940
Ga13 -0.01242 -0.01089 0.00412
Ga14 0.00031 0.00082 -0.00109
Ga15 0.00151 0.00291 0.00214
Ga16 -0.00004 0.00332 0.00097
Ga17 0.01069 -0.00666 0.00222
Ga18 0.00322 -0.00050 0.00100
Ga19 0.00195 -0.00117 0.00106
Ga20 -0.00005 0.00116 0.00121
Ga21 0.00138 -0.00046 0.00015
Ga22 -0.00078 -0.00243 -0.00175
Ga23 0.00047 -0.00148 0.00053
Ga24 -0.00036 0.00098 0.00271
Ga25 0.00047 -0.00330 -0.00189
Ga26 0.00082 0.00042 -0.00049
Ga27 -0.00344 -0.00132 -0.00512
Ga28 -0.00334 -0.00387 0.00109
Ga29 0.01301 -0.02543 0.03023
Ga30 -0.00200 -0.00189 0.00071
Ga31 0.01132 -0.02786 -0.02937
Ga32 -0.00205 -0.03568 -0.01023

Co2 moved by 0.00144 0.00513 0.01402
Co1 -0.00049 -0.00207 0.00447
Co2 -0.01777 -0.06933 -0.17722
Co3 0.00108 0.00381 0.00767
Co4 0.00074 0.00193 -0.00099
Zn1 -0.00257 0.00187 0.02564
Zn2 -0.00073 -0.00035 0.00195
Zn3 -0.00041 0.00077 -0.00001
Zn4 -0.01117 0.00318 0.00636
Zn5 0.00012 0.00112 0.00123
Zn6 -0.00160 -0.00075 0.00112
Zn7 -0.00012 0.00000 0.00175
Zn8 -0.00181 0.00244 -0.00134
Zn9 -0.00135 0.00087 0.00267
Zn10 0.00034 0.00586 0.00351
Zn11 -0.00102 0.00171 0.00069
Zn12 0.00175 -0.00097 0.00046
Ga1 -0.00283 -0.00306 0.00434
Ga2 0.00253 -0.00056 0.00247
Ga3 0.00084 0.00062 0.00095
Ga4 0.00090 0.00069 -0.00007
Ga5 0.00309 0.00009 0.00260
Ga6 -0.00264 -0.00103 -0.00191
Ga7 0.00094 -0.00076 -0.00051
Ga8 -0.00075 0.00016 -0.00009
Ga9 -0.00205 -0.00044 -0.00008
Ga10 0.00021 -0.00091 -0.00094
Ga11 -0.00220 -0.00091 0.00044
Ga12 0.01679 0.01311 0.01208
Ga13 0.00319 0.00174 0.00474
Ga14 -0.00009 -0.00164 0.00197
Ga15 0.00166 0.00148 0.00124
Ga16 -0.00201 0.00153 0.00062
Ga17 0.01120 -0.00345 0.00664
Ga18 0.00133 0.00026 -0.00192
Ga19 0.00256 -0.00056 0.00145
Ga20 -0.00041 0.00224 -0.00005
Ga21 0.00138 -0.00201 0.00095
Ga22 -0.00091 -0.00161 -0.00086
Ga23 0.00226 -0.00079 -0.00055
Ga24 0.00108 0.00120 -0.00122
Ga25 0.00064 -0.00283 -0.00220
Ga26 -0.00020 -0.00177 0.00182
Ga27 -0.00016 0.00004 -0.00054
Ga28 0.00066 0.00007 -0.00119
Ga29 0.01086 -0.01710 0.02900
Ga30 0.00482 0.00372 0.00126
Ga31 -0.01902 0.03609 0.05104
Ga32 0.00134 0.02627 0.01056

Co2 moved by -0.00144 -0.00513 -0.01402
Co1 -0.00038 0.00041 -0.00375
Co2 0.02223 0.06986 0.17710
Co3 -0.00113 -0.00046 -0.00612
Co4 -0.00082 -0.00340 0.00073
Zn1 -0.00094 -0.00034 -0.02772
Zn2 -0.00132 -0.00152 0.00078
Zn3 -0.00054 0.00142 0.00205
Zn4 0.00842 -0.00143 -0.00320
Zn5 0.00176 0.00019 0.00035
Zn6 -0.00125 0.00012 0.00091
Zn7 0.00077 -0.00127 -0.00015
Zn8 -0.00166 0.00180 -0.00162
Zn9 -0.00240 -0.00163 0.00157
Zn10 0.00011 -0.00113 -0.00230
Zn11 -0.00021 -0.00095 0.00032
Zn12 0.00189 0.00079 -0.00159
Ga1 0.00266 0.00034 -0.00564
Ga2 0.00282 -0.00030 0.00017
Ga3 0.00067 -0.00042 -0.00145
Ga4 0.00111 0.00126 -0.00135
Ga5 -0.00238 0.00274 -0.00458
Ga6 -0.00149 -0.00046 -0.00002
Ga7 0.00063 -0.00068 -0.00049
Ga8 -0.00157 -0.00133 0.00019
Ga9 -0.00061 0.00067 0.00011
Ga10 -0.00072 -0.00308 0.00120
Ga11 0.00304 0.00175 -0.00146
Ga12 -0.01773 -0.00917 -0.01408
Ga13 -0.00312 -0.00392 -0.00429
Ga14 -0.00012 0.00065 -0.00115
Ga15 0.00017 0.00081 0.00117
Ga16 -0.00015 0.00097 -0.00051
Ga17 -0.01207 0.00363 -0.00792
Ga18 0.00187 0.00015 -0.00088
Ga19 0.00117 -0.00159 0.00018
Ga20 0.00041 0.00000 -0.00052
Ga21 0.00107 0.00053 -0.00006
Ga22 0.00008 -0.00088 -0.00173
Ga23 -0.00040 -0.00193 0.00081
Ga24 -0.00071 0.00246 0.00350
Ga25 0.00031 -0.00384 -0.00115
Ga26 0.00170 0.00103 -0.00117
Ga27 -0.00170 -0.00012 -0.00254
Ga28 -0.00240 -0.00340 0.00001
Ga29 -0.01103 0.01761 -0.02963
Ga30 -0.00386 -0.00260 -0.00002
Ga31 0.01972 -0.03837 -0.05496
Ga32 -0.00191 -0.02498 -0.00908

Co3 moved by 0.01500 -0.00003 0.00005
Co1 0.00220 0.00059 0.00019
Co2 0.00446 0.00014 -0.00013
Co3 -0.18167 0.01284 -0.01181
Co4 0.00106 -0.00128 0.00073
Zn1 -0.00132 0.00083 -0.00163
Zn2 -0.00132 -0.00086 0.00135
Zn3 0.00109 0.00261 -0.00149
Zn4 -0.00073 0.00072 0.00235
Zn5 0.00116 0.00081 0.00058
Zn6 -0.00115 -0.00023 0.00103
Zn7 -0.00039 -0.00107 -0.00018
Zn8 -0.00137 0.00172 -0.00136
Zn9 -0.00205 0.00105 -0.00038
Zn10 0.00039 0.00213 -0.00055
Zn11 0.03303 -0.01652 0.00972
Zn12 0.00226 -0.00062 -0.00056
Ga1 0.00023 -0.00108 -0.00001
Ga2 0.00253 -0.00095 0.00083
Ga3 0.00245 0.00011 0.00011
Ga4 0.00172 0.00146 -0.00110
Ga5 0.00168 0.00239 -0.00092
Ga6 -0.00083 0.00588 0.00419
Ga7 0.00115 -0.00095 -0.00104
Ga8 -0.00123 -0.00054 0.00036
Ga9 -0.00134 0.00012 0.00011
Ga10 0.00046 -0.00040 0.00064
Ga11 0.00179 0.00139 -0.00036
Ga12 0.00286 0.00426 -0.00175
Ga13 0.00049 -0.00086 0.00042
Ga14 0.01037 -0.01322 0.01634
Ga15 0.00251 0.00104 0.00193
Ga16 -0.00201 0.00074 0.00014
Ga17 -0.00051 0.00024 0.00004
Ga18 0.00133 -0.00019 -0.00128
Ga19 0.00617 -0.00158 0.00647
Ga20 0.00047 0.00123 -0.00143
Ga21 0.00104 -0.00086 0.00147
Ga22 0.00093 0.00121 0.00035
Ga23 0.03905 -0.01571 -0.01559
Ga24 0.00471 -0.00116 0.00282
Ga25 0.00055 -0.00234 -0.00220
Ga26 0.02189 0.00902 -0.01048
Ga27 0.00001 0.00065 -0.00212
Ga28 0.00146 -0.00016 0.00202
Ga29 -0.00051 -0.00034 0.00077
Ga30 0.03608 0.02260 0.01957
Ga31 0.00916 -0.01402 -0.01836
Ga32 -0.00034 -0.00082 0.00017

Co3 moved by -0.01500 0.00003 -0.00005
Co1 -0.00301 -0.00230 0.00058
Co2 0.00036 -0.00022 -0.00198
Co3 0.18053 -0.01026 0.01322
Co4 -0.00118 -0.00026 -0.00091
Zn1 -0.00231 0.00052 -0.00276
Zn2 -0.00074 -0.00100 0.00136
Zn3 -0.00205 -0.00050 0.00347
Zn4 -0.00169 0.00091 0.00071
Zn5 0.00073 0.00050 0.00097
Zn6 -0.00172 -0.00041 0.00097
Zn7 0.00104 -0.00018 0.00173
Zn8 -0.00213 0.00246 -0.00161
Zn9 -0.00174 -0.00189 0.00467
Zn10 0.00002 0.00252 0.00166
Zn11 -0.03606 0.01851 -0.00936
Zn12 0.00135 0.00041 -0.00058
Ga1 -0.00042 -0.00169 -0.00125
Ga2 0.00282 0.00005 0.00176
Ga3 -0.00093 0.00006 -0.00072
Ga4 0.00031 0.00045 -0.00029
Ga5 -0.00101 0.00055 -0.00107
Ga6 -0.00316 -0.00725 -0.00606
Ga7 0.00045 -0.00050 0.00006
Ga8 -0.00109 -0.00065 -0.00027
Ga9 -0.00138 0.00006 -0.00009
Ga10 -0.00096 -0.00362 -0.00045
Ga11 -0.00098 -0.00053 -0.00061
Ga12 -0.00321 0.00004 -0.00008
Ga13 -0.00029 -0.00124 -0.00002
Ga14 -0.01064 0.01212 -0.01545
Ga15 -0.00063 0.00120 0.00050
Ga16 -0.00016 0.00183 0.00000
Ga17 -0.00048 0.00007 -0.00130
Ga18 0.00187 0.00055 -0.00151
Ga19 -0.00231 -0.00056 -0.00480
Ga20 -0.00046 0.00102 0.00084
Ga21 0.00140 -0.00055 -0.00056
Ga22 -0.00176 -0.00367 -0.00299
Ga23 -0.03498 0.01190 0.01477
Ga24 -0.00433 0.00491 -0.00067
Ga25 0.00045 -0.00433 -0.00109
Ga26 -0.02176 -0.01061 0.01174
Ga27 -0.00185 -0.00072 -0.00096
Ga28 -0.00327 -0.00316 -0.00311
Ga29 0.00074 0.00014 -0.00049
Ga30 -0.03312 -0.01992 -0.01733
Ga31 -0.01002 0.01455 0.01836
Ga32 -0.00024 0.00070 0.00100

Co3 moved by 0.00063 0.01499 -0.00011
Co1 0.00132 0.00806 0.00025
Co2 0.00255 0.00104 0.00082
Co3 0.00358 -0.19870 -0.00222
Co4 -0.00053 0.00114 -0.00342
Zn1 -0.00202 0.00117 -0.00252
Zn2 -0.00148 -0.00148 0.00126
Zn3 -0.00162 0.00212 -0.00003
Zn4 -0.00091 0.00064 0.00161
Zn5 0.00117 0.00169 0.00171
Zn6 -0.00103 0.00031 0.00140
Zn7 0.00026 -0.00036 0.00057
Zn8 -0.00190 0.00373 -0.00246
Zn9 0.00111 0.02948 -0.00958
Zn10 0.00071 0.00266 0.00128
Zn11 -0.01212 0.00684 -0.00309
Zn12 0.00191 -0.00015 -0.00115
Ga1 0.00018 0.00005 -0.00068
Ga2 0.00248 -0.00079 0.00099
Ga3 0.00050 0.00084 -0.00065
Ga4 0.00115 0.00069 -0.00047
Ga5 0.00106 0.00245 -0.00208
Ga6 0.00310 0.04313 0.01575
Ga7 0.00058 -0.00045 -0.00086
Ga8 -0.00118 -0.00003 0.00010
Ga9 -0.00153 0.00076 0.00248
Ga10 -0.00015 0.00098 0.00140
Ga11 0.00282 0.00272 -0.00243
Ga12 0.00207 0.00422 -0.00130
Ga13 0.00012 -0.00207 0.00053
Ga14 -0.01365 0.02956 -0.03414
Ga15 0.00317 0.00208 0.00411
Ga16 -0.00150 -0.00047 -0.00126
Ga17 -0.00080 0.00072 -0.00204
Ga18 0.00133 -0.00068 -0.00170
Ga19 0.00241 0.00046 -0.00017
Ga20 -0.00081 0.00159 0.00010
Ga21 0.00041 -0.00169 0.00058
Ga22 -0.00218 0.00255 -0.00079
Ga23 -0.00988 0.00565 0.00201
Ga24 0.00039 0.00211 0.00045
Ga25 -0.00037 -0.00169 -0.00246
Ga26 0.01162 0.00693 -0.00394
Ga27 -0.00136 -0.00144 -0.00243
Ga28 0.00140 -0.00027 0.00044
Ga29 -0.00057 -0.00140 0.00121
Ga30 0.02246 0.01780 0.00935
Ga31 -0.01392 0.02766 0.03191
Ga32 -0.00039 -0.00013 0.00155

Co3 moved by -0.00063 -0.01499 0.00011
Co1 -0.00211 -0.00977 0.00051
Co2 0.00219 -0.00119 -0.00289
Co3 -0.00372 0.20284 0.00305
Co4 0.00049 -0.00262 0.00330
Zn1 -0.00160 0.00018 -0.00185
Zn2 -0.00058 -0.00041 0.00144
Zn3 0.00064 0.00002 0.00200
Zn4 -0.00151 0.00098 0.00144
Zn5 0.00071 -0.00038 -0.00017
Zn6 -0.00183 -0.00096 0.00059
Zn7 0.00039 -0.00091 0.00101
Zn8 -0.00161 0.00049 -0.00052
Zn9 -0.00468 -0.02816 0.01288
Zn10 -0.00032 0.00199 -0.00018
Zn11 0.01064 -0.00602 0.00406
Zn12 0.00170 -0.00007 0.00000
Ga1 -0.00037 -0.00282 -0.00057
Ga2 0.00285 -0.00012 0.00159
Ga3 0.00099 -0.00061 0.00010
Ga4 0.00089 0.00122 -0.00092
Ga5 -0.00043 0.00046 0.00006
Ga6 -0.00768 -0.04763 -0.01903
Ga7 0.00098 -0.00095 -0.00019
Ga8 -0.00113 -0.00111 0.00000
Ga9 -0.00115 -0.00069 -0.00250
Ga10 -0.00040 -0.00500 -0.00128
Ga11 -0.00195 -0.00180 0.00147
Ga12 -0.00241 0.00005 -0.00059
Ga13 0.00007 -0.00001 -0.00011
Ga14 0.01398 -0.03139 0.03634
Ga15 -0.00134 0.00007 -0.00168
Ga16 -0.00066 0.00300 0.00143
Ga17 -0.00021 -0.00038 0.00080
Ga18 0.00186 0.00101 -0.00113
Ga19 0.00135 -0.00258 0.00178
Ga20 0.00083 0.00065 -0.00065
Ga21 0.00204 0.00027 0.00033
Ga22 0.00138 -0.00498 -0.00187
Ga23 0.01186 -0.00836 -0.00178
Ga24 0.00001 0.00158 0.00182
Ga25 0.00140 -0.00495 -0.00089
Ga26 -0.01061 -0.00794 0.00480
Ga27 -0.00045 0.00134 -0.00062
Ga28 -0.00321 -0.00302 -0.00156
Ga29 0.00080 0.00124 -0.00090
Ga30 -0.02041 -0.01615 -0.00757
Ga31 0.01251 -0.02647 -0.03096
Ga32 -0.00018 0.00003 -0.00041

Co3 moved by 0.00144 0.00513 0.01402
Co1 0.00032 0.00219 -0.00053
Co2 0.00220 0.00430 0.00524
Co3 -0.02468 -0.06943 -0.18186
Co4 0.00057 -0.00333 0.00403
Zn1 -0.00120 0.00120 -0.00181
Zn2 -0.00143 -0.00141 0.00057
Zn3 -0.00030 0.00134 0.00116
Zn4 -0.00019 0.00117 0.00136
Zn5 0.00089 -0.00006 0.00163
Zn6 -0.00160 -0.00051 0.00107
Zn7 0.00059 -0.00006 0.00129
Zn8 -0.00156 0.00216 -0.00057
Zn9 -0.00337 -0.00121 0.00170
Zn10 -0.00047 0.00380 -0.00210
Zn11 0.00794 -0.00336 0.00146
Zn12 0.00129 -0.00054 -0.00062
Ga1 0.00105 0.00034 -0.00111
Ga2 0.00259 -0.00047 0.00169
Ga3 -0.00002 0.00082 0.00090
Ga4 0.00092 0.00053 -0.00070
Ga5 0.00060 0.00106 -0.00232
Ga6 0.00326 0.03246 0.01353
Ga7 -0.00002 -0.00006 0.00000
Ga8 -0.00079 -0.00089 0.00058
Ga9 -0.00111 -0.00049 0.00142
Ga10 -0.00077 0.00250 0.00257
Ga11 0.00215 0.00182 -0.00163
Ga12 0.00507 0.00464 -0.00064
Ga13 -0.00111 -0.00240 0.00152
Ga14 0.01236 -0.02067 0.03814
Ga15 0.00128 0.00068 0.00204
Ga16 -0.00173 0.00179 0.00079
Ga17 -0.00203 0.00036 -0.00279
Ga18 0.00161 0.00019 -0.00226
Ga19 0.00357 -0.00296 0.03680
Ga20 0.00083 0.00122 -0.00094
Ga21 0.00143 -0.00096 0.00039
Ga22 -0.00147 -0.00040 -0.00030
Ga23 -0.01030 0.00310 0.00826
Ga24 0.00227 0.00064 0.00402
Ga25 0.00072 -0.00298 -0.00142
Ga26 0.00254 0.00075 0.00496
Ga27 -0.00011 0.00084 -0.00119
Ga28 -0.00405 -0.00289 -0.00029
Ga29 0.00046 -0.00159 0.00138
Ga30 0.02099 0.01349 0.01501
Ga31 -0.01871 0.03360 0.05006
Ga32 -0.00047 -0.00031 -0.00049

Co3 moved by -0.00144 -0.00513 -0.01402
Co1 -0.00113 -0.00394 0.00129
Co2 0.00252 -0.00428 -0.00723
Co3 0.02472 0.07280 0.18257
Co4 -0.00059 0.00174 -0.00421
Zn1 -0.00240 0.00017 -0.00258
Zn2 -0.00064 -0.00050 0.00214
Zn3 -0.00066 0.00081 0.00085
Zn4 -0.00222 0.00045 0.00169
Zn5 0.00099 0.00138 -0.00011
Zn6 -0.00126 -0.00016 0.00092
Zn7 0.00006 -0.00119 0.00025
Zn8 -0.00193 0.00204 -0.00240
Zn9 -0.00038 0.00035 0.00261
Zn10 0.00088 0.00083 0.00321
Zn11 -0.00911 0.00418 -0.00033
Zn12 0.00233 0.00031 -0.00053
Ga1 -0.00122 -0.00311 -0.00014
Ga2 0.00276 -0.00045 0.00091
Ga3 0.00153 -0.00063 -0.00147
Ga4 0.00115 0.00141 -0.00068
Ga5 0.00006 0.00184 0.00022
Ga6 -0.00759 -0.03564 -0.01591
Ga7 0.00158 -0.00138 -0.00100
Ga8 -0.00152 -0.00025 -0.00050
Ga9 -0.00157 0.00065 -0.00139
Ga10 0.00023 -0.00662 -0.00250
Ga11 -0.00130 -0.00095 0.00066
Ga12 -0.00537 -0.00036 -0.00117
Ga13 0.00131 0.00030 -0.00110
Ga14 -0.01212 0.01868 -0.03604
Ga15 0.00058 0.00160 0.00040
Ga16 -0.00044 0.00079 -0.00064
Ga17 0.00105 -0.00002 0.00158
Ga18 0.00158 0.00015 -0.00058
Ga19 -0.00016 0.00111 -0.03804
Ga20 -0.00082 0.00103 0.00037
Ga21 0.00104 -0.00047 0.00053
Ga22 0.00065 -0.00209 -0.00232
Ga23 0.01248 -0.00592 -0.00812
Ga24 -0.00194 0.00310 -0.00180
Ga25 0.00028 -0.00369 -0.00189
Ga26 -0.00093 -0.00144 -0.00430
Ga27 -0.00171 -0.00093 -0.00188
Ga28 0.00226 -0.00040 -0.00081
Ga29 -0.00022 0.00138 -0.00107
Ga30 -0.01920 -0.01182 -0.01345
Ga31 0.01653 -0.03106 -0.04765
Ga32 -0.00011 0.00020 0.00164

Co4 moved by 0.01500 -0.00003 0.00005
Co1 0.00174 -0.00013 0.00131
Co2 0.00510 0.00135 -0.00108
Co3 0.00108 0.00121 0.00153
Co4 -0.18411 0.01400 -0.01258
Zn1 -0.00158 0.00066 -0.00245
Zn2 -0.00025 -0.00126 0.00116
Zn3 -0.00002 0.00143 0.00174
Zn4 -0.00099 0.00085 0.00111
Zn5 -0.00143 0.00386 0.00405
Zn6 0.00038 0.00071 0.00618
Zn7 0.00057 -0.00085 0.00056
Zn8 -0.00162 0.00160 -0.00201
Zn9 -0.00196 -0.00046 0.00190
Zn10 0.00007 0.00359 -0.00017
Zn11 -0.00028 -0.00004 0.00059
Zn12 0.04030 -0.01793 0.01222
Ga1 0.00124 0.00071 -0.00373
Ga2 0.00334 -0.00041 0.00149
Ga3 0.00108 0.00058 -0.00034
Ga4 0.00143 0.00198 0.00129
Ga5 0.00019 0.00109 -0.00066
Ga6 -0.00190 -0.00053 -0.00130
Ga7 0.00134 -0.00102 0.00014
Ga8 -0.00031 -0.00016 -0.00040
Ga9 -0.00135 0.00058 0.00087
Ga10 0.00001 -0.00160 -0.00027
Ga11 0.00093 0.00066 -0.00007
Ga12 0.00141 0.00309 -0.00096
Ga13 0.00202 -0.00027 0.00016
Ga14 0.01094 -0.01475 0.01807
Ga15 0.00435 0.00357 0.00002
Ga16 0.01169 -0.01529 -0.02193
Ga17 -0.00083 -0.00002 -0.00050
Ga18 0.00359 0.00128 -0.00440
Ga19 0.00212 -0.00085 0.00095
Ga20 0.03388 -0.01300 -0.01466
Ga21 0.00543 -0.00329 0.00208
Ga22 -0.00032 -0.00155 -0.00187
Ga23 0.00116 -0.00138 -0.00064
Ga24 -0.00006 0.00186 0.00207
Ga25 0.00068 -0.00391 -0.00184
Ga26 0.00380 0.00113 0.00235
Ga27 0.03715 0.02249 0.01725
Ga28 0.01987 0.00916 -0.01037
Ga29 -0.00051 -0.00065 0.00073
Ga30 0.00110 0.00090 -0.00005
Ga31 -0.00119 -0.00027 -0.00032
Ga32 0.00071 0.00129 0.00278

Co4 moved by -0.01500 0.00003 -0.00005
Co1 -0.00259 -0.00167 -0.00062
Co2 -0.00033 -0.00150 -0.00113
Co3 -0.00115 0.00234 0.00007
Co4 0.18498 -0.01436 0.01252
Zn1 -0.00205 0.00069 -0.00191
Zn2 -0.00184 -0.00059 0.00158
Zn3 -0.00093 0.00077 0.00028
Zn4 -0.00145 0.00076 0.00195
Zn5 0.00324 -0.00270 -0.00255
Zn6 -0.00333 -0.00136 -0.00423
Zn7 0.00010 -0.00042 0.00101
Zn8 -0.00184 0.00257 -0.00095
Zn9 -0.00177 -0.00027 0.00234
Zn10 0.00031 0.00106 0.00127
Zn11 -0.00093 0.00083 0.00045
Zn12 -0.03465 0.01656 -0.01247
Ga1 -0.00144 -0.00342 0.00249
Ga2 0.00200 -0.00050 0.00115
Ga3 0.00038 -0.00035 -0.00022
Ga4 0.00059 -0.00005 -0.00272
Ga5 0.00045 0.00183 -0.00133
Ga6 -0.00223 -0.00096 -0.00061
Ga7 0.00022 -0.00044 -0.00113
Ga8 -0.00204 -0.00102 0.00048
Ga9 -0.00133 -0.00035 -0.00080
Ga10 -0.00052 -0.00239 0.00046
Ga11 -0.00007 0.00019 -0.00091
Ga12 -0.00182 0.00121 -0.00096
Ga13 -0.00177 -0.00185 0.00022
Ga14 -0.01104 0.01382 -0.01728
Ga15 -0.00250 -0.00133 0.00231
Ga16 -0.01381 0.01754 0.02170
Ga17 -0.00016 0.00034 -0.00072
Ga18 -0.00037 -0.00085 0.00154
Ga19 0.00166 -0.00129 0.00063
Ga20 -0.03582 0.01637 0.01512
Ga21 -0.00299 0.00182 -0.00111
Ga22 -0.00050 -0.00090 -0.00074
Ga23 0.00071 -0.00134 0.00089
Ga24 0.00047 0.00182 0.00018
Ga25 0.00028 -0.00276 -0.00142
Ga26 -0.00230 -0.00183 -0.00175
Ga27 -0.04123 -0.02427 -0.02121
Ga28 -0.02031 -0.01155 0.00875
Ga29 0.00074 0.00049 -0.00046
Ga30 -0.00008 0.00023 0.00138
Ga31 0.00038 0.00050 0.00003
Ga32 -0.00130 -0.00142 -0.00156

Co4 moved by 0.00063 0.01499 -0.00011
Co1 -0.00001 0.00004 0.00363
Co2 0.00440 0.00788 -0.00134
Co3 -0.00053 0.00361 -0.00258
Co4 0.00636 -0.20273 -0.00281
Zn1 -0.00198 0.00031 -0.00228
Zn2 -0.00148 -0.00062 0.00123
Zn3 -0.00036 0.00215 0.00097
Zn4 -0.00114 -0.00002 0.00092
Zn5 0.00309 0.04113 0.01486
Zn6 -0.00051 -0.00043 0.00296
Zn7 0.00018 0.00020 0.00108
Zn8 -0.00189 0.00242 -0.00152
Zn9 -0.00203 -0.00094 0.00161
Zn10 -0.00025 0.00408 0.00006
Zn11 -0.00043 0.00022 0.00013
Zn12 -0.01001 0.00424 -0.00439
Ga1 -0.00095 -0.00026 -0.00176
Ga2 0.00259 -0.00028 0.00119
Ga3 0.00072 0.00068 -0.00029
Ga4 0.00103 0.00385 0.00170
Ga5 0.00029 0.00258 -0.00150
Ga6 -0.00191 0.00019 -0.00009
Ga7 0.00120 -0.00068 -0.00071
Ga8 -0.00032 0.00064 -0.00083
Ga9 -0.00168 0.00088 -0.00089
Ga10 -0.00032 -0.00227 0.00014
Ga11 0.00052 -0.00035 0.00019
Ga12 0.00223 0.00456 0.00143
Ga13 0.00292 0.00158 -0.00266
Ga14 -0.01534 0.03305 -0.03752
Ga15 0.00373 0.00341 0.00105
Ga16 -0.01483 0.02968 0.03209
Ga17 -0.00098 0.00103 0.00170
Ga18 0.00437 0.03353 -0.01522
Ga19 0.00189 -0.00065 0.00106
Ga20 -0.01031 0.00840 0.00227
Ga21 0.00172 -0.00050 0.00038
Ga22 -0.00076 -0.00158 -0.00039
Ga23 0.00038 -0.00113 0.00078
Ga24 0.00013 0.00098 0.00132
Ga25 0.00076 -0.00315 -0.00094
Ga26 0.00312 0.00103 0.00101
Ga27 0.02211 0.01742 0.00804
Ga28 0.00901 0.00719 -0.00462
Ga29 -0.00073 -0.00129 0.00127
Ga30 -0.00001 -0.00107 -0.00019
Ga31 -0.00098 -0.00185 -0.00172
Ga32 -0.00298 0.00280 0.00120

Co4 moved by -0.00063 -0.01499 0.00011
Co1 -0.00075 -0.00178 -0.00298
Co2 0.00036 -0.00805 -0.00086
Co3 0.00038 -0.00014 0.00412
Co4 -0.00591 0.20091 0.00351
Zn1 -0.00163 0.00105 -0.00208
Zn2 -0.00060 -0.00124 0.00148
Zn3 -0.00060 0.00003 0.00106
Zn4 -0.00127 0.00155 0.00219
Zn5 -0.00093 -0.03716 -0.01217
Zn6 -0.00234 -0.00023 -0.00099
Zn7 0.00051 -0.00152 0.00052
Zn8 -0.00159 0.00177 -0.00145
Zn9 -0.00171 0.00022 0.00265
Zn10 0.00061 0.00054 0.00108
Zn11 -0.00077 0.00058 0.00092
Zn12 0.01384 -0.00443 0.00330
Ga1 0.00075 -0.00248 0.00055
Ga2 0.00274 -0.00063 0.00144
Ga3 0.00074 -0.00042 -0.00026
Ga4 0.00100 -0.00192 -0.00310
Ga5 0.00035 0.00032 -0.00049
Ga6 -0.00221 -0.00169 -0.00182
Ga7 0.00038 -0.00079 -0.00028
Ga8 -0.00198 -0.00181 0.00093
Ga9 -0.00100 -0.00069 0.00093
Ga10 -0.00019 -0.00172 0.00004
Ga11 0.00034 0.00116 -0.00120
Ga12 -0.00258 -0.00022 -0.00337
Ga13 -0.00274 -0.00379 0.00300
Ga14 0.01451 -0.03307 0.03683
Ga15 -0.00189 -0.00112 0.00136
Ga16 0.01327 -0.02784 -0.03314
Ga17 -0.00005 -0.00060 -0.00288
Ga18 -0.00132 -0.03564 0.01373
Ga19 0.00188 -0.00146 0.00055
Ga20 0.01011 -0.00609 -0.00278
Ga21 0.00073 -0.00093 0.00050
Ga22 -0.00007 -0.00089 -0.00219
Ga23 0.00147 -0.00156 -0.00055
Ga24 0.00026 0.00269 0.00095
Ga25 0.00022 -0.00353 -0.00234
Ga26 -0.00161 -0.00178 -0.00037
Ga27 -0.02506 -0.01798 -0.01151
Ga28 -0.01019 -0.01012 0.00327
Ga29 0.00097 0.00110 -0.00104
Ga30 0.00100 0.00223 0.00150
Ga31 0.00018 0.00212 0.00140
Ga32 0.00240 -0.00296 0.00002

Co4 moved by 0.00144 0.00513 0.01402
Co1 0.00005 0.00226 0.00740
Co2 0.00339 0.00258 -0.00196
Co3 0.00060 -0.00075 0.00492
Co4 -0.02436 -0.07242 -0.19318
Zn1 -0.00197 0.00032 -0.00203
Zn2 -0.00214 -0.00093 0.00236
Zn3 0.00018 0.00213 0.00149
Zn4 -0.00162 0.00154 0.00197
Zn5 0.00306 0.02910 0.01071
Zn6 0.00135 0.00112 0.03449
Zn7 0.00074 -0.00095 0.00157
Zn8 -0.00149 0.00243 -0.00100
Zn9 -0.00163 -0.00059 0.00129
Zn10 0.00021 0.00220 0.00135
Zn11 -0.00130 -0.00006 0.00057
Zn12 0.01221 -0.00468 0.00234
Ga1 0.00064 -0.00087 -0.00055
Ga2 0.00340 0.00006 0.00198
Ga3 0.00082 0.00039 -0.00033
Ga4 0.00063 0.00476 0.00275
Ga5 0.00021 0.00106 -0.00076
Ga6 -0.00250 -0.00178 -0.00065
Ga7 0.00183 -0.00019 -0.00114
Ga8 -0.00083 -0.00089 -0.00074
Ga9 -0.00215 0.00108 -0.00125
Ga10 -0.00062 -0.00206 -0.00049
Ga11 -0.00041 -0.00079 0.00109
Ga12 0.00040 0.00320 -0.00033
Ga13 0.00173 0.00070 -0.00092
Ga14 0.01252 -0.02092 0.03724
Ga15 0.00596 0.00439 0.00194
Ga16 -0.02122 0.03711 0.05325
Ga17 -0.00040 -0.00010 0.00076
Ga18 0.00016 -0.00029 0.00295
Ga19 0.00161 -0.00138 0.00124
Ga20 -0.01204 0.00597 0.00862
Ga21 0.00331 -0.00144 0.00391
Ga22 -0.00071 -0.00182 -0.00185
Ga23 0.00169 -0.00111 -0.00009
Ga24 0.00044 0.00176 0.00165
Ga25 0.00092 -0.00237 -0.00295
Ga26 -0.00196 -0.00157 0.00084
Ga27 0.01922 0.01301 0.01281
Ga28 0.00097 -0.00035 0.00480
Ga29 0.00014 -0.00126 0.00157
Ga30 0.00142 0.00109 0.00095
Ga31 -0.00119 0.00078 0.00024
Ga32 -0.00127 0.00056 0.00114

Co4 moved by -0.00144 -0.00513 -0.01402
Co1 -0.00079 -0.00415 -0.00678
Co2 0.00141 -0.00268 -0.00022
Co3 -0.00075 0.00434 -0.00330
Co4 0.02388 0.07128 0.19452
Zn1 -0.00166 0.00103 -0.00232
Zn2 0.00006 -0.00091 0.00037
Zn3 -0.00115 0.00004 0.00052
Zn4 -0.00080 0.00006 0.00109
Zn5 -0.00106 -0.02639 -0.00884
Zn6 -0.00383 -0.00169 -0.02986
Zn7 -0.00007 -0.00033 0.00003
Zn8 -0.00198 0.00174 -0.00195
Zn9 -0.00210 -0.00014 0.00297
Zn10 0.00017 0.00244 -0.00022
Zn11 0.00009 0.00086 0.00048
Zn12 -0.00855 0.00440 -0.00356
Ga1 -0.00084 -0.00188 -0.00070
Ga2 0.00192 -0.00098 0.00067
Ga3 0.00065 -0.00010 -0.00023
Ga4 0.00139 -0.00278 -0.00413
Ga5 0.00044 0.00182 -0.00123
Ga6 -0.00162 0.00028 -0.00126
Ga7 -0.00025 -0.00126 0.00016
Ga8 -0.00150 -0.00030 0.00089
Ga9 -0.00055 -0.00089 0.00127
Ga10 0.00008 -0.00194 0.00065
Ga11 0.00127 0.00164 -0.00209
Ga12 -0.00078 0.00105 -0.00160
Ga13 -0.00151 -0.00282 0.00129
Ga14 -0.01313 0.02084 -0.03745
Ga15 -0.00417 -0.00212 0.00038
Ga16 0.02077 -0.03702 -0.05633
Ga17 -0.00061 0.00045 -0.00199
Ga18 0.00305 0.00073 -0.00584
Ga19 0.00215 -0.00073 0.00037
Ga20 0.01158 -0.00353 -0.00907
Ga21 -0.00082 -0.00002 -0.00299
Ga22 -0.00012 -0.00064 -0.00077
Ga23 0.00017 -0.00159 0.00033
Ga24 -0.00005 0.00191 0.00060
Ga25 0.00007 -0.00430 -0.00028
Ga26 0.00344 0.00083 -0.00020
Ga27 -0.02180 -0.01354 -0.01598
Ga28 -0.00283 -0.00298 -0.00595
Ga29 0.00007 0.00111 -0.00134
Ga30 -0.00042 0.00005 0.00038
Ga31 0.00039 -0.00057 -0.00054
Ga32 0.00068 -0.00067 0.00005

Zn1 moved by 0.01500 -0.00003 0.00005
Co1 0.00015 -0.00062 0.00018
Co2 0.00373 0.00100 -0.00237
Co3 0.00045 0.00153 0.00152
Co4 0.00020 -0.00093 -0.00025
Zn1 -0.03441 -0.00246 0.00931
Zn2 -0.00167 -0.00099 0.00118
Zn3 -0.00057 0.00073 0.00164
Zn4 0.00615 -0.00095 0.00433
Zn5 0.00059 0.00063 0.00128
Zn6 -0.00128 -0.00025 0.00105
Zn7 0.00165 -0.00194 0.00094
Zn8 -0.00152 0.00142 -0.00184
Zn9 -0.00170 -0.00041 0.00234
Zn10 0.00262 0.00681 0.00214
Zn11 -0.00055 0.00017 0.00007
Zn12 0.00190 0.00005 -0.00027
Ga1 -0.00143 0.00098 0.00018
Ga2 0.00261 -0.00048 0.00089
Ga3 0.00837 0.00851 -0.01390
Ga4 0.00114 0.00129 -0.00170
Ga5 0.01204 0.00559 0.00115
Ga6 -0.00189 -0.00051 -0.00161
Ga7 0.00076 -0.00091 -0.00070
Ga8 -0.00098 -0.00010 -0.00015
Ga9 -0.00114 0.00009 0.00022
Ga10 -0.00189 -0.00437 0.00516
Ga11 0.00043 0.00046 -0.00059
Ga12 0.00090 0.00329 0.00117
Ga13 -0.00002 -0.00097 -0.00161
Ga14 -0.00018 -0.00057 0.00044
Ga15 0.00080 0.00107 0.00143
Ga16 -0.00132 0.00139 -0.00002
Ga17 0.00656 -0.00596 -0.01119
Ga18 0.00164 0.00081 -0.00120
Ga19 0.00211 -0.00015 0.00245
Ga20 -0.00018 0.00112 -0.00032
Ga21 0.00124 -0.00108 0.00017
Ga22 -0.00037 -0.00154 -0.00146
Ga23 0.00060 -0.00134 0.00119
Ga24 -0.00063 -0.00176 -0.00142
Ga25 0.00066 -0.00316 -0.00148
Ga26 0.00121 -0.00001 0.00046
Ga27 -0.00080 0.00011 -0.00120
Ga28 -0.00105 -0.00166 -0.00048
Ga29 0.00047 -0.00077 0.00044
Ga30 0.00028 0.00055 0.00048
Ga31 -0.00027 0.00016 0.00008
Ga32 -0.00542 -0.00387 0.00184

Zn1 moved by -0.01500 0.00003 -0.00005
Co1 -0.00096 -0.00111 0.00060
Co2 0.00111 -0.00111 0.00024
Co3 -0.00055 0.00198 0.00017
Co4 -0.00027 -0.00056 -0.00002
Zn1 0.03004 0.00433 -0.01416
Zn2 -0.00039 -0.00085 0.00153
Zn3 -0.00039 0.00145 0.00042
Zn4 -0.00882 0.00267 -0.00152
Zn5 0.00131 0.00067 0.00027
Zn6 -0.00158 -0.00039 0.00095
Zn7 -0.00094 0.00069 0.00064
Zn8 -0.00197 0.00278 -0.00113
Zn9 -0.00204 -0.00032 0.00191
Zn10 -0.00223 -0.00203 -0.00098
Zn11 -0.00067 0.00062 0.00099
Zn12 0.00173 -0.00026 -0.00089
Ga1 0.00130 -0.00372 -0.00143
Ga2 0.00274 -0.00041 0.00174
Ga3 -0.00700 -0.00851 0.01386
Ga4 0.00089 0.00062 0.00028
Ga5 -0.01072 -0.00279 -0.00297
Ga6 -0.00225 -0.00098 -0.00032
Ga7 0.00080 -0.00055 -0.00029
Ga8 -0.00133 -0.00107 0.00024
Ga9 -0.00153 0.00011 -0.00019
Ga10 0.00132 0.00031 -0.00483
Ga11 0.00043 0.00037 -0.00040
Ga12 -0.00127 0.00099 -0.00308
Ga13 0.00023 -0.00113 0.00204
Ga14 -0.00001 -0.00047 0.00042
Ga15 0.00106 0.00121 0.00099
Ga16 -0.00085 0.00117 0.00015
Ga17 -0.00735 0.00601 0.00952
Ga18 0.00155 -0.00044 -0.00163
Ga19 0.00167 -0.00198 -0.00085
Ga20 0.00018 0.00113 -0.00027
Ga21 0.00121 -0.00037 0.00073
Ga22 -0.00045 -0.00093 -0.00114
Ga23 0.00126 -0.00137 -0.00094
Ga24 0.00109 0.00543 0.00368
Ga25 0.00033 -0.00349 -0.00182
Ga26 0.00027 -0.00073 0.00021
Ga27 -0.00104 -0.00019 -0.00187
Ga28 -0.00072 -0.00163 -0.00066
Ga29 -0.00025 0.00058 -0.00016
Ga30 0.00074 0.00059 0.00086
Ga31 -0.00054 0.00010 -0.00035
Ga32 0.00487 0.00356 -0.00054

Zn1 moved by 0.00063 0.01499 -0.00011
Co1 -0.00029 -0.00016 0.00028
Co2 0.00370 -0.00030 -0.00014
Co3 0.00012 0.00223 0.00123
Co4 -0.00004 -0.00111 -0.00039
Zn1 -0.00696 -0.04854 0.01049
Zn2 -0.00173 0.00055 0.00107
Zn3 -0.00025 0.00134 0.00208
Zn4 -0.00240 -0.00054 0.00112
Zn5 0.00116 0.00028 0.00055
Zn6 -0.00139 -0.00007 0.00091
Zn7 -0.00022 -0.00055 0.00098
Zn8 -0.00154 0.00092 -0.00185
Zn9 -0.00169 -0.00038 0.00210
Zn10 0.00759 0.01370 0.00394
Zn11 -0.00073 0.00037 -0.00049
Zn12 0.00163 -0.00085 -0.00045
Ga1 0.00264 0.00676 0.00324
Ga2 0.00276 -0.00189 0.00124
Ga3 0.00869 0.00208 -0.01008
Ga4 0.00310 0.00254 -0.00111
Ga5 -0.00173 -0.00059 -0.00079
Ga6 -0.00216 -0.00076 -0.00068
Ga7 0.00052 -0.00112 -0.00025
Ga8 -0.00076 -0.00057 -0.00050
Ga9 -0.00131 0.00019 0.00018
Ga10 -0.00370 0.00243 -0.00663
Ga11 0.00057 0.00023 -0.00038
Ga12 0.00073 0.00226 0.00036
Ga13 0.00030 -0.00087 -0.00066
Ga14 -0.00005 -0.00032 0.00015
Ga15 0.00099 0.00101 0.00176
Ga16 -0.00108 0.00150 0.00017
Ga17 -0.00962 0.00141 0.00577
Ga18 0.00205 0.00154 -0.00177
Ga19 0.00358 -0.00098 0.00231
Ga20 0.00011 0.00075 -0.00058
Ga21 0.00093 0.00029 0.00016
Ga22 -0.00039 -0.00036 -0.00102
Ga23 0.00061 -0.00129 0.00018
Ga24 -0.00251 0.00384 0.01007
Ga25 0.00090 -0.00380 -0.00103
Ga26 0.00067 -0.00013 0.00048
Ga27 -0.00071 -0.00073 -0.00096
Ga28 -0.00064 -0.00134 -0.00029
Ga29 -0.00013 -0.00055 -0.00035
Ga30 0.00051 0.00036 0.00054
Ga31 -0.00072 0.00034 -0.00015
Ga32 -0.00115 0.02087 -0.02084

Zn1 moved by -0.00063 -0.01499 0.00011
Co1 -0.00052 -0.00157 0.00050
Co2 0.00113 0.00027 -0.00196
Co3 -0.00022 0.00126 0.00047
Co4 -0.00004 -0.00036 0.00012
Zn1 0.00297 0.04822 -0.01456
Zn2 -0.00031 -0.00241 0.00165
Zn3 -0.00069 0.00084 -0.00006
Zn4 0.00002 0.00214 0.00196
Zn5 0.00074 0.00102 0.00100
Zn6 -0.00147 -0.00057 0.00109
Zn7 0.00090 -0.00074 0.00060
Zn8 -0.00195 0.00327 -0.00112
Zn9 -0.00205 -0.00034 0.00215
Zn10 -0.00675 -0.00825 -0.00260
Zn11 -0.00050 0.00042 0.00152
Zn12 0.00201 0.00065 -0.00073
Ga1 -0.00293 -0.00991 -0.00477
Ga2 0.00258 0.00100 0.00138
Ga3 -0.00730 -0.00172 0.00964
Ga4 -0.00111 -0.00062 -0.00031
Ga5 0.00232 0.00349 -0.00121
Ga6 -0.00198 -0.00074 -0.00125
Ga7 0.00104 -0.00034 -0.00074
Ga8 -0.00157 -0.00060 0.00059
Ga9 -0.00135 0.00001 -0.00016
Ga10 0.00332 -0.00649 0.00707
Ga11 0.00029 0.00061 -0.00061
Ga12 -0.00109 0.00202 -0.00227
Ga13 -0.00011 -0.00122 0.00108
Ga14 -0.00014 -0.00071 0.00072
Ga15 0.00086 0.00128 0.00067
Ga16 -0.00109 0.00104 -0.00005
Ga17 0.00870 -0.00104 -0.00707
Ga18 0.00115 -0.00117 -0.00107
Ga19 0.00019 -0.00118 -0.00072
Ga20 -0.00011 0.00152 0.00000
Ga21 0.00153 -0.00170 0.00075
Ga22 -0.00044 -0.00210 -0.00157
Ga23 0.00125 -0.00142 0.00008
Ga24 0.00280 -0.00007 -0.00751
Ga25 0.00008 -0.00284 -0.00226
Ga26 0.00081 -0.00061 0.00019
Ga27 -0.00116 0.00063 -0.00210
Ga28 -0.00112 -0.00196 -0.00085
Ga29 0.00036 0.00036 0.00062
Ga30 0.00051 0.00078 0.00081
Ga31 -0.00010 -0.00008 -0.00012
Ga32 0.00051 -0.02007 0.02097

Zn1 moved by 0.00144 0.00513 0.01402
Co1 -0.00025 -0.00001 0.00063
Co2 0.00538 0.00346 0.02305
Co3 0.00057 0.00156 0.00148
Co4 -0.00028 -0.00097 -0.00003
Zn1 0.00538 -0.00546 -0.08372
Zn2 -0.00126 -0.00141 0.00113
Zn3 -0.00021 0.00125 0.00010
Zn4 0.00417 -0.00082 0.00303
Zn5 0.00134 0.00001 0.00099
Zn6 -0.00137 -0.00014 0.00107
Zn7 -0.00068 0.00016 0.00099
Zn8 -0.00145 0.00134 -0.00170
Zn9 -0.00176 -0.00046 0.00228
Zn10 0.00465 0.00976 0.00165
Zn11 -0.00059 0.00009 -0.00098
Zn12 0.00155 0.00023 -0.00008
Ga1 0.00323 0.00813 0.00192
Ga2 0.00251 -0.00100 0.00133
Ga3 -0.01199 -0.00763 0.01289
Ga4 0.00123 0.00082 -0.00082
Ga5 0.00350 0.00186 -0.00126
Ga6 -0.00236 -0.00073 -0.00184
Ga7 0.00054 -0.00067 -0.00058
Ga8 -0.00091 -0.00030 -0.00017
Ga9 -0.00110 -0.00023 0.00052
Ga10 0.00371 -0.00927 0.00660
Ga11 0.00066 0.00071 -0.00001
Ga12 0.00242 0.00343 0.00139
Ga13 -0.00201 -0.00207 0.00229
Ga14 -0.00015 -0.00056 0.00037
Ga15 0.00075 0.00084 0.00111
Ga16 -0.00122 0.00133 0.00004
Ga17 -0.01500 0.00641 0.00526
Ga18 0.00083 0.00025 -0.00152
Ga19 0.00434 -0.00010 0.00319
Ga20 -0.00001 0.00103 -0.00036
Ga21 0.00113 -0.00098 0.00033
Ga22 -0.00037 -0.00009 -0.00087
Ga23 0.00136 -0.00086 -0.00075
Ga24 -0.00469 0.01229 0.01492
Ga25 0.00097 -0.00385 -0.00126
Ga26 0.00034 -0.00041 0.00037
Ga27 -0.00047 0.00037 -0.00098
Ga28 -0.00063 -0.00160 -0.00020
Ga29 0.00044 -0.00173 0.00090
Ga30 0.00025 0.00054 0.00048
Ga31 -0.00144 0.00141 0.00125
Ga32 -0.00103 -0.01596 0.00559

Zn1 moved by -0.00144 -0.00513 -0.01402
Co1 -0.00056 -0.00171 0.00016
Co2 -0.00079 -0.00376 -0.02767
Co3 -0.00069 0.00193 0.00021
Co4 0.00019 -0.00052 -0.00025
Zn1 -0.00854 0.00696 0.08099
Zn2 -0.00080 -0.00043 0.00159
Zn3 -0.00074 0.00093 0.00193
Zn4 -0.00672 0.00250 0.00001
Zn5 0.00055 0.00130 0.00056
Zn6 -0.00148 -0.00050 0.00094
Zn7 0.00135 -0.00143 0.00059
Zn8 -0.00204 0.00286 -0.00127
Zn9 -0.00198 -0.00027 0.00197
Zn10 -0.00413 -0.00487 -0.00057
Zn11 -0.00065 0.00070 0.00202
Zn12 0.00209 -0.00044 -0.00107
Ga1 -0.00351 -0.01131 -0.00329
Ga2 0.00283 0.00010 0.00129
Ga3 0.01313 0.00757 -0.01314
Ga4 0.00082 0.00113 -0.00059
Ga5 -0.00286 0.00102 -0.00079
Ga6 -0.00177 -0.00078 -0.00009
Ga7 0.00103 -0.00080 -0.00042
Ga8 -0.00142 -0.00085 0.00025
Ga9 -0.00157 0.00044 -0.00048
Ga10 -0.00415 0.00510 -0.00627
Ga11 0.00020 0.00013 -0.00098
Ga12 -0.00283 0.00082 -0.00334
Ga13 0.00223 -0.00002 -0.00189
Ga14 -0.00004 -0.00047 0.00047
Ga15 0.00111 0.00144 0.00131
Ga16 -0.00096 0.00122 0.00009
Ga17 0.01444 -0.00629 -0.00668
Ga18 0.00235 0.00010 -0.00129
Ga19 -0.00055 -0.00204 -0.00159
Ga20 0.00001 0.00123 -0.00022
Ga21 0.00133 -0.00045 0.00059
Ga22 -0.00045 -0.00238 -0.00171
Ga23 0.00049 -0.00185 0.00101
Ga24 0.00476 -0.00802 -0.01188
Ga25 0.00002 -0.00282 -0.00204
Ga26 0.00114 -0.00033 0.00031
Ga27 -0.00137 -0.00045 -0.00210
Ga28 -0.00112 -0.00168 -0.00094
Ga29 -0.00022 0.00155 -0.00068
Ga30 0.00078 0.00060 0.00085
Ga31 0.00063 -0.00118 -0.00159
Ga32 0.00046 0.01601 -0.00435

Zn2 moved by 0.01500 -0.00003 0.00005
Co1 -0.00173 -0.00079 0.00105
Co2 0.00289 0.00018 -0.00092
Co3 -0.00034 0.00132 0.00063
Co4 0.00076 -0.00123 -0.00122
Zn1 -0.00245 -0.00002 -0.00211
Zn2 -0.07226 -0.01456 -0.01729
Zn3 -0.00061 0.00066 0.00027
Zn4 -0.00124 0.00096 0.00141
Zn5 0.00210 0.00084 -0.00035
Zn6 -0.00004 -0.00087 0.00010
Zn7 0.00036 -0.00113 0.00051
Zn8 -0.00221 0.00098 -0.00064
Zn9 -0.00206 -0.00043 0.00239
Zn10 0.00068 0.00168 0.00054
Zn11 -0.00091 0.00063 0.00091
Zn12 0.00251 0.00054 -0.00003
Ga1 -0.00187 -0.00516 0.00906
Ga2 0.01231 0.00534 -0.01776
Ga3 0.00061 -0.00127 -0.00115
Ga4 0.03269 -0.00649 0.00053
Ga5 0.00018 0.00410 -0.00099
Ga6 -0.00191 -0.00121 -0.00131
Ga7 0.00025 -0.00092 0.00045
Ga8 0.03161 -0.00817 0.02379
Ga9 -0.00259 0.00005 -0.00033
Ga10 -0.00097 0.01368 0.00800
Ga11 0.00041 0.00053 -0.00049
Ga12 -0.00061 0.00235 -0.00232
Ga13 0.00035 -0.00089 -0.00023
Ga14 -0.00047 -0.00074 0.00072
Ga15 0.00125 0.00113 0.00122
Ga16 -0.00137 0.00142 0.00026
Ga17 0.00021 0.00043 -0.00072
Ga18 0.00135 0.00010 -0.00148
Ga19 0.00231 -0.00051 0.00097
Ga20 -0.00238 -0.00046 -0.00317
Ga21 0.00226 0.01300 0.00201
Ga22 -0.00029 -0.00170 -0.00094
Ga23 0.00112 -0.00136 0.00020
Ga24 0.00016 0.00218 0.00104
Ga25 0.00000 -0.00338 -0.00121
Ga26 0.00073 -0.00017 0.00003
Ga27 -0.00040 -0.00037 -0.00186
Ga28 -0.00062 -0.00146 -0.00052
Ga29 0.00015 -0.00038 0.00003
Ga30 0.00091 0.00098 0.00061
Ga31 -0.00057 0.00011 0.00005
Ga32 -0.00028 0.00049 0.00025

Zn2 moved by -0.01500 0.00003 -0.00005
Co1 0.00093 -0.00095 -0.00024
Co2 0.00190 -0.00032 -0.00128
Co3 0.00024 0.00220 0.00109
Co4 -0.00083 -0.00027 0.00094
Zn1 -0.00117 0.00136 -0.00226
Zn2 0.07066 0.01266 0.01803
Zn3 -0.00034 0.00151 0.00175
Zn4 -0.00118 0.00066 0.00165
Zn5 -0.00026 0.00047 0.00189
Zn6 -0.00284 0.00019 0.00190
Zn7 0.00031 -0.00015 0.00108
Zn8 -0.00129 0.00320 -0.00233
Zn9 -0.00168 -0.00031 0.00186
Zn10 -0.00027 0.00295 0.00059
Zn11 -0.00031 0.00015 0.00014
Zn12 0.00112 -0.00076 -0.00113
Ga1 0.00180 0.00238 -0.01037
Ga2 -0.00721 -0.00646 0.02099
Ga3 0.00083 0.00149 0.00057
Ga4 -0.03225 0.00903 -0.00207
Ga5 0.00048 -0.00122 -0.00099
Ga6 -0.00222 -0.00025 -0.00060
Ga7 0.00129 -0.00053 -0.00146
Ga8 -0.03248 0.00670 -0.02234
Ga9 -0.00006 0.00014 0.00034
Ga10 0.00030 -0.01761 -0.00772
Ga11 0.00045 0.00032 -0.00050
Ga12 0.00023 0.00192 0.00039
Ga13 -0.00015 -0.00119 0.00062
Ga14 0.00028 -0.00029 0.00013
Ga15 0.00061 0.00115 0.00119
Ga16 -0.00081 0.00112 -0.00016
Ga17 -0.00123 -0.00009 -0.00050
Ga18 0.00184 0.00024 -0.00134
Ga19 0.00145 -0.00165 0.00061
Ga20 0.00228 0.00278 0.00273
Ga21 0.00034 -0.01450 -0.00109
Ga22 -0.00052 -0.00076 -0.00166
Ga23 0.00074 -0.00135 0.00005
Ga24 0.00023 0.00152 0.00121
Ga25 0.00097 -0.00329 -0.00208
Ga26 0.00075 -0.00058 0.00064
Ga27 -0.00145 0.00029 -0.00122
Ga28 -0.00115 -0.00183 -0.00064
Ga29 0.00007 0.00020 0.00024
Ga30 0.00012 0.00016 0.00074
Ga31 -0.00024 0.00014 -0.00034
Ga32 -0.00029 -0.00060 0.00090

Zn2 moved by 0.00063 0.01499 -0.00011
Co1 -0.00065 -0.00075 0.00156
Co2 0.00238 0.00049 -0.00068
Co3 0.00001 0.00120 0.00056
Co4 -0.00033 -0.00044 -0.00028
Zn1 -0.00190 0.00213 -0.00325
Zn2 -0.01742 -0.07488 -0.01231
Zn3 -0.00052 0.00123 0.00199
Zn4 -0.00105 0.00081 0.00146
Zn5 0.00119 0.00068 0.00160
Zn6 -0.00297 -0.00003 0.00185
Zn7 -0.00009 -0.00030 0.00069
Zn8 -0.00242 0.00451 -0.00242
Zn9 -0.00140 -0.00050 0.00193
Zn10 0.00085 0.00209 0.00046
Zn11 -0.00046 0.00029 0.00037
Zn12 0.00243 0.00067 -0.00053
Ga1 -0.00237 0.00219 -0.01259
Ga2 0.01022 -0.00119 -0.00778
Ga3 -0.00051 0.00198 0.00106
Ga4 -0.00688 -0.00134 -0.00081
Ga5 0.00151 0.00308 -0.00148
Ga6 -0.00334 -0.00128 -0.00226
Ga7 -0.00018 -0.00043 -0.00196
Ga8 -0.00623 -0.00747 -0.00259
Ga9 -0.00106 0.00032 -0.00031
Ga10 0.01335 0.03004 0.02251
Ga11 0.00063 0.00032 -0.00045
Ga12 -0.00027 0.00253 -0.00041
Ga13 -0.00010 -0.00053 -0.00009
Ga14 -0.00007 -0.00062 0.00107
Ga15 0.00117 0.00077 0.00119
Ga16 -0.00146 0.00116 -0.00005
Ga17 -0.00022 0.00096 -0.00150
Ga18 0.00155 0.00019 -0.00143
Ga19 0.00206 -0.00059 0.00025
Ga20 -0.00223 0.00211 0.01359
Ga21 0.01521 0.03460 0.00325
Ga22 -0.00042 -0.00157 -0.00063
Ga23 0.00081 -0.00115 0.00054
Ga24 0.00105 0.00177 0.00096
Ga25 0.00080 -0.00234 -0.00139
Ga26 0.00099 -0.00051 0.00025
Ga27 -0.00113 -0.00041 -0.00263
Ga28 -0.00064 -0.00173 -0.00047
Ga29 0.00018 0.00015 -0.00014
Ga30 0.00043 0.00062 0.00078
Ga31 -0.00029 0.00026 0.00015
Ga32 -0.00020 0.00092 0.00035

Zn2 moved by -0.00063 -0.01499 0.00011
Co1 -0.00015 -0.00098 -0.00076
Co2 0.00241 -0.00057 -0.00157
Co3 -0.00011 0.00231 0.00116
Co4 0.00027 -0.00105 0.00002
Zn1 -0.00173 -0.00077 -0.00115
Zn2 0.01577 0.07358 0.01471
Zn3 -0.00043 0.00095 0.00004
Zn4 -0.00136 0.00081 0.00159
Zn5 0.00069 0.00063 -0.00004
Zn6 0.00011 -0.00060 0.00017
Zn7 0.00074 -0.00095 0.00090
Zn8 -0.00103 -0.00035 -0.00053
Zn9 -0.00235 -0.00023 0.00231
Zn10 -0.00044 0.00250 0.00068
Zn11 -0.00076 0.00050 0.00068
Zn12 0.00119 -0.00089 -0.00065
Ga1 0.00205 -0.00499 0.01106
Ga2 -0.00492 0.00044 0.01044
Ga3 0.00191 -0.00180 -0.00162
Ga4 0.00891 0.00315 -0.00060
Ga5 -0.00083 -0.00013 -0.00051
Ga6 -0.00079 -0.00019 0.00034
Ga7 0.00173 -0.00102 0.00097
Ga8 0.00375 0.00644 0.00258
Ga9 -0.00161 -0.00011 0.00034
Ga10 -0.01308 -0.03265 -0.02102
Ga11 0.00024 0.00051 -0.00054
Ga12 -0.00008 0.00174 -0.00150
Ga13 0.00030 -0.00155 0.00050
Ga14 -0.00012 -0.00042 -0.00022
Ga15 0.00068 0.00152 0.00123
Ga16 -0.00072 0.00138 0.00017
Ga17 -0.00079 -0.00064 0.00025
Ga18 0.00164 0.00015 -0.00139
Ga19 0.00170 -0.00156 0.00132
Ga20 0.00229 0.00017 -0.01449
Ga21 -0.01366 -0.03814 -0.00259
Ga22 -0.00040 -0.00090 -0.00196
Ga23 0.00105 -0.00157 -0.00029
Ga24 -0.00067 0.00191 0.00128
Ga25 0.00016 -0.00436 -0.00191
Ga26 0.00050 -0.00024 0.00041
Ga27 -0.00072 0.00035 -0.00045
Ga28 -0.00114 -0.00157 -0.00068
Ga29 0.00004 -0.00034 0.00040
Ga30 0.00061 0.00054 0.00054
Ga31 -0.00052 -0.00001 -0.00042
Ga32 -0.00036 -0.00101 0.00079

Zn2 moved by 0.00144 0.00513 0.01402
Co1 -0.00110 -0.00110 0.00140
Co2 0.00222 0.00093 -0.00062
Co3 -0.00005 0.00144 -0.00001
Co4 -0.00027 -0.00078 0.00077
Zn1 -0.00206 0.00084 -0.00266
Zn2 -0.02934 -0.04016 -0.08147
Zn3 -0.00087 0.00142 0.00301
Zn4 -0.00124 0.00075 0.00139
Zn5 0.00018 0.00094 0.00128
Zn6 -0.00194 0.00010 0.00116
Zn7 -0.00003 -0.00064 0.00059
Zn8 -0.00165 0.00223 -0.00241
Zn9 -0.00118 0.00001 0.00174
Zn10 0.00050 0.00163 0.00074
Zn11 -0.00068 0.00018 0.00048
Zn12 0.00295 0.00064 -0.00042
Ga1 0.00759 -0.01498 0.01566
Ga2 -0.01062 -0.00830 0.01906
Ga3 -0.00077 0.00169 -0.00084
Ga4 0.00355 0.00009 -0.00529
Ga5 0.00027 0.00221 -0.00087
Ga6 -0.00339 -0.00124 -0.00216
Ga7 0.00068 -0.00100 0.00126
Ga8 0.02251 -0.00854 0.01042
Ga9 -0.00086 -0.00071 -0.00108
Ga10 0.01251 0.03277 0.01825
Ga11 0.00066 0.00021 -0.00003
Ga12 -0.00090 0.00215 -0.00149
Ga13 0.00019 -0.00111 -0.00021
Ga14 -0.00023 -0.00066 0.00039
Ga15 0.00104 0.00079 0.00126
Ga16 -0.00132 0.00098 0.00001
Ga17 -0.00088 -0.00084 -0.00055
Ga18 0.00175 -0.00006 -0.00125
Ga19 0.00223 -0.00073 0.00071
Ga20 -0.00549 0.01609 0.02708
Ga21 0.00770 0.01551 -0.00287
Ga22 -0.00063 -0.00066 -0.00150
Ga23 0.00091 -0.00107 0.00048
Ga24 0.00073 0.00208 0.00104
Ga25 0.00030 -0.00231 -0.00194
Ga26 0.00114 -0.00022 0.00049
Ga27 -0.00162 -0.00060 -0.00233
Ga28 -0.00179 -0.00158 -0.00028
Ga29 -0.00007 0.00002 0.00019
Ga30 0.00045 0.00100 0.00116
Ga31 -0.00060 0.00011 0.00014
Ga32 -0.00050 0.00045 0.00016

Zn2 moved by -0.00144 -0.00513 -0.01402
Co1 0.00029 -0.00065 -0.00053
Co2 0.00258 -0.00107 -0.00159
Co3 -0.00004 0.00208 0.00174
Co4 0.00021 -0.00071 -0.00105
Zn1 -0.00157 0.00050 -0.00172
Zn2 0.02634 0.03797 0.08505
Zn3 -0.00008 0.00075 -0.00096
Zn4 -0.00118 0.00088 0.00167
Zn5 0.00171 0.00037 0.00026
Zn6 -0.00093 -0.00074 0.00088
Zn7 0.00069 -0.00063 0.00099
Zn8 -0.00183 0.00197 -0.00058
Zn9 -0.00255 -0.00075 0.00250
Zn10 -0.00010 0.00301 0.00040
Zn11 -0.00055 0.00061 0.00058
Zn12 0.00064 -0.00087 -0.00077
Ga1 -0.00809 0.01278 -0.01745
Ga2 0.01544 0.00710 -0.01606
Ga3 0.00221 -0.00147 0.00026
Ga4 -0.00132 0.00179 0.00393
Ga5 0.00037 0.00069 -0.00112
Ga6 -0.00074 -0.00020 0.00024
Ga7 0.00087 -0.00046 -0.00224
Ga8 -0.02419 0.00719 -0.01021
Ga9 -0.00178 0.00090 0.00110
Ga10 -0.01233 -0.03520 -0.01736
Ga11 0.00021 0.00063 -0.00095
Ga12 0.00055 0.00210 -0.00041
Ga13 0.00001 -0.00097 0.00061
Ga14 0.00003 -0.00037 0.00046
Ga15 0.00081 0.00149 0.00117
Ga16 -0.00086 0.00157 0.00010
Ga17 -0.00014 0.00116 -0.00068
Ga18 0.00144 0.00040 -0.00156
Ga19 0.00151 -0.00144 0.00089
Ga20 0.00588 -0.01483 -0.02942
Ga21 -0.00533 -0.01723 0.00400
Ga22 -0.00019 -0.00180 -0.00108
Ga23 0.00095 -0.00165 -0.00024
Ga24 -0.00033 0.00160 0.00121
Ga25 0.00069 -0.00432 -0.00137
Ga26 0.00036 -0.00052 0.00017
Ga27 -0.00024 0.00055 -0.00074
Ga28 -0.00003 -0.00175 -0.00093
Ga29 0.00029 -0.00020 0.00008
Ga30 0.00058 0.00014 0.00018
Ga31 -0.00020 0.00014 -0.00042
Ga32 -0.00006 -0.00054 0.00101

Zn3 moved by 0.01500 -0.00003 0.00005
Co1 -0.00161 0.00236 -0.00253
Co2 0.00185 -0.00038 -0.00086
Co3 0.00150 0.00057 0.00132
Co4 0.00042 -0.00063 0.00050
Zn1 -0.00190 0.00091 -0.00199
Zn2 -0.00117 -0.00096 0.00097
Zn3 -0.05225 0.01266 -0.01937
Zn4 -0.00094 0.00080 0.00113
Zn5 0.00088 0.00072 0.00069
Zn6 -0.00141 -0.00029 0.00099
Zn7 0.00028 -0.00056 0.00124
Zn8 -0.00198 0.00185 -0.00121
Zn9 -0.00199 -0.00100 0.00215
Zn10 0.00056 0.00248 0.00014
Zn11 -0.00022 0.00077 0.00082
Zn12 0.00182 -0.00006 -0.00046
Ga1 0.00000 -0.00135 -0.00075
Ga2 0.00144 0.00297 0.00437
Ga3 0.00034 -0.00208 0.01054
Ga4 0.00179 0.00074 -0.00020
Ga5 -0.00130 0.00070 0.00043
Ga6 0.00940 -0.00039 -0.00012
Ga7 0.00150 -0.00164 -0.00071
Ga8 -0.00089 -0.00008 -0.00001
Ga9 0.01330 0.00788 0.00019
Ga10 0.00367 -0.00157 -0.00963
Ga11 0.00062 0.00017 -0.00020
Ga12 -0.00049 0.00223 -0.00118
Ga13 0.00016 -0.00133 0.00005
Ga14 -0.00056 -0.00093 0.00030
Ga15 0.01545 -0.01236 0.02207
Ga16 -0.00136 0.00120 -0.00322
Ga17 -0.00047 0.00039 -0.00094
Ga18 0.00130 0.00007 -0.00121
Ga19 0.00155 -0.00093 0.00025
Ga20 0.00020 0.00105 -0.00020
Ga21 0.00143 -0.00043 0.00054
Ga22 -0.00001 -0.00041 -0.00129
Ga23 0.00746 -0.01883 -0.00276
Ga24 0.00058 0.00259 0.00027
Ga25 0.00054 -0.00335 -0.00168
Ga26 0.00181 0.00705 0.00397
Ga27 -0.00125 -0.00006 -0.00274
Ga28 -0.00086 -0.00188 -0.00063
Ga29 0.00008 0.00037 -0.00033
Ga30 0.00064 0.00077 0.00105
Ga31 -0.00007 0.00033 -0.00030
Ga32 0.00017 -0.00010 0.00059

Zn3 moved by -0.01500 0.00003 -0.00005
Co1 0.00094 -0.00402 0.00329
Co2 0.00295 0.00025 -0.00133
Co3 -0.00161 0.00297 0.00039
Co4 -0.00049 -0.00084 -0.00076
Zn1 -0.00172 0.00045 -0.00240
Zn2 -0.00090 -0.00088 0.00174
Zn3 0.05049 -0.01054 0.02094
Zn4 -0.00148 0.00081 0.00192
Zn5 0.00101 0.00059 0.00086
Zn6 -0.00145 -0.00035 0.00101
Zn7 0.00040 -0.00071 0.00035
Zn8 -0.00152 0.00234 -0.00177
Zn9 -0.00174 0.00027 0.00210
Zn10 -0.00014 0.00217 0.00098
Zn11 -0.00099 0.00002 0.00023
Zn12 0.00180 -0.00014 -0.00068
Ga1 -0.00020 -0.00142 -0.00051
Ga2 0.00398 -0.00385 -0.00171
Ga3 0.00123 0.00234 -0.01117
Ga4 0.00025 0.00119 -0.00122
Ga5 0.00193 0.00220 -0.00244
Ga6 -0.01294 -0.00086 -0.00174
Ga7 0.00006 0.00021 -0.00028
Ga8 -0.00144 -0.00112 0.00008
Ga9 -0.01660 -0.00817 -0.00009
Ga10 -0.00403 -0.00236 0.00939
Ga11 0.00024 0.00068 -0.00079
Ga12 0.00014 0.00204 -0.00074
Ga13 0.00004 -0.00076 0.00035
Ga14 0.00037 -0.00010 0.00059
Ga15 -0.01324 0.01415 -0.01888
Ga16 -0.00078 0.00136 0.00335
Ga17 -0.00054 -0.00006 -0.00029
Ga18 0.00190 0.00030 -0.00161
Ga19 0.00222 -0.00119 0.00135
Ga20 -0.00018 0.00119 -0.00038
Ga21 0.00103 -0.00100 0.00036
Ga22 -0.00084 -0.00205 -0.00130
Ga23 -0.00554 0.01650 0.00303
Ga24 -0.00019 0.00110 0.00197
Ga25 0.00044 -0.00331 -0.00162
Ga26 -0.00039 -0.00765 -0.00321
Ga27 -0.00058 -0.00003 -0.00034
Ga28 -0.00091 -0.00141 -0.00051
Ga29 0.00015 -0.00055 0.00060
Ga30 0.00038 0.00038 0.00029
Ga31 -0.00074 -0.00008 0.00001
Ga32 -0.00075 -0.00001 0.00057

Zn3 moved by 0.00063 0.01499 -0.00011
Co1 0.00177 0.02382 -0.00971
Co2 0.00201 -0.00070 -0.00116
Co3 0.00161 0.00272 0.00063
Co4 0.00030 0.00031 0.00058
Zn1 -0.00218 0.00095 -0.00206
Zn2 -0.00146 -0.00077 0.00168
Zn3 0.00960 -0.09732 0.02466
Zn4 -0.00113 0.00088 0.00134
Zn5 0.00084 0.00055 0.00102
Zn6 -0.00143 -0.00055 0.00092
Zn7 0.00001 -0.00007 0.00087
Zn8 -0.00198 0.00187 -0.00162
Zn9 -0.00241 -0.00024 0.00218
Zn10 0.00009 0.00246 0.00037
Zn11 -0.00074 0.00166 0.00075
Zn12 0.00166 -0.00019 -0.00040
Ga1 -0.00016 -0.00136 -0.00067
Ga2 0.00606 0.00919 0.01041
Ga3 -0.00266 0.00309 -0.01538
Ga4 0.00198 0.00070 -0.00023
Ga5 0.00015 0.00173 0.00003
Ga6 -0.00043 0.00041 0.00012
Ga7 -0.00202 0.00306 -0.00021
Ga8 -0.00241 0.00001 0.00008
Ga9 0.00955 0.00292 -0.00034
Ga10 0.00038 -0.00291 -0.00190
Ga11 0.00156 0.00135 -0.00090
Ga12 -0.00044 0.00276 -0.00085
Ga13 -0.00015 -0.00104 0.00017
Ga14 -0.00055 -0.00077 0.00049
Ga15 -0.01423 0.00307 -0.01298
Ga16 0.00077 0.00075 -0.00434
Ga17 -0.00045 0.00046 -0.00076
Ga18 0.00154 0.00064 -0.00142
Ga19 0.00260 -0.00068 0.00050
Ga20 0.00018 0.00125 -0.00005
Ga21 0.00134 -0.00067 0.00029
Ga22 0.00048 0.00038 -0.00090
Ga23 -0.01911 0.03266 0.00234
Ga24 -0.00031 0.00331 0.00074
Ga25 0.00110 -0.00412 -0.00232
Ga26 0.00863 0.00891 0.01107
Ga27 0.00029 0.00014 -0.00106
Ga28 -0.00085 -0.00160 -0.00075
Ga29 -0.00084 0.00134 -0.00123
Ga30 0.00128 -0.00036 -0.00026
Ga31 0.00026 0.00034 -0.00043
Ga32 -0.00011 -0.00034 0.00068

Zn3 moved by -0.00063 -0.01499 0.00011
Co1 -0.00292 -0.02753 0.01160
Co2 0.00279 0.00056 -0.00103
Co3 -0.00166 0.00084 0.00108
Co4 -0.00039 -0.00180 -0.00086
Zn1 -0.00145 0.00042 -0.00232
Zn2 -0.00061 -0.00107 0.00105
Zn3 -0.00906 0.09971 -0.02408
Zn4 -0.00129 0.00074 0.00172
Zn5 0.00105 0.00076 0.00053
Zn6 -0.00143 -0.00009 0.00110
Zn7 0.00067 -0.00122 0.00072
Zn8 -0.00152 0.00233 -0.00136
Zn9 -0.00132 -0.00049 0.00207
Zn10 0.00032 0.00218 0.00076
Zn11 -0.00046 -0.00083 0.00030
Zn12 0.00198 -0.00002 -0.00074
Ga1 -0.00005 -0.00142 -0.00058
Ga2 -0.00088 -0.01058 -0.00819
Ga3 0.00403 -0.00295 0.01458
Ga4 0.00006 0.00124 -0.00118
Ga5 0.00051 0.00119 -0.00203
Ga6 -0.00367 -0.00192 -0.00204
Ga7 0.00364 -0.00455 -0.00079
Ga8 0.00009 -0.00119 0.00001
Ga9 -0.01253 -0.00274 0.00039
Ga10 -0.00095 -0.00111 0.00216
Ga11 -0.00073 -0.00055 -0.00007
Ga12 0.00008 0.00150 -0.00108
Ga13 0.00035 -0.00104 0.00023
Ga14 0.00034 -0.00025 0.00037
Ga15 0.01630 -0.00067 0.01563
Ga16 -0.00294 0.00182 0.00448
Ga17 -0.00056 -0.00014 -0.00047
Ga18 0.00166 -0.00030 -0.00139
Ga19 0.00116 -0.00144 0.00110
Ga20 -0.00017 0.00100 -0.00054
Ga21 0.00110 -0.00076 0.00062
Ga22 -0.00132 -0.00286 -0.00169
Ga23 0.01976 -0.03359 -0.00199
Ga24 0.00072 0.00044 0.00148
Ga25 -0.00012 -0.00250 -0.00098
Ga26 -0.00680 -0.00926 -0.00988
Ga27 -0.00214 -0.00023 -0.00202
Ga28 -0.00092 -0.00168 -0.00040
Ga29 0.00107 -0.00157 0.00153
Ga30 -0.00026 0.00151 0.00160
Ga31 -0.00107 -0.00010 0.00014
Ga32 -0.00047 0.00024 0.00048

Zn3 moved by 0.00144 0.00513 0.01402
Co1 -0.00301 -0.00182 0.00121
Co2 0.00226 -0.00075 -0.00198
Co3 -0.00169 0.00114 0.00152
Co4 0.00079 -0.00044 0.00062
Zn1 -0.00137 0.00176 -0.00346
Zn2 -0.00188 0.00007 0.00313
Zn3 -0.02049 -0.00894 -0.05235
Zn4 -0.00119 0.00040 0.00190
Zn5 0.00095 0.00055 0.00039
Zn6 -0.00126 -0.00051 0.00103
Zn7 0.00069 -0.00103 0.00084
Zn8 -0.00180 0.00185 -0.00149
Zn9 -0.00218 -0.00042 0.00228
Zn10 0.00034 0.00225 0.00021
Zn11 -0.00102 0.00083 0.00053
Zn12 0.00184 -0.00015 -0.00082
Ga1 -0.00027 -0.00143 -0.00056
Ga2 0.00518 0.00739 0.00673
Ga3 0.00781 -0.00928 0.01629
Ga4 0.00232 0.00195 0.00135
Ga5 0.00075 0.00198 -0.00202
Ga6 -0.00025 -0.00032 -0.00341
Ga7 -0.00019 0.00022 -0.00092
Ga8 -0.00174 0.00000 0.00053
Ga9 0.00248 0.00127 -0.00190
Ga10 -0.00840 -0.00245 0.00775
Ga11 0.00035 0.00076 0.00004
Ga12 -0.00015 0.00252 -0.00105
Ga13 -0.00009 -0.00128 0.00017
Ga14 -0.00046 -0.00052 0.00031
Ga15 0.01902 -0.01181 0.01430
Ga16 -0.00403 0.00006 0.00373
Ga17 -0.00092 0.00065 -0.00048
Ga18 0.00156 0.00019 -0.00165
Ga19 0.00176 -0.00090 0.00061
Ga20 0.00003 0.00143 -0.00011
Ga21 0.00129 -0.00095 0.00037
Ga22 -0.00001 -0.00158 -0.00122
Ga23 -0.00597 0.00661 -0.00450
Ga24 0.00042 0.00196 0.00182
Ga25 0.00051 -0.00335 -0.00171
Ga26 0.00791 0.01252 0.01250
Ga27 -0.00134 -0.00059 -0.00264
Ga28 -0.00036 -0.00039 0.00031
Ga29 0.00039 0.00033 0.00076
Ga30 0.00108 -0.00033 0.00025
Ga31 0.00040 0.00075 0.00015
Ga32 -0.00008 -0.00020 0.00065

Zn3 moved by -0.00144 -0.00513 -0.01402
Co1 0.00222 0.00027 -0.00047
Co2 0.00253 0.00062 -0.00023
Co3 0.00159 0.00239 0.00019
Co4 -0.00088 -0.00104 -0.00085
Zn1 -0.00226 -0.00040 -0.00092
Zn2 -0.00017 -0.00194 -0.00044
Zn3 0.01883 0.01025 0.05492
Zn4 -0.00123 0.00121 0.00116
Zn5 0.00092 0.00075 0.00116
Zn6 -0.00160 -0.00013 0.00098
Zn7 -0.00002 -0.00026 0.00075
Zn8 -0.00168 0.00234 -0.00149
Zn9 -0.00156 -0.00030 0.00197
Zn10 0.00007 0.00239 0.00092
Zn11 -0.00020 -0.00005 0.00052
Zn12 0.00179 -0.00006 -0.00033
Ga1 0.00008 -0.00133 -0.00067
Ga2 0.00006 -0.00876 -0.00429
Ga3 -0.00670 0.01009 -0.01755
Ga4 -0.00031 -0.00001 -0.00279
Ga5 -0.00011 0.00092 0.00001
Ga6 -0.00390 -0.00116 0.00144
Ga7 0.00175 -0.00166 -0.00006
Ga8 -0.00059 -0.00120 -0.00047
Ga9 -0.00511 -0.00102 0.00197
Ga10 0.00827 -0.00140 -0.00782
Ga11 0.00051 0.00008 -0.00103
Ga12 -0.00020 0.00175 -0.00086
Ga13 0.00029 -0.00081 0.00023
Ga14 0.00026 -0.00052 0.00055
Ga15 -0.01674 0.01369 -0.01169
Ga16 0.00179 0.00246 -0.00353
Ga17 -0.00009 -0.00032 -0.00075
Ga18 0.00163 0.00017 -0.00117
Ga19 0.00200 -0.00125 0.00099
Ga20 0.00000 0.00081 -0.00048
Ga21 0.00116 -0.00046 0.00055
Ga22 -0.00081 -0.00087 -0.00137
Ga23 0.00777 -0.00936 0.00460
Ga24 -0.00001 0.00173 0.00043
Ga25 0.00048 -0.00328 -0.00160
Ga26 -0.00598 -0.01248 -0.01132
Ga27 -0.00048 0.00050 -0.00044
Ga28 -0.00142 -0.00289 -0.00140
Ga29 -0.00017 -0.00051 -0.00049
Ga30 -0.00006 0.00147 0.00108
Ga31 -0.00121 -0.00051 -0.00043
Ga32 -0.00050 0.00009 0.00051

Zn4 moved by 0.01500 -0.00003 0.00005
Co1 -0.00023 -0.00139 0.00105
Co2 0.02657 -0.01035 -0.01084
Co3 0.00043 0.00202 0.00178
Co4 0.00018 -0.00070 -0.00062
Zn1 0.00582 -0.00087 0.00356
Zn2 -0.00106 -0.00077 0.00127
Zn3 -0.00020 0.00117 0.00098
Zn4 -0.08638 0.01222 0.01253
Zn5 0.00151 0.00087 0.00092
Zn6 -0.00138 -0.00015 0.00105
Zn7 -0.00138 -0.00231 -0.00267
Zn8 -0.00166 0.00222 -0.00140
Zn9 -0.00182 -0.00032 0.00196
Zn10 0.00223 0.00104 -0.00032
Zn11 -0.00062 0.00086 0.00091
Zn12 0.00209 0.00035 -0.00057
Ga1 0.00030 -0.00464 -0.00010
Ga2 0.00287 -0.00068 0.00112
Ga3 0.00061 -0.00064 -0.00031
Ga4 0.00115 0.00076 -0.00095
Ga5 0.00220 0.00534 -0.01034
Ga6 -0.00182 -0.00037 -0.00098
Ga7 0.00044 -0.00065 -0.00068
Ga8 -0.00067 -0.00048 -0.00052
Ga9 -0.00132 0.00018 -0.00006
Ga10 -0.00190 -0.00277 0.00144
Ga11 0.00070 0.00051 -0.00077
Ga12 -0.00560 -0.00014 -0.00256
Ga13 0.01471 -0.00306 0.01100
Ga14 0.00005 -0.00018 0.00062
Ga15 0.00106 0.00075 0.00090
Ga16 -0.00130 0.00098 0.00001
Ga17 0.01028 0.00765 0.00148
Ga18 0.00679 -0.01778 -0.00032
Ga19 0.00179 -0.00128 0.00100
Ga20 0.00056 0.00087 -0.00009
Ga21 0.00128 -0.00051 0.00082
Ga22 -0.00028 -0.00162 -0.00128
Ga23 0.00116 -0.00161 0.00024
Ga24 0.00057 0.00268 0.00154
Ga25 0.00067 -0.00314 -0.00152
Ga26 0.00069 -0.00044 0.00020
Ga27 -0.00113 0.00045 -0.00235
Ga28 -0.00074 -0.00114 -0.00076
Ga29 0.00122 0.00124 -0.00585
Ga30 0.00102 0.00115 0.00052
Ga31 -0.00034 -0.00123 -0.00224
Ga32 0.02093 0.01588 0.00120

Zn4 moved by -0.01500 0.00003 -0.00005
Co1 -0.00057 -0.00033 -0.00028
Co2 -0.02031 0.00939 0.00771
Co3 -0.00053 0.00146 -0.00008
Co4 -0.00027 -0.00081 0.00035
Zn1 -0.00914 0.00210 -0.00766
Zn2 -0.00100 -0.00108 0.00145
Zn3 -0.00074 0.00103 0.00103
Zn4 0.08237 -0.01047 -0.00819
Zn5 0.00038 0.00044 0.00063
Zn6 -0.00149 -0.00049 0.00096
Zn7 0.00210 0.00098 0.00415
Zn8 -0.00182 0.00197 -0.00157
Zn9 -0.00192 -0.00041 0.00229
Zn10 -0.00182 0.00362 0.00148
Zn11 -0.00060 -0.00007 0.00015
Zn12 0.00154 -0.00055 -0.00058
Ga1 -0.00049 0.00186 -0.00115
Ga2 0.00248 -0.00022 0.00149
Ga3 0.00085 0.00086 -0.00027
Ga4 0.00088 0.00118 -0.00047
Ga5 -0.00161 -0.00252 0.00858
Ga6 -0.00231 -0.00112 -0.00094
Ga7 0.00113 -0.00082 -0.00031
Ga8 -0.00164 -0.00069 0.00060
Ga9 -0.00135 0.00004 0.00008
Ga10 0.00140 -0.00122 -0.00124
Ga11 0.00015 0.00032 -0.00022
Ga12 0.00522 0.00454 0.00075
Ga13 -0.01521 0.00112 -0.01128
Ga14 -0.00024 -0.00085 0.00024
Ga15 0.00080 0.00153 0.00153
Ga16 -0.00086 0.00156 0.00011
Ga17 -0.01171 -0.00781 -0.00276
Ga18 -0.00357 0.01851 -0.00247
Ga19 0.00197 -0.00087 0.00059
Ga20 -0.00056 0.00138 -0.00050
Ga21 0.00117 -0.00091 0.00009
Ga22 -0.00054 -0.00086 -0.00131
Ga23 0.00070 -0.00111 0.00001
Ga24 -0.00019 0.00100 0.00072
Ga25 0.00032 -0.00352 -0.00180
Ga26 0.00079 -0.00031 0.00046
Ga27 -0.00073 -0.00054 -0.00073
Ga28 -0.00103 -0.00215 -0.00040
Ga29 -0.00100 -0.00143 0.00609
Ga30 0.00001 -0.00001 0.00082
Ga31 -0.00044 0.00147 0.00193
Ga32 -0.02054 -0.01517 -0.00012

Zn4 moved by 0.00063 0.01499 -0.00011
Co1 -0.00041 -0.00078 0.00034
Co2 -0.00617 0.00345 0.00047
Co3 -0.00014 0.00160 0.00135
Co4 -0.00001 -0.00149 0.00091
Zn1 -0.00333 -0.00063 -0.00309
Zn2 -0.00088 -0.00092 0.00127
Zn3 -0.00046 0.00117 0.00055
Zn4 0.00692 -0.07472 -0.01943
Zn5 0.00186 0.00196 0.00094
Zn6 -0.00158 -0.00089 0.00095
Zn7 -0.00104 0.00207 0.01323
Zn8 -0.00181 0.00196 -0.00155
Zn9 -0.00205 -0.00026 0.00250
Zn10 -0.00083 0.00316 0.00103
Zn11 -0.00046 0.00047 0.00046
Zn12 0.00274 0.00215 -0.00123
Ga1 -0.00157 0.00180 -0.00105
Ga2 0.00261 -0.00027 0.00128
Ga3 0.00086 0.00001 -0.00064
Ga4 0.00130 0.00151 -0.00125
Ga5 0.00349 0.00335 -0.00864
Ga6 -0.00180 -0.00059 -0.00141
Ga7 0.00090 -0.00069 -0.00022
Ga8 -0.00086 -0.00052 -0.00021
Ga9 -0.00131 0.00005 -0.00005
Ga10 -0.00121 -0.00201 0.00113
Ga11 0.00010 0.00071 -0.00038
Ga12 0.00034 0.02308 0.01826
Ga13 -0.00129 -0.00333 -0.00225
Ga14 0.00013 -0.00019 0.00030
Ga15 0.00068 0.00104 0.00112
Ga16 -0.00089 0.00169 -0.00031
Ga17 0.00630 0.00676 0.00086
Ga18 -0.01434 0.03045 -0.00324
Ga19 0.00210 -0.00119 0.00094
Ga20 -0.00017 0.00234 -0.00040
Ga21 0.00119 -0.00108 0.00060
Ga22 -0.00049 -0.00117 -0.00109
Ga23 0.00073 -0.00141 -0.00010
Ga24 0.00051 0.00196 0.00109
Ga25 0.00035 -0.00340 -0.00179
Ga26 0.00039 0.00014 0.00034
Ga27 -0.00206 -0.00067 -0.00109
Ga28 -0.00083 -0.00174 -0.00070
Ga29 -0.00065 -0.00175 -0.00063
Ga30 -0.00008 0.00044 -0.00012
Ga31 -0.00074 0.00058 0.00037
Ga32 0.01397 0.00579 0.00059

Zn4 moved by -0.00063 -0.01499 0.00011
Co1 -0.00040 -0.00095 0.00043
Co2 0.01108 -0.00351 -0.00272
Co3 0.00003 0.00190 0.00035
Co4 -0.00011 0.00006 -0.00119
Zn1 -0.00032 0.00202 -0.00130
Zn2 -0.00118 -0.00093 0.00144
Zn3 -0.00049 0.00102 0.00147
Zn4 -0.00838 0.07546 0.02301
Zn5 0.00002 -0.00072 0.00062
Zn6 -0.00129 0.00025 0.00106
Zn7 0.00168 -0.00327 -0.01130
Zn8 -0.00167 0.00223 -0.00143
Zn9 -0.00168 -0.00047 0.00175
Zn10 0.00123 0.00146 0.00011
Zn11 -0.00076 0.00032 0.00058
Zn12 0.00088 -0.00235 0.00009
Ga1 0.00140 -0.00461 -0.00018
Ga2 0.00273 -0.00065 0.00134
Ga3 0.00061 0.00021 0.00008
Ga4 0.00074 0.00040 -0.00016
Ga5 -0.00292 -0.00040 0.00678
Ga6 -0.00233 -0.00089 -0.00051
Ga7 0.00067 -0.00077 -0.00077
Ga8 -0.00146 -0.00065 0.00029
Ga9 -0.00137 0.00016 0.00006
Ga10 0.00070 -0.00200 -0.00093
Ga11 0.00076 0.00012 -0.00061
Ga12 -0.00063 -0.01970 -0.02118
Ga13 0.00155 0.00122 0.00270
Ga14 -0.00032 -0.00084 0.00055
Ga15 0.00118 0.00124 0.00130
Ga16 -0.00129 0.00086 0.00044
Ga17 -0.00773 -0.00660 -0.00211
Ga18 0.01652 -0.02839 0.00041
Ga19 0.00165 -0.00094 0.00066
Ga20 0.00019 -0.00010 -0.00017
Ga21 0.00126 -0.00034 0.00032
Ga22 -0.00034 -0.00130 -0.00151
Ga23 0.00113 -0.00130 0.00035
Ga24 -0.00013 0.00171 0.00117
Ga25 0.00064 -0.00326 -0.00151
Ga26 0.00110 -0.00089 0.00034
Ga27 0.00022 0.00060 -0.00198
Ga28 -0.00095 -0.00153 -0.00045
Ga29 0.00086 0.00155 0.00094
Ga30 0.00112 0.00069 0.00146
Ga31 -0.00007 -0.00033 -0.00066
Ga32 -0.01411 -0.00581 0.00055

Zn4 moved by 0.00144 0.00513 0.01402
Co1 -0.00091 -0.00072 -0.00002
Co2 -0.00962 0.00257 0.00378
Co3 0.00072 0.00177 0.00084
Co4 -0.00040 -0.00158 0.00087
Zn1 0.00107 -0.00042 -0.00061
Zn2 -0.00110 -0.00097 0.00122
Zn3 -0.00082 0.00097 0.00132
Zn4 0.00454 -0.04430 -0.05448
Zn5 0.00132 0.00100 0.00082
Zn6 -0.00163 -0.00075 0.00117
Zn7 -0.00179 0.00966 0.01933
Zn8 -0.00168 0.00188 -0.00187
Zn9 -0.00193 -0.00016 0.00257
Zn10 -0.00126 0.00312 0.00195
Zn11 -0.00048 0.00043 0.00043
Zn12 0.00201 0.00079 -0.00088
Ga1 -0.00063 -0.00006 -0.00134
Ga2 0.00252 -0.00012 0.00113
Ga3 0.00147 -0.00095 0.00120
Ga4 0.00120 0.00094 -0.00048
Ga5 -0.00410 -0.00314 0.00660
Ga6 -0.00205 -0.00084 -0.00095
Ga7 0.00067 -0.00041 0.00005
Ga8 -0.00089 -0.00092 -0.00023
Ga9 -0.00134 0.00020 0.00006
Ga10 0.00027 -0.00197 -0.00045
Ga11 0.00136 0.00017 0.00054
Ga12 0.00021 0.02745 0.01574
Ga13 0.00976 -0.00457 0.00786
Ga14 0.00012 -0.00051 0.00051
Ga15 0.00092 0.00114 0.00102
Ga16 -0.00070 0.00118 0.00005
Ga17 0.00212 0.00387 -0.00335
Ga18 -0.00481 0.01014 -0.00618
Ga19 0.00266 -0.00080 0.00005
Ga20 -0.00011 0.00141 -0.00038
Ga21 0.00129 -0.00097 0.00070
Ga22 -0.00047 -0.00137 -0.00126
Ga23 0.00089 -0.00140 -0.00021
Ga24 0.00084 0.00220 0.00243
Ga25 0.00051 -0.00372 -0.00182
Ga26 0.00078 -0.00023 0.00042
Ga27 -0.00131 0.00051 -0.00189
Ga28 -0.00086 -0.00187 -0.00028
Ga29 -0.00220 -0.00261 0.00531
Ga30 -0.00006 0.00092 0.00014
Ga31 -0.00059 0.00077 0.00062
Ga32 0.00447 0.00225 -0.00205

Zn4 moved by -0.00144 -0.00513 -0.01402
Co1 0.00011 -0.00102 0.00080
Co2 0.01472 -0.00275 -0.00601
Co3 -0.00084 0.00173 0.00087
Co4 0.00032 0.00009 -0.00115
Zn1 -0.00458 0.00173 -0.00375
Zn2 -0.00096 -0.00089 0.00150
Zn3 -0.00012 0.00122 0.00070
Zn4 -0.00655 0.04662 0.05706
Zn5 0.00058 0.00030 0.00074
Zn6 -0.00123 0.00012 0.00085
Zn7 0.00221 -0.01013 -0.01653
Zn8 -0.00180 0.00232 -0.00112
Zn9 -0.00181 -0.00057 0.00169
Zn10 0.00166 0.00152 -0.00080
Zn11 -0.00073 0.00037 0.00062
Zn12 0.00162 -0.00100 -0.00026
Ga1 0.00042 -0.00271 0.00009
Ga2 0.00282 -0.00079 0.00149
Ga3 0.00001 0.00114 -0.00174
Ga4 0.00083 0.00099 -0.00094
Ga5 0.00446 0.00583 -0.00834
Ga6 -0.00208 -0.00064 -0.00097
Ga7 0.00090 -0.00105 -0.00105
Ga8 -0.00143 -0.00025 0.00031
Ga9 -0.00133 0.00001 -0.00004
Ga10 -0.00078 -0.00202 0.00067
Ga11 -0.00051 0.00068 -0.00156
Ga12 -0.00047 -0.02448 -0.01838
Ga13 -0.00994 0.00261 -0.00755
Ga14 -0.00031 -0.00052 0.00034
Ga15 0.00093 0.00114 0.00140
Ga16 -0.00147 0.00137 0.00008
Ga17 -0.00319 -0.00355 0.00221
Ga18 0.00801 -0.00983 0.00325
Ga19 0.00110 -0.00134 0.00157
Ga20 0.00011 0.00085 -0.00020
Ga21 0.00116 -0.00047 0.00022
Ga22 -0.00036 -0.00110 -0.00133
Ga23 0.00095 -0.00132 0.00045
Ga24 -0.00045 0.00149 -0.00015
Ga25 0.00048 -0.00294 -0.00147
Ga26 0.00070 -0.00052 0.00025
Ga27 -0.00054 -0.00059 -0.00120
Ga28 -0.00091 -0.00141 -0.00088
Ga29 0.00251 0.00250 -0.00517
Ga30 0.00110 0.00018 0.00117
Ga31 -0.00021 -0.00052 -0.00091
Ga32 -0.00513 -0.00243 0.00315

Zn5 moved by 0.01500 -0.00003 0.00005
Co1 -0.00032 -0.00101 0.00006
Co2 0.00373 -0.00252 -0.00122
Co3 0.00016 0.00198 0.00068
Co4 -0.00232 0.00145 0.00157
Zn1 -0.00218 0.00091 -0.00181
Zn2 0.00018 -0.00073 0.00037
Zn3 -0.00054 0.00099 0.00108
Zn4 -0.00064 0.00171 0.00154
Zn5 -0.05275 0.01516 0.00341
Zn6 -0.00514 -0.00003 0.00074
Zn7 0.00048 -0.00058 0.00064
Zn8 -0.00185 0.00227 -0.00168
Zn9 -0.00155 -0.00029 0.00210
Zn10 0.00038 0.00224 0.00081
Zn11 -0.00057 0.00045 0.00036
Zn12 0.00187 -0.00119 -0.00090
Ga1 0.00522 -0.00254 -0.00010
Ga2 0.00273 -0.00023 0.00054
Ga3 0.00069 -0.00173 -0.00136
Ga4 0.00554 0.00498 0.01630
Ga5 -0.00008 0.00098 -0.00153
Ga6 -0.00174 -0.00033 -0.00067
Ga7 0.00117 -0.00045 -0.00060
Ga8 -0.00142 -0.00032 0.00035
Ga9 -0.00168 -0.00007 -0.00006
Ga10 -0.00010 -0.00197 0.00034
Ga11 0.00014 0.00069 -0.00022
Ga12 0.00088 0.00869 -0.00455
Ga13 0.00031 -0.00042 -0.00039
Ga14 -0.00056 -0.00013 0.00557
Ga15 0.00096 0.00086 0.00096
Ga16 -0.00139 0.00167 0.00040
Ga17 0.00701 -0.02182 -0.00074
Ga18 0.00218 0.00175 -0.00141
Ga19 0.00203 -0.00118 0.00082
Ga20 0.01773 0.01155 -0.00224
Ga21 0.00122 -0.00140 0.00108
Ga22 -0.00059 -0.00148 -0.00132
Ga23 0.00076 -0.00140 0.00000
Ga24 -0.00002 0.00192 0.00114
Ga25 0.00026 -0.00318 -0.00150
Ga26 0.00038 -0.00033 0.00122
Ga27 -0.00047 -0.00007 -0.00133
Ga28 0.01950 -0.01502 -0.02039
Ga29 0.00047 0.00003 -0.00001
Ga30 0.00053 0.00106 0.00096
Ga31 -0.00035 -0.00026 0.00031
Ga32 -0.00023 -0.00067 0.00069

Zn5 moved by -0.01500 0.00003 -0.00005
Co1 -0.00049 -0.00072 0.00073
Co2 0.00108 0.00242 -0.00100
Co3 -0.00027 0.00153 0.00099
Co4 0.00234 -0.00274 -0.00176
Zn1 -0.00146 0.00045 -0.00256
Zn2 -0.00219 -0.00113 0.00239
Zn3 -0.00041 0.00120 0.00095
Zn4 -0.00177 -0.00008 0.00152
Zn5 0.05415 -0.01380 -0.00132
Zn6 0.00226 -0.00049 0.00117
Zn7 0.00019 -0.00071 0.00095
Zn8 -0.00163 0.00193 -0.00130
Zn9 -0.00218 -0.00044 0.00214
Zn10 0.00002 0.00241 0.00033
Zn11 -0.00065 0.00034 0.00070
Zn12 0.00177 0.00100 -0.00024
Ga1 -0.00521 -0.00016 -0.00114
Ga2 0.00262 -0.00069 0.00209
Ga3 0.00079 0.00195 0.00080
Ga4 -0.00350 -0.00296 -0.01726
Ga5 0.00073 0.00191 -0.00049
Ga6 -0.00239 -0.00115 -0.00124
Ga7 0.00039 -0.00101 -0.00040
Ga8 -0.00088 -0.00086 -0.00029
Ga9 -0.00100 0.00028 0.00008
Ga10 -0.00043 -0.00203 -0.00014
Ga11 0.00072 0.00015 -0.00077
Ga12 -0.00126 -0.00421 0.00250
Ga13 -0.00012 -0.00165 0.00079
Ga14 0.00042 -0.00091 -0.00471
Ga15 0.00090 0.00142 0.00146
Ga16 -0.00079 0.00089 -0.00026
Ga17 -0.00786 0.02262 -0.00050
Ga18 0.00100 -0.00137 -0.00140
Ga19 0.00173 -0.00095 0.00078
Ga20 -0.01847 -0.00997 0.00166
Ga21 0.00122 -0.00004 -0.00016
Ga22 -0.00023 -0.00100 -0.00127
Ga23 0.00110 -0.00131 0.00025
Ga24 0.00040 0.00177 0.00111
Ga25 0.00074 -0.00348 -0.00180
Ga26 0.00112 -0.00042 -0.00054
Ga27 -0.00136 -0.00002 -0.00174
Ga28 -0.02061 0.01107 0.01836
Ga29 -0.00023 -0.00022 0.00028
Ga30 0.00049 0.00008 0.00038
Ga31 -0.00046 0.00051 -0.00061
Ga32 -0.00033 0.00057 0.00046

Zn5 moved by 0.00063 0.01499 -0.00011
Co1 -0.00061 -0.00111 0.00020
Co2 0.00387 0.00180 -0.00147
Co3 0.00012 0.00277 -0.00031
Co4 0.00296 0.03700 0.01427
Zn1 -0.00185 0.00033 -0.00272
Zn2 -0.00079 -0.00090 0.00158
Zn3 -0.00041 0.00098 0.00095
Zn4 -0.00096 0.00220 0.00140
Zn5 0.01389 -0.13107 -0.01654
Zn6 -0.00445 0.01369 -0.01372
Zn7 0.00075 0.00004 0.00106
Zn8 -0.00192 0.00192 -0.00142
Zn9 -0.00175 -0.00056 0.00204
Zn10 0.00047 0.00226 0.00075
Zn11 -0.00029 0.00015 0.00005
Zn12 -0.00049 0.00206 -0.00068
Ga1 -0.00032 -0.00028 -0.00135
Ga2 0.00276 -0.00037 0.00114
Ga3 0.00061 -0.00030 -0.00052
Ga4 0.00412 0.00057 0.00879
Ga5 0.00032 0.00258 0.00004
Ga6 -0.00181 -0.00006 -0.00054
Ga7 0.00117 -0.00041 -0.00070
Ga8 -0.00136 -0.00068 -0.00013
Ga9 -0.00205 0.00013 -0.00023
Ga10 0.00003 -0.00181 0.00051
Ga11 0.00054 0.00057 -0.00052
Ga12 0.00987 0.01231 -0.01120
Ga13 0.00043 -0.00244 0.00112
Ga14 0.00172 -0.00047 0.00675
Ga15 0.00082 0.00116 0.00126
Ga16 -0.00242 0.00282 0.00179
Ga17 -0.02800 0.05000 -0.00043
Ga18 0.00250 0.00294 -0.00210
Ga19 0.00194 -0.00124 0.00170
Ga20 0.01405 0.00610 -0.00136
Ga21 0.00096 -0.00097 0.00074
Ga22 -0.00072 -0.00117 -0.00154
Ga23 0.00047 -0.00121 0.00004
Ga24 0.00025 0.00160 0.00109
Ga25 0.00095 -0.00341 -0.00128
Ga26 0.00170 0.00017 -0.00008
Ga27 0.00082 0.00118 -0.00101
Ga28 -0.01688 0.00054 0.01131
Ga29 0.00025 -0.00037 0.00052
Ga30 0.00049 0.00113 0.00020
Ga31 -0.00098 -0.00026 0.00014
Ga32 -0.00077 0.00011 0.00042

Zn5 moved by -0.00063 -0.01499 0.00011
Co1 -0.00020 -0.00062 0.00059
Co2 0.00096 -0.00187 -0.00075
Co3 -0.00022 0.00072 0.00204
Co4 -0.00339 -0.04121 -0.01583
Zn1 -0.00178 0.00104 -0.00165
Zn2 -0.00127 -0.00095 0.00112
Zn3 -0.00054 0.00121 0.00107
Zn4 -0.00144 -0.00054 0.00167
Zn5 -0.01020 0.13267 0.01938
Zn6 0.00166 -0.01503 0.01647
Zn7 -0.00008 -0.00131 0.00052
Zn8 -0.00157 0.00227 -0.00154
Zn9 -0.00199 -0.00017 0.00221
Zn10 -0.00007 0.00238 0.00038
Zn11 -0.00093 0.00063 0.00099
Zn12 0.00416 -0.00229 -0.00045
Ga1 0.00011 -0.00250 0.00010
Ga2 0.00259 -0.00055 0.00149
Ga3 0.00086 0.00054 -0.00002
Ga4 -0.00214 0.00124 -0.01029
Ga5 0.00034 0.00032 -0.00204
Ga6 -0.00232 -0.00143 -0.00138
Ga7 0.00039 -0.00105 -0.00030
Ga8 -0.00094 -0.00049 0.00019
Ga9 -0.00063 0.00008 0.00026
Ga10 -0.00054 -0.00219 -0.00031
Ga11 0.00032 0.00026 -0.00047
Ga12 -0.00985 -0.00764 0.00885
Ga13 -0.00025 0.00038 -0.00071
Ga14 -0.00193 -0.00051 -0.00593
Ga15 0.00103 0.00113 0.00117
Ga16 0.00027 -0.00034 -0.00171
Ga17 0.02537 -0.04693 -0.00084
Ga18 0.00069 -0.00264 -0.00071
Ga19 0.00181 -0.00088 -0.00009
Ga20 -0.01446 -0.00391 0.00081
Ga21 0.00149 -0.00046 0.00017
Ga22 -0.00011 -0.00130 -0.00106
Ga23 0.00139 -0.00150 0.00019
Ga24 0.00013 0.00208 0.00116
Ga25 0.00004 -0.00326 -0.00202
Ga26 -0.00022 -0.00091 0.00074
Ga27 -0.00271 -0.00132 -0.00209
Ga28 0.01527 -0.00369 -0.01257
Ga29 -0.00003 0.00016 -0.00024
Ga30 0.00054 0.00002 0.00113
Ga31 0.00016 0.00052 -0.00042
Ga32 0.00020 -0.00021 0.00073

Zn5 moved by 0.00144 0.00513 0.01402
Co1 -0.00096 -0.00033 -0.00061
Co2 0.00473 0.00039 -0.00099
Co3 -0.00016 0.00300 0.00100
Co4 0.00389 0.02469 0.00990
Zn1 -0.00138 0.00035 -0.00209
Zn2 -0.00189 -0.00008 0.00167
Zn3 -0.00054 0.00128 0.00053
Zn4 -0.00094 0.00150 0.00146
Zn5 0.00229 -0.05990 -0.06223
Zn6 -0.00177 -0.00653 0.00167
Zn7 0.00042 -0.00052 0.00101
Zn8 -0.00174 0.00279 -0.00164
Zn9 -0.00197 -0.00055 0.00214
Zn10 0.00030 0.00232 0.00104
Zn11 -0.00052 0.00022 0.00027
Zn12 0.00059 0.00040 -0.00082
Ga1 0.00069 -0.00068 -0.00260
Ga2 0.00240 0.00010 -0.00029
Ga3 0.00077 -0.00217 -0.00137
Ga4 0.01848 0.00911 0.02865
Ga5 -0.00084 0.00339 0.00011
Ga6 -0.00174 0.00006 -0.00150
Ga7 0.00087 -0.00084 -0.00049
Ga8 -0.00374 -0.00153 0.00348
Ga9 -0.00178 0.00037 0.00084
Ga10 0.00006 -0.00135 0.00124
Ga11 0.00070 0.00002 -0.00032
Ga12 -0.00077 -0.00034 -0.00033
Ga13 -0.00005 -0.00113 0.00059
Ga14 0.00515 0.00154 0.01189
Ga15 0.00086 0.00123 0.00123
Ga16 -0.00222 0.00215 0.00182
Ga17 -0.00873 0.01520 -0.00360
Ga18 0.00211 0.00182 -0.00183
Ga19 0.00190 -0.00143 0.00107
Ga20 0.00662 0.00316 -0.00351
Ga21 0.00148 -0.00118 0.00086
Ga22 -0.00050 -0.00126 -0.00104
Ga23 0.00065 -0.00123 0.00011
Ga24 0.00034 0.00148 0.00089
Ga25 0.00070 -0.00288 -0.00232
Ga26 0.00115 0.00017 -0.00062
Ga27 0.00030 0.00103 -0.00059
Ga28 -0.02468 0.00734 0.01248
Ga29 -0.00017 -0.00052 0.00043
Ga30 0.00028 -0.00053 0.00200
Ga31 -0.00032 0.00004 0.00008
Ga32 -0.00029 -0.00017 0.00031

Zn5 moved by -0.00144 -0.00513 -0.01402
Co1 0.00015 -0.00139 0.00139
Co2 0.00007 -0.00051 -0.00123
Co3 0.00005 0.00049 0.00069
Co4 -0.00411 -0.02757 -0.01044
Zn1 -0.00225 0.00101 -0.00228
Zn2 -0.00016 -0.00176 0.00104
Zn3 -0.00041 0.00091 0.00149
Zn4 -0.00147 0.00013 0.00160
Zn5 -0.00193 0.06277 0.06314
Zn6 -0.00111 0.00581 0.00028
Zn7 0.00025 -0.00076 0.00057
Zn8 -0.00175 0.00141 -0.00133
Zn9 -0.00177 -0.00018 0.00211
Zn10 0.00011 0.00232 0.00009
Zn11 -0.00069 0.00057 0.00078
Zn12 0.00304 -0.00060 -0.00032
Ga1 -0.00087 -0.00210 0.00135
Ga2 0.00294 -0.00099 0.00290
Ga3 0.00069 0.00239 0.00083
Ga4 -0.01521 -0.00677 -0.02826
Ga5 0.00150 -0.00051 -0.00212
Ga6 -0.00238 -0.00154 -0.00041
Ga7 0.00069 -0.00063 -0.00050
Ga8 0.00140 0.00034 -0.00338
Ga9 -0.00090 -0.00015 -0.00081
Ga10 -0.00058 -0.00263 -0.00102
Ga11 0.00015 0.00082 -0.00068
Ga12 0.00036 0.00457 -0.00149
Ga13 0.00025 -0.00095 -0.00019
Ga14 -0.00558 -0.00270 -0.01158
Ga15 0.00099 0.00105 0.00119
Ga16 0.00006 0.00036 -0.00171
Ga17 0.00767 -0.01495 0.00211
Ga18 0.00108 -0.00149 -0.00097
Ga19 0.00185 -0.00069 0.00054
Ga20 -0.00658 -0.00086 0.00302
Ga21 0.00096 -0.00026 0.00006
Ga22 -0.00033 -0.00121 -0.00155
Ga23 0.00121 -0.00149 0.00014
Ga24 0.00006 0.00219 0.00136
Ga25 0.00028 -0.00379 -0.00098
Ga26 0.00036 -0.00093 0.00129
Ga27 -0.00217 -0.00114 -0.00250
Ga28 0.02368 -0.01091 -0.01388
Ga29 0.00040 0.00034 -0.00016
Ga30 0.00075 0.00168 -0.00068
Ga31 -0.00050 0.00021 -0.00037
Ga32 -0.00027 0.00006 0.00085

Zn6 moved by 0.01500 -0.00003 0.00005
Co1 0.00061 -0.00109 0.00098
Co2 0.00227 -0.00030 -0.00119
Co3 0.00023 0.00214 0.00049
Co4 0.00188 0.00011 0.00225
Zn1 -0.00166 0.00071 -0.00216
Zn2 0.00038 -0.00251 0.00126
Zn3 -0.00045 0.00109 0.00120
Zn4 -0.00115 0.00066 0.00137
Zn5 -0.00275 -0.00238 0.00194
Zn6 -0.02849 0.00367 0.00318
Zn7 -0.00140 -0.00036 0.00061
Zn8 0.00109 0.00618 -0.00905
Zn9 -0.00202 -0.00066 0.00292
Zn10 0.00012 0.00254 0.00019
Zn11 -0.00051 0.00050 0.00059
Zn12 0.00986 -0.00610 -0.01106
Ga1 -0.00030 -0.00047 -0.00068
Ga2 0.00270 0.00126 0.00323
Ga3 0.00117 -0.00076 -0.00033
Ga4 0.00276 0.00199 0.00003
Ga5 0.00022 0.00154 -0.00114
Ga6 -0.00202 -0.00078 -0.00110
Ga7 0.00085 -0.00045 0.00015
Ga8 -0.00172 -0.00438 -0.00296
Ga9 -0.00130 -0.00015 -0.00073
Ga10 -0.00007 -0.00159 0.00035
Ga11 0.00088 0.00055 -0.00058
Ga12 -0.00017 0.00243 -0.00075
Ga13 0.00017 -0.00110 0.00039
Ga14 0.00030 -0.00110 0.00106
Ga15 0.00080 0.00117 0.00103
Ga16 -0.00117 0.00141 -0.00004
Ga17 -0.00070 0.00000 -0.00045
Ga18 0.00008 0.00402 0.00052
Ga19 0.00148 -0.00138 0.00036
Ga20 0.00818 -0.00120 0.00266
Ga21 0.01074 0.00165 0.00033
Ga22 -0.00050 -0.00116 -0.00213
Ga23 0.00094 -0.00150 0.00014
Ga24 0.00009 0.00233 0.00093
Ga25 -0.00089 -0.00615 0.00533
Ga26 0.00078 -0.00036 0.00002
Ga27 -0.00050 0.00113 0.00080
Ga28 -0.00030 -0.00161 -0.00152
Ga29 0.00006 0.00002 0.00036
Ga30 0.00041 0.00054 0.00083
Ga31 -0.00050 0.00022 -0.00004
Ga32 -0.00048 -0.00035 0.00042

Zn6 moved by -0.01500 0.00003 -0.00005
Co1 -0.00141 -0.00063 -0.00020
Co2 0.00253 0.00017 -0.00102
Co3 -0.00034 0.00136 0.00121
Co4 -0.00186 -0.00161 -0.00249
Zn1 -0.00196 0.00064 -0.00222
Zn2 -0.00241 0.00069 0.00146
Zn3 -0.00049 0.00110 0.00083
Zn4 -0.00127 0.00095 0.00169
Zn5 0.00467 0.00356 -0.00032
Zn6 0.02478 -0.00385 -0.00128
Zn7 0.00207 -0.00089 0.00098
Zn8 -0.00465 -0.00210 0.00635
Zn9 -0.00173 -0.00008 0.00134
Zn10 0.00029 0.00209 0.00093
Zn11 -0.00070 0.00028 0.00047
Zn12 -0.00597 0.00561 0.00945
Ga1 0.00010 -0.00231 -0.00057
Ga2 0.00265 -0.00216 -0.00059
Ga3 0.00030 0.00098 -0.00024
Ga4 -0.00075 -0.00002 -0.00143
Ga5 0.00044 0.00137 -0.00086
Ga6 -0.00212 -0.00070 -0.00081
Ga7 0.00073 -0.00101 -0.00114
Ga8 -0.00049 0.00319 0.00306
Ga9 -0.00139 0.00036 0.00076
Ga10 -0.00044 -0.00239 -0.00015
Ga11 -0.00002 0.00028 -0.00041
Ga12 -0.00019 0.00184 -0.00116
Ga13 0.00003 -0.00099 0.00002
Ga14 -0.00050 0.00005 -0.00019
Ga15 0.00105 0.00111 0.00140
Ga16 -0.00101 0.00114 0.00017
Ga17 -0.00031 0.00032 -0.00079
Ga18 0.00321 -0.00361 -0.00330
Ga19 0.00228 -0.00075 0.00123
Ga20 -0.00834 0.00357 -0.00346
Ga21 -0.00774 -0.00321 0.00071
Ga22 -0.00034 -0.00132 -0.00048
Ga23 0.00092 -0.00122 0.00012
Ga24 0.00030 0.00136 0.00132
Ga25 0.00179 -0.00058 -0.00847
Ga26 0.00071 -0.00039 0.00064
Ga27 -0.00134 -0.00121 -0.00389
Ga28 -0.00149 -0.00169 0.00040
Ga29 0.00016 -0.00021 -0.00009
Ga30 0.00061 0.00060 0.00051
Ga31 -0.00030 0.00004 -0.00025
Ga32 -0.00008 0.00023 0.00073

Zn6 moved by 0.00063 0.01499 -0.00011
Co1 -0.00047 -0.00018 0.00114
Co2 0.00205 -0.00041 -0.00142
Co3 0.00006 0.00239 0.00041
Co4 0.00105 -0.00082 0.00123
Zn1 -0.00173 0.00093 -0.00210
Zn2 -0.00149 -0.00069 0.00174
Zn3 -0.00044 0.00086 0.00090
Zn4 -0.00104 0.00022 0.00124
Zn5 0.00105 0.01523 -0.01143
Zn6 0.00108 -0.03966 -0.00066
Zn7 -0.00036 0.00117 0.00035
Zn8 0.00157 0.00218 -0.00612
Zn9 -0.00163 -0.00008 0.00262
Zn10 0.00208 0.00303 0.00036
Zn11 -0.00061 0.00052 0.00045
Zn12 -0.00639 0.00063 0.00573
Ga1 -0.00002 -0.00036 -0.00047
Ga2 0.00397 -0.00048 0.00216
Ga3 0.00103 -0.00085 -0.00050
Ga4 0.00725 0.00695 -0.00079
Ga5 -0.00042 0.00148 -0.00094
Ga6 -0.00199 -0.00029 -0.00101
Ga7 0.00029 -0.00056 -0.00032
Ga8 -0.00562 0.00239 0.01194
Ga9 -0.00134 0.00018 -0.00083
Ga10 0.00040 -0.00265 0.00045
Ga11 0.00039 0.00051 -0.00059
Ga12 -0.00008 0.00105 -0.00061
Ga13 -0.00012 -0.00097 0.00024
Ga14 -0.00025 -0.00040 0.00008
Ga15 0.00072 0.00095 0.00096
Ga16 -0.00143 0.00153 0.00029
Ga17 -0.00100 -0.00005 -0.00067
Ga18 0.00471 0.01263 0.00587
Ga19 0.00190 -0.00269 0.00063
Ga20 -0.00148 -0.00019 -0.00095
Ga21 -0.00113 -0.00168 0.00119
Ga22 -0.00047 -0.00106 -0.00131
Ga23 0.00074 -0.00133 0.00026
Ga24 0.00070 0.00207 0.00083
Ga25 -0.00268 -0.00020 -0.00969
Ga26 0.00110 -0.00059 0.00013
Ga27 0.00014 -0.00021 -0.00037
Ga28 -0.00079 -0.00126 -0.00198
Ga29 0.00030 -0.00010 -0.00012
Ga30 0.00063 0.00058 0.00099
Ga31 -0.00029 0.00032 0.00031
Ga32 0.00008 -0.00003 0.00039

Zn6 moved by -0.00063 -0.01499 0.00011
Co1 -0.00034 -0.00155 -0.00035
Co2 0.00276 0.00029 -0.00080
Co3 -0.00016 0.00112 0.00129
Co4 -0.00110 -0.00060 -0.00138
Zn1 -0.00189 0.00043 -0.00229
Zn2 -0.00056 -0.00117 0.00097
Zn3 -0.00051 0.00133 0.00113
Zn4 -0.00138 0.00139 0.00180
Zn5 0.00077 -0.01326 0.01228
Zn6 -0.00402 0.03821 0.00290
Zn7 0.00104 -0.00246 0.00125
Zn8 -0.00509 0.00208 0.00320
Zn9 -0.00210 -0.00065 0.00164
Zn10 -0.00171 0.00162 0.00078
Zn11 -0.00059 0.00026 0.00060
Zn12 0.01008 -0.00077 -0.00695
Ga1 -0.00017 -0.00239 -0.00080
Ga2 0.00139 -0.00044 0.00045
Ga3 0.00044 0.00103 -0.00007
Ga4 -0.00498 -0.00457 -0.00052
Ga5 0.00107 0.00144 -0.00107
Ga6 -0.00215 -0.00118 -0.00090
Ga7 0.00128 -0.00089 -0.00066
Ga8 0.00317 -0.00349 -0.01146
Ga9 -0.00135 0.00003 0.00084
Ga10 -0.00091 -0.00134 -0.00023
Ga11 0.00047 0.00033 -0.00040
Ga12 -0.00029 0.00321 -0.00129
Ga13 0.00033 -0.00111 0.00019
Ga14 0.00006 -0.00065 0.00079
Ga15 0.00113 0.00133 0.00147
Ga16 -0.00076 0.00103 -0.00016
Ga17 -0.00002 0.00038 -0.00058
Ga18 -0.00166 -0.01282 -0.00913
Ga19 0.00186 0.00055 0.00097
Ga20 0.00154 0.00242 0.00039
Ga21 0.00354 0.00026 -0.00028
Ga22 -0.00036 -0.00142 -0.00130
Ga23 0.00112 -0.00140 -0.00001
Ga24 -0.00031 0.00161 0.00144
Ga25 0.00375 -0.00645 0.00659
Ga26 0.00038 -0.00016 0.00054
Ga27 -0.00197 0.00014 -0.00270
Ga28 -0.00100 -0.00205 0.00086
Ga29 -0.00007 -0.00008 0.00039
Ga30 0.00039 0.00056 0.00035
Ga31 -0.00051 -0.00007 -0.00060
Ga32 -0.00064 -0.00009 0.00076

Zn6 moved by 0.00144 0.00513 0.01402
Co1 0.00012 -0.00091 0.00147
Co2 0.00187 -0.00039 -0.00101
Co3 0.00004 0.00238 0.00061
Co4 0.00504 0.00112 0.03022
Zn1 -0.00173 0.00068 -0.00206
Zn2 -0.00191 -0.00015 0.00141
Zn3 -0.00047 0.00093 0.00105
Zn4 -0.00111 0.00054 0.00159
Zn5 0.00045 -0.00878 0.00273
Zn6 -0.00007 -0.01558 -0.09001
Zn7 0.00005 -0.00145 0.00037
Zn8 -0.00875 -0.00184 0.00558
Zn9 -0.00165 -0.00016 0.00143
Zn10 0.00041 0.00204 0.00049
Zn11 -0.00054 0.00018 0.00085
Zn12 -0.01312 0.00640 0.00763
Ga1 -0.00077 -0.00132 -0.00085
Ga2 0.00517 0.00082 0.00383
Ga3 0.00076 -0.00080 -0.00050
Ga4 0.00541 0.00608 -0.00094
Ga5 -0.00003 0.00106 -0.00088
Ga6 -0.00186 0.00020 -0.00091
Ga7 0.00085 -0.00073 -0.00127
Ga8 -0.00867 0.01259 0.01810
Ga9 -0.00113 -0.00019 -0.00163
Ga10 0.00040 -0.00264 0.00017
Ga11 0.00013 0.00035 -0.00039
Ga12 0.00027 0.00204 -0.00077
Ga13 -0.00002 -0.00127 0.00040
Ga14 0.00051 -0.00196 0.00199
Ga15 0.00053 0.00101 0.00088
Ga16 -0.00226 0.00276 0.00174
Ga17 -0.00102 0.00048 -0.00014
Ga18 0.00537 0.01444 0.00366
Ga19 0.00173 -0.00150 0.00099
Ga20 0.00537 -0.00076 0.00068
Ga21 0.00367 -0.00041 0.00051
Ga22 -0.00094 -0.00117 -0.00202
Ga23 0.00091 -0.00120 0.00008
Ga24 0.00021 0.00222 0.00121
Ga25 0.00644 -0.01314 0.00944
Ga26 0.00084 -0.00015 0.00084
Ga27 0.00185 0.00100 0.00070
Ga28 -0.00271 -0.00286 0.00139
Ga29 0.00010 -0.00025 0.00018
Ga30 0.00023 0.00034 0.00055
Ga31 -0.00041 0.00015 -0.00022
Ga32 0.00044 -0.00020 0.00082

Zn6 moved by -0.00144 -0.00513 -0.01402
Co1 -0.00095 -0.00083 -0.00069
Co2 0.00292 0.00025 -0.00120
Co3 -0.00014 0.00112 0.00110
Co4 -0.00557 -0.00267 -0.03322
Zn1 -0.00189 0.00067 -0.00232
Zn2 -0.00014 -0.00170 0.00131
Zn3 -0.00048 0.00126 0.00097
Zn4 -0.00132 0.00108 0.00146
Zn5 0.00144 0.01014 -0.00111
Zn6 -0.00223 0.01532 0.09378
Zn7 0.00062 0.00019 0.00122
Zn8 0.00507 0.00588 -0.00838
Zn9 -0.00209 -0.00058 0.00283
Zn10 -0.00001 0.00261 0.00064
Zn11 -0.00068 0.00061 0.00021
Zn12 0.01728 -0.00684 -0.00907
Ga1 0.00056 -0.00147 -0.00040
Ga2 0.00021 -0.00172 -0.00119
Ga3 0.00070 0.00101 -0.00006
Ga4 -0.00330 -0.00399 -0.00050
Ga5 0.00068 0.00185 -0.00111
Ga6 -0.00227 -0.00168 -0.00099
Ga7 0.00071 -0.00071 0.00029
Ga8 0.00592 -0.01302 -0.01700
Ga9 -0.00159 0.00040 0.00163
Ga10 -0.00090 -0.00137 0.00005
Ga11 0.00072 0.00049 -0.00060
Ga12 -0.00063 0.00223 -0.00114
Ga13 0.00024 -0.00080 0.00001
Ga14 -0.00072 0.00094 -0.00119
Ga15 0.00133 0.00128 0.00155
Ga16 0.00009 -0.00024 -0.00170
Ga17 0.00001 -0.00015 -0.00108
Ga18 -0.00233 -0.01470 -0.00668
Ga19 0.00203 -0.00064 0.00060
Ga20 -0.00546 0.00307 -0.00125
Ga21 -0.00122 -0.00103 0.00037
Ga22 0.00010 -0.00132 -0.00060
Ga23 0.00095 -0.00152 0.00016
Ga24 0.00018 0.00149 0.00103
Ga25 -0.00528 0.00612 -0.01239
Ga26 0.00065 -0.00059 -0.00017
Ga27 -0.00373 -0.00111 -0.00381
Ga28 0.00096 -0.00042 -0.00254
Ga29 0.00013 0.00006 0.00008
Ga30 0.00080 0.00080 0.00080
Ga31 -0.00040 0.00010 -0.00007
Ga32 -0.00100 0.00009 0.00034

Zn7 moved by 0.01500 -0.00003 0.00005
Co1 -0.00064 -0.00107 0.00004
Co2 0.00318 -0.00004 -0.00166
Co3 -0.00076 0.00171 0.00123
Co4 0.00019 -0.00092 0.00035
Zn1 -0.00052 0.00003 -0.00319
Zn2 -0.00101 -0.00135 0.00112
Zn3 -0.00054 0.00077 0.00152
Zn4 -0.00299 -0.00043 0.00013
Zn5 0.00109 0.00106 0.00070
Zn6 -0.00317 -0.00095 0.00112
Zn7 -0.07148 -0.01701 -0.02876
Zn8 -0.00090 0.00089 -0.00137
Zn9 -0.00186 -0.00064 0.00111
Zn10 0.03332 -0.00402 0.00348
Zn11 -0.00154 0.00037 -0.00015
Zn12 0.00241 -0.00003 -0.00100
Ga1 -0.00038 -0.00182 -0.00068
Ga2 0.00324 0.00002 0.00144
Ga3 0.00018 -0.00129 0.00054
Ga4 0.00121 0.00074 -0.00115
Ga5 0.00266 0.02036 0.00040
Ga6 -0.00204 -0.00109 -0.00078
Ga7 0.00089 -0.00054 -0.00032
Ga8 -0.00126 -0.00038 -0.00031
Ga9 -0.00171 0.00045 0.00031
Ga10 -0.00117 -0.00268 0.00076
Ga11 0.00033 0.00040 -0.00090
Ga12 0.00005 0.00175 -0.00108
Ga13 0.00080 -0.00122 0.00028
Ga14 -0.00001 -0.00058 0.00048
Ga15 0.00126 0.00129 0.00120
Ga16 -0.00113 0.00103 0.00038
Ga17 0.00028 0.00058 -0.00015
Ga18 0.00154 -0.00354 0.00904
Ga19 0.00827 0.00151 -0.01239
Ga20 -0.00013 0.00163 -0.00040
Ga21 0.00300 0.00159 -0.00077
Ga22 -0.00022 -0.00176 -0.00143
Ga23 0.00072 -0.00116 0.00074
Ga24 0.03040 -0.00569 0.02551
Ga25 -0.00179 0.01199 0.00728
Ga26 0.00070 -0.00006 0.00047
Ga27 -0.00159 0.00030 -0.00294
Ga28 -0.00062 -0.00132 -0.00099
Ga29 -0.00032 -0.00016 0.00034
Ga30 0.00063 0.00081 0.00095
Ga31 -0.00052 0.00014 -0.00022
Ga32 0.00194 0.00032 -0.00025

Zn7 moved by -0.01500 0.00003 -0.00005
Co1 -0.00016 -0.00063 0.00076
Co2 0.00163 -0.00009 -0.00053
Co3 0.00067 0.00178 0.00049
Co4 -0.00028 -0.00058 -0.00060
Zn1 -0.00312 0.00127 -0.00121
Zn2 -0.00105 -0.00051 0.00160
Zn3 -0.00041 0.00142 0.00051
Zn4 0.00050 0.00210 0.00302
Zn5 0.00080 0.00025 0.00085
Zn6 0.00031 0.00031 0.00091
Zn7 0.07312 0.01586 0.02872
Zn8 -0.00260 0.00333 -0.00159
Zn9 -0.00187 -0.00010 0.00314
Zn10 -0.03489 0.00913 -0.00257
Zn11 0.00034 0.00041 0.00118
Zn12 0.00122 -0.00018 -0.00014
Ga1 0.00017 -0.00098 -0.00057
Ga2 0.00210 -0.00097 0.00118
Ga3 0.00127 0.00150 -0.00110
Ga4 0.00083 0.00119 -0.00027
Ga5 -0.00189 -0.01766 -0.00238
Ga6 -0.00208 -0.00038 -0.00114
Ga7 0.00067 -0.00093 -0.00067
Ga8 -0.00106 -0.00078 0.00039
Ga9 -0.00096 -0.00024 -0.00027
Ga10 0.00066 -0.00132 -0.00056
Ga11 0.00053 0.00044 -0.00009
Ga12 -0.00041 0.00250 -0.00083
Ga13 -0.00061 -0.00088 0.00011
Ga14 -0.00018 -0.00045 0.00038
Ga15 0.00061 0.00100 0.00122
Ga16 -0.00105 0.00151 -0.00026
Ga17 -0.00129 -0.00027 -0.00108
Ga18 0.00178 0.00390 -0.01191
Ga19 -0.00472 -0.00381 0.01443
Ga20 0.00014 0.00063 -0.00019
Ga21 -0.00058 -0.00300 0.00170
Ga22 -0.00060 -0.00068 -0.00116
Ga23 0.00112 -0.00154 -0.00049
Ga24 -0.02870 0.00909 -0.02191
Ga25 0.00260 -0.01861 -0.01053
Ga26 0.00078 -0.00067 0.00019
Ga27 -0.00027 -0.00038 -0.00015
Ga28 -0.00115 -0.00196 -0.00016
Ga29 0.00054 -0.00003 -0.00008
Ga30 0.00040 0.00033 0.00038
Ga31 -0.00029 0.00011 -0.00007
Ga32 -0.00257 -0.00043 0.00135

Zn7 moved by 0.00063 0.01499 -0.00011
Co1 -0.00035 -0.00143 -0.00010
Co2 0.00230 0.00040 -0.00061
Co3 -0.00052 0.00205 0.00141
Co4 -0.00025 0.00012 -0.00078
Zn1 -0.00307 0.00081 -0.00130
Zn2 -0.00151 -0.00061 0.00127
Zn3 -0.00041 0.00165 0.00040
Zn4 -0.00291 0.00345 0.01091
Zn5 0.00102 0.00134 0.00065
Zn6 -0.00124 0.00147 -0.00056
Zn7 -0.01876 -0.07542 -0.01064
Zn8 -0.00383 0.00244 -0.00053
Zn9 -0.00191 -0.00036 0.00335
Zn10 -0.00410 -0.00127 0.00065
Zn11 -0.00048 0.00089 0.00046
Zn12 0.00220 0.00043 -0.00141
Ga1 -0.00030 -0.00176 -0.00091
Ga2 0.00185 -0.00085 0.00026
Ga3 -0.00052 0.00319 -0.00159
Ga4 0.00161 0.00035 -0.00063
Ga5 0.01718 0.04085 0.00175
Ga6 -0.00194 -0.00122 -0.00033
Ga7 0.00104 -0.00114 -0.00033
Ga8 -0.00088 -0.00034 -0.00008
Ga9 -0.00138 0.00034 -0.00015
Ga10 -0.00070 -0.00243 0.00102
Ga11 0.00062 0.00007 -0.00046
Ga12 -0.00047 0.00177 -0.00172
Ga13 0.00074 -0.00083 0.00053
Ga14 -0.00006 -0.00047 0.00018
Ga15 0.00108 0.00150 0.00094
Ga16 -0.00122 0.00152 0.00051
Ga17 0.00120 0.00104 -0.00006
Ga18 -0.00206 0.00253 -0.01512
Ga19 0.00736 -0.00307 -0.00601
Ga20 0.00019 0.00112 -0.00045
Ga21 0.00281 0.00209 -0.00041
Ga22 -0.00128 -0.00160 -0.00195
Ga23 0.00016 -0.00138 -0.00062
Ga24 -0.00473 -0.00366 -0.00180
Ga25 0.01452 0.02779 0.02389
Ga26 0.00087 -0.00048 0.00036
Ga27 -0.00081 0.00034 -0.00099
Ga28 -0.00107 -0.00125 -0.00086
Ga29 0.00008 -0.00021 0.00040
Ga30 0.00083 0.00045 0.00049
Ga31 -0.00081 -0.00011 -0.00029
Ga32 -0.00011 -0.00010 0.00124

Zn7 moved by -0.00063 -0.01499 0.00011
Co1 -0.00046 -0.00027 0.00089
Co2 0.00251 -0.00053 -0.00159
Co3 0.00042 0.00145 0.00030
Co4 0.00015 -0.00158 0.00045
Zn1 -0.00055 0.00055 -0.00308
Zn2 -0.00053 -0.00126 0.00145
Zn3 -0.00055 0.00054 0.00162
Zn4 0.00054 -0.00188 -0.00818
Zn5 0.00088 -0.00004 0.00091
Zn6 -0.00165 -0.00207 0.00255
Zn7 0.02002 0.07521 0.01160
Zn8 0.00029 0.00179 -0.00240
Zn9 -0.00183 -0.00039 0.00089
Zn10 0.00463 0.00580 0.00050
Zn11 -0.00073 -0.00010 0.00059
Zn12 0.00143 -0.00065 0.00025
Ga1 0.00007 -0.00104 -0.00035
Ga2 0.00348 -0.00009 0.00236
Ga3 0.00198 -0.00301 0.00103
Ga4 0.00044 0.00156 -0.00075
Ga5 -0.01771 -0.04029 -0.00382
Ga6 -0.00219 -0.00026 -0.00158
Ga7 0.00053 -0.00034 -0.00068
Ga8 -0.00145 -0.00082 0.00017
Ga9 -0.00130 -0.00011 0.00017
Ga10 0.00021 -0.00159 -0.00082
Ga11 0.00024 0.00077 -0.00054
Ga12 0.00011 0.00249 -0.00020
Ga13 -0.00054 -0.00126 -0.00013
Ga14 -0.00014 -0.00057 0.00069
Ga15 0.00079 0.00079 0.00147
Ga16 -0.00096 0.00104 -0.00038
Ga17 -0.00224 -0.00073 -0.00119
Ga18 0.00517 -0.00229 0.01212
Ga19 -0.00362 0.00102 0.00760
Ga20 -0.00017 0.00114 -0.00015
Ga21 -0.00031 -0.00352 0.00131
Ga22 0.00046 -0.00085 -0.00064
Ga23 0.00169 -0.00133 0.00089
Ga24 0.00498 0.00750 0.00395
Ga25 -0.01286 -0.03315 -0.02584
Ga26 0.00062 -0.00026 0.00031
Ga27 -0.00103 -0.00041 -0.00209
Ga28 -0.00070 -0.00205 -0.00028
Ga29 0.00014 0.00003 -0.00014
Ga30 0.00020 0.00070 0.00084
Ga31 0.00000 0.00035 0.00000
Ga32 -0.00046 0.00002 -0.00008

Zn7 moved by 0.00144 0.00513 0.01402
Co1 -0.00036 -0.00146 -0.00025
Co2 0.00220 0.00023 -0.00004
Co3 -0.00117 0.00168 0.00177
Co4 -0.00030 -0.00019 0.00039
Zn1 -0.00200 0.00085 -0.00183
Zn2 -0.00146 -0.00094 0.00117
Zn3 -0.00004 0.00131 0.00083
Zn4 -0.00504 0.01296 0.01808
Zn5 0.00084 0.00118 0.00087
Zn6 -0.00168 -0.00019 0.00022
Zn7 -0.03940 -0.03811 -0.07838
Zn8 -0.00271 0.00323 -0.00178
Zn9 -0.00235 -0.00015 0.00461
Zn10 0.00483 0.00047 -0.00271
Zn11 -0.00047 -0.00009 -0.00090
Zn12 0.00127 -0.00105 -0.00039
Ga1 -0.00006 -0.00191 -0.00066
Ga2 0.00246 -0.00016 0.00099
Ga3 0.00076 -0.00019 -0.00112
Ga4 0.00123 0.00008 -0.00083
Ga5 0.00701 0.01690 -0.00474
Ga6 -0.00189 -0.00019 -0.00095
Ga7 0.00111 -0.00092 -0.00081
Ga8 -0.00103 -0.00046 -0.00010
Ga9 -0.00159 0.00005 -0.00032
Ga10 -0.00052 -0.00162 0.00024
Ga11 0.00084 0.00061 -0.00033
Ga12 -0.00046 0.00152 -0.00127
Ga13 -0.00029 -0.00067 0.00122
Ga14 -0.00016 -0.00043 0.00041
Ga15 0.00083 0.00143 0.00168
Ga16 -0.00131 0.00141 0.00009
Ga17 0.00120 0.00093 -0.00045
Ga18 0.01219 -0.01353 0.02185
Ga19 -0.00758 -0.00590 0.01285
Ga20 -0.00020 0.00120 -0.00039
Ga21 0.00179 0.00066 -0.00027
Ga22 -0.00151 -0.00141 -0.00199
Ga23 0.00125 -0.00156 0.00143
Ga24 0.02312 -0.00632 0.01374
Ga25 0.01380 0.03271 0.01901
Ga26 0.00055 -0.00037 0.00093
Ga27 -0.00171 0.00004 -0.00188
Ga28 -0.00075 -0.00187 -0.00102
Ga29 0.00008 -0.00029 -0.00029
Ga30 0.00065 0.00029 0.00037
Ga31 -0.00082 -0.00027 -0.00016
Ga32 -0.00115 0.00051 0.00111

Zn7 moved by -0.00144 -0.00513 -0.01402
Co1 -0.00043 -0.00023 0.00106
Co2 0.00263 -0.00035 -0.00215
Co3 0.00107 0.00180 -0.00001
Co4 0.00022 -0.00130 -0.00066
Zn1 -0.00163 0.00052 -0.00252
Zn2 -0.00060 -0.00092 0.00155
Zn3 -0.00092 0.00087 0.00119
Zn4 0.00288 -0.01215 -0.01623
Zn5 0.00106 0.00013 0.00069
Zn6 -0.00119 -0.00046 0.00179
Zn7 0.03910 0.03580 0.08051
Zn8 -0.00081 0.00100 -0.00121
Zn9 -0.00139 -0.00060 -0.00035
Zn10 -0.00423 0.00416 0.00389
Zn11 -0.00072 0.00087 0.00196
Zn12 0.00235 0.00085 -0.00074
Ga1 -0.00016 -0.00088 -0.00061
Ga2 0.00286 -0.00080 0.00165
Ga3 0.00072 0.00041 0.00055
Ga4 0.00080 0.00184 -0.00057
Ga5 -0.00641 -0.01413 0.00297
Ga6 -0.00224 -0.00128 -0.00095
Ga7 0.00045 -0.00054 -0.00020
Ga8 -0.00128 -0.00072 0.00018
Ga9 -0.00109 0.00016 0.00035
Ga10 0.00003 -0.00236 -0.00004
Ga11 0.00003 0.00024 -0.00067
Ga12 0.00010 0.00275 -0.00065
Ga13 0.00044 -0.00145 -0.00089
Ga14 -0.00004 -0.00061 0.00046
Ga15 0.00103 0.00084 0.00075
Ga16 -0.00087 0.00113 0.00005
Ga17 -0.00225 -0.00063 -0.00082
Ga18 -0.00946 0.01463 -0.02561
Ga19 0.01097 0.00355 -0.01099
Ga20 0.00021 0.00105 -0.00019
Ga21 0.00066 -0.00212 0.00118
Ga22 0.00071 -0.00100 -0.00060
Ga23 0.00061 -0.00115 -0.00118
Ga24 -0.02203 0.00982 -0.01128
Ga25 -0.01212 -0.03768 -0.02150
Ga26 0.00095 -0.00037 -0.00026
Ga27 -0.00012 -0.00014 -0.00120
Ga28 -0.00102 -0.00143 -0.00013
Ga29 0.00014 0.00011 0.00053
Ga30 0.00038 0.00084 0.00096
Ga31 0.00001 0.00052 -0.00013
Ga32 0.00058 -0.00061 0.00005

Zn8 moved by 0.01500 -0.00003 0.00005
Co1 0.00047 -0.00127 -0.00037
Co2 0.00229 0.00005 -0.00122
Co3 0.00033 0.00159 0.00107
Co4 0.00007 -0.00090 0.00017
Zn1 -0.00159 0.00088 -0.00197
Zn2 -0.00148 -0.00160 0.00174
Zn3 -0.00070 0.00088 0.00106
Zn4 -0.00113 0.00073 0.00161
Zn5 0.00083 0.00048 0.00085
Zn6 0.00149 0.00289 -0.00795
Zn7 0.00119 -0.00275 0.00045
Zn8 -0.08893 -0.00694 -0.03163
Zn9 -0.00190 -0.00322 0.01005
Zn10 -0.00005 0.01463 0.00870
Zn11 -0.00007 0.00025 0.00056
Zn12 0.00109 -0.00022 -0.00182
Ga1 -0.00013 -0.00141 -0.00080
Ga2 0.00444 -0.00073 0.00038
Ga3 0.00056 -0.00047 -0.00088
Ga4 0.00013 0.00061 -0.00005
Ga5 0.00022 0.00168 -0.00111
Ga6 -0.00187 -0.00035 -0.00108
Ga7 -0.00020 -0.00252 -0.00327
Ga8 0.00047 0.01444 0.00107
Ga9 -0.00038 0.00047 0.00022
Ga10 0.00028 -0.00215 -0.00027
Ga11 0.00096 0.00046 -0.00008
Ga12 0.00002 0.00203 -0.00110
Ga13 0.00016 -0.00123 -0.00004
Ga14 -0.00008 -0.00054 0.00055
Ga15 0.00111 0.00089 0.00114
Ga16 -0.00126 0.00147 -0.00010
Ga17 -0.00075 0.00029 -0.00037
Ga18 0.00167 0.00033 -0.00212
Ga19 -0.00035 -0.00135 0.00103
Ga20 0.00002 0.00154 0.00000
Ga21 0.03233 -0.00830 0.02562
Ga22 0.00235 -0.00137 -0.00154
Ga23 0.00096 -0.00095 -0.00003
Ga24 0.00099 0.00463 0.00026
Ga25 0.04789 -0.01184 0.00166
Ga26 0.00081 -0.00001 0.00007
Ga27 -0.00092 0.00034 -0.00123
Ga28 -0.00069 -0.00135 -0.00064
Ga29 -0.00026 -0.00033 0.00050
Ga30 0.00022 0.00064 0.00006
Ga31 -0.00036 -0.00012 0.00000
Ga32 -0.00028 -0.00029 0.00084

Zn8 moved by -0.01500 0.00003 -0.00005
Co1 -0.00132 -0.00046 0.00114
Co2 0.00250 -0.00019 -0.00099
Co3 -0.00043 0.00192 0.00062
Co4 -0.00015 -0.00059 -0.00046
Zn1 -0.00204 0.00048 -0.00241
Zn2 -0.00057 -0.00024 0.00095
Zn3 -0.00024 0.00132 0.00097
Zn4 -0.00129 0.00089 0.00144
Zn5 0.00105 0.00082 0.00070
Zn6 -0.00425 -0.00338 0.00966
Zn7 -0.00051 0.00145 0.00113
Zn8 0.08389 0.01110 0.03029
Zn9 -0.00195 0.00246 -0.00573
Zn10 0.00062 -0.01007 -0.00764
Zn11 -0.00115 0.00053 0.00049
Zn12 0.00253 0.00001 0.00066
Ga1 -0.00006 -0.00137 -0.00045
Ga2 0.00093 -0.00011 0.00227
Ga3 0.00091 0.00070 0.00032
Ga4 0.00190 0.00131 -0.00136
Ga5 0.00043 0.00123 -0.00089
Ga6 -0.00226 -0.00114 -0.00083
Ga7 0.00185 0.00101 0.00217
Ga8 -0.00290 -0.01543 -0.00101
Ga9 -0.00231 -0.00024 -0.00018
Ga10 -0.00080 -0.00185 0.00048
Ga11 -0.00011 0.00038 -0.00089
Ga12 -0.00039 0.00223 -0.00082
Ga13 0.00003 -0.00087 0.00045
Ga14 -0.00011 -0.00050 0.00031
Ga15 0.00075 0.00141 0.00129
Ga16 -0.00091 0.00108 0.00025
Ga17 -0.00027 0.00002 -0.00088
Ga18 0.00151 0.00005 -0.00069
Ga19 0.00411 -0.00077 0.00054
Ga20 0.00002 0.00071 -0.00057
Ga21 -0.03126 0.00718 -0.02618
Ga22 -0.00312 -0.00109 -0.00103
Ga23 0.00091 -0.00176 0.00027
Ga24 -0.00057 -0.00095 0.00198
Ga25 -0.04422 0.00464 -0.00475
Ga26 0.00067 -0.00075 0.00060
Ga27 -0.00092 -0.00042 -0.00184
Ga28 -0.00109 -0.00195 -0.00050
Ga29 0.00050 0.00015 -0.00021
Ga30 0.00082 0.00050 0.00128
Ga31 -0.00044 0.00037 -0.00028
Ga32 -0.00030 0.00018 0.00032

Zn8 moved by 0.00063 0.01499 -0.00011
Co1 -0.00070 -0.00021 0.00088
Co2 0.00292 0.00023 -0.00093
Co3 -0.00040 0.00337 0.00038
Co4 -0.00052 -0.00040 0.00017
Zn1 -0.00248 -0.00046 -0.00251
Zn2 -0.00217 0.00154 0.00072
Zn3 -0.00072 0.00087 0.00086
Zn4 -0.00108 0.00067 0.00134
Zn5 0.00111 0.00047 0.00156
Zn6 0.00293 -0.00034 -0.00397
Zn7 -0.00083 -0.00036 0.00194
Zn8 -0.01451 -0.06435 -0.01673
Zn9 -0.00405 0.00118 -0.00633
Zn10 0.01172 0.02622 0.02099
Zn11 -0.00050 0.00084 -0.00004
Zn12 0.00201 0.00051 -0.00018
Ga1 -0.00014 -0.00153 -0.00054
Ga2 0.00136 -0.00018 0.00259
Ga3 -0.00003 0.00071 -0.00035
Ga4 0.00086 0.00062 -0.00075
Ga5 0.00067 0.00131 -0.00124
Ga6 -0.00195 0.00017 -0.00116
Ga7 -0.00220 0.00226 0.01250
Ga8 0.01482 0.03574 0.00149
Ga9 -0.00083 0.00104 -0.00049
Ga10 0.00051 -0.00244 0.00014
Ga11 0.00056 0.00043 -0.00087
Ga12 -0.00009 0.00224 -0.00102
Ga13 0.00038 -0.00102 0.00012
Ga14 0.00001 -0.00059 0.00015
Ga15 0.00082 0.00087 0.00018
Ga16 -0.00144 0.00121 -0.00004
Ga17 -0.00059 0.00053 -0.00063
Ga18 0.00148 0.00017 -0.00019
Ga19 0.00252 0.00002 -0.00034
Ga20 -0.00087 0.00121 -0.00156
Ga21 -0.00449 -0.00531 -0.00197
Ga22 -0.00031 -0.00131 -0.00088
Ga23 0.00120 -0.00129 0.00012
Ga24 0.00185 0.00405 0.00058
Ga25 -0.00506 -0.00788 -0.00229
Ga26 0.00048 0.00010 0.00015
Ga27 -0.00061 -0.00028 -0.00162
Ga28 -0.00078 -0.00167 -0.00084
Ga29 0.00000 -0.00016 0.00010
Ga30 0.00080 0.00063 0.00065
Ga31 -0.00061 0.00011 0.00025
Ga32 -0.00102 0.00044 -0.00040

Zn8 moved by -0.00063 -0.01499 0.00011
Co1 -0.00014 -0.00151 -0.00008
Co2 0.00187 -0.00037 -0.00128
Co3 0.00031 0.00011 0.00136
Co4 0.00043 -0.00109 -0.00044
Zn1 -0.00114 0.00181 -0.00187
Zn2 0.00009 -0.00336 0.00198
Zn3 -0.00021 0.00132 0.00117
Zn4 -0.00134 0.00096 0.00172
Zn5 0.00078 0.00084 -0.00002
Zn6 -0.00572 -0.00036 0.00592
Zn7 0.00155 -0.00095 -0.00039
Zn8 0.01054 0.06764 0.01424
Zn9 0.00037 -0.00183 0.01070
Zn10 -0.01190 -0.02263 -0.02100
Zn11 -0.00072 -0.00004 0.00110
Zn12 0.00160 -0.00072 -0.00097
Ga1 -0.00005 -0.00126 -0.00070
Ga2 0.00398 -0.00073 0.00002
Ga3 0.00148 -0.00048 -0.00022
Ga4 0.00117 0.00132 -0.00066
Ga5 0.00000 0.00159 -0.00076
Ga6 -0.00219 -0.00163 -0.00075
Ga7 0.00370 -0.00369 -0.01316
Ga8 -0.01617 -0.03492 -0.00131
Ga9 -0.00182 -0.00081 0.00054
Ga10 -0.00102 -0.00152 0.00003
Ga11 0.00031 0.00040 -0.00012
Ga12 -0.00028 0.00202 -0.00089
Ga13 -0.00018 -0.00106 0.00029
Ga14 -0.00020 -0.00045 0.00071
Ga15 0.00103 0.00140 0.00224
Ga16 -0.00073 0.00135 0.00017
Ga17 -0.00042 -0.00022 -0.00060
Ga18 0.00172 0.00020 -0.00262
Ga19 0.00128 -0.00234 0.00198
Ga20 0.00089 0.00104 0.00097
Ga21 0.00710 0.00376 0.00302
Ga22 -0.00051 -0.00117 -0.00173
Ga23 0.00065 -0.00142 0.00013
Ga24 -0.00147 -0.00038 0.00167
Ga25 0.00587 0.00137 -0.00105
Ga26 0.00101 -0.00084 0.00051
Ga27 -0.00123 0.00019 -0.00146
Ga28 -0.00100 -0.00163 -0.00030
Ga29 0.00023 -0.00002 0.00018
Ga30 0.00022 0.00051 0.00069
Ga31 -0.00019 0.00014 -0.00053
Ga32 0.00044 -0.00055 0.00154

Zn8 moved by 0.00144 0.00513 0.01402
Co1 -0.00014 -0.00090 0.00116
Co2 0.00270 -0.00001 -0.00092
Co3 -0.00003 0.00139 0.00193
Co4 -0.00069 -0.00064 0.00051
Zn1 -0.00236 -0.00002 -0.00235
Zn2 -0.00067 -0.00107 0.00051
Zn3 -0.00032 0.00086 0.00099
Zn4 -0.00108 0.00069 0.00112
Zn5 0.00082 0.00064 0.00088
Zn6 -0.00684 -0.00398 0.00772
Zn7 0.00011 0.00014 0.00055
Zn8 -0.04117 -0.03477 -0.07940
Zn9 0.00595 -0.01070 0.01906
Zn10 0.01127 0.03065 0.01923
Zn11 -0.00102 -0.00060 0.00124
Zn12 0.00126 -0.00053 -0.00182
Ga1 0.00002 -0.00145 -0.00099
Ga2 0.00229 -0.00032 0.00242
Ga3 0.00012 0.00036 -0.00029
Ga4 0.00078 0.00071 -0.00044
Ga5 0.00050 0.00141 -0.00101
Ga6 -0.00237 -0.00011 -0.00102
Ga7 -0.00468 0.01392 0.02289
Ga8 0.00607 0.01516 -0.00328
Ga9 -0.00050 0.00051 -0.00071
Ga10 0.00000 -0.00263 0.00042
Ga11 -0.00029 0.00042 -0.00007
Ga12 0.00016 0.00249 -0.00069
Ga13 0.00050 -0.00035 0.00049
Ga14 -0.00030 -0.00050 0.00030
Ga15 0.00037 0.00081 0.00073
Ga16 -0.00160 0.00089 -0.00011
Ga17 -0.00070 0.00021 -0.00065
Ga18 0.00076 0.00000 0.00078
Ga19 0.00162 -0.00057 0.00076
Ga20 0.00015 0.00095 0.00102
Ga21 0.02504 -0.00758 0.01576
Ga22 -0.00098 -0.00091 -0.00057
Ga23 0.00079 -0.00116 0.00006
Ga24 0.00105 0.00368 0.00080
Ga25 0.00566 -0.00560 -0.00451
Ga26 0.00087 -0.00019 0.00011
Ga27 -0.00064 -0.00034 -0.00165
Ga28 -0.00076 -0.00171 -0.00022
Ga29 -0.00001 -0.00029 -0.00047
Ga30 -0.00013 0.00049 0.00029
Ga31 -0.00060 0.00016 -0.00048
Ga32 -0.00098 0.00038 -0.00006

Zn8 moved by -0.00144 -0.00513 -0.01402
Co1 -0.00071 -0.00083 -0.00037
Co2 0.00208 -0.00014 -0.00130
Co3 -0.00007 0.00211 -0.00024
Co4 0.00060 -0.00083 -0.00082
Zn1 -0.00127 0.00138 -0.00203
Zn2 -0.00140 -0.00079 0.00221
Zn3 -0.00063 0.00133 0.00105
Zn4 -0.00134 0.00093 0.00196
Zn5 0.00108 0.00067 0.00066
Zn6 0.00422 0.00350 -0.00587
Zn7 0.00057 -0.00145 0.00104
Zn8 0.03913 0.03952 0.07572
Zn9 -0.00933 0.00944 -0.01404
Zn10 -0.01151 -0.02756 -0.01893
Zn11 -0.00020 0.00138 -0.00020
Zn12 0.00234 0.00033 0.00065
Ga1 -0.00022 -0.00132 -0.00025
Ga2 0.00307 -0.00058 0.00017
Ga3 0.00134 -0.00015 -0.00027
Ga4 0.00124 0.00119 -0.00097
Ga5 0.00016 0.00151 -0.00099
Ga6 -0.00177 -0.00138 -0.00089
Ga7 0.00591 -0.01442 -0.02239
Ga8 -0.00832 -0.01618 0.00317
Ga9 -0.00214 -0.00028 0.00079
Ga10 -0.00051 -0.00135 -0.00021
Ga11 0.00119 0.00045 -0.00086
Ga12 -0.00052 0.00178 -0.00122
Ga13 -0.00032 -0.00175 -0.00007
Ga14 0.00012 -0.00054 0.00056
Ga15 0.00148 0.00145 0.00168
Ga16 -0.00057 0.00167 0.00025
Ga17 -0.00031 0.00012 -0.00059
Ga18 0.00246 0.00038 -0.00359
Ga19 0.00215 -0.00156 0.00082
Ga20 -0.00013 0.00130 -0.00161
Ga21 -0.02345 0.00638 -0.01514
Ga22 0.00016 -0.00156 -0.00201
Ga23 0.00107 -0.00156 0.00019
Ga24 -0.00065 0.00003 0.00144
Ga25 -0.00495 -0.00105 0.00111
Ga26 0.00061 -0.00056 0.00055
Ga27 -0.00120 0.00025 -0.00143
Ga28 -0.00102 -0.00159 -0.00093
Ga29 0.00025 0.00010 0.00075
Ga30 0.00115 0.00066 0.00105
Ga31 -0.00020 0.00009 0.00021
Ga32 0.00037 -0.00052 0.00120

Zn9 moved by 0.01500 -0.00003 0.00005
Co1 0.00036 -0.00163 0.00112
Co2 0.00267 0.00019 -0.00065
Co3 -0.00017 0.00462 -0.00179
Co4 -0.00014 -0.00090 0.00018
Zn1 -0.00164 0.00085 -0.00215
Zn2 -0.00121 -0.00044 0.00193
Zn3 -0.00060 0.00055 0.00089
Zn4 -0.00116 0.00062 0.00153
Zn5 0.00126 0.00076 0.00060
Zn6 -0.00157 -0.00007 0.00116
Zn7 0.00034 -0.00067 0.00030
Zn8 -0.00168 -0.00006 0.00752
Zn9 -0.05245 0.01037 -0.01923
Zn10 0.00074 0.00234 0.00096
Zn11 0.01189 0.00680 -0.00023
Zn12 0.00181 0.00001 -0.00073
Ga1 -0.00052 -0.00123 -0.00043
Ga2 0.00270 -0.00036 0.00046
Ga3 0.00068 0.00023 0.00020
Ga4 0.00122 0.00096 -0.00107
Ga5 0.00042 0.00132 -0.00116
Ga6 -0.00139 -0.00016 -0.00096
Ga7 0.00865 -0.02138 -0.00185
Ga8 -0.00111 -0.00018 -0.00045
Ga9 -0.00127 0.00066 0.00047
Ga10 -0.00004 -0.00203 0.00020
Ga11 0.00172 0.00881 0.00339
Ga12 -0.00065 0.00226 -0.00197
Ga13 0.00011 -0.00135 0.00007
Ga14 -0.00015 -0.00014 0.00019
Ga15 0.00123 0.00105 0.00137
Ga16 -0.00064 0.00146 -0.00009
Ga17 -0.00033 0.00008 -0.00046
Ga18 0.00184 0.00025 -0.00145
Ga19 0.00066 0.00394 0.00577
Ga20 0.00047 0.00131 -0.00097
Ga21 0.00048 -0.00130 0.00216
Ga22 0.00955 -0.00075 -0.00111
Ga23 0.00113 -0.00345 0.00000
Ga24 0.00135 0.00268 0.00142
Ga25 0.00356 -0.00225 -0.00873
Ga26 0.00108 -0.00043 0.00020
Ga27 -0.00124 -0.00002 -0.00160
Ga28 -0.00080 -0.00168 -0.00055
Ga29 -0.00036 -0.00066 -0.00023
Ga30 0.01448 -0.01098 0.01897
Ga31 -0.00097 0.00005 -0.00371
Ga32 -0.00033 -0.00003 0.00050

Zn9 moved by -0.01500 0.00003 -0.00005
Co1 -0.00119 -0.00006 -0.00033
Co2 0.00213 -0.00031 -0.00153
Co3 0.00013 -0.00098 0.00343
Co4 0.00005 -0.00059 -0.00044
Zn1 -0.00198 0.00050 -0.00223
Zn2 -0.00084 -0.00141 0.00079
Zn3 -0.00035 0.00163 0.00113
Zn4 -0.00125 0.00099 0.00153
Zn5 0.00063 0.00055 0.00095
Zn6 -0.00128 -0.00056 0.00085
Zn7 0.00032 -0.00059 0.00128
Zn8 -0.00172 0.00429 -0.01057
Zn9 0.04796 -0.01142 0.02300
Zn10 -0.00033 0.00230 0.00017
Zn11 -0.01370 -0.00646 0.00138
Zn12 0.00183 -0.00022 -0.00041
Ga1 0.00032 -0.00156 -0.00082
Ga2 0.00265 -0.00051 0.00216
Ga3 0.00077 -0.00002 -0.00077
Ga4 0.00083 0.00098 -0.00035
Ga5 0.00023 0.00159 -0.00085
Ga6 -0.00276 -0.00131 -0.00095
Ga7 -0.00704 0.02041 0.00085
Ga8 -0.00121 -0.00100 0.00053
Ga9 -0.00140 -0.00044 -0.00045
Ga10 -0.00046 -0.00197 0.00001
Ga11 -0.00093 -0.00781 -0.00428
Ga12 0.00031 0.00200 0.00004
Ga13 0.00008 -0.00075 0.00034
Ga14 -0.00005 -0.00088 0.00065
Ga15 0.00061 0.00124 0.00106
Ga16 -0.00153 0.00109 0.00021
Ga17 -0.00069 0.00025 -0.00077
Ga18 0.00136 0.00011 -0.00137
Ga19 0.00323 -0.00604 -0.00412
Ga20 -0.00047 0.00095 0.00038
Ga21 0.00195 -0.00013 -0.00124
Ga22 -0.00977 -0.00154 -0.00143
Ga23 0.00073 0.00076 0.00025
Ga24 -0.00098 0.00098 0.00081
Ga25 -0.00244 -0.00432 0.00504
Ga26 0.00041 -0.00030 0.00047
Ga27 -0.00061 -0.00006 -0.00148
Ga28 -0.00098 -0.00161 -0.00059
Ga29 0.00059 0.00047 0.00051
Ga30 -0.01311 0.01164 -0.01692
Ga31 0.00021 0.00021 0.00341
Ga32 -0.00025 -0.00006 0.00065

Zn9 moved by 0.00063 0.01499 -0.00011
Co1 0.00208 0.00003 0.00020
Co2 0.00274 0.00102 -0.00018
Co3 0.00139 0.02954 -0.01023
Co4 -0.00014 -0.00133 -0.00013
Zn1 -0.00185 0.00067 -0.00228
Zn2 -0.00110 -0.00104 0.00184
Zn3 -0.00112 0.00122 0.00096
Zn4 -0.00116 0.00090 0.00170
Zn5 0.00103 0.00046 0.00064
Zn6 -0.00173 -0.00001 0.00116
Zn7 0.00006 -0.00062 0.00102
Zn8 -0.00463 0.00357 -0.01235
Zn9 0.00765 -0.11350 0.01786
Zn10 0.00092 0.00234 0.00095
Zn11 0.00879 0.00339 -0.00036
Zn12 0.00176 0.00013 -0.00056
Ga1 -0.00035 -0.00094 -0.00069
Ga2 0.00357 0.00011 0.00084
Ga3 0.00066 0.00030 -0.00032
Ga4 0.00120 0.00123 -0.00081
Ga5 0.00051 0.00105 -0.00153
Ga6 -0.00090 0.00062 -0.00022
Ga7 -0.02300 0.03857 -0.00012
Ga8 -0.00077 0.00174 -0.00138
Ga9 -0.00181 0.00123 0.00022
Ga10 -0.00003 -0.00203 -0.00069
Ga11 0.00876 0.01151 0.01115
Ga12 0.00084 0.00238 -0.00048
Ga13 0.00042 -0.00088 -0.00009
Ga14 -0.00110 0.00089 -0.00120
Ga15 0.00175 0.00054 0.00051
Ga16 -0.00057 0.00141 -0.00003
Ga17 -0.00068 0.00010 -0.00052
Ga18 0.00171 -0.00001 -0.00139
Ga19 0.00813 0.01461 0.01617
Ga20 0.00013 0.00119 -0.00057
Ga21 0.00101 -0.00054 0.00121
Ga22 -0.00019 -0.00048 -0.00058
Ga23 -0.00231 0.00162 0.00024
Ga24 -0.00103 0.00276 0.00117
Ga25 0.00129 -0.00422 -0.00361
Ga26 0.00184 0.00051 -0.00001
Ga27 -0.00116 0.00049 -0.00156
Ga28 -0.00104 -0.00148 -0.00078
Ga29 -0.00050 -0.00042 0.00033
Ga30 -0.01270 0.00201 -0.01108
Ga31 0.00191 -0.00036 -0.00540
Ga32 -0.00031 -0.00032 0.00099

Zn9 moved by -0.00063 -0.01499 0.00011
Co1 -0.00285 -0.00169 0.00059
Co2 0.00207 -0.00116 -0.00203
Co3 -0.00175 -0.02820 0.01304
Co4 0.00006 -0.00017 -0.00012
Zn1 -0.00177 0.00068 -0.00210
Zn2 -0.00096 -0.00083 0.00087
Zn3 0.00017 0.00096 0.00107
Zn4 -0.00126 0.00072 0.00135
Zn5 0.00085 0.00085 0.00091
Zn6 -0.00113 -0.00062 0.00084
Zn7 0.00059 -0.00065 0.00057
Zn8 0.00108 0.00054 0.00925
Zn9 -0.00971 0.11315 -0.01475
Zn10 -0.00052 0.00230 0.00018
Zn11 -0.01028 -0.00264 0.00143
Zn12 0.00186 -0.00034 -0.00059
Ga1 0.00015 -0.00184 -0.00056
Ga2 0.00178 -0.00100 0.00179
Ga3 0.00079 -0.00009 -0.00023
Ga4 0.00084 0.00071 -0.00061
Ga5 0.00013 0.00186 -0.00047
Ga6 -0.00324 -0.00212 -0.00168
Ga7 0.02313 -0.03801 -0.00087
Ga8 -0.00152 -0.00287 0.00144
Ga9 -0.00084 -0.00097 -0.00020
Ga10 -0.00048 -0.00193 0.00090
Ga11 -0.00752 -0.01020 -0.01156
Ga12 -0.00121 0.00188 -0.00144
Ga13 -0.00021 -0.00120 0.00050
Ga14 0.00092 -0.00198 0.00210
Ga15 0.00009 0.00175 0.00191
Ga16 -0.00161 0.00113 0.00015
Ga17 -0.00033 0.00022 -0.00071
Ga18 0.00149 0.00037 -0.00143
Ga19 -0.00466 -0.01752 -0.01530
Ga20 -0.00012 0.00106 -0.00001
Ga21 0.00145 -0.00088 -0.00030
Ga22 -0.00062 -0.00201 -0.00201
Ga23 0.00421 -0.00436 0.00000
Ga24 0.00141 0.00092 0.00109
Ga25 -0.00033 -0.00246 0.00034
Ga26 -0.00037 -0.00129 0.00070
Ga27 -0.00067 -0.00057 -0.00153
Ga28 -0.00073 -0.00182 -0.00037
Ga29 0.00072 0.00024 -0.00006
Ga30 0.01389 -0.00077 0.01259
Ga31 -0.00272 0.00064 0.00515
Ga32 -0.00027 0.00021 0.00016

Zn9 moved by 0.00144 0.00513 0.01402
Co1 -0.00154 -0.00161 0.00112
Co2 0.00303 -0.00003 -0.00009
Co3 -0.00192 0.00158 0.00023
Co4 -0.00029 -0.00144 -0.00075
Zn1 -0.00161 0.00065 -0.00207
Zn2 -0.00082 -0.00112 0.00124
Zn3 -0.00068 0.00114 0.00112
Zn4 -0.00134 0.00118 0.00191
Zn5 0.00098 0.00051 0.00076
Zn6 -0.00080 0.00023 0.00013
Zn7 -0.00070 0.00057 0.00296
Zn8 0.00443 -0.00546 0.01398
Zn9 -0.02278 -0.02283 -0.05487
Zn10 0.00117 0.00289 0.00226
Zn11 0.00233 0.00158 -0.00144
Zn12 0.00151 0.00002 -0.00054
Ga1 -0.00014 -0.00131 -0.00065
Ga2 0.00269 -0.00041 0.00096
Ga3 0.00072 0.00013 -0.00010
Ga4 0.00107 0.00090 -0.00116
Ga5 0.00041 0.00079 -0.00148
Ga6 -0.00173 -0.00135 -0.00068
Ga7 -0.00616 0.00832 -0.00556
Ga8 -0.00129 -0.00148 0.00100
Ga9 -0.00197 0.00062 0.00016
Ga10 -0.00030 -0.00158 0.00016
Ga11 0.00811 0.01510 0.01223
Ga12 -0.00056 0.00201 -0.00201
Ga13 0.00066 0.00013 0.00116
Ga14 0.00022 -0.00017 0.00094
Ga15 0.00147 0.00043 0.00089
Ga16 -0.00045 0.00183 0.00043
Ga17 -0.00035 0.00004 -0.00061
Ga18 0.00170 0.00009 -0.00133
Ga19 0.00757 0.01436 0.01177
Ga20 0.00010 0.00060 0.00024
Ga21 0.00098 -0.00018 0.00029
Ga22 0.00139 -0.00043 -0.00359
Ga23 0.00002 -0.00070 -0.00020
Ga24 -0.00039 0.00279 0.00163
Ga25 -0.00540 -0.00451 0.00379
Ga26 0.00071 -0.00037 0.00080
Ga27 -0.00084 0.00028 -0.00171
Ga28 -0.00108 -0.00191 -0.00056
Ga29 -0.00027 -0.00027 0.00011
Ga30 0.01652 -0.01016 0.01158
Ga31 -0.00425 -0.00131 0.00526
Ga32 -0.00012 -0.00015 0.00033

Zn9 moved by -0.00144 -0.00513 -0.01402
Co1 0.00072 -0.00009 -0.00031
Co2 0.00177 -0.00010 -0.00206
Co3 0.00183 0.00212 0.00143
Co4 0.00020 -0.00005 0.00048
Zn1 -0.00201 0.00069 -0.00230
Zn2 -0.00124 -0.00074 0.00148
Zn3 -0.00026 0.00104 0.00091
Zn4 -0.00107 0.00043 0.00114
Zn5 0.00091 0.00079 0.00079
Zn6 -0.00206 -0.00086 0.00186
Zn7 0.00139 -0.00186 -0.00139
Zn8 -0.00826 0.01020 -0.01773
Zn9 0.01860 0.02168 0.05987
Zn10 -0.00079 0.00175 -0.00115
Zn11 -0.00349 -0.00075 0.00252
Zn12 0.00212 -0.00022 -0.00061
Ga1 -0.00006 -0.00147 -0.00061
Ga2 0.00265 -0.00050 0.00167
Ga3 0.00074 0.00008 -0.00047
Ga4 0.00097 0.00104 -0.00026
Ga5 0.00023 0.00213 -0.00051
Ga6 -0.00240 -0.00012 -0.00123
Ga7 0.00771 -0.00990 0.00442
Ga8 -0.00102 0.00030 -0.00091
Ga9 -0.00071 -0.00040 -0.00013
Ga10 -0.00020 -0.00240 0.00004
Ga11 -0.00678 -0.01341 -0.01270
Ga12 0.00022 0.00223 0.00009
Ga13 -0.00047 -0.00219 -0.00070
Ga14 -0.00042 -0.00086 -0.00009
Ga15 0.00038 0.00186 0.00153
Ga16 -0.00174 0.00071 -0.00030
Ga17 -0.00067 0.00028 -0.00062
Ga18 0.00150 0.00029 -0.00146
Ga19 -0.00405 -0.01743 -0.01060
Ga20 -0.00009 0.00164 -0.00081
Ga21 0.00146 -0.00125 0.00060
Ga22 -0.00222 -0.00203 0.00095
Ga23 0.00182 -0.00199 0.00046
Ga24 0.00076 0.00088 0.00061
Ga25 0.00668 -0.00200 -0.00731
Ga26 0.00078 -0.00038 -0.00013
Ga27 -0.00099 -0.00036 -0.00138
Ga28 -0.00069 -0.00138 -0.00059
Ga29 0.00049 0.00007 0.00016
Ga30 -0.01512 0.01097 -0.01008
Ga31 0.00333 0.00149 -0.00540
Ga32 -0.00047 0.00005 0.00081

Zn10 moved by 0.01500 -0.00003 0.00005
Co1 -0.00020 -0.00076 0.00047
Co2 0.00361 0.00018 -0.00119
Co3 0.00013 0.00224 -0.00007
Co4 -0.00015 -0.00117 0.00007
Zn1 0.00062 0.00767 -0.00036
Zn2 -0.00056 -0.00031 0.00140
Zn3 -0.00013 0.00097 0.00117
Zn4 0.00081 -0.00034 0.00014
Zn5 0.00112 0.00092 0.00076
Zn6 -0.00151 0.00159 0.00054
Zn7 0.03546 -0.00665 0.00437
Zn8 -0.00217 0.01405 0.00641
Zn9 -0.00134 0.00034 0.00287
Zn10 -0.08051 -0.00796 -0.00879
Zn11 -0.00045 0.00024 -0.00020
Zn12 0.00183 -0.00138 0.00124
Ga1 -0.00030 -0.00117 -0.00090
Ga2 0.00278 0.00000 0.00148
Ga3 -0.00026 0.00033 -0.00083
Ga4 0.00126 0.00046 -0.00037
Ga5 0.00003 -0.00206 -0.00263
Ga6 -0.00236 -0.00050 -0.00064
Ga7 0.00109 -0.00070 -0.00033
Ga8 -0.00077 -0.00068 0.00015
Ga9 -0.00151 0.00016 -0.00047
Ga10 0.00037 -0.00123 -0.00008
Ga11 0.00054 0.00027 0.00001
Ga12 0.00000 0.00221 -0.00118
Ga13 0.00058 -0.00077 -0.00078
Ga14 -0.00010 -0.00041 0.00026
Ga15 0.00120 0.00082 0.00120
Ga16 -0.00105 0.00164 -0.00049
Ga17 -0.00063 -0.00027 -0.00083
Ga18 0.00812 0.00237 -0.01319
Ga19 -0.00006 -0.00405 0.00972
Ga20 -0.00010 0.00131 -0.00028
Ga21 0.00732 -0.01563 0.00150
Ga22 -0.00071 -0.00094 -0.00127
Ga23 -0.00015 -0.00210 0.00114
Ga24 0.01704 0.01188 -0.01968
Ga25 0.00461 -0.00250 -0.00067
Ga26 0.00068 -0.00042 0.00023
Ga27 -0.00114 -0.00020 -0.00147
Ga28 -0.00074 -0.00187 -0.00036
Ga29 0.00014 -0.00042 -0.00038
Ga30 0.00076 0.00072 0.00073
Ga31 -0.00041 -0.00011 -0.00017
Ga32 0.00720 0.00423 0.02178

Zn10 moved by -0.01500 0.00003 -0.00005
Co1 -0.00061 -0.00098 0.00030
Co2 0.00119 -0.00033 -0.00101
Co3 -0.00023 0.00124 0.00180
Co4 0.00009 -0.00031 -0.00032
Zn1 -0.00424 -0.00648 -0.00405
Zn2 -0.00151 -0.00155 0.00130
Zn3 -0.00083 0.00122 0.00086
Zn4 -0.00324 0.00190 0.00285
Zn5 0.00077 0.00039 0.00079
Zn6 -0.00136 -0.00221 0.00147
Zn7 -0.03275 0.00492 -0.00253
Zn8 -0.00151 -0.00977 -0.00933
Zn9 -0.00241 -0.00108 0.00140
Zn10 0.07949 0.01330 0.00977
Zn11 -0.00077 0.00055 0.00123
Zn12 0.00181 0.00117 -0.00239
Ga1 0.00010 -0.00162 -0.00034
Ga2 0.00257 -0.00088 0.00115
Ga3 0.00172 -0.00013 0.00029
Ga4 0.00077 0.00146 -0.00105
Ga5 0.00063 0.00493 0.00063
Ga6 -0.00176 -0.00098 -0.00127
Ga7 0.00049 -0.00076 -0.00066
Ga8 -0.00155 -0.00047 -0.00007
Ga9 -0.00117 0.00005 0.00050
Ga10 -0.00089 -0.00275 0.00028
Ga11 0.00031 0.00056 -0.00100
Ga12 -0.00036 0.00205 -0.00074
Ga13 -0.00039 -0.00132 0.00120
Ga14 -0.00009 -0.00062 0.00061
Ga15 0.00066 0.00147 0.00122
Ga16 -0.00112 0.00090 0.00065
Ga17 -0.00039 0.00060 -0.00040
Ga18 -0.00465 -0.00184 0.00980
Ga19 0.00374 0.00185 -0.00802
Ga20 0.00010 0.00093 -0.00031
Ga21 -0.00486 0.01461 -0.00062
Ga22 -0.00011 -0.00155 -0.00131
Ga23 0.00200 -0.00059 -0.00092
Ga24 -0.01720 -0.00869 0.02291
Ga25 -0.00362 -0.00414 -0.00261
Ga26 0.00081 -0.00032 0.00043
Ga27 -0.00071 0.00012 -0.00160
Ga28 -0.00102 -0.00142 -0.00079
Ga29 0.00009 0.00025 0.00068
Ga30 0.00025 0.00042 0.00060
Ga31 -0.00040 0.00036 -0.00012
Ga32 -0.00783 -0.00445 -0.02124

Zn10 moved by 0.00063 0.01499 -0.00011
Co1 0.00039 -0.00093 0.00044
Co2 0.00366 0.00201 0.00173
Co3 -0.00024 0.00212 0.00232
Co4 0.00123 0.00096 -0.00103
Zn1 0.00248 0.01136 0.00119
Zn2 -0.00164 -0.00107 0.00075
Zn3 -0.00030 0.00122 0.00089
Zn4 -0.00241 0.00167 0.00212
Zn5 0.00086 0.00060 0.00079
Zn6 -0.00120 0.00045 0.00040
Zn7 -0.00488 -0.00409 0.00085
Zn8 0.01077 0.02707 0.02036
Zn9 -0.00183 -0.00032 0.00274
Zn10 -0.01336 -0.06609 -0.01172
Zn11 -0.00029 0.00017 -0.00028
Zn12 0.00112 -0.00002 -0.00191
Ga1 -0.00008 -0.00220 -0.00069
Ga2 0.00275 -0.00079 0.00132
Ga3 0.00139 0.00102 -0.00006
Ga4 0.00057 0.00324 -0.00118
Ga5 0.00099 0.00335 0.00064
Ga6 -0.00185 -0.00077 -0.00089
Ga7 0.00093 -0.00091 -0.00067
Ga8 -0.00133 -0.00125 -0.00014
Ga9 -0.00169 -0.00001 0.00018
Ga10 0.00030 -0.00116 0.00005
Ga11 0.00057 0.00070 -0.00039
Ga12 -0.00030 0.00262 -0.00078
Ga13 0.00048 -0.00064 0.00035
Ga14 -0.00037 -0.00062 0.00041
Ga15 0.00129 0.00151 0.00108
Ga16 -0.00136 0.00128 0.00032
Ga17 -0.00060 0.00090 0.00026
Ga18 0.00387 -0.00093 -0.00397
Ga19 -0.00088 -0.00043 -0.00993
Ga20 -0.00056 0.00166 -0.00026
Ga21 -0.01333 0.02223 -0.00193
Ga22 -0.00054 -0.00108 -0.00120
Ga23 0.00011 -0.00121 0.00052
Ga24 0.01143 0.00326 -0.00906
Ga25 0.00058 -0.00305 -0.00066
Ga26 0.00089 -0.00032 0.00049
Ga27 -0.00130 -0.00002 -0.00206
Ga28 -0.00069 -0.00125 -0.00045
Ga29 0.00001 0.00012 0.00016
Ga30 0.00073 0.00027 0.00082
Ga31 -0.00037 -0.00005 -0.00047
Ga32 0.00401 -0.00058 0.00856

Zn10 moved by -0.00063 -0.01499 0.00011
Co1 -0.00120 -0.00081 0.00034
Co2 0.00113 -0.00213 -0.00393
Co3 0.00013 0.00138 -0.00061
Co4 -0.00130 -0.00243 0.00074
Zn1 -0.00655 -0.01081 -0.00578
Zn2 -0.00042 -0.00076 0.00196
Zn3 -0.00065 0.00097 0.00114
Zn4 -0.00002 -0.00004 0.00095
Zn5 0.00102 0.00070 0.00075
Zn6 -0.00166 -0.00110 0.00161
Zn7 0.00542 0.00291 0.00070
Zn8 -0.01371 -0.02175 -0.02221
Zn9 -0.00191 -0.00042 0.00150
Zn10 0.01465 0.06899 0.01154
Zn11 -0.00093 0.00063 0.00134
Zn12 0.00252 -0.00019 0.00076
Ga1 -0.00012 -0.00057 -0.00056
Ga2 0.00259 -0.00009 0.00130
Ga3 0.00005 -0.00083 -0.00048
Ga4 0.00144 -0.00131 -0.00023
Ga5 -0.00031 -0.00051 -0.00265
Ga6 -0.00228 -0.00070 -0.00104
Ga7 0.00065 -0.00055 -0.00032
Ga8 -0.00098 0.00009 0.00023
Ga9 -0.00099 0.00023 -0.00016
Ga10 -0.00079 -0.00288 0.00017
Ga11 0.00029 0.00014 -0.00060
Ga12 -0.00006 0.00164 -0.00114
Ga13 -0.00028 -0.00145 0.00004
Ga14 0.00018 -0.00042 0.00046
Ga15 0.00057 0.00077 0.00134
Ga16 -0.00082 0.00127 -0.00018
Ga17 -0.00040 -0.00061 -0.00151
Ga18 -0.00068 0.00123 0.00119
Ga19 0.00469 -0.00168 0.01173
Ga20 0.00056 0.00062 -0.00033
Ga21 0.01493 -0.02249 0.00284
Ga22 -0.00029 -0.00139 -0.00139
Ga23 0.00175 -0.00150 -0.00028
Ga24 -0.01118 0.00052 0.01147
Ga25 0.00042 -0.00363 -0.00265
Ga26 0.00059 -0.00043 0.00017
Ga27 -0.00054 -0.00005 -0.00103
Ga28 -0.00107 -0.00206 -0.00069
Ga29 0.00022 -0.00030 0.00011
Ga30 0.00029 0.00087 0.00052
Ga31 -0.00043 0.00029 0.00018
Ga32 -0.00451 0.00064 -0.00732

Zn10 moved by 0.00144 0.00513 0.01402
Co1 -0.00050 -0.00052 -0.00012
Co2 0.00413 0.00212 0.00211
Co3 -0.00113 0.00262 -0.00152
Co4 -0.00029 -0.00065 0.00059
Zn1 0.00133 0.00792 -0.00095
Zn2 -0.00122 -0.00102 0.00136
Zn3 -0.00079 0.00096 0.00073
Zn4 -0.00231 0.00148 0.00291
Zn5 0.00116 0.00082 0.00118
Zn6 -0.00171 -0.00009 0.00079
Zn7 0.00412 -0.00239 -0.00250
Zn8 0.01036 0.03166 0.01807
Zn9 -0.00145 0.00007 0.00395
Zn10 -0.01923 -0.03308 -0.08724
Zn11 -0.00147 0.00038 0.00293
Zn12 0.00289 -0.00089 -0.00042
Ga1 -0.00050 -0.00246 -0.00028
Ga2 0.00293 -0.00005 0.00160
Ga3 0.00077 -0.00004 -0.00019
Ga4 0.00118 0.00133 -0.00092
Ga5 0.00125 0.00015 -0.00197
Ga6 -0.00210 -0.00072 -0.00102
Ga7 0.00080 -0.00074 -0.00059
Ga8 -0.00136 -0.00151 0.00034
Ga9 -0.00156 -0.00008 -0.00014
Ga10 -0.00007 -0.00189 0.00006
Ga11 0.00094 0.00082 -0.00030
Ga12 -0.00030 0.00210 -0.00094
Ga13 -0.00035 -0.00028 0.00199
Ga14 -0.00011 -0.00076 0.00059
Ga15 0.00052 0.00081 0.00159
Ga16 -0.00087 0.00068 0.00005
Ga17 -0.00012 0.00077 -0.00021
Ga18 -0.00620 -0.00234 0.00683
Ga19 0.00798 -0.00797 0.01399
Ga20 -0.00043 0.00066 -0.00037
Ga21 -0.00329 0.00423 -0.00322
Ga22 -0.00024 -0.00114 -0.00045
Ga23 0.00213 -0.00046 -0.00041
Ga24 -0.01536 -0.00512 0.00827
Ga25 0.00152 -0.00220 -0.00132
Ga26 0.00042 -0.00064 0.00097
Ga27 -0.00097 -0.00033 0.00030
Ga28 -0.00028 -0.00213 -0.00034
Ga29 -0.00039 0.00075 -0.00066
Ga30 0.00095 0.00076 0.00104
Ga31 -0.00028 0.00014 0.00012
Ga32 0.01948 0.00826 0.03373

Zn10 moved by -0.00144 -0.00513 -0.01402
Co1 -0.00033 -0.00122 0.00090
Co2 0.00066 -0.00226 -0.00433
Co3 0.00102 0.00087 0.00326
Co4 0.00022 -0.00085 -0.00087
Zn1 -0.00509 -0.00684 -0.00336
Zn2 -0.00084 -0.00082 0.00136
Zn3 -0.00017 0.00123 0.00129
Zn4 -0.00013 0.00013 0.00014
Zn5 0.00073 0.00048 0.00037
Zn6 -0.00116 -0.00057 0.00122
Zn7 -0.00361 0.00112 0.00403
Zn8 -0.01328 -0.02590 -0.02024
Zn9 -0.00230 -0.00081 0.00033
Zn10 0.02038 0.03720 0.08944
Zn11 0.00026 0.00041 -0.00185
Zn12 0.00075 0.00069 -0.00071
Ga1 0.00030 -0.00032 -0.00097
Ga2 0.00241 -0.00083 0.00103
Ga3 0.00070 0.00026 -0.00036
Ga4 0.00084 0.00060 -0.00050
Ga5 -0.00059 0.00277 0.00000
Ga6 -0.00202 -0.00074 -0.00090
Ga7 0.00077 -0.00069 -0.00038
Ga8 -0.00095 0.00034 -0.00025
Ga9 -0.00111 0.00030 0.00017
Ga10 -0.00044 -0.00211 0.00014
Ga11 -0.00006 0.00003 -0.00071
Ga12 -0.00005 0.00216 -0.00098
Ga13 0.00057 -0.00185 -0.00163
Ga14 -0.00008 -0.00027 0.00026
Ga15 0.00133 0.00146 0.00081
Ga16 -0.00131 0.00186 0.00009
Ga17 -0.00089 -0.00046 -0.00102
Ga18 0.00981 0.00289 -0.00990
Ga19 -0.00396 0.00543 -0.01195
Ga20 0.00043 0.00159 -0.00021
Ga21 0.00577 -0.00573 0.00408
Ga22 -0.00060 -0.00132 -0.00213
Ga23 -0.00028 -0.00226 0.00065
Ga24 0.01547 0.00861 -0.00602
Ga25 -0.00051 -0.00446 -0.00202
Ga26 0.00106 -0.00011 -0.00031
Ga27 -0.00086 0.00029 -0.00340
Ga28 -0.00149 -0.00117 -0.00081
Ga29 0.00062 -0.00092 0.00096
Ga30 0.00005 0.00038 0.00030
Ga31 -0.00052 0.00009 -0.00041
Ga32 -0.02153 -0.00871 -0.03463

Zn11 moved by 0.01500 -0.00003 0.00005
Co1 -0.00034 -0.00073 0.00061
Co2 0.00268 -0.00034 -0.00147
Co3 0.03546 -0.01163 0.01152
Co4 0.00028 -0.00060 -0.00097
Zn1 -0.00176 0.00056 -0.00212
Zn2 -0.00133 -0.00076 0.00126
Zn3 -0.00009 0.00094 0.00059
Zn4 -0.00122 0.00096 0.00160
Zn5 0.00099 0.00097 0.00075
Zn6 -0.00134 -0.00033 0.00107
Zn7 -0.00062 -0.00047 0.00095
Zn8 -0.00120 0.00218 -0.00201
Zn9 0.01124 0.00886 0.00057
Zn10 0.00036 0.00262 -0.00047
Zn11 -0.10580 0.04132 -0.01085
Zn12 0.00227 -0.00022 -0.00061
Ga1 -0.00002 -0.00155 -0.00060
Ga2 0.00265 -0.00058 0.00098
Ga3 0.00183 0.00090 0.00024
Ga4 0.00059 0.00028 -0.00088
Ga5 0.00055 0.00164 -0.00007
Ga6 -0.00135 -0.00301 -0.00185
Ga7 0.00115 -0.00023 -0.00053
Ga8 -0.00119 -0.00029 0.00036
Ga9 -0.00068 0.00030 -0.00010
Ga10 -0.00040 -0.00151 0.00016
Ga11 0.00017 0.00079 0.00026
Ga12 0.00056 0.00169 -0.00166
Ga13 0.00015 -0.00104 0.00036
Ga14 -0.00023 -0.00213 0.00262
Ga15 0.00147 0.00190 0.00179
Ga16 -0.00107 0.00140 0.00016
Ga17 -0.00074 -0.00029 -0.00095
Ga18 0.00166 0.00013 -0.00141
Ga19 0.01414 -0.01113 -0.01963
Ga20 -0.00028 0.00126 -0.00032
Ga21 0.00153 -0.00056 0.00061
Ga22 0.01041 -0.03298 0.00083
Ga23 0.01065 0.00484 -0.00008
Ga24 0.00350 0.00401 0.01567
Ga25 0.00118 -0.00436 -0.00004
Ga26 -0.00455 -0.00354 0.00158
Ga27 -0.00099 0.00004 -0.00148
Ga28 0.00012 -0.00138 -0.00037
Ga29 -0.00009 -0.00068 -0.00019
Ga30 0.01791 0.00014 -0.00827
Ga31 0.00225 0.00327 0.01186
Ga32 -0.00049 -0.00064 0.00052

Zn11 moved by -0.01500 0.00003 -0.00005
Co1 -0.00047 -0.00102 0.00016
Co2 0.00212 0.00020 -0.00074
Co3 -0.03364 0.01398 -0.00901
Co4 -0.00038 -0.00089 0.00070
Zn1 -0.00187 0.00079 -0.00226
Zn2 -0.00074 -0.00109 0.00146
Zn3 -0.00086 0.00126 0.00143
Zn4 -0.00120 0.00066 0.00146
Zn5 0.00091 0.00034 0.00081
Zn6 -0.00152 -0.00030 0.00093
Zn7 0.00127 -0.00080 0.00062
Zn8 -0.00228 0.00201 -0.00096
Zn9 -0.01436 -0.00911 0.00358
Zn10 0.00003 0.00202 0.00161
Zn11 0.10267 -0.04005 0.01139
Zn12 0.00136 0.00000 -0.00053
Ga1 -0.00018 -0.00123 -0.00065
Ga2 0.00268 -0.00032 0.00164
Ga3 -0.00037 -0.00072 -0.00080
Ga4 0.00144 0.00165 -0.00054
Ga5 0.00011 0.00129 -0.00192
Ga6 -0.00277 0.00154 -0.00006
Ga7 0.00041 -0.00122 -0.00046
Ga8 -0.00113 -0.00088 -0.00029
Ga9 -0.00200 -0.00010 0.00013
Ga10 -0.00011 -0.00249 0.00005
Ga11 0.00068 0.00007 -0.00124
Ga12 -0.00093 0.00257 -0.00024
Ga13 0.00005 -0.00105 0.00004
Ga14 0.00007 0.00108 -0.00173
Ga15 0.00039 0.00039 0.00064
Ga16 -0.00110 0.00115 -0.00003
Ga17 -0.00028 0.00061 -0.00029
Ga18 0.00154 0.00023 -0.00140
Ga19 -0.00998 0.00864 0.02049
Ga20 0.00029 0.00099 -0.00026
Ga21 0.00091 -0.00088 0.00032
Ga22 -0.01125 0.03126 -0.00348
Ga23 -0.00914 -0.00805 0.00026
Ga24 -0.00300 -0.00034 -0.01358
Ga25 -0.00019 -0.00230 -0.00328
Ga26 0.00601 0.00297 -0.00105
Ga27 -0.00085 -0.00012 -0.00161
Ga28 -0.00189 -0.00191 -0.00077
Ga29 0.00032 0.00050 0.00046
Ga30 -0.01768 0.00112 0.01027
Ga31 -0.00304 -0.00298 -0.01190
Ga32 -0.00008 0.00054 0.00064

Zn11 moved by 0.00063 0.01499 -0.00011
Co1 -0.00049 -0.00026 -0.00022
Co2 0.00278 0.00068 0.00001
Co3 -0.01601 0.00842 -0.00354
Co4 -0.00046 -0.00090 -0.00056
Zn1 -0.00203 0.00066 -0.00247
Zn2 -0.00081 -0.00103 0.00114
Zn3 -0.00008 0.00228 0.00096
Zn4 -0.00075 0.00087 0.00150
Zn5 0.00100 0.00043 0.00067
Zn6 -0.00132 -0.00018 0.00072
Zn7 0.00027 -0.00015 0.00012
Zn8 -0.00186 0.00253 -0.00272
Zn9 0.00542 0.00276 0.00163
Zn10 0.00005 0.00212 0.00058
Zn11 0.03633 -0.09381 0.01143
Zn12 0.00182 -0.00004 -0.00039
Ga1 -0.00010 -0.00138 -0.00077
Ga2 0.00285 -0.00112 0.00215
Ga3 0.00133 0.00098 -0.00002
Ga4 0.00094 0.00071 -0.00095
Ga5 0.00063 0.00145 -0.00079
Ga6 -0.00304 0.00268 -0.00111
Ga7 0.00119 0.00133 -0.00015
Ga8 -0.00091 -0.00046 -0.00044
Ga9 -0.00102 0.00125 -0.00005
Ga10 -0.00072 -0.00192 0.00016
Ga11 0.00106 -0.00026 -0.00171
Ga12 0.00016 0.00191 -0.00110
Ga13 -0.00020 -0.00140 0.00016
Ga14 -0.00034 0.00036 -0.00030
Ga15 0.00110 0.00100 0.00134
Ga16 -0.00083 0.00163 0.00038
Ga17 -0.00090 0.00006 -0.00084
Ga18 0.00181 0.00049 -0.00145
Ga19 -0.00513 -0.00169 0.00838
Ga20 0.00011 0.00106 -0.00026
Ga21 0.00093 -0.00113 0.00045
Ga22 -0.02760 0.04584 -0.00442
Ga23 0.00863 0.00505 0.00225
Ga24 0.00245 0.00042 0.00828
Ga25 -0.00128 -0.00280 -0.00271
Ga26 0.00048 0.02790 -0.02037
Ga27 -0.00120 0.00032 -0.00153
Ga28 -0.00127 -0.00161 0.00016
Ga29 0.00037 0.00032 0.00052
Ga30 -0.00265 -0.00378 0.00347
Ga31 -0.00034 -0.00159 0.00168
Ga32 -0.00040 -0.00005 0.00075

Zn11 moved by -0.00063 -0.01499 0.00011
Co1 -0.00036 -0.00139 0.00101
Co2 0.00201 -0.00081 -0.00218
Co3 0.01613 -0.00482 0.00531
Co4 0.00038 -0.00059 0.00028
Zn1 -0.00160 0.00069 -0.00190
Zn2 -0.00125 -0.00082 0.00157
Zn3 -0.00087 -0.00016 0.00104
Zn4 -0.00167 0.00075 0.00156
Zn5 0.00089 0.00088 0.00088
Zn6 -0.00155 -0.00044 0.00129
Zn7 0.00038 -0.00113 0.00147
Zn8 -0.00164 0.00165 -0.00026
Zn9 -0.00892 -0.00347 0.00261
Zn10 0.00034 0.00252 0.00056
Zn11 -0.03595 0.09345 -0.01126
Zn12 0.00181 -0.00017 -0.00075
Ga1 -0.00011 -0.00140 -0.00049
Ga2 0.00249 0.00021 0.00048
Ga3 0.00012 -0.00079 -0.00056
Ga4 0.00109 0.00121 -0.00047
Ga5 0.00002 0.00145 -0.00120
Ga6 -0.00108 -0.00420 -0.00082
Ga7 0.00036 -0.00279 -0.00085
Ga8 -0.00141 -0.00072 0.00052
Ga9 -0.00163 -0.00106 0.00008
Ga10 0.00022 -0.00210 0.00005
Ga11 -0.00020 0.00113 0.00072
Ga12 -0.00052 0.00235 -0.00083
Ga13 0.00040 -0.00070 0.00024
Ga14 0.00014 -0.00139 0.00116
Ga15 0.00074 0.00132 0.00110
Ga16 -0.00134 0.00092 -0.00026
Ga17 -0.00012 0.00026 -0.00040
Ga18 0.00139 -0.00014 -0.00135
Ga19 0.00890 -0.00031 -0.00680
Ga20 -0.00011 0.00120 -0.00031
Ga21 0.00152 -0.00029 0.00046
Ga22 0.02498 -0.04589 0.00161
Ga23 -0.00720 -0.00795 -0.00208
Ga24 -0.00201 0.00338 -0.00596
Ga25 0.00229 -0.00387 -0.00058
Ga26 0.00107 -0.03000 0.02223
Ga27 -0.00064 -0.00041 -0.00156
Ga28 -0.00049 -0.00170 -0.00131
Ga29 -0.00014 -0.00051 -0.00025
Ga30 0.00374 0.00492 -0.00219
Ga31 -0.00047 0.00181 -0.00202
Ga32 -0.00017 -0.00006 0.00041

Zn11 moved by 0.00144 0.00513 0.01402
Co1 -0.00051 0.00080 0.00051
Co2 0.00382 -0.00034 -0.00047
Co3 0.00613 -0.00075 0.00147
Co4 -0.00009 -0.00116 -0.00018
Zn1 -0.00231 -0.00026 -0.00340
Zn2 -0.00062 -0.00111 0.00125
Zn3 -0.00003 0.00170 0.00087
Zn4 -0.00070 0.00077 0.00142
Zn5 0.00081 0.00017 0.00065
Zn6 -0.00133 -0.00034 0.00125
Zn7 -0.00039 -0.00050 -0.00078
Zn8 -0.00171 0.00173 -0.00104
Zn9 0.00086 0.00059 0.00021
Zn10 -0.00050 0.00157 0.00319
Zn11 -0.00686 -0.01739 -0.06162
Zn12 0.00182 0.00001 -0.00061
Ga1 0.00007 -0.00123 -0.00082
Ga2 0.00281 -0.00042 0.00181
Ga3 0.00141 -0.00009 -0.00078
Ga4 0.00053 0.00111 -0.00092
Ga5 0.00133 0.00189 -0.00057
Ga6 -0.00308 0.00007 -0.00153
Ga7 0.00083 -0.00091 -0.00064
Ga8 -0.00097 -0.00050 -0.00028
Ga9 -0.00126 0.00039 -0.00002
Ga10 -0.00085 -0.00163 0.00052
Ga11 0.00083 -0.00006 -0.00051
Ga12 -0.00074 0.00273 0.00054
Ga13 -0.00031 -0.00097 -0.00003
Ga14 -0.00004 -0.00094 0.00156
Ga15 0.00101 0.00074 0.00136
Ga16 -0.00114 0.00143 0.00008
Ga17 -0.00081 -0.00006 -0.00073
Ga18 0.00151 0.00034 -0.00146
Ga19 -0.01506 0.00525 0.01207
Ga20 -0.00023 0.00116 -0.00018
Ga21 0.00133 -0.00066 0.00034
Ga22 -0.00594 0.00784 -0.00624
Ga23 0.00636 0.00336 -0.00091
Ga24 0.01459 0.00852 0.03273
Ga25 0.00175 -0.00498 -0.00081
Ga26 -0.00085 -0.01077 0.00242
Ga27 -0.00088 0.00018 -0.00121
Ga28 -0.00056 -0.00234 -0.00062
Ga29 0.00037 -0.00011 0.00027
Ga30 -0.00712 0.00032 0.00534
Ga31 0.00726 0.00509 0.01514
Ga32 -0.00055 -0.00024 0.00136

Zn11 moved by -0.00144 -0.00513 -0.01402
Co1 -0.00031 -0.00249 0.00028
Co2 0.00099 0.00023 -0.00165
Co3 -0.00635 0.00425 0.00014
Co4 0.00001 -0.00033 -0.00010
Zn1 -0.00132 0.00163 -0.00097
Zn2 -0.00144 -0.00074 0.00147
Zn3 -0.00092 0.00049 0.00115
Zn4 -0.00172 0.00085 0.00164
Zn5 0.00108 0.00114 0.00089
Zn6 -0.00153 -0.00029 0.00075
Zn7 0.00104 -0.00078 0.00236
Zn8 -0.00178 0.00247 -0.00192
Zn9 -0.00465 -0.00137 0.00401
Zn10 0.00092 0.00308 -0.00211
Zn11 0.00582 0.01893 0.06472
Zn12 0.00181 -0.00022 -0.00054
Ga1 -0.00026 -0.00155 -0.00044
Ga2 0.00254 -0.00049 0.00081
Ga3 0.00004 0.00027 0.00020
Ga4 0.00149 0.00082 -0.00050
Ga5 -0.00069 0.00104 -0.00142
Ga6 -0.00105 -0.00153 -0.00038
Ga7 0.00074 -0.00056 -0.00036
Ga8 -0.00135 -0.00067 0.00035
Ga9 -0.00142 -0.00020 0.00005
Ga10 0.00035 -0.00240 -0.00032
Ga11 0.00002 0.00090 -0.00047
Ga12 0.00038 0.00153 -0.00242
Ga13 0.00051 -0.00112 0.00042
Ga14 -0.00015 -0.00009 -0.00070
Ga15 0.00084 0.00154 0.00106
Ga16 -0.00104 0.00111 0.00005
Ga17 -0.00022 0.00037 -0.00052
Ga18 0.00169 0.00001 -0.00135
Ga19 0.01951 -0.00761 -0.01085
Ga20 0.00024 0.00109 -0.00039
Ga21 0.00112 -0.00076 0.00056
Ga22 0.00518 -0.01053 0.00353
Ga23 -0.00458 -0.00612 0.00122
Ga24 -0.01518 -0.00524 -0.03258
Ga25 -0.00073 -0.00171 -0.00249
Ga26 0.00233 0.01008 -0.00192
Ga27 -0.00096 -0.00026 -0.00187
Ga28 -0.00121 -0.00097 -0.00051
Ga29 -0.00013 -0.00006 0.00000
Ga30 0.00793 0.00080 -0.00404
Ga31 -0.00755 -0.00469 -0.01463
Ga32 -0.00003 0.00014 -0.00021

Zn12 moved by 0.01500 -0.00003 0.00005
Co1 -0.00003 -0.00116 -0.00020
Co2 0.00202 -0.00010 -0.00112
Co3 0.00041 0.00184 0.00022
Co4 0.03637 -0.01364 0.01156
Zn1 -0.00172 0.00048 -0.00241
Zn2 -0.00033 -0.00032 0.00231
Zn3 -0.00046 0.00093 0.00109
Zn4 -0.00093 0.00172 0.00137
Zn5 0.00099 -0.00169 0.00032
Zn6 0.00634 -0.00882 -0.01263
Zn7 0.00093 -0.00029 0.00003
Zn8 -0.00246 0.00233 -0.00207
Zn9 -0.00188 -0.00042 0.00182
Zn10 0.00021 0.00163 0.00196
Zn11 -0.00015 0.00038 0.00049
Zn12 -0.10206 0.03170 -0.01608
Ga1 0.00046 -0.00149 -0.00121
Ga2 0.00240 -0.00065 0.00145
Ga3 0.00041 0.00040 -0.00022
Ga4 0.00073 0.00106 -0.00054
Ga5 0.00009 0.00132 -0.00089
Ga6 -0.00212 -0.00035 -0.00098
Ga7 0.00099 -0.00044 -0.00057
Ga8 -0.00069 -0.00051 0.00089
Ga9 -0.00138 -0.00038 -0.00040
Ga10 -0.00050 -0.00203 0.00006
Ga11 0.00054 0.00048 -0.00047
Ga12 0.00017 0.00307 -0.00033
Ga13 -0.00012 -0.00080 0.00110
Ga14 0.00000 -0.00246 0.00241
Ga15 0.00166 0.00056 0.00057
Ga16 0.00049 0.00347 0.00965
Ga17 0.00006 0.00029 -0.00067
Ga18 0.02011 0.01370 -0.00489
Ga19 0.00197 -0.00115 0.00120
Ga20 0.01095 0.00701 -0.00111
Ga21 0.00569 0.00170 0.01902
Ga22 -0.00057 -0.00162 -0.00179
Ga23 0.00084 -0.00121 -0.00004
Ga24 0.00036 0.00181 0.00168
Ga25 0.00081 -0.00312 -0.00207
Ga26 0.00173 -0.00003 0.00041
Ga27 0.01776 -0.00110 -0.01268
Ga28 -0.00669 -0.00578 0.00117
Ga29 -0.00006 -0.00024 0.00003
Ga30 0.00023 0.00037 0.00046
Ga31 -0.00033 0.00017 -0.00018
Ga32 0.00676 -0.02665 0.00226

Zn12 moved by -0.01500 0.00003 -0.00005
Co1 -0.00079 -0.00056 0.00100
Co2 0.00278 -0.00002 -0.00108
Co3 -0.00050 0.00167 0.00148
Co4 -0.03859 0.01329 -0.01284
Zn1 -0.00190 0.00087 -0.00196
Zn2 -0.00172 -0.00151 0.00041
Zn3 -0.00049 0.00126 0.00093
Zn4 -0.00148 -0.00011 0.00169
Zn5 0.00089 0.00299 0.00124
Zn6 -0.00951 0.00850 0.01515
Zn7 -0.00027 -0.00099 0.00155
Zn8 -0.00102 0.00186 -0.00088
Zn9 -0.00186 -0.00032 0.00243
Zn10 0.00018 0.00301 -0.00084
Zn11 -0.00107 0.00041 0.00056
Zn12 0.10789 -0.03237 0.01566
Ga1 -0.00066 -0.00130 -0.00004
Ga2 0.00295 -0.00026 0.00118
Ga3 0.00106 -0.00019 -0.00034
Ga4 0.00131 0.00087 -0.00088
Ga5 0.00056 0.00160 -0.00111
Ga6 -0.00201 -0.00113 -0.00093
Ga7 0.00058 -0.00101 -0.00043
Ga8 -0.00165 -0.00066 -0.00082
Ga9 -0.00130 0.00059 0.00043
Ga10 -0.00001 -0.00197 0.00015
Ga11 0.00032 0.00036 -0.00052
Ga12 -0.00055 0.00120 -0.00159
Ga13 0.00033 -0.00131 -0.00070
Ga14 -0.00023 0.00145 -0.00158
Ga15 0.00020 0.00173 0.00184
Ga16 -0.00264 -0.00094 -0.00968
Ga17 -0.00107 0.00004 -0.00057
Ga18 -0.01777 -0.01404 0.00224
Ga19 0.00179 -0.00100 0.00039
Ga20 -0.01056 -0.00428 0.00059
Ga21 -0.00333 -0.00309 -0.01785
Ga22 -0.00025 -0.00085 -0.00081
Ga23 0.00102 -0.00151 0.00029
Ga24 0.00004 0.00187 0.00056
Ga25 0.00018 -0.00354 -0.00126
Ga26 -0.00024 -0.00071 0.00026
Ga27 -0.01879 0.00083 0.00889
Ga28 0.00495 0.00229 -0.00218
Ga29 0.00029 0.00006 0.00024
Ga30 0.00079 0.00077 0.00088
Ga31 -0.00047 0.00008 -0.00010
Ga32 -0.00741 0.02607 -0.00106

Zn12 moved by 0.00063 0.01499 -0.00011
Co1 -0.00018 -0.00025 0.00090
Co2 0.00231 -0.00062 -0.00185
Co3 -0.00054 0.00174 0.00043
Co4 -0.01580 0.00368 -0.00459
Zn1 -0.00166 -0.00009 -0.00159
Zn2 -0.00035 -0.00014 0.00187
Zn3 -0.00044 0.00100 0.00100
Zn4 -0.00074 0.00307 0.00162
Zn5 -0.00015 0.00278 0.00059
Zn6 -0.00693 0.00023 0.00771
Zn7 0.00045 -0.00008 -0.00045
Zn8 -0.00187 0.00272 -0.00217
Zn9 -0.00176 -0.00014 0.00214
Zn10 -0.00109 0.00244 -0.00014
Zn11 -0.00070 0.00046 0.00063
Zn12 0.02864 -0.09412 0.01608
Ga1 0.00037 0.00007 -0.00114
Ga2 0.00255 -0.00037 0.00091
Ga3 0.00064 0.00007 -0.00055
Ga4 0.00072 0.00153 -0.00041
Ga5 0.00033 0.00167 -0.00119
Ga6 -0.00195 -0.00092 -0.00099
Ga7 0.00131 -0.00059 -0.00042
Ga8 -0.00116 -0.00059 0.00044
Ga9 -0.00176 -0.00001 -0.00032
Ga10 0.00018 -0.00214 -0.00002
Ga11 0.00014 0.00016 -0.00037
Ga12 -0.00002 0.00168 -0.00078
Ga13 0.00023 -0.00170 -0.00083
Ga14 -0.00025 0.00016 -0.00025
Ga15 0.00104 0.00097 0.00125
Ga16 -0.00140 -0.00029 0.00164
Ga17 -0.00022 0.00166 -0.00062
Ga18 0.01313 0.00465 -0.00312
Ga19 0.00186 -0.00074 0.00014
Ga20 0.00705 0.00721 0.00075
Ga21 0.00320 -0.00321 0.00774
Ga22 -0.00057 -0.00122 -0.00126
Ga23 0.00096 -0.00149 0.00031
Ga24 -0.00019 0.00149 0.00090
Ga25 0.00021 -0.00365 -0.00143
Ga26 0.00021 -0.00019 0.00105
Ga27 -0.00454 -0.00398 0.00164
Ga28 -0.00064 0.03080 -0.02447
Ga29 0.00031 0.00041 0.00054
Ga30 0.00031 0.00081 0.00059
Ga31 -0.00015 0.00053 0.00026
Ga32 -0.02110 0.04452 -0.00214

Zn12 moved by -0.00063 -0.01499 0.00011
Co1 -0.00064 -0.00149 -0.00013
Co2 0.00254 0.00041 -0.00035
Co3 0.00044 0.00176 0.00128
Co4 0.01560 -0.00530 0.00428
Zn1 -0.00196 0.00143 -0.00279
Zn2 -0.00170 -0.00170 0.00086
Zn3 -0.00051 0.00119 0.00103
Zn4 -0.00167 -0.00147 0.00144
Zn5 0.00203 -0.00146 0.00097
Zn6 0.00400 -0.00094 -0.00563
Zn7 0.00022 -0.00118 0.00205
Zn8 -0.00160 0.00148 -0.00081
Zn9 -0.00198 -0.00059 0.00211
Zn10 0.00147 0.00222 0.00126
Zn11 -0.00052 0.00033 0.00042
Zn12 -0.02631 0.09509 -0.01630
Ga1 -0.00057 -0.00277 -0.00009
Ga2 0.00280 -0.00053 0.00172
Ga3 0.00083 0.00015 0.00000
Ga4 0.00131 0.00040 -0.00101
Ga5 0.00032 0.00126 -0.00081
Ga6 -0.00218 -0.00056 -0.00093
Ga7 0.00025 -0.00088 -0.00057
Ga8 -0.00116 -0.00058 -0.00036
Ga9 -0.00091 0.00023 0.00035
Ga10 -0.00069 -0.00185 0.00024
Ga11 0.00072 0.00068 -0.00062
Ga12 -0.00033 0.00257 -0.00114
Ga13 -0.00004 -0.00042 0.00124
Ga14 0.00006 -0.00120 0.00111
Ga15 0.00081 0.00132 0.00118
Ga16 -0.00076 0.00285 -0.00146
Ga17 -0.00081 -0.00132 -0.00061
Ga18 -0.01027 -0.00431 0.00033
Ga19 0.00191 -0.00141 0.00145
Ga20 -0.00665 -0.00480 -0.00127
Ga21 -0.00081 0.00165 -0.00694
Ga22 -0.00026 -0.00125 -0.00135
Ga23 0.00091 -0.00123 -0.00007
Ga24 0.00058 0.00219 0.00136
Ga25 0.00078 -0.00301 -0.00188
Ga26 0.00126 -0.00055 -0.00038
Ga27 0.00265 0.00392 -0.00466
Ga28 -0.00121 -0.03261 0.02204
Ga29 -0.00007 -0.00060 -0.00027
Ga30 0.00071 0.00033 0.00075
Ga31 -0.00066 -0.00028 -0.00054
Ga32 0.02209 -0.04718 0.00350

Zn12 moved by 0.00144 0.00513 0.01402
Co1 0.00062 -0.00131 0.00012
Co2 0.00238 0.00101 -0.00081
Co3 -0.00017 0.00121 0.00081
Co4 0.00920 -0.00435 0.00266
Zn1 -0.00147 0.00052 -0.00158
Zn2 -0.00022 -0.00056 0.00172
Zn3 -0.00036 0.00120 0.00071
Zn4 -0.00102 0.00105 0.00146
Zn5 0.00027 0.00108 0.00049
Zn6 -0.01253 0.00569 0.00931
Zn7 0.00001 -0.00117 0.00079
Zn8 -0.00300 0.00274 -0.00304
Zn9 -0.00198 -0.00028 0.00215
Zn10 0.00144 0.00099 0.00088
Zn11 -0.00064 0.00058 0.00046
Zn12 -0.01235 -0.01494 -0.06055
Ga1 0.00022 -0.00088 -0.00080
Ga2 0.00206 -0.00071 -0.00007
Ga3 0.00098 -0.00022 -0.00041
Ga4 0.00048 0.00190 -0.00025
Ga5 0.00041 0.00151 -0.00120
Ga6 -0.00208 -0.00124 -0.00095
Ga7 0.00140 -0.00089 -0.00087
Ga8 -0.00048 -0.00026 0.00065
Ga9 -0.00184 -0.00004 -0.00035
Ga10 -0.00022 -0.00196 -0.00009
Ga11 0.00005 0.00060 -0.00048
Ga12 -0.00017 0.00164 -0.00069
Ga13 0.00043 -0.00162 0.00010
Ga14 0.00008 -0.00103 0.00155
Ga15 0.00023 0.00180 0.00265
Ga16 0.00350 0.00479 0.01151
Ga17 -0.00027 0.00059 -0.00056
Ga18 0.00535 0.00125 -0.00438
Ga19 0.00195 -0.00110 0.00139
Ga20 0.00525 0.00547 -0.00231
Ga21 0.01811 0.00555 0.03508
Ga22 -0.00066 -0.00165 -0.00074
Ga23 0.00060 -0.00140 0.00014
Ga24 0.00051 0.00200 0.00063
Ga25 -0.00100 -0.00476 0.00220
Ga26 0.00114 -0.00087 0.00038
Ga27 -0.00895 0.00026 0.00339
Ga28 -0.00224 -0.01277 0.00143
Ga29 0.00013 -0.00012 0.00022
Ga30 0.00039 0.00066 0.00102
Ga31 -0.00037 0.00030 -0.00021
Ga32 -0.00517 0.00973 -0.00354

Zn12 moved by -0.00144 -0.00513 -0.01402
Co1 -0.00146 -0.00046 0.00059
Co2 0.00242 -0.00118 -0.00140
Co3 0.00007 0.00229 0.00090
Co4 -0.00923 0.00291 -0.00282
Zn1 -0.00216 0.00083 -0.00279
Zn2 -0.00182 -0.00126 0.00101
Zn3 -0.00060 0.00099 0.00132
Zn4 -0.00139 0.00058 0.00160
Zn5 0.00163 0.00021 0.00106
Zn6 0.00915 -0.00610 -0.00702
Zn7 0.00065 -0.00009 0.00078
Zn8 -0.00048 0.00145 0.00007
Zn9 -0.00176 -0.00046 0.00210
Zn10 -0.00108 0.00367 0.00023
Zn11 -0.00058 0.00021 0.00058
Zn12 0.01529 0.01396 0.05717
Ga1 -0.00042 -0.00190 -0.00044
Ga2 0.00329 -0.00020 0.00269
Ga3 0.00049 0.00044 -0.00014
Ga4 0.00155 0.00004 -0.00117
Ga5 0.00024 0.00140 -0.00079
Ga6 -0.00205 -0.00024 -0.00096
Ga7 0.00016 -0.00057 -0.00012
Ga8 -0.00185 -0.00091 -0.00057
Ga9 -0.00081 0.00027 0.00039
Ga10 -0.00028 -0.00204 0.00031
Ga11 0.00081 0.00024 -0.00050
Ga12 -0.00019 0.00263 -0.00123
Ga13 -0.00024 -0.00048 0.00030
Ga14 -0.00028 -0.00001 -0.00070
Ga15 0.00162 0.00049 -0.00025
Ga16 -0.00600 -0.00236 -0.01197
Ga17 -0.00075 -0.00025 -0.00068
Ga18 -0.00206 -0.00082 0.00161
Ga19 0.00181 -0.00104 0.00020
Ga20 -0.00516 -0.00316 0.00168
Ga21 -0.01451 -0.00659 -0.03204
Ga22 -0.00015 -0.00082 -0.00184
Ga23 0.00127 -0.00132 0.00010
Ga24 -0.00012 0.00167 0.00163
Ga25 0.00195 -0.00193 -0.00545
Ga26 0.00035 0.00014 0.00028
Ga27 0.00733 -0.00033 -0.00644
Ga28 0.00049 0.00941 -0.00239
Ga29 0.00009 -0.00008 0.00006
Ga30 0.00063 0.00048 0.00031
Ga31 -0.00043 -0.00005 -0.00007
Ga32 0.00456 -0.00965 0.00481

Ga1 moved by 0.01500 -0.00003 0.00005
Co1 -0.00087 -0.00117 0.00053
Co2 0.00247 0.00369 -0.00541
Co3 0.00027 0.00201 0.00192
Co4 0.00129 -0.00167 0.00084
Zn1 -0.00321 0.00351 0.00049
Zn2 -0.00291 -0.00306 0.01082
Zn3 -0.00037 0.00103 0.00084
Zn4 -0.00081 -0.00072 0.00148
Zn5 0.00602 0.00018 0.00122
Zn6 -0.00162 -0.00025 0.00029
Zn7 0.00007 -0.00080 0.00094
Zn8 -0.00178 0.00205 -0.00135
Zn9 -0.00229 -0.00060 0.00221
Zn10 0.00000 0.00235 0.00015
Zn11 -0.00053 0.00040 0.00069
Zn12 0.00237 0.00033 -0.00045
Ga1 -0.05967 0.00776 -0.01169
Ga2 0.00287 -0.00032 0.00161
Ga3 0.00105 0.00064 -0.00059
Ga4 0.01199 0.00237 -0.01652
Ga5 0.00059 0.00208 -0.00078
Ga6 -0.00208 -0.00088 -0.00115
Ga7 0.00142 -0.00035 -0.00111
Ga8 -0.00329 -0.00207 0.00249
Ga9 -0.00136 0.00034 0.00012
Ga10 0.00033 -0.00173 0.00066
Ga11 0.00054 -0.00002 -0.00057
Ga12 0.01639 -0.00972 0.02081
Ga13 0.00028 -0.00134 0.00046
Ga14 -0.00048 -0.00110 0.00013
Ga15 0.00070 0.00122 0.00131
Ga16 -0.00056 0.00163 0.00024
Ga17 0.02126 0.01160 -0.00113
Ga18 0.00136 -0.00097 -0.00139
Ga19 0.00167 -0.00111 0.00087
Ga20 0.00580 -0.01759 -0.00348
Ga21 0.00113 -0.00011 -0.00021
Ga22 0.00002 -0.00096 -0.00170
Ga23 0.00114 -0.00143 0.00046
Ga24 0.00029 0.00170 0.00126
Ga25 0.00087 -0.00328 -0.00261
Ga26 0.00077 -0.00068 0.00014
Ga27 -0.00037 -0.00018 -0.00179
Ga28 -0.00018 0.00478 0.00264
Ga29 -0.00012 0.00048 0.00013
Ga30 0.00009 0.00053 -0.00071
Ga31 -0.00100 0.00022 -0.00384
Ga32 0.00047 0.00122 0.00069

Ga1 moved by -0.01500 0.00003 -0.00005
Co1 0.00006 -0.00056 0.00024
Co2 0.00215 -0.00390 0.00323
Co3 -0.00038 0.00148 -0.00024
Co4 -0.00135 0.00015 -0.00113
Zn1 -0.00047 -0.00221 -0.00489
Zn2 0.00075 0.00118 -0.00805
Zn3 -0.00057 0.00116 0.00119
Zn4 -0.00161 0.00231 0.00159
Zn5 -0.00441 0.00105 0.00031
Zn6 -0.00123 -0.00041 0.00174
Zn7 0.00061 -0.00046 0.00065
Zn8 -0.00171 0.00213 -0.00163
Zn9 -0.00145 -0.00014 0.00204
Zn10 0.00040 0.00229 0.00098
Zn11 -0.00069 0.00039 0.00036
Zn12 0.00125 -0.00056 -0.00069
Ga1 0.06018 -0.01060 0.01059
Ga2 0.00247 -0.00058 0.00100
Ga3 0.00043 -0.00044 0.00003
Ga4 -0.01030 -0.00059 0.01586
Ga5 0.00007 0.00086 -0.00119
Ga6 -0.00205 -0.00062 -0.00076
Ga7 0.00016 -0.00110 0.00012
Ga8 0.00099 0.00090 -0.00240
Ga9 -0.00132 -0.00013 -0.00010
Ga10 -0.00084 -0.00227 -0.00048
Ga11 0.00032 0.00086 -0.00042
Ga12 -0.01717 0.01452 -0.02356
Ga13 -0.00009 -0.00077 -0.00006
Ga14 0.00028 0.00007 0.00071
Ga15 0.00115 0.00107 0.00111
Ga16 -0.00160 0.00091 -0.00012
Ga17 -0.02152 -0.01065 -0.00019
Ga18 0.00183 0.00131 -0.00142
Ga19 0.00210 -0.00103 0.00072
Ga20 -0.00593 0.01952 0.00288
Ga21 0.00133 -0.00133 0.00111
Ga22 -0.00084 -0.00151 -0.00090
Ga23 0.00072 -0.00129 -0.00021
Ga24 0.00009 0.00199 0.00098
Ga25 0.00010 -0.00340 -0.00068
Ga26 0.00071 -0.00006 0.00052
Ga27 -0.00148 0.00009 -0.00129
Ga28 -0.00153 -0.00825 -0.00387
Ga29 0.00034 -0.00068 0.00017
Ga30 0.00093 0.00063 0.00208
Ga31 0.00016 0.00002 0.00359
Ga32 -0.00102 -0.00136 0.00046

Ga1 moved by 0.00063 0.01499 -0.00011
Co1 -0.00071 -0.00142 0.00039
Co2 0.00545 0.03537 -0.01667
Co3 0.00026 0.00320 0.00220
Co4 0.00208 0.00022 -0.00016
Zn1 0.00051 0.00925 0.00518
Zn2 -0.00483 0.00272 -0.01404
Zn3 -0.00043 0.00112 0.00094
Zn4 -0.00447 0.00411 0.00207
Zn5 -0.00004 0.00181 0.00127
Zn6 -0.00051 0.00064 0.00060
Zn7 -0.00010 -0.00098 0.00041
Zn8 -0.00177 0.00196 -0.00150
Zn9 -0.00172 0.00007 0.00204
Zn10 0.00042 0.00147 -0.00032
Zn11 -0.00077 0.00042 0.00071
Zn12 0.00174 0.00132 -0.00053
Ga1 0.00547 -0.11371 0.03521
Ga2 0.00235 -0.00039 0.00084
Ga3 0.00017 0.00042 -0.00022
Ga4 0.00446 -0.00007 -0.00481
Ga5 -0.00045 0.00263 -0.00075
Ga6 -0.00192 -0.00100 -0.00065
Ga7 0.00084 -0.00060 -0.00080
Ga8 -0.00203 -0.00079 0.00125
Ga9 -0.00131 0.00077 0.00019
Ga10 0.00073 -0.00249 0.00056
Ga11 0.00029 0.00023 -0.00058
Ga12 -0.01683 0.00173 -0.01567
Ga13 0.00180 0.00025 -0.00034
Ga14 -0.00056 -0.00075 0.00069
Ga15 0.00062 0.00199 0.00138
Ga16 -0.00009 0.00174 -0.00008
Ga17 0.01509 0.00438 -0.00144
Ga18 0.00101 0.00038 -0.00091
Ga19 0.00181 -0.00124 0.00042
Ga20 -0.01998 0.03552 0.00161
Ga21 0.00124 0.00194 0.00037
Ga22 -0.00061 -0.00154 -0.00127
Ga23 0.00104 -0.00099 0.00042
Ga24 0.00007 0.00152 0.00133
Ga25 0.00073 -0.00293 -0.00181
Ga26 0.00079 -0.00052 -0.00003
Ga27 -0.00030 -0.00096 -0.00195
Ga28 0.00756 0.00737 0.00960
Ga29 -0.00168 0.00217 -0.00215
Ga30 0.00218 0.00126 0.00118
Ga31 0.00115 -0.00080 -0.00479
Ga32 0.00129 0.00316 0.00062

Ga1 moved by -0.00063 -0.01499 0.00011
Co1 -0.00011 -0.00030 0.00037
Co2 -0.00023 -0.03306 0.01295
Co3 -0.00036 0.00031 -0.00048
Co4 -0.00221 -0.00176 -0.00013
Zn1 -0.00404 -0.00750 -0.00926
Zn2 0.00288 -0.00454 0.01702
Zn3 -0.00051 0.00107 0.00110
Zn4 0.00199 -0.00246 0.00101
Zn5 0.00191 -0.00050 0.00029
Zn6 -0.00234 -0.00130 0.00141
Zn7 0.00076 -0.00029 0.00117
Zn8 -0.00173 0.00223 -0.00148
Zn9 -0.00201 -0.00080 0.00221
Zn10 -0.00002 0.00313 0.00145
Zn11 -0.00046 0.00037 0.00034
Zn12 0.00187 -0.00157 -0.00061
Ga1 -0.00738 0.11062 -0.03452
Ga2 0.00300 -0.00053 0.00177
Ga3 0.00132 -0.00023 -0.00038
Ga4 -0.00233 0.00205 0.00328
Ga5 0.00110 0.00029 -0.00126
Ga6 -0.00221 -0.00049 -0.00126
Ga7 0.00073 -0.00086 -0.00020
Ga8 -0.00032 -0.00041 -0.00115
Ga9 -0.00137 -0.00055 -0.00016
Ga10 -0.00123 -0.00151 -0.00034
Ga11 0.00056 0.00060 -0.00040
Ga12 0.01632 0.00239 0.01359
Ga13 -0.00155 -0.00230 0.00072
Ga14 0.00038 -0.00029 0.00016
Ga15 0.00123 0.00030 0.00106
Ga16 -0.00206 0.00082 0.00022
Ga17 -0.01575 -0.00406 0.00020
Ga18 0.00220 -0.00004 -0.00189
Ga19 0.00195 -0.00089 0.00116
Ga20 0.02125 -0.03523 -0.00233
Ga21 0.00117 -0.00344 0.00058
Ga22 -0.00020 -0.00094 -0.00133
Ga23 0.00082 -0.00172 -0.00015
Ga24 0.00033 0.00217 0.00091
Ga25 0.00025 -0.00374 -0.00150
Ga26 0.00069 -0.00024 0.00070
Ga27 -0.00154 0.00086 -0.00113
Ga28 -0.00971 -0.01109 -0.01125
Ga29 0.00189 -0.00229 0.00237
Ga30 -0.00114 -0.00010 0.00016
Ga31 -0.00196 0.00102 0.00451
Ga32 -0.00183 -0.00323 0.00051

Ga1 moved by 0.00144 0.00513 0.01402
Co1 -0.00053 -0.00154 -0.00021
Co2 -0.00140 -0.00115 0.00379
Co3 0.00066 0.00217 0.00086
Co4 -0.00212 -0.00143 0.00065
Zn1 -0.00036 0.00767 0.00173
Zn2 0.00667 -0.01147 0.01690
Zn3 -0.00057 0.00105 0.00104
Zn4 -0.00179 0.00137 0.00110
Zn5 0.00154 0.00031 -0.00076
Zn6 -0.00118 0.00018 0.00053
Zn7 0.00012 -0.00103 0.00075
Zn8 -0.00192 0.00213 -0.00187
Zn9 -0.00167 -0.00031 0.00209
Zn10 -0.00001 0.00198 0.00062
Zn11 -0.00064 0.00027 0.00046
Zn12 0.00129 -0.00005 -0.00050
Ga1 -0.01244 -0.00589 -0.06367
Ga2 0.00300 -0.00011 0.00043
Ga3 0.00028 0.00174 0.00215
Ga4 -0.01320 -0.00163 0.01175
Ga5 0.00026 0.00239 -0.00024
Ga6 -0.00150 -0.00056 -0.00121
Ga7 0.00055 -0.00127 0.00012
Ga8 -0.00051 -0.00002 -0.00060
Ga9 -0.00130 0.00041 -0.00014
Ga10 0.00059 -0.00141 0.00189
Ga11 0.00057 0.00011 -0.00061
Ga12 0.01925 -0.01017 0.01173
Ga13 -0.00056 -0.00103 0.00077
Ga14 -0.00016 -0.00049 0.00071
Ga15 0.00049 0.00162 0.00084
Ga16 -0.00002 0.00227 0.00046
Ga17 0.00378 0.00129 -0.00367
Ga18 0.00135 0.00034 -0.00135
Ga19 0.00202 -0.00180 0.00079
Ga20 -0.00780 0.01100 -0.00435
Ga21 0.00105 -0.00149 0.00156
Ga22 -0.00058 -0.00133 -0.00095
Ga23 0.00080 -0.00095 0.00043
Ga24 0.00017 0.00174 0.00122
Ga25 0.00104 -0.00303 -0.00202
Ga26 0.00106 0.00090 0.00131
Ga27 -0.00034 -0.00064 -0.00154
Ga28 0.00686 0.00951 0.01148
Ga29 0.00040 0.00024 0.00088
Ga30 0.00026 -0.00010 -0.00034
Ga31 -0.00364 -0.00180 0.00512
Ga32 0.00018 0.00000 -0.00013

Ga1 moved by -0.00144 -0.00513 -0.01402
Co1 -0.00028 -0.00018 0.00100
Co2 0.00618 0.00082 -0.00588
Co3 -0.00077 0.00131 0.00079
Co4 0.00204 -0.00006 -0.00094
Zn1 -0.00320 -0.00600 -0.00599
Zn2 -0.00843 0.00905 -0.01363
Zn3 -0.00039 0.00112 0.00096
Zn4 -0.00063 0.00023 0.00195
Zn5 0.00037 0.00102 0.00237
Zn6 -0.00167 -0.00081 0.00148
Zn7 0.00056 -0.00024 0.00084
Zn8 -0.00157 0.00207 -0.00112
Zn9 -0.00207 -0.00043 0.00217
Zn10 0.00040 0.00264 0.00051
Zn11 -0.00059 0.00052 0.00060
Zn12 0.00234 -0.00017 -0.00063
Ga1 0.01326 0.00427 0.06183
Ga2 0.00234 -0.00080 0.00220
Ga3 0.00116 -0.00151 -0.00270
Ga4 0.01465 0.00331 -0.01283
Ga5 0.00041 0.00054 -0.00174
Ga6 -0.00262 -0.00093 -0.00069
Ga7 0.00103 -0.00017 -0.00112
Ga8 -0.00179 -0.00116 0.00072
Ga9 -0.00137 -0.00021 0.00016
Ga10 -0.00108 -0.00262 -0.00169
Ga11 0.00028 0.00072 -0.00037
Ga12 -0.02006 0.01482 -0.01381
Ga13 0.00076 -0.00106 -0.00037
Ga14 -0.00003 -0.00053 0.00014
Ga15 0.00135 0.00066 0.00157
Ga16 -0.00214 0.00029 -0.00034
Ga17 -0.00485 -0.00105 0.00239
Ga18 0.00185 0.00000 -0.00147
Ga19 0.00176 -0.00032 0.00080
Ga20 0.00788 -0.00876 0.00396
Ga21 0.00138 0.00004 -0.00065
Ga22 -0.00024 -0.00113 -0.00166
Ga23 0.00105 -0.00174 -0.00016
Ga24 0.00021 0.00195 0.00102
Ga25 -0.00007 -0.00362 -0.00127
Ga26 0.00044 -0.00167 -0.00071
Ga27 -0.00150 0.00054 -0.00153
Ga28 -0.00908 -0.01354 -0.01310
Ga29 -0.00016 -0.00043 -0.00060
Ga30 0.00075 0.00125 0.00169
Ga31 0.00291 0.00207 -0.00548
Ga32 -0.00075 -0.00011 0.00128

Ga2 moved by 0.01500 -0.00003 0.00005
Co1 0.00020 0.00063 0.00001
Co2 0.00296 0.00000 -0.00133
Co3 -0.00020 0.00157 0.00085
Co4 0.00062 -0.00085 0.00063
Zn1 -0.00188 0.00076 -0.00239
Zn2 0.00879 0.00620 -0.01639
Zn3 -0.00178 0.00461 0.00257
Zn4 -0.00102 0.00074 0.00137
Zn5 0.00100 0.00074 0.00046
Zn6 -0.00141 0.00098 0.00317
Zn7 0.00091 -0.00148 0.00082
Zn8 -0.00002 0.00070 -0.00157
Zn9 -0.00184 0.00052 0.00182
Zn10 0.00030 0.00239 0.00080
Zn11 -0.00063 0.00058 0.00061
Zn12 0.00155 -0.00023 -0.00117
Ga1 0.00010 -0.00172 -0.00019
Ga2 -0.04158 -0.00120 0.01580
Ga3 -0.00042 0.00096 -0.00026
Ga4 -0.00136 -0.00116 0.00500
Ga5 0.00054 0.00152 -0.00100
Ga6 -0.00212 -0.00081 -0.00043
Ga7 0.01273 -0.00544 0.00561
Ga8 0.01400 0.00380 0.00296
Ga9 0.00890 -0.00856 -0.01660
Ga10 -0.00058 -0.00193 -0.00065
Ga11 0.00072 0.00024 -0.00161
Ga12 -0.00027 0.00221 -0.00074
Ga13 0.00002 -0.00109 0.00003
Ga14 -0.00027 -0.00049 0.00040
Ga15 0.00242 0.00256 0.00427
Ga16 -0.00090 0.00139 -0.00024
Ga17 -0.00033 0.00010 -0.00034
Ga18 0.00163 -0.00008 -0.00136
Ga19 0.00199 -0.00081 0.00086
Ga20 -0.00018 0.00131 0.00026
Ga21 0.00032 -0.00375 -0.00081
Ga22 -0.00611 -0.00326 -0.00236
Ga23 0.00078 -0.00174 -0.00019
Ga24 -0.00030 0.00173 0.00082
Ga25 0.00370 0.00025 0.00070
Ga26 0.00055 -0.00042 0.00046
Ga27 -0.00128 0.00010 -0.00169
Ga28 -0.00047 -0.00144 -0.00057
Ga29 0.00063 -0.00067 0.00047
Ga30 0.00033 0.00083 0.00079
Ga31 -0.00051 0.00023 -0.00020
Ga32 -0.00023 -0.00050 0.00057

Ga2 moved by -0.01500 0.00003 -0.00005
Co1 -0.00119 -0.00237 0.00066
Co2 0.00184 -0.00012 -0.00087
Co3 0.00009 0.00193 0.00086
Co4 -0.00071 -0.00065 -0.00089
Zn1 -0.00175 0.00058 -0.00199
Zn2 -0.01072 -0.00783 0.01848
Zn3 0.00075 -0.00249 -0.00058
Zn4 -0.00140 0.00088 0.00168
Zn5 0.00089 0.00058 0.00112
Zn6 -0.00146 -0.00163 -0.00119
Zn7 -0.00023 0.00020 0.00075
Zn8 -0.00352 0.00346 -0.00140
Zn9 -0.00189 -0.00127 0.00244
Zn10 0.00009 0.00224 0.00032
Zn11 -0.00060 0.00021 0.00044
Zn12 0.00209 0.00002 0.00002
Ga1 -0.00030 -0.00106 -0.00109
Ga2 0.04807 -0.00020 -0.01273
Ga3 0.00187 -0.00078 -0.00030
Ga4 0.00350 0.00314 -0.00654
Ga5 0.00010 0.00137 -0.00100
Ga6 -0.00203 -0.00067 -0.00147
Ga7 -0.01089 0.00381 -0.00628
Ga8 -0.01720 -0.00483 -0.00311
Ga9 -0.01193 0.00915 0.01723
Ga10 0.00006 -0.00202 0.00087
Ga11 0.00013 0.00060 0.00059
Ga12 -0.00009 0.00205 -0.00118
Ga13 0.00017 -0.00099 0.00037
Ga14 0.00009 -0.00055 0.00047
Ga15 -0.00057 -0.00028 -0.00186
Ga16 -0.00127 0.00115 0.00037
Ga17 -0.00069 0.00023 -0.00090
Ga18 0.00156 0.00042 -0.00146
Ga19 0.00177 -0.00133 0.00075
Ga20 0.00018 0.00093 -0.00085
Ga21 0.00203 0.00234 0.00170
Ga22 0.00533 0.00095 -0.00032
Ga23 0.00108 -0.00097 0.00044
Ga24 0.00069 0.00197 0.00143
Ga25 -0.00268 -0.00704 -0.00404
Ga26 0.00093 -0.00032 0.00020
Ga27 -0.00055 -0.00019 -0.00139
Ga28 -0.00131 -0.00186 -0.00058
Ga29 -0.00040 0.00050 -0.00022
Ga30 0.00070 0.00031 0.00054
Ga31 -0.00029 0.00002 -0.00008
Ga32 -0.00035 0.00041 0.00058

Ga2 moved by 0.00063 0.01499 -0.00011
Co1 0.00184 0.00122 -0.00079
Co2 0.00212 0.00031 -0.00137
Co3 -0.00056 0.00142 0.00102
Co4 0.00003 -0.00057 0.00038
Zn1 -0.00184 -0.00077 -0.00225
Zn2 0.00544 -0.00179 -0.00799
Zn3 0.00292 0.01115 0.00593
Zn4 -0.00142 0.00101 0.00183
Zn5 0.00118 0.00074 0.00130
Zn6 0.00025 -0.00034 0.00229
Zn7 0.00085 -0.00105 0.00123
Zn8 -0.00198 0.00232 -0.00143
Zn9 -0.00179 0.00021 0.00196
Zn10 0.00064 0.00195 0.00108
Zn11 -0.00074 -0.00026 0.00083
Zn12 0.00161 -0.00002 -0.00086
Ga1 0.00003 -0.00133 -0.00027
Ga2 0.00031 -0.04248 0.00823
Ga3 -0.00041 0.00154 -0.00004
Ga4 -0.00253 0.00366 -0.00795
Ga5 0.00081 0.00203 -0.00100
Ga6 -0.00141 -0.00058 -0.00108
Ga7 -0.00214 -0.00285 -0.00238
Ga8 -0.00362 -0.00328 0.00060
Ga9 -0.01325 0.00129 0.00877
Ga10 0.00269 -0.00052 0.00035
Ga11 0.00042 0.00065 -0.00185
Ga12 -0.00045 0.00170 -0.00053
Ga13 0.00037 -0.00111 0.00030
Ga14 0.00025 -0.00042 0.00026
Ga15 0.00172 0.00128 0.00311
Ga16 -0.00163 0.00184 0.00053
Ga17 -0.00049 0.00012 -0.00082
Ga18 0.00154 0.00019 -0.00155
Ga19 0.00248 -0.00093 0.00054
Ga20 -0.00014 0.00117 0.00054
Ga21 -0.00230 0.00017 0.00745
Ga22 0.00031 0.01474 -0.01803
Ga23 0.00085 -0.00142 0.00024
Ga24 -0.00117 0.00300 0.00067
Ga25 0.01028 0.00748 0.00191
Ga26 0.00030 -0.00076 0.00024
Ga27 -0.00047 -0.00006 -0.00168
Ga28 -0.00104 -0.00158 -0.00074
Ga29 -0.00049 -0.00020 -0.00041
Ga30 0.00110 0.00026 0.00098
Ga31 -0.00024 0.00020 0.00002
Ga32 -0.00020 0.00062 0.00046

Ga2 moved by -0.00063 -0.01499 0.00011
Co1 -0.00268 -0.00302 0.00145
Co2 0.00268 -0.00045 -0.00084
Co3 0.00045 0.00206 0.00071
Co4 -0.00011 -0.00091 -0.00065
Zn1 -0.00177 0.00211 -0.00212
Zn2 -0.00750 -0.00024 0.01067
Zn3 -0.00375 -0.00856 -0.00358
Zn4 -0.00099 0.00061 0.00122
Zn5 0.00071 0.00057 0.00026
Zn6 -0.00313 -0.00028 -0.00028
Zn7 -0.00018 -0.00021 0.00036
Zn8 -0.00151 0.00187 -0.00154
Zn9 -0.00196 -0.00097 0.00231
Zn10 -0.00024 0.00268 0.00005
Zn11 -0.00048 0.00105 0.00025
Zn12 0.00203 -0.00019 -0.00027
Ga1 -0.00025 -0.00144 -0.00099
Ga2 0.00550 0.04300 -0.00582
Ga3 0.00182 -0.00133 -0.00050
Ga4 0.00446 -0.00177 0.00637
Ga5 -0.00016 0.00089 -0.00100
Ga6 -0.00272 -0.00088 -0.00083
Ga7 0.00364 0.00144 0.00135
Ga8 0.00140 0.00211 -0.00052
Ga9 0.01052 -0.00118 -0.00870
Ga10 -0.00315 -0.00350 -0.00014
Ga11 0.00046 0.00020 0.00082
Ga12 0.00010 0.00256 -0.00139
Ga13 -0.00018 -0.00098 0.00011
Ga14 -0.00044 -0.00063 0.00060
Ga15 0.00012 0.00098 -0.00071
Ga16 -0.00053 0.00070 -0.00041
Ga17 -0.00054 0.00021 -0.00040
Ga18 0.00166 0.00017 -0.00126
Ga19 0.00129 -0.00121 0.00107
Ga20 0.00015 0.00106 -0.00113
Ga21 0.00485 -0.00160 -0.00676
Ga22 -0.00113 -0.01788 0.01617
Ga23 0.00101 -0.00129 0.00002
Ga24 0.00155 0.00068 0.00159
Ga25 -0.00975 -0.01496 -0.00547
Ga26 0.00117 0.00002 0.00041
Ga27 -0.00137 -0.00001 -0.00140
Ga28 -0.00073 -0.00172 -0.00041
Ga29 0.00071 0.00003 0.00067
Ga30 -0.00006 0.00090 0.00032
Ga31 -0.00057 0.00005 -0.00032
Ga32 -0.00037 -0.00074 0.00069

Ga2 moved by 0.00144 0.00513 0.01402
Co1 0.00390 0.00220 0.03738
Co2 0.00290 0.00073 -0.00037
Co3 -0.00068 0.00137 0.00144
Co4 0.00021 -0.00080 0.00080
Zn1 -0.00223 0.00014 -0.00214
Zn2 -0.01602 -0.00808 0.01882
Zn3 0.00349 0.01362 0.00493
Zn4 -0.00144 0.00085 0.00147
Zn5 0.00031 0.00056 -0.00054
Zn6 0.00092 0.00052 0.00368
Zn7 0.00068 -0.00184 0.00096
Zn8 -0.00257 0.00330 -0.00072
Zn9 -0.00263 -0.00050 0.00192
Zn10 0.00050 0.00222 0.00103
Zn11 -0.00097 0.00098 0.00087
Zn12 0.00187 -0.00049 -0.00196
Ga1 0.00024 -0.00185 -0.00122
Ga2 0.01162 -0.01012 -0.10654
Ga3 0.00060 -0.00057 0.00015
Ga4 0.00548 -0.00744 0.00822
Ga5 0.00059 0.00214 -0.00059
Ga6 -0.00107 -0.00132 -0.00083
Ga7 0.00981 -0.00529 0.00100
Ga8 0.00243 -0.00010 0.00102
Ga9 -0.02212 0.00909 0.00896
Ga10 -0.00021 -0.00299 0.00034
Ga11 -0.00211 -0.00095 0.00225
Ga12 -0.00069 0.00184 -0.00098
Ga13 0.00054 -0.00085 0.00097
Ga14 -0.00007 -0.00068 0.00015
Ga15 0.00464 0.00282 0.00476
Ga16 -0.00288 0.00352 0.00270
Ga17 0.00014 -0.00068 -0.00016
Ga18 0.00180 -0.00010 -0.00142
Ga19 0.00220 -0.00043 0.00095
Ga20 0.00003 0.00163 -0.00045
Ga21 -0.00380 0.00669 0.01074
Ga22 -0.00221 -0.01226 -0.00038
Ga23 0.00098 -0.00154 0.00026
Ga24 -0.00059 0.00173 0.00107
Ga25 0.00675 0.00459 -0.00058
Ga26 0.00053 -0.00063 0.00057
Ga27 -0.00110 -0.00011 -0.00159
Ga28 -0.00116 -0.00146 -0.00038
Ga29 0.00108 -0.00240 0.00178
Ga30 0.00114 0.00093 0.00104
Ga31 -0.00038 0.00022 -0.00017
Ga32 -0.00043 0.00174 0.00076

Ga2 moved by -0.00144 -0.00513 -0.01402
Co1 -0.00444 -0.00396 -0.03351
Co2 0.00190 -0.00087 -0.00185
Co3 0.00057 0.00214 0.00028
Co4 -0.00027 -0.00067 -0.00105
Zn1 -0.00139 0.00121 -0.00222
Zn2 0.01441 0.00653 -0.01647
Zn3 -0.00431 -0.01095 -0.00273
Zn4 -0.00097 0.00077 0.00160
Zn5 0.00158 0.00077 0.00210
Zn6 -0.00380 -0.00115 -0.00168
Zn7 -0.00001 0.00057 0.00062
Zn8 -0.00092 0.00088 -0.00226
Zn9 -0.00110 -0.00022 0.00233
Zn10 -0.00012 0.00245 0.00010
Zn11 -0.00026 -0.00020 0.00018
Zn12 0.00179 0.00027 0.00084
Ga1 -0.00046 -0.00092 -0.00004
Ga2 -0.00673 0.00877 0.10649
Ga3 0.00087 0.00078 -0.00070
Ga4 -0.00354 0.00959 -0.00983
Ga5 0.00007 0.00075 -0.00141
Ga6 -0.00306 -0.00017 -0.00106
Ga7 -0.00810 0.00375 -0.00201
Ga8 -0.00475 -0.00103 -0.00085
Ga9 0.01881 -0.00864 -0.00868
Ga10 -0.00033 -0.00103 -0.00015
Ga11 0.00295 0.00177 -0.00323
Ga12 0.00032 0.00243 -0.00094
Ga13 -0.00035 -0.00124 -0.00057
Ga14 -0.00012 -0.00035 0.00071
Ga15 -0.00271 -0.00051 -0.00230
Ga16 0.00069 -0.00095 -0.00250
Ga17 -0.00116 0.00100 -0.00108
Ga18 0.00141 0.00044 -0.00139
Ga19 0.00155 -0.00172 0.00063
Ga20 -0.00001 0.00060 -0.00016
Ga21 0.00651 -0.00853 -0.01035
Ga22 0.00138 0.00975 -0.00231
Ga23 0.00089 -0.00116 -0.00001
Ga24 0.00098 0.00195 0.00117
Ga25 -0.00587 -0.01153 -0.00266
Ga26 0.00095 -0.00014 0.00009
Ga27 -0.00076 0.00002 -0.00149
Ga28 -0.00061 -0.00183 -0.00077
Ga29 -0.00083 0.00218 -0.00144
Ga30 -0.00011 0.00021 0.00031
Ga31 -0.00042 0.00003 -0.00010
Ga32 -0.00014 -0.00185 0.00037

Ga3 moved by 0.01500 -0.00003 0.00005
Co1 0.00039 -0.00066 0.00036
Co2 0.00189 -0.00021 -0.00092
Co3 0.00162 0.00142 -0.00004
Co4 0.00031 -0.00078 -0.00008
Zn1 0.00597 0.00832 -0.01937
Zn2 -0.00113 -0.00215 0.00022
Zn3 -0.00099 -0.00223 0.01016
Zn4 -0.00132 0.00094 0.00228
Zn5 0.00089 0.00053 0.00087
Zn6 -0.00099 -0.00003 0.00089
Zn7 -0.00021 -0.00186 0.00131
Zn8 -0.00193 0.00135 -0.00184
Zn9 -0.00191 -0.00042 0.00214
Zn10 -0.00078 0.00303 0.00044
Zn11 0.00048 0.00097 0.00095
Zn12 0.00149 -0.00019 -0.00025
Ga1 0.00021 -0.00197 -0.00090
Ga2 0.00152 -0.00151 0.00167
Ga3 -0.09616 -0.00795 -0.01756
Ga4 0.00111 0.01818 0.00817
Ga5 0.03413 -0.00863 0.01959
Ga6 0.00188 -0.00038 -0.00159
Ga7 0.00102 -0.00077 -0.00057
Ga8 -0.00169 0.00235 -0.00037
Ga9 -0.00044 0.00048 -0.00003
Ga10 0.04651 -0.01628 0.00157
Ga11 0.00074 0.00068 -0.00097
Ga12 -0.00022 0.00258 -0.00078
Ga13 0.00030 -0.00074 0.00021
Ga14 -0.00062 -0.00082 0.00097
Ga15 0.00071 0.00142 0.00045
Ga16 -0.00119 0.00104 0.00035
Ga17 -0.00107 -0.00007 -0.00148
Ga18 0.00127 -0.00008 -0.00086
Ga19 0.00383 -0.00187 -0.00031
Ga20 0.00047 0.00128 0.00002
Ga21 0.00147 -0.00050 0.00014
Ga22 -0.00041 -0.00065 -0.00136
Ga23 0.00011 -0.00343 -0.00342
Ga24 0.00137 0.01548 0.00247
Ga25 0.00137 -0.00412 -0.00190
Ga26 0.00122 -0.00003 0.00072
Ga27 -0.00072 0.00022 -0.00140
Ga28 -0.00057 -0.00165 -0.00104
Ga29 -0.00005 -0.00026 0.00034
Ga30 0.00113 0.00003 0.00026
Ga31 -0.00077 0.00034 -0.00011
Ga32 -0.00022 -0.00038 0.00062

Ga3 moved by -0.01500 0.00003 -0.00005
Co1 -0.00118 -0.00104 0.00041
Co2 0.00289 0.00008 -0.00132
Co3 -0.00177 0.00207 0.00173
Co4 -0.00038 -0.00073 -0.00021
Zn1 -0.00942 -0.00673 0.01448
Zn2 -0.00091 0.00029 0.00250
Zn3 -0.00010 0.00441 -0.00804
Zn4 -0.00108 0.00067 0.00079
Zn5 0.00100 0.00077 0.00069
Zn6 -0.00186 -0.00058 0.00112
Zn7 0.00088 0.00061 0.00025
Zn8 -0.00157 0.00285 -0.00113
Zn9 -0.00181 -0.00030 0.00211
Zn10 0.00120 0.00161 0.00069
Zn11 -0.00172 -0.00015 0.00013
Zn12 0.00214 -0.00002 -0.00090
Ga1 -0.00041 -0.00079 -0.00035
Ga2 0.00381 0.00062 0.00094
Ga3 0.09634 0.00836 0.01884
Ga4 0.00114 -0.01628 -0.00965
Ga5 -0.03498 0.01196 -0.02292
Ga6 -0.00595 -0.00110 -0.00028
Ga7 0.00055 -0.00069 -0.00042
Ga8 -0.00062 -0.00350 0.00046
Ga9 -0.00223 -0.00030 0.00005
Ga10 -0.04456 0.01136 -0.00128
Ga11 0.00011 0.00014 -0.00002
Ga12 -0.00015 0.00170 -0.00112
Ga13 -0.00010 -0.00136 0.00019
Ga14 0.00044 -0.00022 -0.00009
Ga15 0.00118 0.00085 0.00199
Ga16 -0.00099 0.00152 -0.00020
Ga17 0.00003 0.00041 0.00025
Ga18 0.00192 0.00043 -0.00194
Ga19 -0.00004 -0.00020 0.00191
Ga20 -0.00045 0.00096 -0.00062
Ga21 0.00098 -0.00095 0.00077
Ga22 -0.00042 -0.00183 -0.00122
Ga23 0.00187 0.00062 0.00351
Ga24 -0.00112 -0.01173 -0.00024
Ga25 -0.00040 -0.00253 -0.00140
Ga26 0.00027 -0.00071 -0.00005
Ga27 -0.00112 -0.00031 -0.00169
Ga28 -0.00121 -0.00165 -0.00011
Ga29 0.00028 0.00007 -0.00006
Ga30 -0.00010 0.00113 0.00108
Ga31 -0.00003 -0.00009 -0.00015
Ga32 -0.00035 0.00028 0.00053

Ga3 moved by 0.00063 0.01499 -0.00011
Co1 -0.00075 0.00049 0.00020
Co2 0.00198 -0.00016 -0.00047
Co3 0.00003 0.00246 0.00131
Co4 0.00044 -0.00022 -0.00011
Zn1 0.00721 0.00246 -0.01265
Zn2 -0.00239 0.00099 0.00244
Zn3 -0.00270 0.00414 -0.00990
Zn4 -0.00195 0.00074 0.00053
Zn5 -0.00088 0.00029 -0.00132
Zn6 -0.00227 -0.00120 0.00046
Zn7 -0.00110 0.00249 -0.00052
Zn8 -0.00232 0.00268 -0.00140
Zn9 -0.00174 -0.00017 0.00207
Zn10 0.00040 0.00328 0.00004
Zn11 0.00025 0.00127 -0.00002
Zn12 0.00210 -0.00017 -0.00093
Ga1 0.00045 -0.00109 0.00090
Ga2 0.00350 0.00086 0.00001
Ga3 -0.01174 -0.07756 -0.01278
Ga4 0.01277 0.02718 0.01920
Ga5 -0.00507 -0.00595 -0.00370
Ga6 -0.00224 -0.00082 -0.00065
Ga7 0.00073 -0.00078 -0.00047
Ga8 0.00047 0.00169 -0.00092
Ga9 -0.00096 0.00095 -0.00051
Ga10 -0.01130 -0.00419 0.00042
Ga11 0.00032 0.00085 -0.00052
Ga12 0.00033 0.00202 -0.00088
Ga13 0.00008 -0.00124 0.00011
Ga14 -0.00041 -0.00048 0.00072
Ga15 0.00141 0.00155 0.00129
Ga16 -0.00097 0.00101 0.00080
Ga17 -0.00023 0.00094 -0.00026
Ga18 0.00232 0.00004 -0.00175
Ga19 -0.00150 -0.00024 0.00218
Ga20 -0.00023 0.00128 -0.00012
Ga21 0.00230 -0.00080 0.00012
Ga22 -0.00075 -0.00038 -0.00123
Ga23 -0.00251 0.00111 0.01763
Ga24 0.01627 0.04015 0.00339
Ga25 0.00164 -0.00382 -0.00136
Ga26 0.00112 -0.00018 -0.00024
Ga27 -0.00128 -0.00014 -0.00132
Ga28 -0.00053 -0.00157 -0.00040
Ga29 0.00025 -0.00012 0.00003
Ga30 0.00024 0.00034 -0.00061
Ga31 -0.00066 0.00034 -0.00041
Ga32 -0.00011 -0.00029 0.00161

Ga3 moved by -0.00063 -0.01499 0.00011
Co1 -0.00004 -0.00226 0.00063
Co2 0.00281 0.00003 -0.00173
Co3 -0.00016 0.00102 0.00039
Co4 -0.00052 -0.00127 -0.00016
Zn1 -0.01070 -0.00125 0.00812
Zn2 0.00036 -0.00281 0.00029
Zn3 0.00183 -0.00187 0.01213
Zn4 -0.00046 0.00087 0.00252
Zn5 0.00278 0.00101 0.00289
Zn6 -0.00057 0.00060 0.00156
Zn7 0.00173 -0.00373 0.00209
Zn8 -0.00115 0.00150 -0.00158
Zn9 -0.00198 -0.00055 0.00219
Zn10 0.00002 0.00139 0.00109
Zn11 -0.00146 -0.00047 0.00110
Zn12 0.00154 -0.00005 -0.00023
Ga1 -0.00065 -0.00167 -0.00217
Ga2 0.00185 -0.00182 0.00263
Ga3 0.01267 0.07676 0.01250
Ga4 -0.01143 -0.02638 -0.02178
Ga5 0.00588 0.00871 0.00183
Ga6 -0.00189 -0.00068 -0.00129
Ga7 0.00083 -0.00068 -0.00052
Ga8 -0.00279 -0.00292 0.00100
Ga9 -0.00172 -0.00074 0.00055
Ga10 0.01082 0.00041 -0.00024
Ga11 0.00054 -0.00002 -0.00047
Ga12 -0.00069 0.00224 -0.00103
Ga13 0.00010 -0.00084 0.00029
Ga14 0.00022 -0.00055 0.00016
Ga15 0.00043 0.00073 0.00115
Ga16 -0.00120 0.00154 -0.00067
Ga17 -0.00079 -0.00061 -0.00098
Ga18 0.00090 0.00032 -0.00104
Ga19 0.00525 -0.00191 -0.00060
Ga20 0.00025 0.00098 -0.00046
Ga21 0.00015 -0.00062 0.00081
Ga22 -0.00010 -0.00210 -0.00136
Ga23 0.00429 -0.00384 -0.01697
Ga24 -0.01498 -0.03432 -0.00093
Ga25 -0.00067 -0.00278 -0.00198
Ga26 0.00037 -0.00056 0.00092
Ga27 -0.00058 0.00004 -0.00175
Ga28 -0.00125 -0.00173 -0.00074
Ga29 -0.00002 -0.00005 0.00026
Ga30 0.00079 0.00080 0.00196
Ga31 -0.00013 -0.00008 0.00013
Ga32 -0.00046 0.00019 -0.00048

Ga3 moved by 0.00144 0.00513 0.01402
Co1 -0.00060 -0.00069 0.00130
Co2 0.00173 -0.00023 0.00039
Co3 0.00048 0.00160 0.00221
Co4 0.00009 -0.00059 -0.00017
Zn1 -0.01099 -0.00652 0.01026
Zn2 -0.00230 0.00090 0.00070
Zn3 0.00896 -0.01276 0.01948
Zn4 -0.00150 0.00047 0.00283
Zn5 -0.00069 0.00031 -0.00085
Zn6 -0.00171 -0.00078 0.00066
Zn7 0.00057 -0.00094 -0.00006
Zn8 -0.00252 0.00220 -0.00143
Zn9 -0.00137 -0.00037 0.00227
Zn10 -0.00035 0.00290 0.00044
Zn11 0.00028 0.00098 -0.00023
Zn12 0.00195 -0.00040 -0.00071
Ga1 -0.00018 -0.00122 0.00228
Ga2 0.00288 0.00014 0.00124
Ga3 -0.02753 -0.03871 -0.09372
Ga4 0.01277 0.03313 0.01786
Ga5 0.02373 -0.00792 0.01041
Ga6 -0.00257 -0.00083 -0.00019
Ga7 0.00080 -0.00085 -0.00056
Ga8 -0.00150 0.00104 0.00024
Ga9 -0.00183 -0.00098 0.00098
Ga10 -0.00116 -0.00220 -0.00319
Ga11 0.00053 0.00035 -0.00083
Ga12 0.00012 0.00200 -0.00092
Ga13 0.00056 -0.00137 0.00072
Ga14 -0.00037 -0.00071 0.00014
Ga15 0.00016 0.00144 0.00065
Ga16 -0.00113 0.00092 0.00007
Ga17 -0.00061 -0.00045 -0.00158
Ga18 0.00202 0.00018 -0.00189
Ga19 0.00028 -0.00037 0.00187
Ga20 -0.00033 0.00141 0.00020
Ga21 0.00198 -0.00057 0.00001
Ga22 -0.00105 -0.00087 -0.00132
Ga23 -0.00627 0.01760 0.03410
Ga24 0.00788 0.01762 -0.00207
Ga25 0.00138 -0.00467 -0.00131
Ga26 0.00076 -0.00033 0.00084
Ga27 -0.00073 0.00061 -0.00113
Ga28 -0.00065 -0.00116 -0.00005
Ga29 -0.00032 0.00002 0.00009
Ga30 -0.00023 0.00044 -0.00015
Ga31 -0.00082 0.00000 -0.00056
Ga32 -0.00062 0.00020 0.00064

Ga3 moved by -0.00144 -0.00513 -0.01402
Co1 -0.00021 -0.00104 -0.00053
Co2 0.00305 0.00012 -0.00268
Co3 -0.00064 0.00188 -0.00050
Co4 -0.00018 -0.00092 -0.00012
Zn1 0.00776 0.00813 -0.01491
Zn2 0.00026 -0.00277 0.00203
Zn3 -0.00958 0.01437 -0.01679
Zn4 -0.00091 0.00114 0.00021
Zn5 0.00259 0.00097 0.00242
Zn6 -0.00112 0.00019 0.00134
Zn7 0.00009 -0.00033 0.00166
Zn8 -0.00096 0.00199 -0.00155
Zn9 -0.00235 -0.00037 0.00199
Zn10 0.00073 0.00170 0.00071
Zn11 -0.00146 -0.00016 0.00133
Zn12 0.00169 0.00019 -0.00044
Ga1 -0.00001 -0.00152 -0.00358
Ga2 0.00247 -0.00104 0.00138
Ga3 0.03013 0.03901 0.09163
Ga4 -0.01147 -0.03270 -0.02003
Ga5 -0.02364 0.01102 -0.01244
Ga6 -0.00156 -0.00067 -0.00171
Ga7 0.00076 -0.00063 -0.00044
Ga8 -0.00078 -0.00223 -0.00016
Ga9 -0.00085 0.00120 -0.00096
Ga10 0.00034 -0.00169 0.00341
Ga11 0.00033 0.00048 -0.00016
Ga12 -0.00049 0.00226 -0.00100
Ga13 -0.00038 -0.00073 -0.00032
Ga14 0.00019 -0.00033 0.00073
Ga15 0.00167 0.00086 0.00177
Ga16 -0.00103 0.00164 0.00006
Ga17 -0.00045 0.00080 0.00033
Ga18 0.00118 0.00018 -0.00090
Ga19 0.00350 -0.00176 -0.00031
Ga20 0.00033 0.00084 -0.00076
Ga21 0.00046 -0.00084 0.00089
Ga22 0.00021 -0.00161 -0.00128
Ga23 0.00768 -0.01915 -0.03183
Ga24 -0.00740 -0.01370 0.00416
Ga25 -0.00041 -0.00196 -0.00200
Ga26 0.00078 -0.00038 -0.00010
Ga27 -0.00110 -0.00069 -0.00195
Ga28 -0.00114 -0.00216 -0.00108
Ga29 0.00055 -0.00019 0.00018
Ga30 0.00127 0.00066 0.00148
Ga31 0.00004 0.00026 0.00030
Ga32 0.00004 -0.00030 0.00048

Ga4 moved by 0.01500 -0.00003 0.00005
Co1 -0.00034 -0.00027 -0.00048
Co2 0.00200 -0.00022 -0.00111
Co3 0.00065 0.00184 0.00061
Co4 0.00039 -0.00076 -0.00058
Zn1 -0.00169 0.00278 -0.00275
Zn2 0.03227 -0.01051 0.00409
Zn3 0.00029 0.00203 0.00201
Zn4 -0.00109 0.00108 0.00161
Zn5 0.00547 0.00370 0.01706
Zn6 0.00035 0.00570 0.00324
Zn7 0.00053 -0.00005 0.00079
Zn8 -0.00264 0.00197 -0.00159
Zn9 -0.00168 -0.00019 0.00210
Zn10 0.00045 0.00187 0.00088
Zn11 -0.00104 0.00034 0.00008
Zn12 0.00152 -0.00039 -0.00101
Ga1 0.01123 0.00149 -0.01803
Ga2 0.00021 -0.00386 0.00771
Ga3 0.00059 0.01236 0.00824
Ga4 -0.07500 -0.01777 0.00548
Ga5 0.00284 -0.00493 -0.00100
Ga6 -0.00210 -0.00044 -0.00050
Ga7 -0.00063 -0.00115 0.00021
Ga8 0.01693 0.01310 -0.02207
Ga9 -0.00115 -0.00003 -0.00154
Ga10 0.00398 -0.00131 0.00069
Ga11 0.00041 0.00061 -0.00064
Ga12 -0.00015 0.00216 -0.00031
Ga13 -0.00001 -0.00163 0.00075
Ga14 0.00000 -0.00105 0.00005
Ga15 0.00101 0.00133 0.00116
Ga16 -0.00098 0.00105 -0.00008
Ga17 -0.00139 -0.00113 0.00041
Ga18 0.00149 0.00053 -0.00162
Ga19 0.00195 -0.00044 0.00089
Ga20 0.00261 0.00027 -0.00176
Ga21 0.00142 -0.00362 -0.00072
Ga22 -0.00066 -0.00097 -0.00052
Ga23 0.00144 -0.00181 -0.00035
Ga24 0.00044 0.00127 0.00139
Ga25 0.00094 -0.00236 -0.00164
Ga26 0.00091 -0.00033 0.00082
Ga27 -0.00109 0.00068 -0.00155
Ga28 -0.00077 -0.00173 -0.00062
Ga29 0.00035 0.00030 -0.00018
Ga30 0.00049 0.00003 0.00056
Ga31 -0.00046 0.00043 -0.00076
Ga32 -0.00029 0.00005 0.00062

Ga4 moved by -0.01500 0.00003 -0.00005
Co1 -0.00047 -0.00147 0.00129
Co2 0.00283 0.00010 -0.00109
Co3 -0.00075 0.00164 0.00107
Co4 -0.00046 -0.00076 0.00030
Zn1 -0.00194 -0.00140 -0.00163
Zn2 -0.03266 0.00801 -0.00119
Zn3 -0.00125 0.00015 0.00003
Zn4 -0.00135 0.00053 0.00145
Zn5 -0.00356 -0.00247 -0.01593
Zn6 -0.00317 -0.00640 -0.00126
Zn7 0.00014 -0.00121 0.00079
Zn8 -0.00087 0.00222 -0.00137
Zn9 -0.00206 -0.00054 0.00216
Zn10 -0.00005 0.00277 0.00025
Zn11 -0.00019 0.00046 0.00098
Zn12 0.00210 0.00018 -0.00014
Ga1 -0.01107 -0.00410 0.01601
Ga2 0.00508 0.00290 -0.00501
Ga3 0.00064 -0.01202 -0.00877
Ga4 0.07562 0.02081 -0.00689
Ga5 -0.00218 0.00798 -0.00099
Ga6 -0.00203 -0.00106 -0.00138
Ga7 0.00221 -0.00029 -0.00124
Ga8 -0.01976 -0.01494 0.02311
Ga9 -0.00152 0.00023 0.00154
Ga10 -0.00444 -0.00266 -0.00047
Ga11 0.00045 0.00023 -0.00036
Ga12 -0.00025 0.00210 -0.00159
Ga13 0.00022 -0.00044 -0.00035
Ga14 -0.00019 0.00002 0.00084
Ga15 0.00083 0.00095 0.00127
Ga16 -0.00119 0.00150 0.00021
Ga17 0.00040 0.00145 -0.00168
Ga18 0.00171 -0.00019 -0.00120
Ga19 0.00181 -0.00166 0.00071
Ga20 -0.00259 0.00192 0.00111
Ga21 0.00104 0.00216 0.00161
Ga22 -0.00015 -0.00150 -0.00207
Ga23 0.00045 -0.00089 0.00060
Ga24 -0.00005 0.00243 0.00087
Ga25 0.00006 -0.00429 -0.00167
Ga26 0.00057 -0.00041 -0.00015
Ga27 -0.00075 -0.00077 -0.00154
Ga28 -0.00102 -0.00157 -0.00049
Ga29 -0.00012 -0.00049 0.00045
Ga30 0.00055 0.00113 0.00079
Ga31 -0.00035 -0.00020 0.00049
Ga32 -0.00028 -0.00015 0.00054

Ga4 moved by 0.00063 0.01499 -0.00011
Co1 -0.00084 -0.00064 0.00226
Co2 0.00394 0.00180 -0.00227
Co3 0.00048 0.00145 0.00042
Co4 0.00096 0.00212 0.00270
Zn1 -0.00145 0.00232 -0.00298
Zn2 -0.00743 -0.00317 0.00207
Zn3 -0.00068 0.00088 0.00220
Zn4 -0.00142 0.00140 0.00131
Zn5 0.00498 0.00035 0.00954
Zn6 -0.00045 0.00545 0.00421
Zn7 0.00012 -0.00119 0.00010
Zn8 -0.00215 0.00174 -0.00158
Zn9 -0.00187 -0.00011 0.00196
Zn10 -0.00029 0.00458 0.00018
Zn11 -0.00132 0.00018 0.00081
Zn12 0.00190 0.00044 0.00017
Ga1 0.00193 -0.00241 -0.00379
Ga2 0.00045 0.00218 -0.00827
Ga3 0.01817 0.02732 0.02441
Ga4 -0.02138 -0.06242 -0.00975
Ga5 -0.01119 0.01647 -0.00381
Ga6 -0.00198 -0.00052 -0.00025
Ga7 -0.00004 -0.00019 -0.00034
Ga8 0.01576 0.00578 -0.01510
Ga9 -0.00100 -0.00044 -0.00194
Ga10 0.00061 -0.00291 0.00089
Ga11 0.00045 0.00055 -0.00034
Ga12 -0.00017 0.00206 -0.00187
Ga13 0.00024 -0.00062 0.00051
Ga14 -0.00022 -0.00079 0.00019
Ga15 0.00124 0.00065 0.00124
Ga16 -0.00095 0.00090 -0.00007
Ga17 -0.00126 0.00046 -0.00257
Ga18 0.00125 -0.00072 -0.00163
Ga19 0.00219 -0.00154 0.00106
Ga20 -0.00214 0.00181 0.00090
Ga21 0.00203 0.00117 0.00204
Ga22 0.00016 -0.00125 -0.00118
Ga23 0.00108 -0.00221 -0.00022
Ga24 -0.00016 0.00078 0.00042
Ga25 0.00158 -0.00254 -0.00179
Ga26 0.00066 -0.00015 0.00045
Ga27 -0.00109 0.00060 -0.00147
Ga28 -0.00037 -0.00124 -0.00005
Ga29 0.00008 -0.00013 -0.00018
Ga30 0.00106 0.00135 0.00089
Ga31 -0.00079 0.00036 -0.00006
Ga32 -0.00067 0.00003 0.00058

Ga4 moved by -0.00063 -0.01499 0.00011
Co1 0.00003 -0.00107 -0.00147
Co2 0.00088 -0.00189 0.00003
Co3 -0.00059 0.00202 0.00127
Co4 -0.00106 -0.00358 -0.00298
Zn1 -0.00215 -0.00098 -0.00139
Zn2 0.00535 0.00143 0.00060
Zn3 -0.00028 0.00131 -0.00017
Zn4 -0.00101 0.00024 0.00173
Zn5 -0.00304 0.00111 -0.00797
Zn6 -0.00260 -0.00655 -0.00234
Zn7 0.00055 -0.00003 0.00149
Zn8 -0.00136 0.00242 -0.00137
Zn9 -0.00187 -0.00064 0.00230
Zn10 0.00068 0.00003 0.00094
Zn11 0.00009 0.00062 0.00024
Zn12 0.00174 -0.00067 -0.00134
Ga1 -0.00221 -0.00041 0.00262
Ga2 0.00497 -0.00311 0.01113
Ga3 -0.01608 -0.02586 -0.02377
Ga4 0.02378 0.06278 0.00663
Ga5 0.01140 -0.01295 0.00185
Ga6 -0.00215 -0.00098 -0.00164
Ga7 0.00163 -0.00126 -0.00067
Ga8 -0.01845 -0.00692 0.01557
Ga9 -0.00168 0.00066 0.00199
Ga10 -0.00109 -0.00112 -0.00070
Ga11 0.00040 0.00028 -0.00065
Ga12 -0.00020 0.00221 -0.00006
Ga13 -0.00004 -0.00149 -0.00010
Ga14 0.00003 -0.00025 0.00067
Ga15 0.00062 0.00164 0.00118
Ga16 -0.00123 0.00165 0.00021
Ga17 0.00024 -0.00015 0.00130
Ga18 0.00195 0.00110 -0.00117
Ga19 0.00158 -0.00057 0.00053
Ga20 0.00215 0.00044 -0.00146
Ga21 0.00039 -0.00257 -0.00115
Ga22 -0.00098 -0.00121 -0.00143
Ga23 0.00081 -0.00050 0.00045
Ga24 0.00053 0.00288 0.00184
Ga25 -0.00057 -0.00419 -0.00148
Ga26 0.00082 -0.00059 0.00022
Ga27 -0.00074 -0.00068 -0.00162
Ga28 -0.00141 -0.00205 -0.00110
Ga29 0.00015 -0.00006 0.00046
Ga30 -0.00002 -0.00021 0.00044
Ga31 -0.00002 -0.00010 -0.00023
Ga32 0.00009 -0.00014 0.00056

Ga4 moved by 0.00144 0.00513 0.01402
Co1 -0.00118 0.00021 -0.00212
Co2 0.00167 0.00052 -0.00073
Co3 -0.00020 0.00187 0.00064
Co4 0.00221 0.00242 0.00324
Zn1 -0.00261 0.00106 -0.00240
Zn2 0.00056 -0.00263 -0.00289
Zn3 -0.00001 0.00153 0.00338
Zn4 -0.00149 0.00053 0.00191
Zn5 0.01774 0.00904 0.02805
Zn6 -0.00026 0.00199 0.00210
Zn7 -0.00013 -0.00071 0.00044
Zn8 -0.00133 0.00191 -0.00130
Zn9 -0.00220 -0.00035 0.00168
Zn10 0.00037 0.00260 0.00039
Zn11 -0.00104 0.00010 0.00048
Zn12 0.00198 0.00033 0.00000
Ga1 -0.01344 -0.00443 0.01175
Ga2 0.00715 -0.00682 0.00963
Ga3 0.01524 0.02994 0.02024
Ga4 -0.00673 -0.03099 -0.08114
Ga5 -0.00601 0.00887 -0.00446
Ga6 -0.00190 -0.00023 0.00016
Ga7 0.00197 0.00022 -0.00098
Ga8 -0.01347 -0.00842 0.00400
Ga9 -0.00250 -0.00004 0.00311
Ga10 0.00153 -0.00096 0.00005
Ga11 0.00002 0.00030 0.00051
Ga12 -0.00026 0.00100 0.00132
Ga13 0.00065 -0.00146 0.00038
Ga14 -0.00070 -0.00025 -0.00060
Ga15 0.00174 0.00132 0.00174
Ga16 -0.00097 0.00118 0.00053
Ga17 -0.00012 -0.00109 -0.00104
Ga18 0.00109 -0.00118 -0.00128
Ga19 0.00245 -0.00069 0.00077
Ga20 -0.00077 0.00159 0.00178
Ga21 0.00173 -0.00178 -0.00014
Ga22 -0.00047 -0.00144 -0.00113
Ga23 0.00113 -0.00194 -0.00035
Ga24 -0.00033 0.00062 0.00107
Ga25 0.00067 -0.00313 -0.00157
Ga26 0.00086 0.00016 0.00056
Ga27 -0.00106 -0.00044 -0.00152
Ga28 -0.00137 -0.00052 0.00132
Ga29 0.00012 -0.00042 0.00039
Ga30 0.00031 0.00052 0.00122
Ga31 -0.00050 -0.00033 -0.00007
Ga32 -0.00012 0.00041 0.00086

Ga4 moved by -0.00144 -0.00513 -0.01402
Co1 0.00037 -0.00193 0.00299
Co2 0.00315 -0.00066 -0.00150
Co3 0.00008 0.00160 0.00107
Co4 -0.00229 -0.00390 -0.00355
Zn1 -0.00102 0.00027 -0.00197
Zn2 -0.00284 0.00082 0.00554
Zn3 -0.00094 0.00064 -0.00133
Zn4 -0.00092 0.00108 0.00116
Zn5 -0.01709 -0.00812 -0.02828
Zn6 -0.00265 -0.00279 -0.00005
Zn7 0.00080 -0.00055 0.00115
Zn8 -0.00215 0.00230 -0.00167
Zn9 -0.00155 -0.00039 0.00257
Zn10 0.00002 0.00203 0.00075
Zn11 -0.00017 0.00070 0.00058
Zn12 0.00166 -0.00056 -0.00114
Ga1 0.01376 0.00189 -0.01327
Ga2 -0.00162 0.00564 -0.00678
Ga3 -0.01320 -0.02817 -0.02005
Ga4 0.00903 0.03203 0.08093
Ga5 0.00665 -0.00597 0.00241
Ga6 -0.00226 -0.00126 -0.00209
Ga7 -0.00041 -0.00167 -0.00004
Ga8 0.01102 0.00711 -0.00403
Ga9 -0.00015 0.00025 -0.00305
Ga10 -0.00198 -0.00303 0.00013
Ga11 0.00084 0.00053 -0.00151
Ga12 -0.00007 0.00332 -0.00324
Ga13 -0.00046 -0.00064 0.00003
Ga14 0.00050 -0.00078 0.00146
Ga15 0.00009 0.00096 0.00069
Ga16 -0.00120 0.00135 -0.00041
Ga17 -0.00091 0.00145 -0.00017
Ga18 0.00212 0.00153 -0.00153
Ga19 0.00130 -0.00144 0.00083
Ga20 0.00077 0.00064 -0.00238
Ga21 0.00071 0.00039 0.00107
Ga22 -0.00033 -0.00100 -0.00147
Ga23 0.00075 -0.00075 0.00059
Ga24 0.00071 0.00305 0.00120
Ga25 0.00032 -0.00352 -0.00173
Ga26 0.00064 -0.00088 0.00009
Ga27 -0.00077 0.00035 -0.00157
Ga28 -0.00037 -0.00283 -0.00249
Ga29 0.00012 0.00023 -0.00013
Ga30 0.00071 0.00061 0.00009
Ga31 -0.00031 0.00058 -0.00020
Ga32 -0.00045 -0.00053 0.00029

Ga5 moved by 0.01500 -0.00003 0.00005
Co1 -0.00075 -0.00155 0.00080
Co2 0.00636 0.00049 0.00120
Co3 0.00127 0.00243 0.00073
Co4 -0.00016 -0.00078 -0.00023
Zn1 0.00920 -0.00173 0.00083
Zn2 -0.00117 0.00024 0.00089
Zn3 -0.00208 0.00099 0.00165
Zn4 0.00071 0.00391 -0.00443
Zn5 0.00054 0.00065 -0.00044
Zn6 -0.00154 -0.00105 0.00090
Zn7 0.00252 0.01679 0.00135
Zn8 -0.00185 0.00243 -0.00141
Zn9 -0.00177 -0.00018 0.00215
Zn10 -0.00009 0.00298 0.00132
Zn11 -0.00039 0.00071 0.00148
Zn12 0.00157 -0.00009 -0.00047
Ga1 0.00015 -0.00220 -0.00046
Ga2 0.00290 0.00002 0.00140
Ga3 0.03605 -0.00697 0.02471
Ga4 0.00352 -0.01056 -0.00357
Ga5 -0.08590 -0.02254 -0.01077
Ga6 -0.00234 -0.00054 -0.00352
Ga7 0.00115 -0.00052 -0.00035
Ga8 -0.00133 0.00056 -0.00048
Ga9 -0.00111 0.00013 0.00041
Ga10 0.02057 0.01688 -0.02257
Ga11 0.00035 0.00063 -0.00037
Ga12 -0.00009 0.00181 -0.00170
Ga13 0.00100 -0.00072 0.00041
Ga14 -0.00033 -0.00031 0.00027
Ga15 0.00106 0.00145 0.00080
Ga16 -0.00111 0.00141 -0.00008
Ga17 0.00328 0.00285 0.01523
Ga18 0.00111 0.00121 -0.00225
Ga19 0.00201 -0.00495 -0.00531
Ga20 0.00005 0.00112 -0.00017
Ga21 0.00154 -0.00036 0.00049
Ga22 -0.00047 -0.00146 -0.00112
Ga23 0.00190 -0.00078 0.00169
Ga24 0.00416 0.00337 0.00208
Ga25 0.00057 -0.00355 -0.00177
Ga26 0.00066 -0.00041 0.00034
Ga27 -0.00086 -0.00029 -0.00143
Ga28 -0.00092 -0.00182 -0.00066
Ga29 -0.00003 -0.00043 0.00044
Ga30 0.00089 0.00084 0.00136
Ga31 -0.00053 0.00007 -0.00058
Ga32 -0.00029 -0.00021 0.00118

Ga5 moved by -0.01500 0.00003 -0.00005
Co1 -0.00004 -0.00017 -0.00002
Co2 -0.00157 -0.00062 -0.00345
Co3 -0.00141 0.00107 0.00094
Co4 0.00009 -0.00072 -0.00004
Zn1 -0.01352 0.00323 -0.00546
Zn2 -0.00086 -0.00210 0.00183
Zn3 0.00114 0.00121 0.00033
Zn4 -0.00308 -0.00221 0.00729
Zn5 0.00134 0.00065 0.00198
Zn6 -0.00132 0.00042 0.00110
Zn7 -0.00202 -0.01779 0.00021
Zn8 -0.00164 0.00176 -0.00155
Zn9 -0.00196 -0.00054 0.00210
Zn10 0.00051 0.00163 -0.00020
Zn11 -0.00084 0.00010 -0.00041
Zn12 0.00205 -0.00012 -0.00069
Ga1 -0.00036 -0.00062 -0.00083
Ga2 0.00246 -0.00093 0.00123
Ga3 -0.03306 0.00657 -0.02395
Ga4 -0.00150 0.01237 0.00215
Ga5 0.08630 0.02660 0.00717
Ga6 -0.00179 -0.00097 0.00158
Ga7 0.00042 -0.00094 -0.00063
Ga8 -0.00096 -0.00171 0.00057
Ga9 -0.00155 0.00007 -0.00037
Ga10 -0.02184 -0.02172 0.02378
Ga11 0.00051 0.00019 -0.00062
Ga12 -0.00028 0.00245 -0.00024
Ga13 -0.00079 -0.00139 0.00000
Ga14 0.00014 -0.00073 0.00060
Ga15 0.00080 0.00084 0.00162
Ga16 -0.00107 0.00114 0.00021
Ga17 -0.00410 -0.00259 -0.01663
Ga18 0.00207 -0.00087 -0.00052
Ga19 0.00190 0.00279 0.00686
Ga20 -0.00003 0.00112 -0.00042
Ga21 0.00089 -0.00109 0.00041
Ga22 -0.00035 -0.00100 -0.00148
Ga23 -0.00005 -0.00195 -0.00140
Ga24 -0.00383 0.00041 0.00019
Ga25 0.00040 -0.00308 -0.00152
Ga26 0.00082 -0.00035 0.00034
Ga27 -0.00097 0.00020 -0.00164
Ga28 -0.00086 -0.00148 -0.00050
Ga29 0.00025 0.00025 -0.00016
Ga30 0.00014 0.00031 -0.00001
Ga31 -0.00028 0.00019 0.00031
Ga32 -0.00028 0.00014 -0.00007

Ga5 moved by 0.00063 0.01499 -0.00011
Co1 -0.00040 -0.00176 0.00073
Co2 0.00055 0.00029 -0.00235
Co3 0.00092 0.00274 0.00000
Co4 -0.00041 0.00041 -0.00093
Zn1 0.00289 -0.00164 -0.00121
Zn2 0.00160 0.00060 0.00133
Zn3 -0.00130 0.00138 0.00158
Zn4 0.00294 0.00263 -0.00470
Zn5 0.00047 0.00180 0.00243
Zn6 -0.00134 -0.00034 0.00057
Zn7 0.02008 0.04104 0.00101
Zn8 -0.00152 0.00197 -0.00150
Zn9 -0.00200 -0.00076 0.00157
Zn10 -0.00331 0.00443 -0.00119
Zn11 -0.00043 0.00041 0.00100
Zn12 0.00166 0.00011 -0.00057
Ga1 0.00051 -0.00029 -0.00011
Ga2 0.00275 0.00013 0.00183
Ga3 -0.00829 -0.00703 -0.00590
Ga4 -0.00509 0.01523 0.00230
Ga5 -0.02842 -0.07579 0.00374
Ga6 -0.00179 -0.00067 -0.00229
Ga7 0.00078 -0.00054 -0.00094
Ga8 0.00051 0.00177 -0.00041
Ga9 -0.00107 -0.00022 0.00023
Ga10 0.01795 0.00823 -0.01539
Ga11 0.00061 0.00077 -0.00024
Ga12 0.00079 0.00251 -0.00037
Ga13 -0.00045 -0.00100 0.00000
Ga14 -0.00028 -0.00045 0.00018
Ga15 0.00076 0.00164 0.00075
Ga16 -0.00111 0.00151 -0.00011
Ga17 0.00175 0.00067 0.01308
Ga18 0.00126 0.00349 -0.00420
Ga19 -0.00327 0.00218 0.01448
Ga20 0.00019 0.00069 -0.00095
Ga21 0.00065 0.00026 -0.00002
Ga22 -0.00013 -0.00100 -0.00129
Ga23 0.00168 -0.00119 0.00046
Ga24 0.00148 0.00180 0.00227
Ga25 0.00022 -0.00417 -0.00248
Ga26 0.00051 -0.00054 0.00003
Ga27 -0.00068 0.00008 -0.00177
Ga28 -0.00103 -0.00161 -0.00064
Ga29 0.00012 0.00001 0.00000
Ga30 -0.00018 0.00027 0.00090
Ga31 -0.00024 0.00009 -0.00034
Ga32 -0.00089 -0.00015 -0.00055

Ga5 moved by -0.00063 -0.01499 0.00011
Co1 -0.00041 0.00005 0.00007
Co2 0.00425 -0.00039 0.00016
Co3 -0.00104 0.00076 0.00172
Co4 0.00034 -0.00187 0.00065
Zn1 -0.00641 0.00299 -0.00313
Zn2 -0.00370 -0.00249 0.00138
Zn3 0.00035 0.00080 0.00044
Zn4 -0.00525 -0.00107 0.00758
Zn5 0.00143 -0.00050 -0.00088
Zn6 -0.00150 -0.00030 0.00146
Zn7 -0.01825 -0.03992 0.00074
Zn8 -0.00197 0.00223 -0.00146
Zn9 -0.00173 0.00003 0.00267
Zn10 0.00365 0.00027 0.00232
Zn11 -0.00078 0.00039 0.00004
Zn12 0.00197 -0.00032 -0.00058
Ga1 -0.00073 -0.00251 -0.00113
Ga2 0.00258 -0.00105 0.00077
Ga3 0.00964 0.00737 0.00525
Ga4 0.00757 -0.01385 -0.00371
Ga5 0.02813 0.07632 -0.00649
Ga6 -0.00233 -0.00079 0.00035
Ga7 0.00078 -0.00091 -0.00004
Ga8 -0.00281 -0.00298 0.00051
Ga9 -0.00161 0.00043 -0.00020
Ga10 -0.01899 -0.01223 0.01608
Ga11 0.00026 0.00006 -0.00076
Ga12 -0.00116 0.00176 -0.00155
Ga13 0.00064 -0.00109 0.00043
Ga14 0.00008 -0.00058 0.00069
Ga15 0.00109 0.00063 0.00167
Ga16 -0.00106 0.00104 0.00023
Ga17 -0.00277 -0.00013 -0.01437
Ga18 0.00192 -0.00309 0.00134
Ga19 0.00694 -0.00417 -0.01248
Ga20 -0.00017 0.00157 0.00037
Ga21 0.00179 -0.00174 0.00093
Ga22 -0.00070 -0.00145 -0.00130
Ga23 0.00018 -0.00153 -0.00019
Ga24 -0.00111 0.00191 -0.00003
Ga25 0.00077 -0.00248 -0.00082
Ga26 0.00098 -0.00020 0.00064
Ga27 -0.00117 -0.00015 -0.00131
Ga28 -0.00074 -0.00168 -0.00050
Ga29 0.00010 -0.00020 0.00026
Ga30 0.00121 0.00087 0.00043
Ga31 -0.00056 0.00016 0.00007
Ga32 0.00032 0.00005 0.00170

Ga5 moved by 0.00144 0.00513 0.01402
Co1 -0.00011 -0.00108 0.00060
Co2 0.00253 0.00057 0.00202
Co3 0.00046 0.00113 -0.00030
Co4 0.00014 -0.00083 -0.00004
Zn1 0.00265 -0.00020 -0.00204
Zn2 -0.00013 -0.00075 0.00160
Zn3 0.00046 0.00208 -0.00022
Zn4 -0.00842 -0.00495 0.00971
Zn5 0.00027 0.00203 0.00205
Zn6 -0.00154 -0.00031 0.00095
Zn7 0.00844 0.01724 -0.00416
Zn8 -0.00178 0.00186 -0.00141
Zn9 -0.00206 -0.00099 0.00164
Zn10 -0.00253 0.00468 -0.00140
Zn11 0.00035 0.00058 0.00103
Zn12 0.00185 -0.00022 -0.00071
Ga1 0.00032 -0.00084 0.00020
Ga2 0.00272 -0.00021 0.00191
Ga3 0.02058 -0.00640 0.01044
Ga4 -0.00094 0.00235 -0.00233
Ga5 -0.02423 -0.02219 -0.08513
Ga6 -0.00220 -0.00144 0.00275
Ga7 0.00034 -0.00098 -0.00079
Ga8 -0.00079 0.00000 0.00022
Ga9 -0.00106 -0.00017 -0.00012
Ga10 -0.01381 -0.01182 0.00399
Ga11 0.00102 0.00041 -0.00034
Ga12 0.00013 0.00251 0.00130
Ga13 0.00011 -0.00149 0.00203
Ga14 -0.00006 -0.00016 0.00068
Ga15 0.00027 0.00087 0.00125
Ga16 -0.00090 0.00113 -0.00008
Ga17 0.01536 0.01154 0.03750
Ga18 0.00106 -0.00009 -0.00078
Ga19 -0.00293 0.00999 0.01829
Ga20 0.00014 0.00099 -0.00052
Ga21 0.00054 -0.00018 0.00039
Ga22 -0.00003 -0.00097 -0.00132
Ga23 0.00189 -0.00149 0.00182
Ga24 0.00252 0.00247 0.00127
Ga25 0.00048 -0.00376 -0.00168
Ga26 0.00023 -0.00050 0.00098
Ga27 -0.00066 -0.00008 -0.00133
Ga28 -0.00099 -0.00144 -0.00057
Ga29 0.00004 0.00037 -0.00059
Ga30 -0.00012 0.00069 0.00102
Ga31 0.00021 -0.00010 -0.00059
Ga32 0.00020 0.00016 0.00078

Ga5 moved by -0.00144 -0.00513 -0.01402
Co1 -0.00071 -0.00063 0.00021
Co2 0.00230 -0.00070 -0.00426
Co3 -0.00058 0.00237 0.00212
Co4 -0.00021 -0.00064 -0.00023
Zn1 -0.00625 0.00157 -0.00227
Zn2 -0.00192 -0.00110 0.00111
Zn3 -0.00141 0.00010 0.00226
Zn4 0.00628 0.00684 -0.00690
Zn5 0.00164 -0.00076 -0.00049
Zn6 -0.00131 -0.00032 0.00106
Zn7 -0.00770 -0.01835 0.00550
Zn8 -0.00170 0.00234 -0.00157
Zn9 -0.00169 0.00023 0.00260
Zn10 0.00294 -0.00005 0.00252
Zn11 -0.00154 0.00021 0.00000
Zn12 0.00178 0.00001 -0.00044
Ga1 -0.00053 -0.00195 -0.00147
Ga2 0.00263 -0.00070 0.00071
Ga3 -0.01866 0.00636 -0.01098
Ga4 0.00299 -0.00039 0.00101
Ga5 0.02546 0.02489 0.08528
Ga6 -0.00189 -0.00002 -0.00465
Ga7 0.00122 -0.00047 -0.00020
Ga8 -0.00151 -0.00117 -0.00014
Ga9 -0.00162 0.00037 0.00015
Ga10 0.01327 0.00776 -0.00404
Ga11 -0.00015 0.00042 -0.00067
Ga12 -0.00043 0.00175 -0.00326
Ga13 0.00007 -0.00056 -0.00165
Ga14 -0.00013 -0.00086 0.00019
Ga15 0.00157 0.00139 0.00116
Ga16 -0.00128 0.00143 0.00022
Ga17 -0.01760 -0.01200 -0.04126
Ga18 0.00215 0.00044 -0.00204
Ga19 0.00636 -0.01138 -0.01584
Ga20 -0.00012 0.00126 -0.00008
Ga21 0.00191 -0.00126 0.00052
Ga22 -0.00078 -0.00148 -0.00126
Ga23 -0.00004 -0.00122 -0.00155
Ga24 -0.00211 0.00123 0.00096
Ga25 0.00049 -0.00289 -0.00162
Ga26 0.00129 -0.00022 -0.00032
Ga27 -0.00117 0.00002 -0.00174
Ga28 -0.00079 -0.00186 -0.00055
Ga29 0.00018 -0.00057 0.00088
Ga30 0.00113 0.00046 0.00030
Ga31 -0.00100 0.00036 0.00032
Ga32 -0.00078 -0.00026 0.00039

Ga6 moved by 0.01500 -0.00003 0.00005
Co1 0.00006 -0.00266 -0.00039
Co2 0.00282 -0.00007 -0.00176
Co3 0.00100 0.00700 0.00452
Co4 0.00013 -0.00060 -0.00066
Zn1 -0.00163 0.00058 -0.00249
Zn2 -0.00088 -0.00223 0.00039
Zn3 0.01039 0.00212 0.00137
Zn4 -0.00096 0.00106 0.00142
Zn5 0.00127 0.00090 0.00099
Zn6 -0.00138 -0.00025 0.00119
Zn7 0.00035 -0.00051 0.00093
Zn8 -0.00155 0.00221 -0.00187
Zn9 -0.00117 0.00077 0.00199
Zn10 -0.00011 0.00255 0.00047
Zn11 0.00009 -0.00063 -0.00027
Zn12 0.00176 0.00001 -0.00063
Ga1 -0.00012 -0.00124 -0.00008
Ga2 0.00263 0.00020 0.00213
Ga3 0.00461 -0.00023 -0.00114
Ga4 0.00099 0.00107 -0.00054
Ga5 0.00003 0.00173 -0.00122
Ga6 -0.06626 0.01500 -0.00622
Ga7 0.00127 0.00108 -0.00015
Ga8 -0.00179 -0.00137 -0.00082
Ga9 0.01012 -0.02892 0.00203
Ga10 0.00544 0.00304 0.02203
Ga11 0.00106 0.00056 -0.00084
Ga12 0.00010 0.00191 -0.00118
Ga13 -0.00025 -0.00065 0.00068
Ga14 -0.00086 -0.00006 0.00594
Ga15 0.00072 0.00839 -0.00317
Ga16 -0.00091 0.00071 0.00035
Ga17 -0.00084 -0.00024 -0.00063
Ga18 0.00210 0.00020 -0.00147
Ga19 -0.00312 0.00013 -0.00022
Ga20 -0.00010 0.00090 -0.00045
Ga21 0.00093 -0.00073 0.00061
Ga22 -0.00106 -0.00204 -0.00082
Ga23 0.01778 0.00628 -0.00131
Ga24 0.00014 0.00116 0.00174
Ga25 0.00042 -0.00336 -0.00159
Ga26 0.01878 -0.01398 -0.02020
Ga27 -0.00085 0.00020 -0.00101
Ga28 -0.00119 -0.00141 0.00052
Ga29 0.00049 0.00027 -0.00017
Ga30 0.00094 0.00102 0.00083
Ga31 -0.00086 0.00054 0.00042
Ga32 -0.00052 -0.00043 0.00071

Ga6 moved by -0.01500 0.00003 -0.00005
Co1 -0.00084 0.00091 0.00118
Co2 0.00197 -0.00006 -0.00045
Co3 -0.00134 -0.00369 -0.00291
Co4 -0.00020 -0.00089 0.00042
Zn1 -0.00199 0.00079 -0.00190
Zn2 -0.00119 0.00036 0.00231
Zn3 -0.01196 -0.00018 0.00063
Zn4 -0.00145 0.00056 0.00163
Zn5 0.00061 0.00040 0.00056
Zn6 -0.00148 -0.00040 0.00082
Zn7 0.00031 -0.00077 0.00065
Zn8 -0.00194 0.00200 -0.00111
Zn9 -0.00254 -0.00152 0.00225
Zn10 0.00048 0.00209 0.00067
Zn11 -0.00133 0.00140 0.00131
Zn12 0.00187 -0.00022 -0.00052
Ga1 -0.00008 -0.00154 -0.00116
Ga2 0.00272 -0.00113 0.00048
Ga3 -0.00322 0.00046 0.00049
Ga4 0.00106 0.00089 -0.00087
Ga5 0.00059 0.00118 -0.00077
Ga6 0.06305 -0.01577 0.00385
Ga7 0.00029 -0.00256 -0.00086
Ga8 -0.00053 0.00022 0.00093
Ga9 -0.01289 0.02835 -0.00195
Ga10 -0.00588 -0.00716 -0.02230
Ga11 -0.00020 0.00026 -0.00015
Ga12 -0.00046 0.00236 -0.00073
Ga13 0.00044 -0.00145 -0.00028
Ga14 0.00063 -0.00100 -0.00509
Ga15 0.00122 -0.00631 0.00569
Ga16 -0.00128 0.00184 -0.00020
Ga17 -0.00017 0.00057 -0.00059
Ga18 0.00110 0.00015 -0.00133
Ga19 0.00689 -0.00240 0.00189
Ga20 0.00011 0.00135 -0.00013
Ga21 0.00153 -0.00072 0.00030
Ga22 0.00023 -0.00044 -0.00178
Ga23 -0.01539 -0.00850 0.00156
Ga24 0.00026 0.00252 0.00052
Ga25 0.00056 -0.00331 -0.00171
Ga26 -0.01781 0.01384 0.02173
Ga27 -0.00099 -0.00027 -0.00207
Ga28 -0.00059 -0.00188 -0.00168
Ga29 -0.00026 -0.00046 0.00045
Ga30 0.00008 0.00011 0.00050
Ga31 0.00006 -0.00030 -0.00071
Ga32 -0.00006 0.00034 0.00044

Ga6 moved by 0.00063 0.01499 -0.00011
Co1 0.00385 0.00161 -0.00016
Co2 0.00230 -0.00018 -0.00136
Co3 0.00683 0.04867 0.02093
Co4 0.00020 0.00019 -0.00163
Zn1 -0.00157 0.00066 -0.00219
Zn2 -0.00150 -0.00152 0.00100
Zn3 0.00021 0.00229 0.00105
Zn4 -0.00082 0.00096 0.00133
Zn5 0.00136 0.00133 0.00136
Zn6 -0.00146 0.00012 0.00185
Zn7 -0.00003 -0.00109 0.00158
Zn8 -0.00134 0.00298 -0.00119
Zn9 -0.00125 0.00102 0.00090
Zn10 0.00043 0.00229 0.00057
Zn11 -0.00286 0.00391 0.00028
Zn12 0.00220 -0.00030 -0.00108
Ga1 -0.00022 -0.00163 -0.00029
Ga2 0.00260 -0.00028 0.00068
Ga3 0.00127 0.00001 -0.00039
Ga4 0.00132 0.00119 -0.00026
Ga5 0.00054 0.00152 -0.00183
Ga6 0.00936 -0.14498 -0.02830
Ga7 0.00090 0.00052 -0.00037
Ga8 -0.00048 0.00140 0.00183
Ga9 -0.03387 0.04859 -0.00340
Ga10 0.00385 -0.00100 0.01272
Ga11 0.00080 -0.00067 0.00024
Ga12 -0.00002 0.00234 -0.00060
Ga13 0.00012 -0.00080 0.00002
Ga14 0.00229 -0.00109 0.00718
Ga15 0.01098 0.01093 -0.00959
Ga16 -0.00232 0.00093 0.00002
Ga17 -0.00160 0.00013 -0.00087
Ga18 0.00178 -0.00017 -0.00114
Ga19 -0.00131 0.01467 -0.01414
Ga20 -0.00054 0.00131 -0.00014
Ga21 0.00116 -0.00105 0.00062
Ga22 -0.00088 -0.00111 -0.00145
Ga23 0.01267 0.00229 -0.00039
Ga24 0.00006 0.00139 0.00161
Ga25 0.00109 -0.00314 -0.00150
Ga26 -0.01619 0.00108 0.01453
Ga27 -0.00077 0.00075 -0.00146
Ga28 0.00042 -0.00076 -0.00088
Ga29 0.00050 -0.00033 0.00041
Ga30 0.00284 0.00267 0.00148
Ga31 -0.00228 0.00248 0.00216
Ga32 -0.00060 -0.00011 0.00027

Ga6 moved by -0.00063 -0.01499 0.00011
Co1 -0.00471 -0.00342 0.00095
Co2 0.00250 0.00005 -0.00082
Co3 -0.00635 -0.04201 -0.01760
Co4 -0.00027 -0.00165 0.00134
Zn1 -0.00206 0.00071 -0.00219
Zn2 -0.00056 -0.00037 0.00169
Zn3 -0.00119 -0.00010 0.00098
Zn4 -0.00159 0.00067 0.00173
Zn5 0.00053 -0.00002 0.00020
Zn6 -0.00139 -0.00079 0.00016
Zn7 0.00068 -0.00018 0.00000
Zn8 -0.00215 0.00120 -0.00178
Zn9 -0.00248 -0.00174 0.00333
Zn10 -0.00003 0.00235 0.00058
Zn11 0.00160 -0.00308 0.00076
Zn12 0.00143 0.00009 -0.00006
Ga1 0.00003 -0.00115 -0.00095
Ga2 0.00275 -0.00064 0.00194
Ga3 0.00021 0.00022 -0.00013
Ga4 0.00072 0.00074 -0.00114
Ga5 0.00010 0.00139 -0.00015
Ga6 -0.01570 0.14254 0.02425
Ga7 0.00064 -0.00203 -0.00063
Ga8 -0.00184 -0.00256 -0.00175
Ga9 0.03306 -0.05091 0.00368
Ga10 -0.00425 -0.00281 -0.01233
Ga11 0.00007 0.00149 -0.00124
Ga12 -0.00034 0.00192 -0.00134
Ga13 0.00007 -0.00129 0.00038
Ga14 -0.00249 0.00000 -0.00631
Ga15 -0.00947 -0.00903 0.01247
Ga16 0.00016 0.00162 0.00009
Ga17 0.00059 0.00018 -0.00037
Ga18 0.00141 0.00052 -0.00167
Ga19 0.00500 -0.01612 0.01507
Ga20 0.00054 0.00094 -0.00043
Ga21 0.00131 -0.00038 0.00029
Ga22 0.00005 -0.00137 -0.00113
Ga23 -0.01051 -0.00502 0.00063
Ga24 0.00033 0.00230 0.00065
Ga25 -0.00010 -0.00353 -0.00181
Ga26 0.01749 -0.00192 -0.01369
Ga27 -0.00109 -0.00084 -0.00162
Ga28 -0.00219 -0.00254 -0.00025
Ga29 -0.00027 0.00016 -0.00015
Ga30 -0.00175 -0.00147 -0.00011
Ga31 0.00146 -0.00215 -0.00239
Ga32 0.00003 0.00001 0.00088

Ga6 moved by 0.00144 0.00513 0.01402
Co1 0.00252 0.00050 0.00068
Co2 0.00173 0.00038 -0.00230
Co3 0.00723 0.03477 0.01627
Co4 -0.00026 0.00041 -0.00063
Zn1 -0.00231 0.00094 -0.00313
Zn2 -0.00151 -0.00245 0.00042
Zn3 0.00144 0.00257 -0.00181
Zn4 -0.00107 0.00047 0.00161
Zn5 0.00138 0.00128 0.00027
Zn6 -0.00158 -0.00021 0.00137
Zn7 0.00038 -0.00021 0.00084
Zn8 -0.00171 0.00222 -0.00140
Zn9 -0.00160 0.00090 0.00172
Zn10 0.00055 0.00238 0.00044
Zn11 -0.00215 0.00140 -0.00007
Zn12 0.00192 -0.00019 -0.00074
Ga1 -0.00033 -0.00117 -0.00082
Ga2 0.00313 -0.00048 0.00126
Ga3 0.00062 0.00037 0.00032
Ga4 0.00154 0.00169 0.00030
Ga5 -0.00203 0.00040 0.00305
Ga6 -0.00651 -0.07476 -0.09092
Ga7 0.00126 0.00019 -0.00048
Ga8 -0.00169 0.00258 0.00194
Ga9 -0.01018 0.01286 -0.00495
Ga10 0.02203 0.00981 0.04376
Ga11 0.00025 0.00057 -0.00002
Ga12 -0.00001 0.00224 -0.00071
Ga13 0.00025 -0.00141 0.00038
Ga14 0.00593 0.00162 0.01295
Ga15 -0.00085 -0.00319 0.00434
Ga16 -0.00135 0.00115 0.00022
Ga17 -0.00144 0.00033 0.00005
Ga18 0.00153 0.00028 -0.00148
Ga19 0.00029 -0.00753 -0.00065
Ga20 -0.00013 0.00140 -0.00026
Ga21 0.00151 -0.00118 0.00028
Ga22 -0.00035 -0.00138 -0.00146
Ga23 0.00762 0.00105 -0.00303
Ga24 0.00104 0.00132 0.00148
Ga25 0.00076 -0.00313 -0.00128
Ga26 -0.02692 0.01072 0.01818
Ga27 -0.00117 -0.00115 -0.00010
Ga28 0.00023 -0.00073 -0.00145
Ga29 0.00010 -0.00072 0.00069
Ga30 0.00206 0.00211 0.00168
Ga31 -0.00180 0.00141 0.00239
Ga32 -0.00038 -0.00044 0.00078

Ga6 moved by -0.00144 -0.00513 -0.01402
Co1 -0.00335 -0.00219 0.00011
Co2 0.00307 -0.00051 0.00009
Co3 -0.00709 -0.02947 -0.01422
Co4 0.00019 -0.00189 0.00040
Zn1 -0.00131 0.00041 -0.00125
Zn2 -0.00055 0.00059 0.00227
Zn3 -0.00240 -0.00035 0.00383
Zn4 -0.00133 0.00117 0.00143
Zn5 0.00050 0.00002 0.00126
Zn6 -0.00128 -0.00045 0.00062
Zn7 0.00028 -0.00107 0.00074
Zn8 -0.00178 0.00197 -0.00157
Zn9 -0.00213 -0.00161 0.00252
Zn10 -0.00015 0.00225 0.00069
Zn11 0.00093 -0.00062 0.00112
Zn12 0.00170 -0.00002 -0.00042
Ga1 0.00012 -0.00161 -0.00043
Ga2 0.00222 -0.00044 0.00133
Ga3 0.00085 -0.00016 -0.00087
Ga4 0.00052 0.00024 -0.00172
Ga5 0.00267 0.00253 -0.00506
Ga6 0.00452 0.07128 0.09054
Ga7 0.00031 -0.00165 -0.00053
Ga8 -0.00065 -0.00374 -0.00185
Ga9 0.00740 -0.01238 0.00513
Ga10 -0.02418 -0.01443 -0.04633
Ga11 0.00060 0.00026 -0.00097
Ga12 -0.00035 0.00203 -0.00121
Ga13 -0.00006 -0.00068 0.00003
Ga14 -0.00587 -0.00259 -0.01158
Ga15 0.00273 0.00549 -0.00203
Ga16 -0.00082 0.00142 -0.00007
Ga17 0.00040 -0.00001 -0.00128
Ga18 0.00168 0.00008 -0.00132
Ga19 0.00350 0.00539 0.00232
Ga20 0.00015 0.00085 -0.00033
Ga21 0.00095 -0.00025 0.00062
Ga22 -0.00048 -0.00109 -0.00114
Ga23 -0.00577 -0.00379 0.00320
Ga24 -0.00065 0.00237 0.00076
Ga25 0.00021 -0.00354 -0.00203
Ga26 0.02747 -0.01109 -0.01712
Ga27 -0.00066 0.00106 -0.00296
Ga28 -0.00203 -0.00255 0.00030
Ga29 0.00013 0.00053 -0.00040
Ga30 -0.00101 -0.00095 -0.00032
Ga31 0.00098 -0.00112 -0.00264
Ga32 -0.00020 0.00033 0.00037

Ga7 moved by 0.01500 -0.00003 0.00005
Co1 0.02842 -0.01241 -0.01085
Co2 0.00268 -0.00055 -0.00079
Co3 0.00030 0.00154 0.00003
Co4 0.00052 -0.00035 0.00078
Zn1 -0.00184 0.00042 -0.00235
Zn2 -0.00155 -0.00186 0.00167
Zn3 0.00023 -0.00178 0.00095
Zn4 -0.00156 0.00094 0.00140
Zn5 0.00133 0.00103 0.00070
Zn6 -0.00137 -0.00081 0.00125
Zn7 0.00044 -0.00039 0.00104
Zn8 -0.00281 -0.00077 -0.00585
Zn9 0.00597 -0.02410 0.00244
Zn10 0.00050 0.00244 0.00051
Zn11 -0.00024 0.00079 0.00039
Zn12 0.00202 0.00041 -0.00013
Ga1 0.00052 -0.00137 -0.00095
Ga2 0.01430 -0.00368 0.01071
Ga3 0.00097 0.00004 -0.00027
Ga4 -0.00040 0.00019 0.00099
Ga5 0.00069 0.00143 -0.00150
Ga6 -0.00159 -0.00063 -0.00054
Ga7 -0.09578 0.03004 0.00931
Ga8 0.00066 0.00296 -0.00888
Ga9 0.00845 0.00687 0.00237
Ga10 -0.00006 -0.00215 0.00002
Ga11 0.01893 -0.00238 0.01312
Ga12 -0.00002 0.00167 -0.00119
Ga13 0.00033 -0.00090 -0.00017
Ga14 0.00004 0.00001 0.00094
Ga15 -0.00555 -0.00233 -0.00132
Ga16 -0.00083 -0.00070 -0.00194
Ga17 -0.00030 0.00011 -0.00071
Ga18 0.00181 0.00037 -0.00190
Ga19 0.00168 -0.00141 0.00092
Ga20 0.00006 0.00059 -0.00009
Ga21 0.00192 0.00061 0.00065
Ga22 0.01624 0.01055 -0.00084
Ga23 0.00139 -0.00139 0.00009
Ga24 0.00022 0.00206 0.00138
Ga25 0.00301 -0.00569 -0.00330
Ga26 0.00081 0.00015 0.00015
Ga27 -0.00037 0.00072 -0.00158
Ga28 -0.00082 -0.00189 -0.00084
Ga29 0.00132 0.00175 -0.00671
Ga30 0.00039 0.00117 0.00006
Ga31 -0.00092 -0.00074 0.00018
Ga32 -0.00015 -0.00060 0.00066

Ga7 moved by -0.01500 0.00003 -0.00005
Co1 -0.03113 0.01175 0.01282
Co2 0.00211 0.00042 -0.00141
Co3 -0.00040 0.00199 0.00166
Co4 -0.00060 -0.00113 -0.00104
Zn1 -0.00179 0.00093 -0.00202
Zn2 -0.00050 0.00001 0.00107
Zn3 -0.00120 0.00396 0.00107
Zn4 -0.00086 0.00068 0.00166
Zn5 0.00056 0.00028 0.00086
Zn6 -0.00149 0.00018 0.00075
Zn7 0.00023 -0.00089 0.00055
Zn8 -0.00076 0.00505 0.00302
Zn9 -0.00970 0.02283 0.00178
Zn10 -0.00010 0.00220 0.00062
Zn11 -0.00098 0.00000 0.00066
Zn12 0.00161 -0.00063 -0.00103
Ga1 -0.00073 -0.00142 -0.00029
Ga2 -0.00931 0.00298 -0.00849
Ga3 0.00050 0.00016 -0.00030
Ga4 0.00245 0.00172 -0.00240
Ga5 -0.00004 0.00147 -0.00049
Ga6 -0.00256 -0.00085 -0.00138
Ga7 0.09906 -0.03194 -0.01185
Ga8 -0.00289 -0.00404 0.00870
Ga9 -0.01077 -0.00627 -0.00227
Ga10 -0.00044 -0.00186 0.00021
Ga11 -0.01725 0.00310 -0.01332
Ga12 -0.00035 0.00261 -0.00073
Ga13 -0.00013 -0.00119 0.00057
Ga14 -0.00023 -0.00104 -0.00008
Ga15 0.00743 0.00443 0.00361
Ga16 -0.00136 0.00327 0.00210
Ga17 -0.00071 0.00020 -0.00052
Ga18 0.00139 -0.00002 -0.00090
Ga19 0.00208 -0.00072 0.00067
Ga20 -0.00005 0.00167 -0.00049
Ga21 0.00054 -0.00204 0.00025
Ga22 -0.01772 -0.01359 -0.00170
Ga23 0.00048 -0.00132 0.00016
Ga24 0.00017 0.00161 0.00087
Ga25 -0.00203 -0.00099 -0.00002
Ga26 0.00067 -0.00090 0.00052
Ga27 -0.00147 -0.00081 -0.00151
Ga28 -0.00094 -0.00140 -0.00031
Ga29 -0.00109 -0.00194 0.00702
Ga30 0.00066 -0.00003 0.00129
Ga31 0.00012 0.00099 -0.00046
Ga32 -0.00043 0.00052 0.00048

Ga7 moved by 0.00063 0.01499 -0.00011
Co1 -0.01317 0.00562 0.00298
Co2 0.00258 0.00041 -0.00133
Co3 -0.00024 0.00199 0.00145
Co4 -0.00031 -0.00066 0.00048
Zn1 -0.00200 0.00029 -0.00197
Zn2 -0.00125 -0.00066 0.00098
Zn3 -0.00137 0.00483 0.00069
Zn4 -0.00114 0.00086 0.00184
Zn5 0.00124 0.00098 0.00052
Zn6 -0.00115 -0.00020 0.00093
Zn7 0.00052 -0.00103 0.00073
Zn8 -0.00355 0.00500 0.01216
Zn9 -0.02166 0.03679 -0.00025
Zn10 0.00024 0.00214 0.00059
Zn11 -0.00008 0.00244 -0.00047
Zn12 0.00211 0.00005 -0.00080
Ga1 0.00031 -0.00128 -0.00131
Ga2 -0.00147 -0.00259 -0.00192
Ga3 0.00070 0.00006 -0.00037
Ga4 0.00052 0.00150 0.00022
Ga5 0.00054 0.00163 -0.00138
Ga6 -0.00022 0.00050 -0.00059
Ga7 0.02676 -0.09137 -0.02408
Ga8 0.00120 0.00168 -0.00779
Ga9 0.00432 0.00913 0.00146
Ga10 0.00005 -0.00128 -0.00068
Ga11 -0.00152 -0.00324 -0.00270
Ga12 -0.00043 0.00195 -0.00111
Ga13 -0.00018 -0.00067 0.00042
Ga14 0.00009 -0.00007 0.00008
Ga15 0.00103 0.02546 0.02321
Ga16 -0.00122 0.00211 0.00099
Ga17 -0.00038 -0.00013 -0.00076
Ga18 0.00139 0.00047 -0.00062
Ga19 0.00138 -0.00040 0.00101
Ga20 -0.00030 0.00105 -0.00057
Ga21 0.00116 -0.00068 0.00046
Ga22 0.00949 0.00233 -0.00109
Ga23 0.00114 -0.00031 0.00009
Ga24 0.00010 0.00127 0.00143
Ga25 -0.00113 -0.00280 -0.00024
Ga26 0.00063 -0.00059 0.00024
Ga27 -0.00168 -0.00024 -0.00236
Ga28 -0.00114 -0.00116 -0.00070
Ga29 -0.00060 -0.00221 -0.00096
Ga30 -0.00047 0.00042 0.00092
Ga31 -0.00030 0.00036 -0.00044
Ga32 -0.00058 0.00027 0.00061

Ga7 moved by -0.00063 -0.01499 0.00011
Co1 0.01215 -0.00741 -0.00212
Co2 0.00221 -0.00055 -0.00087
Co3 0.00017 0.00147 0.00027
Co4 0.00024 -0.00083 -0.00075
Zn1 -0.00163 0.00107 -0.00241
Zn2 -0.00081 -0.00120 0.00173
Zn3 0.00040 -0.00261 0.00131
Zn4 -0.00128 0.00077 0.00122
Zn5 0.00064 0.00033 0.00104
Zn6 -0.00170 -0.00045 0.00108
Zn7 0.00013 -0.00023 0.00086
Zn8 0.00012 -0.00087 -0.01552
Zn9 0.01928 -0.03953 0.00455
Zn10 0.00015 0.00249 0.00053
Zn11 -0.00111 -0.00165 0.00151
Zn12 0.00152 -0.00026 -0.00034
Ga1 -0.00051 -0.00150 0.00006
Ga2 0.00684 0.00161 0.00455
Ga3 0.00077 0.00015 -0.00019
Ga4 0.00152 0.00044 -0.00163
Ga5 0.00010 0.00128 -0.00063
Ga6 -0.00390 -0.00191 -0.00134
Ga7 -0.02664 0.09098 0.02261
Ga8 -0.00344 -0.00290 0.00771
Ga9 -0.00662 -0.00870 -0.00140
Ga10 -0.00056 -0.00269 0.00089
Ga11 0.00230 0.00407 0.00164
Ga12 0.00006 0.00232 -0.00081
Ga13 0.00038 -0.00142 -0.00002
Ga14 -0.00028 -0.00097 0.00078
Ga15 0.00073 -0.02226 -0.01977
Ga16 -0.00095 0.00044 -0.00086
Ga17 -0.00064 0.00045 -0.00046
Ga18 0.00180 -0.00012 -0.00219
Ga19 0.00239 -0.00176 0.00058
Ga20 0.00031 0.00120 -0.00002
Ga21 0.00132 -0.00074 0.00044
Ga22 -0.01052 -0.00480 -0.00151
Ga23 0.00070 -0.00240 0.00016
Ga24 0.00030 0.00241 0.00081
Ga25 0.00212 -0.00385 -0.00307
Ga26 0.00086 -0.00017 0.00043
Ga27 -0.00018 0.00017 -0.00073
Ga28 -0.00063 -0.00213 -0.00045
Ga29 0.00086 0.00204 0.00118
Ga30 0.00150 0.00070 0.00043
Ga31 -0.00049 -0.00011 0.00016
Ga32 0.00001 -0.00037 0.00055

Ga7 moved by 0.00144 0.00513 0.01402
Co1 -0.01473 0.00240 0.00784
Co2 0.00205 0.00067 -0.00135
Co3 -0.00061 0.00154 0.00165
Co4 0.00051 -0.00092 -0.00050
Zn1 -0.00206 0.00076 -0.00228
Zn2 -0.00027 -0.00230 0.00341
Zn3 -0.00092 0.00241 0.00039
Zn4 -0.00139 0.00111 0.00210
Zn5 0.00098 0.00062 0.00076
Zn6 -0.00072 -0.00019 0.00010
Zn7 0.00057 -0.00060 0.00041
Zn8 -0.00488 0.01466 0.02060
Zn9 -0.00948 0.01120 -0.00361
Zn10 0.00039 0.00209 0.00050
Zn11 -0.00044 0.00145 -0.00008
Zn12 0.00186 0.00005 -0.00102
Ga1 -0.00050 -0.00160 -0.00011
Ga2 0.00772 -0.00339 0.00265
Ga3 0.00067 0.00011 -0.00037
Ga4 0.00141 0.00120 -0.00083
Ga5 0.00056 0.00108 -0.00132
Ga6 -0.00107 -0.00021 -0.00085
Ga7 0.01182 -0.05254 -0.07308
Ga8 -0.00672 -0.00744 0.00894
Ga9 0.00011 0.00572 -0.00287
Ga10 -0.00008 -0.00184 0.00032
Ga11 0.01317 -0.00442 0.01118
Ga12 -0.00041 0.00181 -0.00119
Ga13 0.00124 -0.00137 0.00169
Ga14 0.00018 -0.00033 0.00069
Ga15 0.00103 0.03087 0.02009
Ga16 -0.00115 0.00280 0.00181
Ga17 -0.00047 0.00023 -0.00085
Ga18 0.00149 0.00056 -0.00057
Ga19 0.00152 -0.00028 0.00121
Ga20 0.00001 0.00085 -0.00088
Ga21 0.00237 0.00003 0.00145
Ga22 0.00241 0.00009 -0.00438
Ga23 0.00084 -0.00111 -0.00002
Ga24 0.00024 0.00107 0.00135
Ga25 -0.00164 -0.00285 0.00072
Ga26 0.00053 -0.00044 0.00071
Ga27 -0.00184 0.00044 -0.00209
Ga28 -0.00088 -0.00139 -0.00042
Ga29 -0.00279 -0.00372 0.00675
Ga30 0.00028 0.00116 0.00078
Ga31 -0.00028 -0.00006 -0.00005
Ga32 -0.00063 -0.00001 0.00060

Ga7 moved by -0.00144 -0.00513 -0.01402
Co1 0.01350 -0.00405 -0.00700
Co2 0.00274 -0.00082 -0.00085
Co3 0.00050 0.00198 0.00006
Co4 -0.00059 -0.00057 0.00019
Zn1 -0.00155 0.00059 -0.00210
Zn2 -0.00181 0.00046 -0.00072
Zn3 -0.00003 -0.00023 0.00163
Zn4 -0.00103 0.00051 0.00097
Zn5 0.00090 0.00070 0.00079
Zn6 -0.00214 -0.00045 0.00188
Zn7 0.00008 -0.00068 0.00118
Zn8 0.00172 -0.01143 -0.02509
Zn9 0.00575 -0.01184 0.00799
Zn10 0.00000 0.00254 0.00060
Zn11 -0.00079 -0.00066 0.00113
Zn12 0.00176 -0.00027 -0.00014
Ga1 0.00027 -0.00117 -0.00113
Ga2 -0.00248 0.00254 -0.00003
Ga3 0.00079 0.00010 -0.00019
Ga4 0.00062 0.00071 -0.00057
Ga5 0.00008 0.00182 -0.00068
Ga6 -0.00307 -0.00127 -0.00108
Ga7 -0.01071 0.05044 0.07275
Ga8 0.00471 0.00652 -0.00911
Ga9 -0.00274 -0.00548 0.00278
Ga10 -0.00042 -0.00216 -0.00011
Ga11 -0.01181 0.00508 -0.01200
Ga12 0.00005 0.00246 -0.00073
Ga13 -0.00104 -0.00074 -0.00124
Ga14 -0.00038 -0.00070 0.00016
Ga15 0.00068 -0.02722 -0.01693
Ga16 -0.00101 -0.00024 -0.00168
Ga17 -0.00053 0.00009 -0.00038
Ga18 0.00171 -0.00020 -0.00224
Ga19 0.00224 -0.00188 0.00037
Ga20 0.00002 0.00141 0.00033
Ga21 0.00009 -0.00146 -0.00056
Ga22 -0.00315 -0.00250 0.00179
Ga23 0.00103 -0.00161 0.00027
Ga24 0.00015 0.00261 0.00090
Ga25 0.00261 -0.00382 -0.00405
Ga26 0.00096 -0.00033 -0.00003
Ga27 -0.00002 -0.00048 -0.00096
Ga28 -0.00089 -0.00190 -0.00073
Ga29 0.00294 0.00343 -0.00632
Ga30 0.00074 -0.00002 0.00056
Ga31 -0.00052 0.00030 -0.00023
Ga32 0.00005 -0.00009 0.00055

Ga8 moved by 0.01500 -0.00003 0.00005
Co1 0.00371 -0.00019 0.00285
Co2 0.00189 -0.00076 -0.00036
Co3 -0.00013 0.00174 0.00126
Co4 0.00084 0.00005 -0.00014
Zn1 -0.00164 0.00108 -0.00209
Zn2 0.03028 -0.00690 0.02470
Zn3 -0.00019 -0.00016 0.00085
Zn4 -0.00073 0.00109 0.00166
Zn5 0.00068 0.00044 -0.00185
Zn6 -0.00209 -0.00468 -0.00508
Zn7 0.00024 -0.00035 0.00082
Zn8 0.00001 0.01737 0.00038
Zn9 -0.00181 0.00000 0.00183
Zn10 0.00059 0.00212 0.00037
Zn11 -0.00064 0.00065 0.00064
Zn12 0.00230 -0.00013 0.00011
Ga1 -0.00225 -0.00215 0.00057
Ga2 0.01870 -0.00367 0.00484
Ga3 0.00017 0.00177 -0.00122
Ga4 0.01963 0.01744 -0.02203
Ga5 0.00014 0.00310 -0.00121
Ga6 -0.00269 -0.00004 -0.00170
Ga7 0.00252 0.00141 -0.00745
Ga8 -0.08722 -0.01742 -0.01065
Ga9 0.00279 0.00301 0.01550
Ga10 0.00421 -0.01379 -0.00168
Ga11 0.00151 0.00041 -0.00089
Ga12 0.00015 0.00221 -0.00163
Ga13 -0.00004 -0.00076 0.00066
Ga14 -0.00028 -0.00033 -0.00004
Ga15 0.00098 0.00070 -0.00003
Ga16 -0.00119 0.00116 -0.00027
Ga17 -0.00040 -0.00010 0.00011
Ga18 0.00171 0.00032 -0.00136
Ga19 0.00179 -0.00242 0.00067
Ga20 0.00069 0.00157 0.00118
Ga21 0.00434 0.00088 0.00191
Ga22 -0.00068 -0.00159 -0.00036
Ga23 0.00083 -0.00109 0.00029
Ga24 0.00106 0.00113 0.00077
Ga25 0.00100 -0.00141 -0.00103
Ga26 0.00087 -0.00043 0.00014
Ga27 -0.00068 0.00007 -0.00073
Ga28 -0.00087 -0.00172 -0.00053
Ga29 0.00017 -0.00060 -0.00047
Ga30 0.00052 0.00043 0.00070
Ga31 -0.00041 0.00027 -0.00057
Ga32 -0.00037 0.00029 0.00057

Ga8 moved by -0.01500 0.00003 -0.00005
Co1 -0.00455 -0.00154 -0.00199
Co2 0.00289 0.00062 -0.00184
Co3 0.00002 0.00178 0.00044
Co4 -0.00089 -0.00153 -0.00010
Zn1 -0.00199 0.00028 -0.00229
Zn2 -0.03381 0.00546 -0.02330
Zn3 -0.00074 0.00237 0.00120
Zn4 -0.00169 0.00053 0.00139
Zn5 0.00121 0.00087 0.00341
Zn6 -0.00087 0.00408 0.00711
Zn7 0.00044 -0.00093 0.00075
Zn8 -0.00336 -0.01340 -0.00333
Zn9 -0.00192 -0.00072 0.00239
Zn10 -0.00019 0.00251 0.00074
Zn11 -0.00058 0.00014 0.00041
Zn12 0.00134 -0.00010 -0.00128
Ga1 0.00202 -0.00064 -0.00179
Ga2 -0.01248 0.00261 -0.00193
Ga3 0.00124 -0.00152 0.00065
Ga4 -0.01705 -0.01485 0.01972
Ga5 0.00051 -0.00022 -0.00079
Ga6 -0.00143 -0.00145 -0.00020
Ga7 -0.00101 -0.00294 0.00664
Ga8 0.08517 0.01522 0.01218
Ga9 -0.00564 -0.00270 -0.01524
Ga10 -0.00477 0.01006 0.00186
Ga11 -0.00064 0.00045 -0.00011
Ga12 -0.00051 0.00205 -0.00028
Ga13 0.00022 -0.00131 -0.00026
Ga14 0.00009 -0.00070 0.00090
Ga15 0.00087 0.00159 0.00246
Ga16 -0.00099 0.00138 0.00039
Ga17 -0.00062 0.00042 -0.00135
Ga18 0.00148 0.00002 -0.00145
Ga19 0.00197 0.00028 0.00094
Ga20 -0.00066 0.00069 -0.00180
Ga21 -0.00182 -0.00236 -0.00101
Ga22 -0.00013 -0.00090 -0.00221
Ga23 0.00103 -0.00162 -0.00004
Ga24 -0.00065 0.00256 0.00149
Ga25 -0.00001 -0.00522 -0.00224
Ga26 0.00062 -0.00031 0.00053
Ga27 -0.00116 -0.00016 -0.00235
Ga28 -0.00090 -0.00157 -0.00062
Ga29 0.00006 0.00042 0.00073
Ga30 0.00051 0.00071 0.00063
Ga31 -0.00040 -0.00002 0.00029
Ga32 -0.00019 -0.00039 0.00059

Ga8 moved by 0.00063 0.01499 -0.00011
Co1 -0.00311 -0.00014 -0.00018
Co2 0.00218 -0.00054 -0.00010
Co3 0.00000 0.00227 0.00033
Co4 0.00044 0.00050 -0.00095
Zn1 -0.00131 0.00070 -0.00194
Zn2 -0.00719 -0.00790 -0.00285
Zn3 0.00007 0.00163 0.00138
Zn4 -0.00108 0.00089 0.00114
Zn5 0.00120 0.00053 -0.00033
Zn6 -0.00520 0.00255 0.01334
Zn7 0.00053 -0.00039 0.00082
Zn8 0.01281 0.03643 0.00105
Zn9 -0.00143 0.00191 0.00030
Zn10 0.00011 0.00164 -0.00017
Zn11 -0.00032 0.00053 0.00055
Zn12 0.00191 -0.00012 -0.00021
Ga1 -0.00169 -0.00155 0.00024
Ga2 0.00757 -0.00346 0.00253
Ga3 0.00365 0.00240 0.00033
Ga4 0.01617 0.00738 -0.01367
Ga5 0.00145 0.00387 -0.00137
Ga6 -0.00289 0.00131 0.00173
Ga7 0.00439 0.00152 -0.00937
Ga8 -0.02063 -0.07211 0.00135
Ga9 0.00176 0.00092 0.01199
Ga10 -0.00964 0.01620 0.00187
Ga11 0.00015 0.00017 -0.00054
Ga12 -0.00013 0.00241 -0.00147
Ga13 0.00013 -0.00094 0.00032
Ga14 -0.00026 -0.00045 0.00046
Ga15 0.00156 0.00127 0.00125
Ga16 -0.00103 0.00111 -0.00004
Ga17 -0.00040 -0.00009 -0.00047
Ga18 0.00123 0.00013 -0.00139
Ga19 0.00218 -0.00108 0.00007
Ga20 0.00104 0.00131 0.00063
Ga21 0.00269 -0.00027 0.00099
Ga22 -0.00147 -0.00116 -0.00190
Ga23 0.00110 -0.00197 -0.00050
Ga24 -0.00096 0.00371 0.00058
Ga25 -0.00424 -0.00099 -0.00359
Ga26 0.00076 -0.00018 0.00055
Ga27 -0.00103 -0.00009 -0.00168
Ga28 -0.00138 -0.00171 -0.00077
Ga29 0.00041 0.00006 -0.00049
Ga30 0.00035 0.00101 0.00041
Ga31 -0.00039 0.00066 -0.00063
Ga32 -0.00007 0.00013 0.00040

Ga8 moved by -0.00063 -0.01499 0.00011
Co1 0.00228 -0.00160 0.00094
Co2 0.00262 0.00039 -0.00212
Co3 -0.00010 0.00120 0.00139
Co4 -0.00051 -0.00199 0.00065
Zn1 -0.00230 0.00066 -0.00244
Zn2 0.00528 0.00593 0.00566
Zn3 -0.00100 0.00058 0.00065
Zn4 -0.00134 0.00074 0.00191
Zn5 0.00068 0.00077 0.00191
Zn6 0.00244 -0.00329 -0.01175
Zn7 0.00013 -0.00088 0.00075
Zn8 -0.01729 -0.03430 -0.00418
Zn9 -0.00229 -0.00269 0.00401
Zn10 0.00028 0.00299 0.00130
Zn11 -0.00090 0.00026 0.00051
Zn12 0.00173 -0.00010 -0.00095
Ga1 0.00149 -0.00123 -0.00148
Ga2 -0.00231 0.00255 0.00004
Ga3 -0.00216 -0.00213 -0.00088
Ga4 -0.01381 -0.00553 0.01192
Ga5 -0.00083 -0.00092 -0.00066
Ga6 -0.00125 -0.00279 -0.00362
Ga7 -0.00294 -0.00293 0.00858
Ga8 0.01936 0.07277 -0.00063
Ga9 -0.00443 -0.00091 -0.01189
Ga10 0.00849 -0.01938 -0.00172
Ga11 0.00071 0.00066 -0.00046
Ga12 -0.00023 0.00186 -0.00045
Ga13 0.00007 -0.00115 0.00009
Ga14 0.00008 -0.00058 0.00040
Ga15 0.00030 0.00101 0.00117
Ga16 -0.00114 0.00144 0.00016
Ga17 -0.00061 0.00042 -0.00075
Ga18 0.00197 0.00020 -0.00142
Ga19 0.00156 -0.00106 0.00149
Ga20 -0.00103 0.00094 -0.00121
Ga21 -0.00022 -0.00117 -0.00009
Ga22 0.00065 -0.00134 -0.00070
Ga23 0.00077 -0.00076 0.00074
Ga24 0.00138 0.00000 0.00168
Ga25 0.00531 -0.00573 0.00030
Ga26 0.00072 -0.00056 0.00012
Ga27 -0.00083 0.00000 -0.00141
Ga28 -0.00039 -0.00159 -0.00038
Ga29 -0.00018 -0.00025 0.00077
Ga30 0.00069 0.00012 0.00093
Ga31 -0.00042 -0.00040 0.00035
Ga32 -0.00050 -0.00025 0.00075

Ga8 moved by 0.00144 0.00513 0.01402
Co1 0.00021 -0.00102 0.00274
Co2 0.00319 0.00024 -0.00113
Co3 0.00025 0.00196 0.00120
Co4 -0.00022 -0.00108 -0.00093
Zn1 -0.00181 0.00021 -0.00210
Zn2 0.02072 -0.00696 0.01114
Zn3 -0.00031 0.00121 0.00162
Zn4 -0.00166 0.00064 0.00127
Zn5 0.00129 0.00045 0.00364
Zn6 -0.00544 0.01112 0.01809
Zn7 0.00006 -0.00064 0.00074
Zn8 0.00451 0.01661 -0.00413
Zn9 -0.00218 -0.00083 0.00295
Zn10 0.00030 0.00189 0.00065
Zn11 -0.00021 0.00000 0.00037
Zn12 0.00268 0.00023 0.00001
Ga1 0.00149 -0.00048 -0.00150
Ga2 0.00849 -0.00134 0.00246
Ga3 0.00129 0.00013 0.00041
Ga4 -0.01351 -0.00886 0.00441
Ga5 0.00020 0.00200 -0.00076
Ga6 -0.00324 0.00175 0.00125
Ga7 -0.00624 -0.00675 0.00835
Ga8 -0.02581 -0.02581 -0.08853
Ga9 0.01503 0.01178 0.03817
Ga10 -0.00272 0.00139 -0.00096
Ga11 0.00004 0.00027 0.00100
Ga12 -0.00083 0.00180 -0.00093
Ga13 0.00098 -0.00090 0.00000
Ga14 -0.00018 -0.00006 0.00077
Ga15 0.00129 0.00151 0.00292
Ga16 -0.00075 0.00086 -0.00052
Ga17 0.00010 -0.00043 -0.00066
Ga18 0.00149 -0.00029 -0.00140
Ga19 0.00183 -0.00113 0.00066
Ga20 0.00071 0.00091 0.00161
Ga21 0.00335 0.00044 0.00049
Ga22 -0.00030 -0.00104 -0.00156
Ga23 0.00080 -0.00141 0.00011
Ga24 -0.00024 0.00249 0.00093
Ga25 -0.00270 -0.00035 -0.00341
Ga26 0.00073 0.00001 0.00081
Ga27 -0.00100 -0.00011 -0.00147
Ga28 -0.00145 -0.00151 -0.00024
Ga29 -0.00051 0.00052 0.00001
Ga30 0.00069 0.00071 0.00107
Ga31 -0.00030 -0.00027 0.00010
Ga32 -0.00015 0.00013 0.00031

Ga8 moved by -0.00144 -0.00513 -0.01402
Co1 -0.00104 -0.00071 -0.00191
Co2 0.00163 -0.00039 -0.00109
Co3 -0.00036 0.00152 0.00050
Co4 0.00014 -0.00043 0.00058
Zn1 -0.00182 0.00114 -0.00227
Zn2 -0.02338 0.00534 -0.00850
Zn3 -0.00063 0.00098 0.00042
Zn4 -0.00077 0.00097 0.00179
Zn5 0.00058 0.00085 -0.00207
Zn6 0.00298 -0.01255 -0.01708
Zn7 0.00060 -0.00065 0.00085
Zn8 -0.00806 -0.01261 0.00135
Zn9 -0.00155 0.00011 0.00130
Zn10 0.00010 0.00274 0.00048
Zn11 -0.00101 0.00079 0.00068
Zn12 0.00094 -0.00045 -0.00115
Ga1 -0.00167 -0.00228 0.00025
Ga2 -0.00312 0.00041 0.00006
Ga3 0.00017 0.00007 -0.00097
Ga4 0.01565 0.01089 -0.00566
Ga5 0.00044 0.00091 -0.00124
Ga6 -0.00093 -0.00320 -0.00316
Ga7 0.00753 0.00503 -0.00915
Ga8 0.02282 0.02500 0.08692
Ga9 -0.01656 -0.01086 -0.03576
Ga10 0.00223 -0.00545 0.00108
Ga11 0.00082 0.00053 -0.00195
Ga12 0.00047 0.00248 -0.00097
Ga13 -0.00079 -0.00119 0.00042
Ga14 0.00000 -0.00099 0.00010
Ga15 0.00053 0.00078 -0.00046
Ga16 -0.00144 0.00169 0.00062
Ga17 -0.00112 0.00077 -0.00058
Ga18 0.00173 0.00065 -0.00140
Ga19 0.00193 -0.00101 0.00092
Ga20 -0.00068 0.00135 -0.00220
Ga21 -0.00090 -0.00187 0.00045
Ga22 -0.00052 -0.00143 -0.00105
Ga23 0.00107 -0.00131 0.00015
Ga24 0.00063 0.00120 0.00132
Ga25 0.00366 -0.00630 0.00010
Ga26 0.00075 -0.00074 -0.00015
Ga27 -0.00084 0.00002 -0.00160
Ga28 -0.00035 -0.00180 -0.00090
Ga29 0.00074 -0.00069 0.00025
Ga30 0.00033 0.00042 0.00027
Ga31 -0.00050 0.00053 -0.00038
Ga32 -0.00043 -0.00024 0.00082

Ga9 moved by 0.01500 -0.00003 0.00005
Co1 0.03636 -0.01327 0.01429
Co2 0.00279 0.00008 -0.00196
Co3 -0.00003 0.00155 0.00116
Co4 -0.00004 -0.00109 -0.00088
Zn1 -0.00161 0.00070 -0.00197
Zn2 -0.00231 -0.00060 0.00185
Zn3 0.01481 0.01176 -0.00032
Zn4 -0.00119 0.00084 0.00151
Zn5 0.00060 -0.00005 0.00061
Zn6 -0.00139 -0.00033 0.00123
Zn7 -0.00004 -0.00066 0.00058
Zn8 -0.00078 0.00254 -0.00088
Zn9 -0.00180 -0.00085 0.00162
Zn10 0.00003 0.00198 0.00047
Zn11 0.00005 0.00067 0.00044
Zn12 0.00177 -0.00053 -0.00097
Ga1 -0.00011 -0.00136 -0.00060
Ga2 0.01327 -0.01310 -0.01741
Ga3 0.00164 0.00044 -0.00101
Ga4 0.00119 0.00128 -0.00208
Ga5 0.00053 0.00172 -0.00082
Ga6 0.00945 -0.03443 0.00085
Ga7 0.01024 0.00412 -0.00184
Ga8 0.00312 0.00247 0.01542
Ga9 -0.10956 0.04385 -0.01235
Ga10 0.00054 -0.00316 0.00182
Ga11 -0.00626 -0.00061 -0.00017
Ga12 -0.00012 0.00215 -0.00075
Ga13 0.00134 -0.00103 0.00045
Ga14 -0.00032 -0.00119 -0.00001
Ga15 0.01920 0.00034 -0.00804
Ga16 0.00045 0.00367 0.01020
Ga17 -0.00016 0.00025 -0.00051
Ga18 0.00167 -0.00014 -0.00103
Ga19 0.00189 -0.00108 0.00042
Ga20 0.00018 0.00166 -0.00011
Ga21 0.00131 -0.00085 0.00084
Ga22 0.00149 -0.00364 -0.00273
Ga23 0.00119 -0.00076 0.00010
Ga24 0.00020 0.00189 0.00099
Ga25 0.00025 -0.00297 -0.00172
Ga26 0.00063 -0.00004 0.00147
Ga27 -0.00015 -0.00056 -0.00231
Ga28 -0.00082 -0.00153 -0.00032
Ga29 0.00027 -0.00218 0.00291
Ga30 0.00090 0.00113 0.00134
Ga31 -0.00024 0.00046 -0.00012
Ga32 -0.00042 0.00049 0.00034

Ga9 moved by -0.01500 0.00003 -0.00005
Co1 -0.03517 0.01030 -0.01246
Co2 0.00199 -0.00022 -0.00024
Co3 -0.00007 0.00191 0.00053
Co4 -0.00003 -0.00040 0.00059
Zn1 -0.00201 0.00067 -0.00242
Zn2 0.00022 -0.00126 0.00085
Zn3 -0.01510 -0.00906 0.00227
Zn4 -0.00122 0.00078 0.00155
Zn5 0.00128 0.00136 0.00096
Zn6 -0.00147 -0.00033 0.00076
Zn7 0.00071 -0.00061 0.00101
Zn8 -0.00270 0.00163 -0.00210
Zn9 -0.00193 0.00013 0.00262
Zn10 0.00037 0.00267 0.00066
Zn11 -0.00127 0.00012 0.00062
Zn12 0.00186 0.00031 -0.00019
Ga1 -0.00008 -0.00141 -0.00065
Ga2 -0.00755 0.01178 0.01939
Ga3 -0.00016 -0.00023 0.00046
Ga4 0.00083 0.00064 0.00069
Ga5 0.00010 0.00118 -0.00117
Ga6 -0.01355 0.03366 -0.00282
Ga7 -0.00900 -0.00598 0.00082
Ga8 -0.00532 -0.00366 -0.01546
Ga9 0.10475 -0.04296 0.01161
Ga10 -0.00103 -0.00084 -0.00163
Ga11 0.00716 0.00161 -0.00095
Ga12 -0.00024 0.00212 -0.00117
Ga13 -0.00114 -0.00106 -0.00005
Ga14 0.00013 0.00015 0.00087
Ga15 -0.01808 0.00204 0.01110
Ga16 -0.00264 -0.00113 -0.00997
Ga17 -0.00087 0.00006 -0.00072
Ga18 0.00153 0.00049 -0.00177
Ga19 0.00186 -0.00106 0.00116
Ga20 -0.00017 0.00060 -0.00046
Ga21 0.00116 -0.00056 0.00010
Ga22 -0.00229 0.00119 0.00013
Ga23 0.00065 -0.00194 0.00015
Ga24 0.00019 0.00177 0.00124
Ga25 0.00073 -0.00369 -0.00158
Ga26 0.00084 -0.00069 -0.00079
Ga27 -0.00171 0.00047 -0.00077
Ga28 -0.00095 -0.00177 -0.00084
Ga29 -0.00001 0.00196 -0.00259
Ga30 0.00014 0.00002 0.00001
Ga31 -0.00056 -0.00021 -0.00015
Ga32 -0.00015 -0.00059 0.00082

Ga9 moved by 0.00063 0.01499 -0.00011
Co1 -0.01915 0.00826 -0.00485
Co2 0.00189 -0.00037 -0.00158
Co3 -0.00004 0.00247 -0.00001
Co4 0.00042 0.00002 0.00057
Zn1 -0.00182 0.00077 -0.00257
Zn2 -0.00113 -0.00071 0.00046
Zn3 0.00827 0.00403 0.00045
Zn4 -0.00114 0.00075 0.00165
Zn5 0.00076 0.00066 0.00105
Zn6 -0.00167 -0.00024 0.00071
Zn7 0.00066 -0.00043 0.00061
Zn8 -0.00136 0.00302 -0.00141
Zn9 -0.00131 0.00066 0.00218
Zn10 0.00025 0.00218 0.00040
Zn11 -0.00037 0.00155 0.00039
Zn12 0.00133 -0.00022 -0.00066
Ga1 0.00013 -0.00074 -0.00056
Ga2 -0.00561 0.00071 0.01021
Ga3 0.00116 0.00094 -0.00183
Ga4 0.00090 0.00044 -0.00073
Ga5 0.00036 0.00114 -0.00117
Ga6 -0.03106 0.05007 -0.00316
Ga7 0.00755 0.00804 0.00158
Ga8 0.00174 0.00042 0.01192
Ga9 0.03819 -0.10746 0.00972
Ga10 -0.00234 -0.00186 -0.00125
Ga11 0.00174 0.02887 -0.02251
Ga12 -0.00044 0.00254 -0.00093
Ga13 -0.00032 -0.00134 0.00121
Ga14 0.00004 -0.00001 0.00084
Ga15 -0.00210 -0.00511 0.00340
Ga16 -0.00110 -0.00147 0.00042
Ga17 -0.00035 0.00046 -0.00066
Ga18 0.00160 0.00010 -0.00170
Ga19 0.00193 -0.00161 0.00171
Ga20 0.00060 0.00107 -0.00051
Ga21 0.00140 -0.00088 0.00061
Ga22 -0.00151 0.00353 -0.00153
Ga23 0.00200 0.00117 0.00063
Ga24 0.00030 0.00220 0.00076
Ga25 0.00000 -0.00298 -0.00162
Ga26 0.00141 -0.00055 -0.00107
Ga27 -0.00080 -0.00031 -0.00176
Ga28 -0.00120 -0.00208 -0.00012
Ga29 -0.00020 0.00146 -0.00106
Ga30 0.00045 0.00049 0.00080
Ga31 0.00011 0.00059 0.00025
Ga32 -0.00015 -0.00027 0.00070

Ga9 moved by -0.00063 -0.01499 0.00011
Co1 0.01865 -0.00993 0.00573
Co2 0.00290 0.00023 -0.00064
Co3 -0.00012 0.00110 0.00172
Co4 -0.00050 -0.00150 -0.00082
Zn1 -0.00181 0.00061 -0.00181
Zn2 -0.00094 -0.00115 0.00226
Zn3 -0.00904 -0.00184 0.00156
Zn4 -0.00128 0.00086 0.00142
Zn5 0.00114 0.00065 0.00052
Zn6 -0.00119 -0.00041 0.00130
Zn7 0.00000 -0.00085 0.00096
Zn8 -0.00214 0.00116 -0.00158
Zn9 -0.00241 -0.00146 0.00204
Zn10 0.00014 0.00245 0.00073
Zn11 -0.00083 -0.00077 0.00065
Zn12 0.00230 0.00001 -0.00048
Ga1 -0.00034 -0.00204 -0.00070
Ga2 0.01102 -0.00147 -0.00768
Ga3 0.00029 -0.00073 0.00126
Ga4 0.00112 0.00148 -0.00067
Ga5 0.00028 0.00177 -0.00085
Ga6 0.02506 -0.04899 0.00107
Ga7 -0.00637 -0.00968 -0.00264
Ga8 -0.00404 -0.00143 -0.01186
Ga9 -0.03924 0.10624 -0.01041
Ga10 0.00189 -0.00216 0.00147
Ga11 -0.00086 -0.02927 0.02269
Ga12 0.00008 0.00172 -0.00099
Ga13 0.00053 -0.00076 -0.00081
Ga14 -0.00023 -0.00102 0.00002
Ga15 0.00408 0.00746 -0.00107
Ga16 -0.00112 0.00402 -0.00038
Ga17 -0.00066 -0.00013 -0.00057
Ga18 0.00160 0.00026 -0.00111
Ga19 0.00183 -0.00055 -0.00012
Ga20 -0.00058 0.00118 -0.00006
Ga21 0.00106 -0.00056 0.00031
Ga22 0.00070 -0.00606 -0.00108
Ga23 -0.00015 -0.00386 -0.00038
Ga24 0.00009 0.00147 0.00149
Ga25 0.00098 -0.00371 -0.00169
Ga26 0.00009 -0.00016 0.00174
Ga27 -0.00105 0.00022 -0.00133
Ga28 -0.00057 -0.00122 -0.00104
Ga29 0.00042 -0.00164 0.00135
Ga30 0.00055 0.00068 0.00056
Ga31 -0.00091 -0.00035 -0.00054
Ga32 -0.00042 0.00017 0.00046

Ga9 moved by 0.00144 0.00513 0.01402
Co1 0.00818 -0.00242 0.00453
Co2 0.00212 -0.00063 -0.00125
Co3 0.00006 0.00431 0.00112
Co4 0.00090 -0.00138 -0.00094
Zn1 -0.00161 0.00087 -0.00187
Zn2 -0.00149 -0.00113 0.00013
Zn3 0.00381 0.00256 -0.00114
Zn4 -0.00125 0.00074 0.00165
Zn5 0.00078 0.00038 0.00178
Zn6 -0.00221 -0.00105 -0.00036
Zn7 0.00069 -0.00074 0.00041
Zn8 -0.00134 0.00195 -0.00200
Zn9 -0.00124 0.00013 0.00214
Zn10 -0.00025 0.00242 0.00033
Zn11 -0.00059 0.00075 0.00046
Zn12 0.00125 -0.00049 -0.00087
Ga1 0.00009 -0.00100 -0.00082
Ga2 -0.01486 0.00769 0.00994
Ga3 0.00091 -0.00007 0.00029
Ga4 -0.00046 -0.00093 0.00303
Ga5 0.00071 0.00156 -0.00129
Ga6 -0.00882 0.00989 -0.00560
Ga7 0.00611 0.00392 -0.00337
Ga8 0.01395 0.01043 0.03581
Ga9 -0.00756 -0.02287 -0.06659
Ga10 0.00138 -0.00405 0.00159
Ga11 -0.00171 -0.01225 0.00344
Ga12 -0.00029 0.00234 -0.00070
Ga13 0.00044 -0.00160 0.00014
Ga14 -0.00005 -0.00034 0.00053
Ga15 -0.00601 0.00113 0.00702
Ga16 0.00449 0.00467 0.01226
Ga17 -0.00033 0.00041 -0.00095
Ga18 0.00158 0.00032 -0.00141
Ga19 0.00199 -0.00062 0.00111
Ga20 0.00059 0.00093 -0.00065
Ga21 0.00224 0.00003 0.00131
Ga22 -0.00118 -0.00085 -0.00210
Ga23 0.00110 -0.00165 -0.00007
Ga24 0.00016 0.00192 0.00080
Ga25 -0.00029 -0.00234 -0.00115
Ga26 0.00134 -0.00101 0.00007
Ga27 -0.00189 0.00049 0.00025
Ga28 -0.00136 -0.00133 -0.00060
Ga29 0.00012 -0.00055 0.00178
Ga30 0.00053 -0.00014 0.00106
Ga31 -0.00032 0.00022 0.00000
Ga32 -0.00038 -0.00060 0.00078

Ga9 moved by -0.00144 -0.00513 -0.01402
Co1 -0.00903 0.00060 -0.00390
Co2 0.00267 0.00049 -0.00097
Co3 -0.00016 -0.00080 0.00058
Co4 -0.00098 -0.00007 0.00074
Zn1 -0.00202 0.00050 -0.00250
Zn2 -0.00059 -0.00074 0.00257
Zn3 -0.00483 -0.00043 0.00310
Zn4 -0.00117 0.00087 0.00142
Zn5 0.00111 0.00093 -0.00021
Zn6 -0.00066 0.00042 0.00237
Zn7 -0.00002 -0.00054 0.00117
Zn8 -0.00215 0.00222 -0.00098
Zn9 -0.00250 -0.00087 0.00210
Zn10 0.00064 0.00221 0.00080
Zn11 -0.00064 0.00002 0.00058
Zn12 0.00236 0.00026 -0.00030
Ga1 -0.00028 -0.00177 -0.00044
Ga2 0.02084 -0.00884 -0.00760
Ga3 0.00054 0.00028 -0.00084
Ga4 0.00250 0.00288 -0.00449
Ga5 -0.00008 0.00136 -0.00072
Ga6 0.00478 -0.01162 0.00352
Ga7 -0.00461 -0.00542 0.00241
Ga8 -0.01736 -0.01235 -0.03811
Ga9 0.00542 0.02447 0.06937
Ga10 -0.00184 0.00003 -0.00138
Ga11 0.00255 0.01308 -0.00463
Ga12 -0.00007 0.00193 -0.00122
Ga13 -0.00025 -0.00050 0.00027
Ga14 -0.00013 -0.00069 0.00034
Ga15 0.00763 0.00112 -0.00463
Ga16 -0.00639 -0.00202 -0.01161
Ga17 -0.00069 -0.00008 -0.00028
Ga18 0.00163 0.00005 -0.00140
Ga19 0.00178 -0.00153 0.00047
Ga20 -0.00057 0.00132 0.00006
Ga21 0.00022 -0.00143 -0.00037
Ga22 0.00036 -0.00160 -0.00050
Ga23 0.00077 -0.00106 0.00031
Ga24 0.00022 0.00176 0.00144
Ga25 0.00127 -0.00435 -0.00216
Ga26 0.00015 0.00027 0.00059
Ga27 0.00005 -0.00058 -0.00329
Ga28 -0.00042 -0.00197 -0.00055
Ga29 0.00011 0.00038 -0.00150
Ga30 0.00049 0.00127 0.00028
Ga31 -0.00048 0.00003 -0.00028
Ga32 -0.00019 0.00049 0.00036

Ga10 moved by 0.01500 -0.00003 0.00005
Co1 -0.00010 -0.00145 0.00051
Co2 0.00257 0.00055 -0.00086
Co3 0.00065 0.00185 0.00022
Co4 0.00023 -0.00082 -0.00050
Zn1 -0.00340 -0.00273 0.00344
Zn2 -0.00157 0.01236 0.00980
Zn3 0.00329 0.00149 -0.00822
Zn4 -0.00286 -0.00007 0.00258
Zn5 0.00111 0.00094 0.00099
Zn6 -0.00125 0.00032 0.00144
Zn7 -0.00056 -0.00105 0.00073
Zn8 -0.00120 0.00283 -0.00154
Zn9 -0.00166 -0.00015 0.00197
Zn10 0.00083 0.00283 0.00051
Zn11 -0.00076 -0.00008 0.00007
Zn12 0.00157 0.00033 -0.00068
Ga1 0.00049 -0.00042 -0.00015
Ga2 0.00236 0.00245 0.00034
Ga3 0.04501 -0.01243 -0.00110
Ga4 0.00522 0.00165 0.00047
Ga5 0.02188 0.01924 -0.02449
Ga6 0.00354 0.00333 0.02205
Ga7 0.00098 -0.00043 -0.00043
Ga8 0.00335 -0.00999 0.00033
Ga9 -0.00057 -0.00204 0.00246
Ga10 -0.08894 -0.01618 -0.00397
Ga11 0.00049 -0.00001 0.00030
Ga12 -0.00004 0.00202 -0.00080
Ga13 0.00013 -0.00118 -0.00040
Ga14 -0.00010 -0.00074 0.00014
Ga15 0.00185 0.00152 0.00092
Ga16 -0.00136 0.00119 -0.00024
Ga17 -0.00009 0.00056 -0.00229
Ga18 0.00202 0.00077 -0.00145
Ga19 0.00324 0.00375 0.00248
Ga20 0.00043 0.00083 -0.00077
Ga21 0.00100 -0.00115 0.00074
Ga22 -0.00075 -0.00078 -0.00115
Ga23 0.00243 -0.00197 -0.00052
Ga24 0.00054 -0.00200 -0.00035
Ga25 0.00067 -0.00410 -0.00174
Ga26 0.00118 -0.00029 -0.00069
Ga27 -0.00106 -0.00058 -0.00214
Ga28 -0.00087 -0.00169 0.00011
Ga29 0.00021 0.00003 -0.00014
Ga30 0.00036 0.00119 0.00086
Ga31 0.00000 -0.00012 0.00006
Ga32 -0.00047 0.00040 0.00108

Ga10 moved by -0.01500 0.00003 -0.00005
Co1 -0.00074 -0.00027 0.00027
Co2 0.00223 -0.00067 -0.00136
Co3 -0.00078 0.00167 0.00151
Co4 -0.00031 -0.00066 0.00025
Zn1 -0.00018 0.00414 -0.00789
Zn2 -0.00030 -0.01429 -0.00713
Zn3 -0.00441 0.00062 0.01067
Zn4 0.00045 0.00168 0.00049
Zn5 0.00078 0.00037 0.00054
Zn6 -0.00161 -0.00098 0.00056
Zn7 0.00126 -0.00023 0.00084
Zn8 -0.00228 0.00135 -0.00143
Zn9 -0.00208 -0.00058 0.00228
Zn10 -0.00043 0.00180 0.00062
Zn11 -0.00047 0.00086 0.00098
Zn12 0.00205 -0.00055 -0.00046
Ga1 -0.00068 -0.00234 -0.00113
Ga2 0.00299 -0.00340 0.00228
Ga3 -0.04607 0.01358 0.00038
Ga4 -0.00320 0.00028 -0.00191
Ga5 -0.02052 -0.01550 0.02151
Ga6 -0.00776 -0.00469 -0.02352
Ga7 0.00060 -0.00102 -0.00055
Ga8 -0.00562 0.00857 -0.00023
Ga9 -0.00213 0.00223 -0.00241
Ga10 0.09034 0.01055 0.00449
Ga11 0.00036 0.00083 -0.00128
Ga12 -0.00032 0.00225 -0.00113
Ga13 0.00008 -0.00092 0.00081
Ga14 -0.00009 -0.00030 0.00071
Ga15 0.00003 0.00077 0.00149
Ga16 -0.00081 0.00137 0.00038
Ga17 -0.00094 -0.00021 0.00108
Ga18 0.00118 -0.00040 -0.00137
Ga19 0.00051 -0.00588 -0.00086
Ga20 -0.00043 0.00142 0.00020
Ga21 0.00145 -0.00029 0.00017
Ga22 -0.00008 -0.00170 -0.00145
Ga23 -0.00058 -0.00067 0.00083
Ga24 -0.00018 0.00572 0.00261
Ga25 0.00031 -0.00256 -0.00157
Ga26 0.00031 -0.00045 0.00133
Ga27 -0.00078 0.00050 -0.00095
Ga28 -0.00091 -0.00161 -0.00126
Ga29 0.00002 -0.00022 0.00042
Ga30 0.00066 -0.00004 0.00049
Ga31 -0.00080 0.00038 -0.00034
Ga32 -0.00011 -0.00051 0.00007

Ga10 moved by 0.00063 0.01499 -0.00011
Co1 0.00060 0.00090 -0.00057
Co2 0.00205 0.00036 -0.00003
Co3 0.00160 0.00468 0.00446
Co4 0.00037 -0.00103 -0.00014
Zn1 -0.00427 0.00512 -0.01124
Zn2 0.01412 0.02959 0.02442
Zn3 0.00018 0.00021 0.00024
Zn4 -0.00206 0.00080 0.00168
Zn5 0.00098 0.00086 0.00138
Zn6 -0.00102 -0.00099 0.00055
Zn7 -0.00039 -0.00104 0.00140
Zn8 -0.00186 0.00165 -0.00200
Zn9 -0.00189 -0.00041 0.00257
Zn10 0.00099 0.00319 0.00029
Zn11 -0.00013 0.00046 0.00084
Zn12 0.00178 -0.00024 -0.00048
Ga1 0.00019 -0.00185 0.00018
Ga2 0.00270 0.00115 -0.00033
Ga3 -0.01115 -0.00224 0.00150
Ga4 0.00185 0.00009 0.00072
Ga5 0.02100 0.01161 -0.01818
Ga6 0.00305 0.00001 0.01182
Ga7 0.00065 -0.00001 -0.00056
Ga8 -0.01251 0.01685 -0.00174
Ga9 -0.00248 0.00022 -0.00203
Ga10 -0.01768 -0.07755 -0.01069
Ga11 0.00038 0.00074 -0.00063
Ga12 0.00012 0.00206 -0.00100
Ga13 0.00028 -0.00098 0.00037
Ga14 -0.00016 -0.00046 0.00022
Ga15 0.00086 0.00116 0.00060
Ga16 -0.00144 0.00123 0.00027
Ga17 0.00004 -0.00019 -0.00320
Ga18 0.00187 0.00055 -0.00160
Ga19 0.00128 0.00170 0.00255
Ga20 0.00024 0.00086 -0.00052
Ga21 0.00116 -0.00136 0.00005
Ga22 -0.00065 -0.00118 -0.00149
Ga23 -0.00107 -0.00083 0.00021
Ga24 0.00143 0.00470 0.00305
Ga25 -0.00065 0.00056 -0.00230
Ga26 0.00156 -0.00020 0.00028
Ga27 -0.00068 0.00036 -0.00155
Ga28 -0.00086 -0.00166 -0.00043
Ga29 -0.00004 -0.00016 -0.00006
Ga30 0.00036 0.00084 0.00053
Ga31 -0.00025 -0.00006 -0.00014
Ga32 -0.00044 -0.00010 0.00071

Ga10 moved by -0.00063 -0.01499 0.00011
Co1 -0.00142 -0.00265 0.00138
Co2 0.00275 -0.00050 -0.00217
Co3 -0.00167 -0.00120 -0.00272
Co4 -0.00045 -0.00044 -0.00013
Zn1 0.00055 -0.00368 0.00659
Zn2 -0.01693 -0.03293 -0.02300
Zn3 -0.00107 0.00199 0.00171
Zn4 -0.00036 0.00083 0.00139
Zn5 0.00091 0.00046 0.00016
Zn6 -0.00183 0.00031 0.00146
Zn7 0.00106 -0.00022 0.00018
Zn8 -0.00162 0.00250 -0.00099
Zn9 -0.00185 -0.00035 0.00168
Zn10 -0.00059 0.00149 0.00083
Zn11 -0.00110 0.00035 0.00022
Zn12 0.00186 0.00001 -0.00067
Ga1 -0.00037 -0.00093 -0.00144
Ga2 0.00261 -0.00204 0.00295
Ga3 0.01264 0.00226 -0.00204
Ga4 0.00017 0.00188 -0.00212
Ga5 -0.01982 -0.00867 0.01568
Ga6 -0.00723 -0.00171 -0.01380
Ga7 0.00093 -0.00147 -0.00041
Ga8 0.01085 -0.01890 0.00183
Ga9 -0.00021 0.00000 0.00206
Ga10 0.01672 0.07593 0.01291
Ga11 0.00049 0.00010 -0.00037
Ga12 -0.00048 0.00221 -0.00092
Ga13 -0.00008 -0.00109 0.00004
Ga14 -0.00003 -0.00056 0.00065
Ga15 0.00098 0.00112 0.00182
Ga16 -0.00073 0.00132 -0.00014
Ga17 -0.00106 0.00050 0.00197
Ga18 0.00133 -0.00020 -0.00122
Ga19 0.00251 -0.00365 -0.00090
Ga20 -0.00024 0.00139 -0.00006
Ga21 0.00130 -0.00008 0.00086
Ga22 -0.00018 -0.00130 -0.00109
Ga23 0.00296 -0.00187 0.00004
Ga24 -0.00099 -0.00104 -0.00077
Ga25 0.00165 -0.00715 -0.00101
Ga26 -0.00007 -0.00055 0.00036
Ga27 -0.00118 -0.00045 -0.00153
Ga28 -0.00091 -0.00165 -0.00071
Ga29 0.00026 -0.00002 0.00033
Ga30 0.00066 0.00030 0.00082
Ga31 -0.00056 0.00031 -0.00015
Ga32 -0.00014 0.00001 0.00044

Ga10 moved by 0.00144 0.00513 0.01402
Co1 -0.00072 -0.00122 0.00094
Co2 0.00171 0.00050 -0.00189
Co3 0.00108 0.00403 0.00409
Co4 -0.00021 -0.00079 -0.00072
Zn1 0.00181 -0.00455 0.00353
Zn2 0.01131 0.03025 0.01957
Zn3 -0.00907 -0.00070 0.00937
Zn4 -0.00037 0.00164 0.00064
Zn5 0.00120 0.00113 0.00197
Zn6 -0.00104 -0.00019 0.00081
Zn7 0.00063 0.00002 0.00076
Zn8 -0.00209 0.00207 -0.00134
Zn9 -0.00177 -0.00111 0.00259
Zn10 0.00035 0.00260 0.00047
Zn11 -0.00041 0.00043 0.00099
Zn12 0.00174 -0.00024 -0.00070
Ga1 0.00058 -0.00105 0.00129
Ga2 0.00195 0.00061 0.00089
Ga3 0.00189 -0.00154 -0.00323
Ga4 0.00218 0.00144 -0.00046
Ga5 -0.01271 -0.00737 0.00273
Ga6 0.02164 0.01133 0.04560
Ga7 0.00066 -0.00118 -0.00003
Ga8 -0.00644 0.00654 -0.00201
Ga9 -0.00005 -0.00138 0.00132
Ga10 -0.01761 -0.04050 -0.09286
Ga11 0.00093 -0.00001 -0.00040
Ga12 -0.00075 0.00239 -0.00036
Ga13 -0.00002 -0.00137 0.00109
Ga14 -0.00023 0.00010 -0.00003
Ga15 0.00119 0.00101 0.00276
Ga16 -0.00084 0.00097 -0.00024
Ga17 -0.00067 0.00036 0.00266
Ga18 0.00103 0.00011 -0.00150
Ga19 0.00261 0.00045 0.00141
Ga20 0.00038 0.00115 -0.00021
Ga21 0.00095 -0.00158 0.00042
Ga22 -0.00026 -0.00073 -0.00110
Ga23 -0.00087 -0.00077 0.00111
Ga24 0.00063 0.00077 0.00057
Ga25 0.00018 -0.00258 -0.00180
Ga26 0.00062 0.00021 0.00210
Ga27 -0.00099 -0.00051 -0.00132
Ga28 -0.00062 -0.00117 -0.00059
Ga29 -0.00014 -0.00008 0.00000
Ga30 0.00065 -0.00003 0.00070
Ga31 -0.00016 0.00001 0.00004
Ga32 0.00015 0.00050 0.00036

Ga10 moved by -0.00144 -0.00513 -0.01402
Co1 -0.00010 -0.00052 -0.00014
Co2 0.00308 -0.00062 -0.00037
Co3 -0.00117 -0.00051 -0.00232
Co4 0.00014 -0.00068 0.00046
Zn1 -0.00556 0.00612 -0.00803
Zn2 -0.01396 -0.03368 -0.01748
Zn3 0.00775 0.00276 -0.00709
Zn4 -0.00203 -0.00002 0.00242
Zn5 0.00071 0.00018 -0.00042
Zn6 -0.00181 -0.00047 0.00120
Zn7 0.00003 -0.00130 0.00081
Zn8 -0.00139 0.00211 -0.00164
Zn9 -0.00197 0.00037 0.00166
Zn10 0.00005 0.00203 0.00067
Zn11 -0.00082 0.00036 0.00006
Zn12 0.00189 0.00002 -0.00045
Ga1 -0.00076 -0.00171 -0.00253
Ga2 0.00340 -0.00148 0.00172
Ga3 -0.00010 0.00168 0.00273
Ga4 -0.00017 0.00050 -0.00092
Ga5 0.01337 0.01034 -0.00451
Ga6 -0.02415 -0.01221 -0.04479
Ga7 0.00091 -0.00027 -0.00097
Ga8 0.00413 -0.00767 0.00216
Ga9 -0.00262 0.00156 -0.00130
Ga10 0.01629 0.03733 0.09047
Ga11 -0.00006 0.00084 -0.00060
Ga12 0.00040 0.00189 -0.00157
Ga13 0.00021 -0.00071 -0.00067
Ga14 0.00003 -0.00114 0.00086
Ga15 0.00064 0.00124 -0.00033
Ga16 -0.00133 0.00158 0.00035
Ga17 -0.00038 -0.00005 -0.00391
Ga18 0.00217 0.00024 -0.00130
Ga19 0.00115 -0.00253 0.00014
Ga20 -0.00037 0.00107 -0.00039
Ga21 0.00150 0.00014 0.00049
Ga22 -0.00057 -0.00174 -0.00149
Ga23 0.00273 -0.00193 -0.00083
Ga24 -0.00022 0.00286 0.00167
Ga25 0.00080 -0.00407 -0.00151
Ga26 0.00085 -0.00091 -0.00141
Ga27 -0.00085 0.00044 -0.00174
Ga28 -0.00117 -0.00215 -0.00055
Ga29 0.00036 -0.00011 0.00028
Ga30 0.00037 0.00119 0.00065
Ga31 -0.00065 0.00024 -0.00032
Ga32 -0.00073 -0.00061 0.00079

Ga11 moved by 0.01500 -0.00003 0.00005
Co1 0.02315 0.01044 -0.00376
Co2 0.00474 0.00236 -0.00503
Co3 0.00134 0.00407 0.00170
Co4 0.00047 -0.00069 -0.00112
Zn1 -0.00181 0.00082 -0.00200
Zn2 -0.00105 -0.00073 0.00153
Zn3 -0.00027 0.00223 0.00049
Zn4 -0.00093 0.00047 0.00263
Zn5 0.00065 0.00078 0.00106
Zn6 -0.00098 -0.00038 0.00067
Zn7 0.00024 -0.00044 0.00116
Zn8 -0.00121 0.00219 -0.00238
Zn9 -0.00053 0.00771 0.00693
Zn10 0.00032 0.00246 0.00104
Zn11 -0.00086 0.00103 0.00073
Zn12 0.00193 -0.00041 -0.00089
Ga1 0.00001 -0.00153 -0.00043
Ga2 0.00298 -0.00052 -0.00139
Ga3 0.00105 -0.00002 -0.00017
Ga4 0.00100 0.00099 -0.00115
Ga5 0.00024 0.00164 -0.00043
Ga6 -0.00144 -0.00040 -0.00134
Ga7 0.01847 -0.00326 0.01161
Ga8 -0.00008 -0.00091 -0.00036
Ga9 -0.00803 0.00146 -0.00200
Ga10 -0.00018 -0.00205 0.00064
Ga11 -0.08610 -0.00944 0.03839
Ga12 -0.00044 0.00204 -0.00072
Ga13 0.00483 0.00184 -0.02735
Ga14 -0.00022 -0.00092 0.00058
Ga15 0.00511 0.00070 0.00089
Ga16 -0.00051 0.00682 0.00282
Ga17 0.00077 -0.00033 -0.00021
Ga18 0.00158 0.00048 -0.00065
Ga19 0.00191 -0.00168 0.00029
Ga20 -0.00005 0.00077 -0.00026
Ga21 0.00097 -0.00087 0.00037
Ga22 0.02005 -0.02057 -0.02536
Ga23 0.00106 -0.00145 -0.00012
Ga24 0.00034 0.00152 0.00086
Ga25 0.00074 -0.00255 -0.00215
Ga26 0.00060 -0.00079 0.00059
Ga27 -0.00057 -0.00129 -0.00216
Ga28 -0.00061 -0.00156 -0.00045
Ga29 0.01109 -0.00182 0.00585
Ga30 0.00119 -0.00054 0.00166
Ga31 -0.00023 0.00100 -0.00099
Ga32 -0.00069 0.00129 0.00037

Ga11 moved by -0.01500 0.00003 -0.00005
Co1 -0.02248 -0.01108 0.00390
Co2 0.00006 -0.00252 0.00284
Co3 -0.00143 -0.00058 0.00002
Co4 -0.00055 -0.00082 0.00082
Zn1 -0.00181 0.00053 -0.00238
Zn2 -0.00101 -0.00112 0.00118
Zn3 -0.00067 -0.00004 0.00153
Zn4 -0.00148 0.00113 0.00043
Zn5 0.00124 0.00054 0.00050
Zn6 -0.00188 -0.00025 0.00134
Zn7 0.00043 -0.00084 0.00042
Zn8 -0.00228 0.00200 -0.00061
Zn9 -0.00317 -0.00858 -0.00278
Zn10 0.00008 0.00218 0.00009
Zn11 -0.00036 -0.00025 0.00029
Zn12 0.00171 0.00019 -0.00027
Ga1 -0.00021 -0.00125 -0.00083
Ga2 0.00238 -0.00040 0.00402
Ga3 0.00042 0.00023 -0.00040
Ga4 0.00104 0.00094 -0.00027
Ga5 0.00041 0.00127 -0.00157
Ga6 -0.00269 -0.00109 -0.00059
Ga7 -0.01772 0.00193 -0.01339
Ga8 -0.00223 -0.00026 0.00045
Ga9 0.00536 -0.00144 0.00217
Ga10 -0.00032 -0.00194 -0.00044
Ga11 0.08486 0.01002 -0.03717
Ga12 0.00007 0.00222 -0.00120
Ga13 -0.00424 -0.00390 0.02768
Ga14 0.00002 -0.00011 0.00029
Ga15 -0.00322 0.00164 0.00155
Ga16 -0.00167 -0.00421 -0.00270
Ga17 -0.00178 0.00064 -0.00102
Ga18 0.00162 -0.00013 -0.00216
Ga19 0.00184 -0.00047 0.00129
Ga20 0.00005 0.00149 -0.00031
Ga21 0.00149 -0.00056 0.00053
Ga22 -0.02023 0.01741 0.02180
Ga23 0.00081 -0.00128 0.00037
Ga24 0.00005 0.00217 0.00140
Ga25 0.00025 -0.00410 -0.00113
Ga26 0.00087 0.00006 0.00008
Ga27 -0.00129 0.00120 -0.00092
Ga28 -0.00115 -0.00173 -0.00069
Ga29 -0.01056 0.00156 -0.00532
Ga30 -0.00016 0.00172 -0.00032
Ga31 -0.00057 -0.00076 0.00069
Ga32 0.00010 -0.00138 0.00080

Ga11 moved by 0.00063 0.01499 -0.00011
Co1 0.01304 0.00714 -0.00186
Co2 0.00467 0.00125 -0.00337
Co3 0.00096 0.00404 0.00145
Co4 0.00022 -0.00150 -0.00122
Zn1 -0.00177 0.00049 -0.00181
Zn2 -0.00093 -0.00102 0.00116
Zn3 -0.00072 0.00212 0.00102
Zn4 -0.00109 0.00108 0.00118
Zn5 0.00120 0.00080 0.00028
Zn6 -0.00128 -0.00023 0.00086
Zn7 0.00031 -0.00098 0.00113
Zn8 -0.00168 0.00211 -0.00157
Zn9 0.00624 0.01024 0.01248
Zn10 0.00006 0.00261 0.00091
Zn11 -0.00026 -0.00029 0.00024
Zn12 0.00188 -0.00039 -0.00031
Ga1 -0.00053 -0.00157 -0.00083
Ga2 0.00252 -0.00023 -0.00034
Ga3 0.00102 0.00053 -0.00053
Ga4 0.00120 0.00110 -0.00092
Ga5 0.00054 0.00181 -0.00113
Ga6 -0.00188 -0.00181 -0.00043
Ga7 -0.00122 -0.00444 -0.00351
Ga8 -0.00113 -0.00085 -0.00003
Ga9 -0.00262 0.02991 -0.02480
Ga10 -0.00068 -0.00167 -0.00041
Ga11 -0.01379 -0.06627 0.01949
Ga12 -0.00077 0.00277 -0.00225
Ga13 0.00305 -0.00238 -0.01255
Ga14 -0.00009 -0.00042 0.00034
Ga15 0.00029 0.00442 0.00294
Ga16 0.00243 0.00820 0.00548
Ga17 -0.00035 -0.00019 -0.00093
Ga18 0.00126 0.00028 0.00010
Ga19 0.00193 -0.00150 0.00026
Ga20 -0.00011 0.00182 -0.00007
Ga21 0.00129 -0.00124 -0.00023
Ga22 -0.01533 0.00173 0.01062
Ga23 0.00191 -0.00146 -0.00008
Ga24 0.00015 0.00206 0.00184
Ga25 0.00064 -0.00281 -0.00075
Ga26 0.00036 0.00039 0.00038
Ga27 -0.00113 0.00048 -0.00027
Ga28 -0.00090 -0.00077 -0.00068
Ga29 0.00073 -0.00311 -0.00010
Ga30 -0.00024 0.00567 -0.00162
Ga31 0.00063 0.00096 -0.00066
Ga32 -0.00007 0.00107 0.00109

Ga11 moved by -0.00063 -0.01499 0.00011
Co1 -0.01319 -0.00870 0.00244
Co2 0.00010 -0.00139 0.00117
Co3 -0.00109 -0.00062 0.00023
Co4 -0.00029 0.00005 0.00096
Zn1 -0.00186 0.00086 -0.00257
Zn2 -0.00113 -0.00083 0.00155
Zn3 -0.00022 0.00009 0.00100
Zn4 -0.00132 0.00053 0.00187
Zn5 0.00068 0.00051 0.00127
Zn6 -0.00158 -0.00040 0.00114
Zn7 0.00035 -0.00030 0.00045
Zn8 -0.00181 0.00207 -0.00143
Zn9 -0.01039 -0.01145 -0.00881
Zn10 0.00034 0.00203 0.00021
Zn11 -0.00095 0.00106 0.00080
Zn12 0.00175 0.00017 -0.00084
Ga1 0.00034 -0.00122 -0.00041
Ga2 0.00282 -0.00068 0.00297
Ga3 0.00045 -0.00030 -0.00004
Ga4 0.00082 0.00084 -0.00049
Ga5 0.00011 0.00110 -0.00087
Ga6 -0.00223 0.00033 -0.00149
Ga7 0.00291 0.00287 0.00259
Ga8 -0.00119 -0.00033 0.00012
Ga9 -0.00008 -0.02843 0.02364
Ga10 0.00017 -0.00233 0.00061
Ga11 0.01375 0.06612 -0.01808
Ga12 0.00042 0.00148 0.00036
Ga13 -0.00270 0.00052 0.01247
Ga14 -0.00011 -0.00061 0.00050
Ga15 0.00154 -0.00208 -0.00051
Ga16 -0.00450 -0.00547 -0.00518
Ga17 -0.00066 0.00049 -0.00028
Ga18 0.00194 0.00009 -0.00290
Ga19 0.00183 -0.00065 0.00134
Ga20 0.00012 0.00044 -0.00051
Ga21 0.00117 -0.00020 0.00114
Ga22 0.01476 -0.00407 -0.01339
Ga23 -0.00006 -0.00123 0.00035
Ga24 0.00024 0.00163 0.00042
Ga25 0.00033 -0.00385 -0.00255
Ga26 0.00115 -0.00114 0.00029
Ga27 -0.00070 -0.00058 -0.00281
Ga28 -0.00087 -0.00253 -0.00047
Ga29 -0.00056 0.00292 0.00033
Ga30 0.00137 -0.00494 0.00297
Ga31 -0.00145 -0.00072 0.00038
Ga32 -0.00051 -0.00116 0.00007

Ga11 moved by 0.00144 0.00513 0.01402
Co1 -0.00551 -0.00052 0.00628
Co2 0.00477 0.00124 -0.00162
Co3 0.00052 0.00091 0.00065
Co4 0.00048 -0.00034 0.00073
Zn1 -0.00189 0.00074 -0.00159
Zn2 -0.00100 -0.00090 0.00175
Zn3 -0.00028 0.00114 0.00163
Zn4 -0.00140 0.00099 0.00255
Zn5 0.00126 0.00069 0.00080
Zn6 -0.00142 -0.00037 0.00107
Zn7 -0.00006 -0.00069 0.00113
Zn8 -0.00132 0.00174 -0.00112
Zn9 0.00444 0.01412 0.01415
Zn10 0.00062 0.00251 0.00085
Zn11 0.00017 -0.00095 0.00078
Zn12 0.00188 -0.00011 -0.00054
Ga1 -0.00031 -0.00154 -0.00076
Ga2 0.00161 -0.00156 0.00380
Ga3 0.00041 0.00024 -0.00064
Ga4 0.00094 0.00117 0.00015
Ga5 0.00051 0.00183 -0.00093
Ga6 -0.00228 -0.00037 -0.00056
Ga7 0.01362 -0.00458 0.01063
Ga8 -0.00144 -0.00071 0.00148
Ga9 -0.00203 -0.01090 0.00337
Ga10 0.00035 -0.00205 0.00005
Ga11 0.02552 -0.00697 -0.13813
Ga12 0.00009 0.00121 -0.00176
Ga13 -0.02497 -0.01254 0.08062
Ga14 -0.00018 -0.00052 -0.00020
Ga15 0.00162 0.00044 0.00117
Ga16 0.00101 0.00694 0.00095
Ga17 -0.00036 0.00103 -0.00095
Ga18 0.00125 -0.00018 0.00056
Ga19 0.00226 -0.00170 0.00069
Ga20 -0.00004 0.00140 -0.00020
Ga21 0.00125 -0.00089 0.00139
Ga22 -0.02254 0.01222 0.01365
Ga23 0.00093 -0.00122 0.00040
Ga24 -0.00001 0.00182 0.00135
Ga25 -0.00068 -0.00328 0.00044
Ga26 0.00106 -0.00026 0.00037
Ga27 -0.00145 0.00176 -0.00142
Ga28 -0.00077 -0.00144 -0.00066
Ga29 0.00329 -0.00257 -0.00063
Ga30 0.00027 0.00348 -0.00055
Ga31 -0.00094 -0.00031 -0.00140
Ga32 0.00071 -0.00019 0.00022

Ga11 moved by -0.00144 -0.00513 -0.01402
Co1 0.00447 -0.00135 -0.00536
Co2 0.00005 -0.00138 -0.00056
Co3 -0.00064 0.00261 0.00106
Co4 -0.00055 -0.00111 -0.00100
Zn1 -0.00174 0.00061 -0.00278
Zn2 -0.00107 -0.00095 0.00096
Zn3 -0.00068 0.00105 0.00040
Zn4 -0.00100 0.00061 0.00053
Zn5 0.00062 0.00063 0.00076
Zn6 -0.00143 -0.00025 0.00093
Zn7 0.00073 -0.00059 0.00045
Zn8 -0.00220 0.00244 -0.00191
Zn9 -0.00865 -0.01576 -0.01045
Zn10 -0.00024 0.00213 0.00028
Zn11 -0.00142 0.00174 0.00026
Zn12 0.00176 -0.00011 -0.00061
Ga1 0.00012 -0.00123 -0.00048
Ga2 0.00376 0.00067 -0.00120
Ga3 0.00105 -0.00002 0.00009
Ga4 0.00108 0.00076 -0.00157
Ga5 0.00014 0.00108 -0.00107
Ga6 -0.00186 -0.00111 -0.00136
Ga7 -0.01261 0.00330 -0.01183
Ga8 -0.00088 -0.00045 -0.00144
Ga9 -0.00065 0.01110 -0.00318
Ga10 -0.00085 -0.00197 0.00015
Ga11 -0.02285 0.00984 0.13431
Ga12 -0.00045 0.00307 -0.00015
Ga13 0.02368 0.00951 -0.07662
Ga14 -0.00001 -0.00052 0.00107
Ga15 0.00023 0.00183 0.00124
Ga16 -0.00316 -0.00427 -0.00079
Ga17 -0.00065 -0.00072 -0.00026
Ga18 0.00195 0.00058 -0.00331
Ga19 0.00149 -0.00044 0.00088
Ga20 0.00006 0.00087 -0.00037
Ga21 0.00120 -0.00056 -0.00050
Ga22 0.02254 -0.01508 -0.01655
Ga23 0.00095 -0.00150 -0.00016
Ga24 0.00039 0.00188 0.00091
Ga25 0.00169 -0.00339 -0.00382
Ga26 0.00042 -0.00049 0.00029
Ga27 -0.00038 -0.00187 -0.00168
Ga28 -0.00100 -0.00186 -0.00048
Ga29 -0.00303 0.00233 0.00089
Ga30 0.00075 -0.00235 0.00192
Ga31 0.00017 0.00059 0.00112
Ga32 -0.00130 0.00009 0.00097

Ga12 moved by 0.01500 -0.00003 0.00005
Co1 0.00031 -0.00130 0.00126
Co2 0.03974 0.01964 0.00720
Co3 0.00295 0.00388 0.00532
Co4 0.00158 0.00160 -0.00053
Zn1 -0.00072 0.00156 0.00019
Zn2 -0.00145 -0.00099 0.00064
Zn3 -0.00079 0.00085 0.00116
Zn4 -0.00660 0.00148 0.00214
Zn5 0.00200 0.01031 -0.00343
Zn6 -0.00142 -0.00022 0.00146
Zn7 0.00056 -0.00094 0.00058
Zn8 -0.00154 0.00218 -0.00118
Zn9 -0.00236 0.00067 0.00137
Zn10 0.00037 0.00219 0.00046
Zn11 0.00014 0.00070 -0.00025
Zn12 0.00219 0.00003 -0.00065
Ga1 0.01688 -0.01881 0.02548
Ga2 0.00259 -0.00072 0.00088
Ga3 0.00070 0.00062 -0.00014
Ga4 0.00107 0.00098 -0.00082
Ga5 0.00042 0.00243 -0.00107
Ga6 -0.00178 -0.00059 -0.00086
Ga7 0.00095 -0.00098 -0.00067
Ga8 -0.00083 -0.00056 -0.00070
Ga9 -0.00128 -0.00015 -0.00001
Ga10 -0.00011 -0.00171 -0.00063
Ga11 0.00017 -0.00018 0.00003
Ga12 -0.10867 -0.02028 -0.05223
Ga13 0.00390 -0.00097 0.00098
Ga14 0.00011 -0.00037 0.00125
Ga15 0.00143 0.00126 0.00124
Ga16 -0.00150 0.00074 -0.00022
Ga17 0.01960 -0.00522 -0.01026
Ga18 0.00187 0.00069 -0.00090
Ga19 0.00176 -0.00082 0.00044
Ga20 -0.00044 0.00016 -0.00039
Ga21 0.00140 -0.00039 0.00049
Ga22 -0.00032 -0.00107 -0.00142
Ga23 0.00162 -0.00224 -0.00098
Ga24 0.00036 0.00155 0.00134
Ga25 0.00058 -0.00325 -0.00197
Ga26 0.00093 -0.00076 -0.00007
Ga27 -0.00123 -0.00083 -0.00222
Ga28 -0.00011 -0.00299 -0.00054
Ga29 0.00045 0.00714 -0.00245
Ga30 0.01139 0.00500 0.03756
Ga31 0.01299 -0.00151 -0.00796
Ga32 0.00016 0.00220 0.00106

Ga12 moved by -0.01500 0.00003 -0.00005
Co1 -0.00112 -0.00044 -0.00047
Co2 -0.03264 -0.01809 -0.00854
Co3 -0.00308 -0.00041 -0.00365
Co4 -0.00166 -0.00308 0.00025
Zn1 -0.00289 -0.00021 -0.00456
Zn2 -0.00061 -0.00083 0.00205
Zn3 -0.00016 0.00134 0.00086
Zn4 0.00422 -0.00002 0.00080
Zn5 -0.00016 -0.00918 0.00513
Zn6 -0.00144 -0.00043 0.00056
Zn7 0.00011 -0.00033 0.00101
Zn8 -0.00195 0.00201 -0.00180
Zn9 -0.00140 -0.00141 0.00287
Zn10 0.00002 0.00244 0.00067
Zn11 -0.00136 0.00009 0.00131
Zn12 0.00146 -0.00025 -0.00049
Ga1 -0.01664 0.01553 -0.02583
Ga2 0.00276 -0.00018 0.00173
Ga3 0.00077 -0.00041 -0.00043
Ga4 0.00097 0.00096 -0.00062
Ga5 0.00023 0.00048 -0.00095
Ga6 -0.00235 -0.00089 -0.00106
Ga7 0.00062 -0.00048 -0.00033
Ga8 -0.00149 -0.00061 0.00078
Ga9 -0.00141 0.00037 0.00004
Ga10 -0.00039 -0.00229 0.00084
Ga11 0.00068 0.00101 -0.00102
Ga12 0.10578 0.02354 0.04862
Ga13 -0.00368 -0.00106 -0.00058
Ga14 -0.00030 -0.00067 -0.00040
Ga15 0.00043 0.00103 0.00118
Ga16 -0.00067 0.00180 0.00034
Ga17 -0.02151 0.00571 0.00981
Ga18 0.00133 -0.00035 -0.00190
Ga19 0.00200 -0.00132 0.00116
Ga20 0.00045 0.00207 -0.00018
Ga21 0.00104 -0.00104 0.00043
Ga22 -0.00051 -0.00142 -0.00115
Ga23 0.00024 -0.00046 0.00123
Ga24 0.00003 0.00214 0.00090
Ga25 0.00041 -0.00342 -0.00135
Ga26 0.00056 0.00001 0.00074
Ga27 -0.00064 0.00077 -0.00087
Ga28 -0.00165 -0.00029 -0.00062
Ga29 -0.00026 -0.00725 0.00272
Ga30 -0.01005 -0.00389 -0.03669
Ga31 -0.01338 0.00170 0.00734
Ga32 -0.00073 -0.00229 0.00010

Ga12 moved by 0.00063 0.01499 -0.00011
Co1 -0.00019 -0.00227 0.00163
Co2 0.02268 0.01464 0.00424
Co3 0.00217 0.00384 0.00275
Co4 0.00095 0.00166 0.00004
Zn1 -0.00064 0.00079 -0.00085
Zn2 -0.00082 -0.00055 0.00119
Zn3 -0.00039 0.00171 0.00119
Zn4 -0.00383 0.02278 0.02206
Zn5 0.00728 0.01059 -0.00603
Zn6 -0.00114 -0.00141 0.00130
Zn7 -0.00002 -0.00099 0.00029
Zn8 -0.00184 0.00222 -0.00113
Zn9 -0.00175 -0.00008 0.00188
Zn10 0.00028 0.00279 0.00035
Zn11 -0.00102 0.00022 0.00124
Zn12 0.00276 -0.00058 -0.00103
Ga1 -0.01154 -0.00183 -0.01174
Ga2 0.00274 -0.00090 0.00113
Ga3 0.00117 0.00000 -0.00041
Ga4 0.00105 0.00088 -0.00195
Ga5 0.00002 0.00188 -0.00072
Ga6 -0.00227 -0.00052 -0.00091
Ga7 0.00032 -0.00091 -0.00074
Ga8 -0.00105 -0.00031 -0.00046
Ga9 -0.00132 0.00051 0.00007
Ga10 -0.00037 -0.00205 0.00037
Ga11 0.00033 0.00104 -0.00169
Ga12 -0.02685 -0.05823 -0.02032
Ga13 -0.00017 0.00125 -0.00134
Ga14 0.00131 0.00041 0.00110
Ga15 0.00101 0.00194 0.00167
Ga16 -0.00047 0.00177 0.00036
Ga17 -0.00108 -0.00565 0.00223
Ga18 0.00141 0.00058 -0.00146
Ga19 0.00209 -0.00116 0.00046
Ga20 0.00051 0.00044 0.00014
Ga21 0.00046 -0.00052 0.00053
Ga22 -0.00035 -0.00070 -0.00280
Ga23 0.00160 -0.00169 0.00065
Ga24 0.00056 0.00185 0.00113
Ga25 0.00041 -0.00296 -0.00218
Ga26 -0.00049 0.00024 0.00168
Ga27 -0.00199 0.00157 -0.00198
Ga28 -0.00152 0.00306 0.00021
Ga29 0.00405 0.00935 -0.00594
Ga30 0.00519 -0.00301 0.01282
Ga31 0.00039 -0.00346 -0.00056
Ga32 0.00036 0.00176 0.00154

Ga12 moved by -0.00063 -0.01499 0.00011
Co1 -0.00061 0.00056 -0.00085
Co2 -0.01693 -0.01453 -0.00617
Co3 -0.00230 -0.00036 -0.00106
Co4 -0.00107 -0.00321 -0.00031
Zn1 -0.00299 0.00057 -0.00351
Zn2 -0.00124 -0.00130 0.00152
Zn3 -0.00056 0.00048 0.00083
Zn4 0.00133 -0.02026 -0.01800
Zn5 -0.00583 -0.00969 0.00806
Zn6 -0.00172 0.00077 0.00072
Zn7 0.00070 -0.00029 0.00129
Zn8 -0.00165 0.00198 -0.00185
Zn9 -0.00199 -0.00065 0.00237
Zn10 0.00011 0.00184 0.00079
Zn11 -0.00020 0.00057 -0.00018
Zn12 0.00087 0.00039 -0.00013
Ga1 0.01149 -0.00080 0.01063
Ga2 0.00260 0.00000 0.00148
Ga3 0.00030 0.00021 -0.00015
Ga4 0.00099 0.00104 0.00053
Ga5 0.00063 0.00103 -0.00127
Ga6 -0.00185 -0.00097 -0.00103
Ga7 0.00124 -0.00056 -0.00025
Ga8 -0.00126 -0.00085 0.00054
Ga9 -0.00136 -0.00029 -0.00005
Ga10 -0.00014 -0.00195 -0.00017
Ga11 0.00053 -0.00021 0.00070
Ga12 0.02534 0.06171 0.01634
Ga13 0.00036 -0.00327 0.00173
Ga14 -0.00153 -0.00146 -0.00026
Ga15 0.00084 0.00033 0.00076
Ga16 -0.00169 0.00078 -0.00023
Ga17 0.00021 0.00586 -0.00352
Ga18 0.00178 -0.00017 -0.00134
Ga19 0.00167 -0.00098 0.00113
Ga20 -0.00049 0.00181 -0.00071
Ga21 0.00200 -0.00091 0.00039
Ga22 -0.00048 -0.00178 0.00021
Ga23 0.00026 -0.00104 -0.00042
Ga24 -0.00017 0.00184 0.00112
Ga25 0.00058 -0.00371 -0.00113
Ga26 0.00197 -0.00098 -0.00105
Ga27 0.00016 -0.00168 -0.00112
Ga28 -0.00014 -0.00689 -0.00133
Ga29 -0.00369 -0.00925 0.00597
Ga30 -0.00393 0.00439 -0.01098
Ga31 -0.00127 0.00370 0.00033
Ga32 -0.00090 -0.00183 -0.00036

Ga12 moved by 0.00144 0.00513 0.01402
Co1 -0.00089 -0.00202 0.00137
Co2 0.02783 0.01382 0.01018
Co3 0.00017 0.00233 0.00231
Co4 0.00044 0.00253 -0.00029
Zn1 0.00068 0.00196 0.00023
Zn2 -0.00227 -0.00024 0.00063
Zn3 -0.00069 0.00140 0.00096
Zn4 -0.00415 0.02753 0.01925
Zn5 -0.00005 -0.00427 0.00227
Zn6 -0.00113 -0.00038 0.00120
Zn7 0.00011 -0.00149 0.00057
Zn8 -0.00189 0.00209 -0.00104
Zn9 -0.00281 0.00030 0.00084
Zn10 0.00004 0.00264 0.00046
Zn11 -0.00135 0.00027 0.00229
Zn12 0.00276 -0.00012 -0.00057
Ga1 0.01826 -0.01768 0.01370
Ga2 0.00290 -0.00023 0.00102
Ga3 0.00105 0.00018 -0.00032
Ga4 0.00163 0.00007 0.00140
Ga5 -0.00047 0.00229 0.00125
Ga6 -0.00231 -0.00029 -0.00079
Ga7 0.00043 -0.00095 -0.00075
Ga8 -0.00173 -0.00094 0.00005
Ga9 -0.00113 0.00025 0.00026
Ga10 -0.00013 -0.00203 0.00074
Ga11 0.00060 -0.00066 -0.00124
Ga12 -0.06399 -0.03677 -0.13771
Ga13 -0.00003 0.00134 -0.00051
Ga14 0.00096 0.00005 -0.00020
Ga15 0.00092 0.00176 0.00150
Ga16 -0.00085 0.00110 -0.00023
Ga17 -0.01103 0.00186 0.00636
Ga18 0.00173 -0.00029 -0.00132
Ga19 0.00179 -0.00143 0.00067
Ga20 -0.00075 0.00109 -0.00025
Ga21 0.00135 -0.00081 0.00059
Ga22 -0.00011 -0.00141 0.00011
Ga23 0.00120 -0.00221 -0.00010
Ga24 0.00088 0.00197 0.00152
Ga25 0.00031 -0.00333 -0.00155
Ga26 -0.00039 0.00098 0.00054
Ga27 -0.00208 0.00023 -0.00187
Ga28 -0.00060 -0.00153 -0.00106
Ga29 0.00088 -0.00029 -0.00281
Ga30 0.03677 0.00890 0.07978
Ga31 -0.00343 0.00056 -0.00106
Ga32 0.00060 0.00188 0.00161

Ga12 moved by -0.00144 -0.00513 -0.01402
Co1 0.00007 0.00029 -0.00059
Co2 -0.02232 -0.01364 -0.01246
Co3 -0.00030 0.00114 -0.00065
Co4 -0.00053 -0.00401 0.00003
Zn1 -0.00427 -0.00058 -0.00456
Zn2 0.00019 -0.00161 0.00209
Zn3 -0.00028 0.00079 0.00106
Zn4 0.00162 -0.02460 -0.01547
Zn5 0.00195 0.00564 -0.00081
Zn6 -0.00172 -0.00026 0.00082
Zn7 0.00056 0.00021 0.00103
Zn8 -0.00159 0.00211 -0.00194
Zn9 -0.00094 -0.00103 0.00339
Zn10 0.00036 0.00199 0.00067
Zn11 0.00015 0.00052 -0.00124
Zn12 0.00087 -0.00010 -0.00057
Ga1 -0.01799 0.01444 -0.01476
Ga2 0.00245 -0.00067 0.00158
Ga3 0.00043 0.00004 -0.00025
Ga4 0.00042 0.00184 -0.00282
Ga5 0.00111 0.00064 -0.00321
Ga6 -0.00179 -0.00118 -0.00114
Ga7 0.00115 -0.00052 -0.00023
Ga8 -0.00058 -0.00023 0.00002
Ga9 -0.00155 -0.00003 -0.00024
Ga10 -0.00038 -0.00196 -0.00054
Ga11 0.00026 0.00148 0.00025
Ga12 0.06519 0.04013 0.13979
Ga13 0.00024 -0.00340 0.00089
Ga14 -0.00114 -0.00108 0.00105
Ga15 0.00094 0.00052 0.00092
Ga16 -0.00131 0.00145 0.00036
Ga17 0.00976 -0.00160 -0.00760
Ga18 0.00148 0.00064 -0.00149
Ga19 0.00198 -0.00070 0.00093
Ga20 0.00074 0.00119 -0.00034
Ga21 0.00109 -0.00062 0.00032
Ga22 -0.00071 -0.00103 -0.00272
Ga23 0.00064 -0.00053 0.00030
Ga24 -0.00049 0.00172 0.00074
Ga25 0.00067 -0.00334 -0.00177
Ga26 0.00188 -0.00172 0.00012
Ga27 0.00021 -0.00032 -0.00122
Ga28 -0.00116 -0.00177 -0.00009
Ga29 -0.00069 0.00003 0.00310
Ga30 -0.03808 -0.00800 -0.08314
Ga31 0.00260 -0.00030 0.00082
Ga32 -0.00116 -0.00195 -0.00045

Ga13 moved by 0.01500 -0.00003 0.00005
Co1 0.00183 0.00142 -0.00378
Co2 0.02605 0.01113 -0.00428
Co3 0.00034 0.00176 -0.00047
Co4 0.00185 0.00201 0.00038
Zn1 -0.00194 0.00087 -0.00450
Zn2 -0.00079 -0.00113 0.00151
Zn3 -0.00041 0.00083 0.00089
Zn4 0.01412 -0.00125 0.01164
Zn5 0.00116 0.00099 0.00048
Zn6 -0.00136 -0.00055 0.00095
Zn7 0.00105 -0.00002 0.00012
Zn8 -0.00168 0.00238 -0.00116
Zn9 -0.00185 -0.00005 0.00261
Zn10 0.00069 0.00267 -0.00011
Zn11 -0.00056 0.00009 0.00020
Zn12 0.00159 0.00005 -0.00023
Ga1 0.00008 0.00025 -0.00195
Ga2 0.00260 -0.00017 0.00170
Ga3 0.00093 0.00009 0.00021
Ga4 0.00090 0.00111 -0.00016
Ga5 0.00122 0.00087 -0.00086
Ga6 -0.00241 -0.00070 -0.00077
Ga7 0.00100 -0.00100 0.00081
Ga8 -0.00129 -0.00054 0.00098
Ga9 -0.00010 -0.00036 0.00043
Ga10 -0.00023 -0.00183 -0.00009
Ga11 0.00477 0.00287 -0.02754
Ga12 0.00359 0.00167 -0.00134
Ga13 -0.08243 -0.01411 0.03478
Ga14 -0.00025 -0.00086 0.00071
Ga15 0.00075 0.00077 0.00170
Ga16 -0.00092 0.00195 -0.00070
Ga17 -0.00717 0.00114 -0.00203
Ga18 0.00353 0.00770 0.00387
Ga19 0.00242 -0.00100 0.00075
Ga20 0.00019 0.00113 -0.00075
Ga21 0.00113 -0.00108 0.00033
Ga22 -0.00070 0.00010 -0.00137
Ga23 0.00071 -0.00171 0.00013
Ga24 0.00041 0.00198 0.00038
Ga25 0.00066 -0.00326 -0.00120
Ga26 0.00107 -0.00036 0.00055
Ga27 -0.00047 -0.00132 -0.00048
Ga28 -0.00092 -0.00210 -0.00048
Ga29 0.00991 -0.00039 0.00470
Ga30 0.00078 -0.00042 0.00035
Ga31 -0.00014 0.00465 0.00275
Ga32 0.02029 -0.01625 -0.01963

Ga13 moved by -0.01500 0.00003 -0.00005
Co1 -0.00263 -0.00313 0.00455
Co2 -0.02276 -0.01244 0.00261
Co3 -0.00045 0.00175 0.00219
Co4 -0.00195 -0.00348 -0.00068
Zn1 -0.00169 0.00049 0.00013
Zn2 -0.00127 -0.00071 0.00121
Zn3 -0.00054 0.00135 0.00113
Zn4 -0.01581 0.00273 -0.00788
Zn5 0.00073 0.00033 0.00108
Zn6 -0.00150 -0.00009 0.00107
Zn7 -0.00037 -0.00124 0.00148
Zn8 -0.00181 0.00182 -0.00181
Zn9 -0.00188 -0.00068 0.00164
Zn10 -0.00028 0.00197 0.00122
Zn11 -0.00066 0.00070 0.00086
Zn12 0.00204 -0.00025 -0.00089
Ga1 -0.00030 -0.00306 0.00071
Ga2 0.00275 -0.00073 0.00093
Ga3 0.00054 0.00012 -0.00078
Ga4 0.00113 0.00081 -0.00126
Ga5 -0.00057 0.00203 -0.00116
Ga6 -0.00172 -0.00078 -0.00115
Ga7 0.00055 -0.00044 -0.00180
Ga8 -0.00102 -0.00063 -0.00091
Ga9 -0.00258 0.00058 -0.00040
Ga10 -0.00028 -0.00218 0.00029
Ga11 -0.00430 -0.00205 0.02663
Ga12 -0.00399 0.00254 -0.00058
Ga13 0.08482 0.01241 -0.03634
Ga14 0.00006 -0.00017 0.00014
Ga15 0.00111 0.00151 0.00073
Ga16 -0.00125 0.00060 0.00083
Ga17 0.00613 -0.00060 0.00064
Ga18 -0.00034 -0.00718 -0.00654
Ga19 0.00134 -0.00113 0.00085
Ga20 -0.00019 0.00113 0.00018
Ga21 0.00132 -0.00036 0.00058
Ga22 -0.00011 -0.00258 -0.00124
Ga23 0.00115 -0.00101 0.00012
Ga24 -0.00002 0.00171 0.00187
Ga25 0.00033 -0.00341 -0.00210
Ga26 0.00041 -0.00038 0.00011
Ga27 -0.00137 0.00120 -0.00260
Ga28 -0.00084 -0.00120 -0.00067
Ga29 -0.00996 0.00025 -0.00464
Ga30 0.00026 0.00156 0.00098
Ga31 -0.00064 -0.00447 -0.00305
Ga32 -0.02158 0.01679 0.02170

Ga13 moved by 0.00063 0.01499 -0.00011
Co1 0.00164 0.00030 -0.00142
Co2 0.01663 0.00975 -0.00301
Co3 0.00015 0.00069 -0.00029
Co4 0.00085 0.00210 0.00072
Zn1 -0.00171 0.00085 -0.00347
Zn2 -0.00087 -0.00043 0.00110
Zn3 -0.00076 0.00109 0.00078
Zn4 -0.00278 -0.00142 -0.00094
Zn5 0.00156 -0.00078 0.00114
Zn6 -0.00148 -0.00027 0.00073
Zn7 0.00020 -0.00039 0.00112
Zn8 -0.00192 0.00214 -0.00072
Zn9 -0.00217 -0.00017 0.00334
Zn10 0.00050 0.00274 0.00119
Zn11 -0.00061 0.00004 0.00072
Zn12 0.00205 -0.00074 -0.00095
Ga1 -0.00038 -0.00005 -0.00111
Ga2 0.00262 -0.00050 0.00156
Ga3 0.00105 -0.00011 -0.00056
Ga4 0.00041 0.00143 -0.00124
Ga5 0.00069 0.00146 -0.00156
Ga6 -0.00168 -0.00052 -0.00146
Ga7 0.00094 -0.00038 -0.00093
Ga8 -0.00089 -0.00049 0.00017
Ga9 -0.00127 -0.00020 -0.00046
Ga10 -0.00038 -0.00194 -0.00028
Ga11 0.00364 -0.00117 -0.01350
Ga12 0.00002 0.00436 0.00072
Ga13 -0.01672 -0.07433 0.02286
Ga14 -0.00006 -0.00050 0.00060
Ga15 -0.00009 0.00215 -0.00023
Ga16 -0.00006 0.00212 -0.00024
Ga17 -0.00412 0.03243 -0.02681
Ga18 0.01150 0.01209 0.01056
Ga19 0.00200 -0.00092 0.00101
Ga20 0.00091 0.00087 -0.00063
Ga21 0.00127 -0.00071 0.00078
Ga22 -0.00012 -0.00033 -0.00047
Ga23 0.00076 -0.00077 0.00029
Ga24 0.00027 0.00144 0.00071
Ga25 0.00035 -0.00306 -0.00117
Ga26 0.00080 0.00059 0.00024
Ga27 -0.00294 0.00790 -0.00402
Ga28 -0.00125 -0.00104 -0.00052
Ga29 0.00077 -0.00274 0.00000
Ga30 0.00042 0.00071 0.00181
Ga31 0.00246 0.00527 0.00461
Ga32 -0.01219 0.00144 0.00923

Ga13 moved by -0.00063 -0.01499 0.00011
Co1 -0.00243 -0.00203 0.00221
Co2 -0.01263 -0.01015 0.00102
Co3 -0.00027 0.00278 0.00200
Co4 -0.00089 -0.00349 -0.00099
Zn1 -0.00189 0.00050 -0.00091
Zn2 -0.00119 -0.00143 0.00163
Zn3 -0.00020 0.00110 0.00123
Zn4 0.00028 0.00312 0.00397
Zn5 0.00032 0.00207 0.00043
Zn6 -0.00138 -0.00039 0.00128
Zn7 0.00048 -0.00089 0.00048
Zn8 -0.00157 0.00205 -0.00225
Zn9 -0.00156 -0.00056 0.00090
Zn10 -0.00010 0.00191 -0.00006
Zn11 -0.00061 0.00076 0.00034
Zn12 0.00157 0.00054 -0.00018
Ga1 0.00017 -0.00276 -0.00013
Ga2 0.00273 -0.00040 0.00107
Ga3 0.00042 0.00033 -0.00001
Ga4 0.00161 0.00050 -0.00020
Ga5 -0.00005 0.00145 -0.00045
Ga6 -0.00245 -0.00097 -0.00045
Ga7 0.00062 -0.00108 -0.00005
Ga8 -0.00142 -0.00068 -0.00010
Ga9 -0.00140 0.00044 0.00047
Ga10 -0.00013 -0.00207 0.00048
Ga11 -0.00294 0.00177 0.01302
Ga12 -0.00037 -0.00017 -0.00265
Ga13 0.01774 0.07328 -0.02505
Ga14 -0.00013 -0.00054 0.00027
Ga15 0.00193 0.00016 0.00263
Ga16 -0.00209 0.00043 0.00036
Ga17 0.00316 -0.03356 0.02694
Ga18 -0.00783 -0.01119 -0.01272
Ga19 0.00176 -0.00122 0.00058
Ga20 -0.00089 0.00136 0.00003
Ga21 0.00118 -0.00072 0.00013
Ga22 -0.00070 -0.00215 -0.00213
Ga23 0.00110 -0.00195 -0.00004
Ga24 0.00011 0.00224 0.00154
Ga25 0.00063 -0.00359 -0.00213
Ga26 0.00068 -0.00134 0.00041
Ga27 0.00092 -0.00744 0.00091
Ga28 -0.00054 -0.00224 -0.00063
Ga29 -0.00049 0.00257 0.00031
Ga30 0.00058 0.00045 -0.00047
Ga31 -0.00332 -0.00515 -0.00506
Ga32 0.01148 -0.00167 -0.00799

Ga13 moved by 0.00144 0.00513 0.01402
Co1 0.00220 0.00031 -0.00051
Co2 -0.00030 0.00108 0.00462
Co3 0.00025 0.00167 0.00154
Co4 0.00039 -0.00223 0.00006
Zn1 -0.00352 0.00002 -0.00027
Zn2 -0.00135 -0.00104 0.00100
Zn3 -0.00071 0.00105 0.00092
Zn4 0.01012 -0.00292 0.00921
Zn5 0.00063 0.00108 0.00100
Zn6 -0.00127 -0.00031 0.00108
Zn7 0.00044 -0.00018 0.00181
Zn8 -0.00203 0.00207 -0.00087
Zn9 -0.00210 -0.00055 0.00360
Zn10 -0.00061 0.00270 0.00259
Zn11 -0.00046 0.00021 0.00034
Zn12 0.00273 -0.00132 -0.00049
Ga1 0.00006 -0.00130 -0.00017
Ga2 0.00248 -0.00034 0.00218
Ga3 0.00087 -0.00005 0.00022
Ga4 0.00131 0.00141 -0.00081
Ga5 0.00072 0.00120 0.00074
Ga6 -0.00151 -0.00085 -0.00092
Ga7 0.00049 -0.00039 0.00087
Ga8 -0.00063 -0.00047 -0.00013
Ga9 -0.00098 0.00089 -0.00056
Ga10 -0.00086 -0.00178 0.00082
Ga11 -0.02342 -0.00946 0.07610
Ga12 0.00092 0.00140 -0.00065
Ga13 0.02015 -0.00840 -0.12777
Ga14 -0.00033 -0.00065 -0.00011
Ga15 0.00095 0.00038 0.00052
Ga16 -0.00194 0.00048 -0.00094
Ga17 -0.00059 -0.01294 0.00245
Ga18 0.01079 0.01687 0.01325
Ga19 0.00200 -0.00119 0.00139
Ga20 -0.00036 0.00125 -0.00006
Ga21 0.00122 -0.00128 -0.00006
Ga22 0.00065 -0.00100 -0.00173
Ga23 0.00059 -0.00137 0.00057
Ga24 0.00038 0.00165 0.00157
Ga25 0.00111 -0.00304 -0.00151
Ga26 0.00089 -0.00001 0.00031
Ga27 -0.00168 0.00352 -0.00357
Ga28 -0.00062 -0.00129 -0.00043
Ga29 0.00256 -0.00213 -0.00072
Ga30 0.00007 0.00195 0.00062
Ga31 0.00131 0.00494 0.00115
Ga32 -0.02103 0.01037 0.01174

Ga13 moved by -0.00144 -0.00513 -0.01402
Co1 -0.00303 -0.00204 0.00128
Co2 0.00533 -0.00104 -0.00693
Co3 -0.00037 0.00179 0.00017
Co4 -0.00046 0.00072 -0.00034
Zn1 -0.00012 0.00131 -0.00409
Zn2 -0.00071 -0.00082 0.00171
Zn3 -0.00025 0.00114 0.00110
Zn4 -0.01208 0.00438 -0.00599
Zn5 0.00127 0.00022 0.00055
Zn6 -0.00159 -0.00035 0.00093
Zn7 0.00027 -0.00107 -0.00017
Zn8 -0.00146 0.00212 -0.00212
Zn9 -0.00163 -0.00021 0.00060
Zn10 0.00098 0.00196 -0.00141
Zn11 -0.00076 0.00059 0.00072
Zn12 0.00092 0.00110 -0.00065
Ga1 -0.00026 -0.00149 -0.00108
Ga2 0.00286 -0.00056 0.00044
Ga3 0.00060 0.00026 -0.00077
Ga4 0.00071 0.00054 -0.00060
Ga5 -0.00006 0.00169 -0.00270
Ga6 -0.00261 -0.00063 -0.00100
Ga7 0.00105 -0.00104 -0.00189
Ga8 -0.00166 -0.00071 0.00020
Ga9 -0.00170 -0.00068 0.00056
Ga10 0.00036 -0.00222 -0.00063
Ga11 0.02575 0.01123 -0.08069
Ga12 -0.00128 0.00287 -0.00126
Ga13 -0.02198 0.00425 0.13122
Ga14 0.00014 -0.00038 0.00097
Ga15 0.00091 0.00189 0.00191
Ga16 -0.00027 0.00204 0.00107
Ga17 -0.00042 0.01327 -0.00386
Ga18 -0.00701 -0.01548 -0.01545
Ga19 0.00176 -0.00097 0.00020
Ga20 0.00036 0.00102 -0.00051
Ga21 0.00124 -0.00016 0.00094
Ga22 -0.00146 -0.00147 -0.00090
Ga23 0.00127 -0.00136 -0.00033
Ga24 0.00000 0.00205 0.00068
Ga25 -0.00011 -0.00362 -0.00179
Ga26 0.00060 -0.00073 0.00035
Ga27 -0.00017 -0.00359 0.00042
Ga28 -0.00115 -0.00200 -0.00071
Ga29 -0.00239 0.00200 0.00100
Ga30 0.00094 -0.00079 0.00073
Ga31 -0.00212 -0.00480 -0.00149
Ga32 0.01979 -0.01022 -0.01041

Ga14 moved by 0.01500 -0.00003 0.00005
Co1 -0.00103 -0.00145 0.00079
Co2 0.00207 -0.00046 -0.00091
Co3 0.01051 -0.01237 0.01801
Co4 0.01087 -0.01640 0.01853
Zn1 -0.00190 0.00072 -0.00225
Zn2 -0.00141 -0.00088 0.00125
Zn3 -0.00094 0.00066 0.00082
Zn4 -0.00106 0.00103 0.00167
Zn5 0.00042 0.00255 0.00592
Zn6 -0.00103 -0.00050 0.00169
Zn7 0.00042 -0.00060 0.00071
Zn8 -0.00173 0.00220 -0.00176
Zn9 -0.00193 -0.00138 0.00284
Zn10 0.00019 0.00204 0.00065
Zn11 -0.00073 0.00015 0.00069
Zn12 0.00192 -0.00027 -0.00033
Ga1 -0.00048 -0.00183 -0.00048
Ga2 0.00250 -0.00010 0.00122
Ga3 0.00021 -0.00019 -0.00042
Ga4 0.00111 0.00083 -0.00131
Ga5 0.00009 0.00129 -0.00087
Ga6 -0.00278 0.00175 0.00454
Ga7 0.00092 -0.00055 -0.00028
Ga8 -0.00135 -0.00075 0.00002
Ga9 -0.00158 0.00025 0.00003
Ga10 -0.00027 -0.00207 -0.00002
Ga11 0.00031 0.00044 -0.00058
Ga12 0.00002 0.00356 -0.00037
Ga13 -0.00005 -0.00101 -0.00004
Ga14 -0.04789 0.03044 -0.04291
Ga15 0.00105 0.00234 0.00187
Ga16 0.00008 -0.00492 -0.00080
Ga17 -0.00075 0.00037 -0.00068
Ga18 0.00157 -0.00129 -0.00040
Ga19 0.00230 -0.00149 0.00206
Ga20 0.00132 0.00062 -0.00438
Ga21 0.00118 -0.00044 -0.00011
Ga22 0.00006 -0.00098 -0.00144
Ga23 0.00246 -0.00198 -0.00358
Ga24 0.00028 0.00227 0.00049
Ga25 0.00058 -0.00349 -0.00202
Ga26 0.01221 -0.00020 0.00317
Ga27 -0.00075 0.00388 -0.00270
Ga28 0.01139 -0.00152 0.00200
Ga29 0.00072 0.00046 -0.00001
Ga30 0.00054 0.00468 -0.00039
Ga31 0.00033 -0.00569 -0.00028
Ga32 0.00000 0.00027 0.00034

Ga14 moved by -0.01500 0.00003 -0.00005
Co1 0.00023 -0.00028 -0.00001
Co2 0.00271 0.00032 -0.00129
Co3 -0.01047 0.01625 -0.01682
Co4 -0.01109 0.01449 -0.01828
Zn1 -0.00173 0.00063 -0.00211
Zn2 -0.00066 -0.00097 0.00148
Zn3 -0.00001 0.00151 0.00119
Zn4 -0.00136 0.00059 0.00140
Zn5 0.00140 -0.00125 -0.00433
Zn6 -0.00183 -0.00015 0.00031
Zn7 0.00025 -0.00068 0.00088
Zn8 -0.00176 0.00200 -0.00123
Zn9 -0.00182 0.00065 0.00140
Zn10 0.00021 0.00259 0.00048
Zn11 -0.00046 0.00063 0.00036
Zn12 0.00168 0.00006 -0.00082
Ga1 0.00028 -0.00093 -0.00075
Ga2 0.00285 -0.00081 0.00140
Ga3 0.00127 0.00040 -0.00015
Ga4 0.00092 0.00110 -0.00010
Ga5 0.00056 0.00163 -0.00112
Ga6 -0.00129 -0.00321 -0.00649
Ga7 0.00065 -0.00091 -0.00072
Ga8 -0.00097 -0.00043 0.00005
Ga9 -0.00112 -0.00004 0.00000
Ga10 -0.00025 -0.00194 0.00022
Ga11 0.00054 0.00041 -0.00041
Ga12 -0.00040 0.00073 -0.00154
Ga13 0.00026 -0.00109 0.00045
Ga14 0.04768 -0.03143 0.04373
Ga15 0.00082 -0.00008 0.00054
Ga16 -0.00229 0.00738 0.00092
Ga17 -0.00024 -0.00004 -0.00055
Ga18 0.00164 0.00166 -0.00241
Ga19 0.00147 -0.00064 -0.00044
Ga20 -0.00122 0.00164 0.00376
Ga21 0.00127 -0.00100 0.00102
Ga22 -0.00089 -0.00148 -0.00117
Ga23 -0.00068 -0.00073 0.00387
Ga24 0.00011 0.00143 0.00175
Ga25 0.00040 -0.00318 -0.00128
Ga26 -0.01103 -0.00055 -0.00277
Ga27 -0.00102 -0.00394 -0.00039
Ga28 -0.01286 -0.00176 -0.00287
Ga29 -0.00049 -0.00065 0.00028
Ga30 0.00041 -0.00357 0.00174
Ga31 -0.00108 0.00601 -0.00001
Ga32 -0.00057 -0.00038 0.00083

Ga14 moved by 0.00063 0.01499 -0.00011
Co1 -0.00050 -0.00250 -0.00061
Co2 0.00215 -0.00140 -0.00182
Co3 -0.01260 0.03256 -0.03073
Co4 -0.01340 0.03183 -0.03182
Zn1 -0.00187 0.00088 -0.00231
Zn2 -0.00127 -0.00102 0.00126
Zn3 -0.00091 0.00083 0.00114
Zn4 -0.00087 0.00113 0.00139
Zn5 0.00124 0.00067 0.00309
Zn6 -0.00199 -0.00018 -0.00052
Zn7 0.00027 -0.00058 0.00087
Zn8 -0.00177 0.00204 -0.00145
Zn9 -0.00150 0.00101 0.00196
Zn10 0.00030 0.00220 0.00033
Zn11 -0.00222 0.00134 -0.00011
Zn12 -0.00015 0.00065 -0.00119
Ga1 -0.00071 -0.00162 -0.00047
Ga2 0.00270 -0.00032 0.00109
Ga3 0.00041 0.00014 -0.00047
Ga4 0.00049 0.00072 -0.00029
Ga5 0.00052 0.00151 -0.00067
Ga6 -0.00164 -0.00118 0.00167
Ga7 0.00131 -0.00029 -0.00051
Ga8 -0.00098 -0.00053 0.00050
Ga9 -0.00200 0.00064 0.00007
Ga10 -0.00048 -0.00194 0.00074
Ga11 0.00002 0.00053 -0.00049
Ga12 -0.00002 0.00312 -0.00067
Ga13 -0.00025 -0.00101 0.00007
Ga14 0.02861 -0.09529 0.08131
Ga15 0.00136 0.00196 0.00155
Ga16 -0.00845 0.00989 0.00122
Ga17 -0.00072 0.00051 -0.00076
Ga18 0.00214 0.00265 -0.00224
Ga19 0.00128 -0.00084 -0.00187
Ga20 0.00250 -0.00098 -0.00386
Ga21 0.00084 -0.00044 0.00104
Ga22 -0.00008 -0.00151 -0.00193
Ga23 0.00331 -0.00329 -0.00347
Ga24 -0.00020 0.00227 0.00176
Ga25 0.00066 -0.00344 -0.00184
Ga26 -0.00057 -0.00339 -0.00101
Ga27 0.00580 0.00806 -0.00503
Ga28 -0.00165 -0.00465 -0.00197
Ga29 0.00063 0.00076 0.00017
Ga30 0.00761 0.00985 -0.00312
Ga31 -0.00739 0.00886 0.00013
Ga32 0.00004 -0.00019 -0.00013

Ga14 moved by -0.00063 -0.01499 0.00011
Co1 -0.00029 0.00072 0.00141
Co2 0.00263 0.00132 -0.00039
Co3 0.01175 -0.02831 0.03057
Co4 0.01415 -0.03425 0.03357
Zn1 -0.00176 0.00047 -0.00207
Zn2 -0.00079 -0.00083 0.00146
Zn3 -0.00004 0.00135 0.00089
Zn4 -0.00155 0.00049 0.00167
Zn5 0.00059 0.00057 -0.00164
Zn6 -0.00088 -0.00045 0.00253
Zn7 0.00040 -0.00070 0.00071
Zn8 -0.00173 0.00216 -0.00152
Zn9 -0.00225 -0.00176 0.00229
Zn10 0.00009 0.00244 0.00079
Zn11 0.00102 -0.00053 0.00116
Zn12 0.00377 -0.00087 0.00005
Ga1 0.00049 -0.00117 -0.00078
Ga2 0.00265 -0.00057 0.00153
Ga3 0.00106 0.00008 -0.00009
Ga4 0.00155 0.00122 -0.00111
Ga5 0.00012 0.00140 -0.00133
Ga6 -0.00242 -0.00021 -0.00346
Ga7 0.00026 -0.00117 -0.00050
Ga8 -0.00133 -0.00064 -0.00041
Ga9 -0.00066 -0.00043 -0.00005
Ga10 -0.00004 -0.00207 -0.00057
Ga11 0.00084 0.00030 -0.00049
Ga12 -0.00032 0.00115 -0.00122
Ga13 0.00045 -0.00108 0.00032
Ga14 -0.02895 0.09443 -0.08060
Ga15 0.00047 0.00032 0.00085
Ga16 0.00651 -0.00759 -0.00113
Ga17 -0.00031 -0.00019 -0.00046
Ga18 0.00107 -0.00229 -0.00057
Ga19 0.00249 -0.00129 0.00347
Ga20 -0.00243 0.00327 0.00324
Ga21 0.00162 -0.00099 -0.00012
Ga22 -0.00075 -0.00098 -0.00066
Ga23 -0.00150 0.00055 0.00375
Ga24 0.00059 0.00141 0.00048
Ga25 0.00033 -0.00323 -0.00146
Ga26 0.00217 0.00263 0.00172
Ga27 -0.00782 -0.00836 0.00212
Ga28 -0.00022 0.00136 0.00078
Ga29 -0.00040 -0.00095 0.00011
Ga30 -0.00641 -0.00847 0.00428
Ga31 0.00637 -0.00838 -0.00041
Ga32 -0.00060 0.00010 0.00127

Ga14 moved by 0.00144 0.00513 0.01402
Co1 -0.00007 -0.00039 0.00076
Co2 0.00273 0.00084 -0.00031
Co3 0.01100 -0.02152 0.03897
Co4 0.01278 -0.02667 0.03938
Zn1 -0.00183 0.00048 -0.00219
Zn2 -0.00087 -0.00037 0.00103
Zn3 -0.00080 0.00104 0.00091
Zn4 -0.00090 0.00081 0.00160
Zn5 0.00592 0.00674 0.01139
Zn6 -0.00101 -0.00065 0.00219
Zn7 0.00037 -0.00085 0.00087
Zn8 -0.00164 0.00181 -0.00154
Zn9 -0.00197 -0.00151 0.00322
Zn10 0.00007 0.00224 0.00068
Zn11 0.00086 -0.00007 0.00152
Zn12 0.00301 -0.00057 0.00043
Ga1 -0.00061 -0.00124 -0.00034
Ga2 0.00264 -0.00054 0.00101
Ga3 0.00107 0.00033 -0.00078
Ga4 0.00046 0.00065 -0.00155
Ga5 0.00022 0.00123 -0.00053
Ga6 0.00306 0.00539 0.00967
Ga7 0.00145 -0.00091 -0.00013
Ga8 -0.00156 -0.00053 0.00056
Ga9 -0.00200 0.00070 0.00003
Ga10 -0.00058 -0.00217 -0.00001
Ga11 0.00042 0.00038 -0.00113
Ga12 0.00068 0.00319 -0.00176
Ga13 0.00023 -0.00090 -0.00047
Ga14 -0.03415 0.04614 -0.10865
Ga15 0.00184 0.00224 0.00053
Ga16 -0.00304 0.00247 -0.00108
Ga17 -0.00079 0.00051 -0.00079
Ga18 0.00180 -0.00189 0.00010
Ga19 0.00235 -0.00157 0.00261
Ga20 -0.00723 -0.00073 0.00692
Ga21 0.00110 -0.00113 0.00036
Ga22 -0.00057 -0.00103 -0.00140
Ga23 -0.00586 -0.00322 0.00605
Ga24 -0.00014 0.00158 0.00127
Ga25 0.00013 -0.00346 -0.00146
Ga26 0.00741 -0.00168 -0.00063
Ga27 -0.00057 -0.00171 -0.00376
Ga28 0.00610 -0.00283 -0.00165
Ga29 0.00025 0.00005 0.00003
Ga30 0.00055 -0.00131 -0.00126
Ga31 -0.00179 0.00051 -0.00136
Ga32 -0.00052 0.00010 0.00068

Ga14 moved by -0.00144 -0.00513 -0.01402
Co1 -0.00074 -0.00135 -0.00001
Co2 0.00206 -0.00096 -0.00186
Co3 -0.01173 0.02662 -0.03860
Co4 -0.01226 0.02362 -0.03849
Zn1 -0.00180 0.00088 -0.00218
Zn2 -0.00120 -0.00148 0.00168
Zn3 -0.00016 0.00116 0.00111
Zn4 -0.00151 0.00081 0.00146
Zn5 -0.00381 -0.00522 -0.00936
Zn6 -0.00185 -0.00001 -0.00020
Zn7 0.00030 -0.00042 0.00071
Zn8 -0.00185 0.00238 -0.00144
Zn9 -0.00177 0.00077 0.00102
Zn10 0.00033 0.00240 0.00045
Zn11 -0.00207 0.00086 -0.00047
Zn12 0.00060 0.00035 -0.00157
Ga1 0.00042 -0.00154 -0.00090
Ga2 0.00271 -0.00036 0.00161
Ga3 0.00039 -0.00012 0.00023
Ga4 0.00154 0.00127 0.00010
Ga5 0.00043 0.00168 -0.00147
Ga6 -0.00739 -0.00704 -0.01200
Ga7 0.00011 -0.00054 -0.00086
Ga8 -0.00077 -0.00064 -0.00047
Ga9 -0.00067 -0.00050 0.00001
Ga10 0.00011 -0.00182 0.00024
Ga11 0.00045 0.00047 0.00013
Ga12 -0.00102 0.00109 -0.00019
Ga13 -0.00004 -0.00121 0.00089
Ga14 0.03400 -0.04722 0.10957
Ga15 -0.00001 0.00003 0.00192
Ga16 0.00078 0.00022 0.00122
Ga17 -0.00023 -0.00019 -0.00046
Ga18 0.00141 0.00225 -0.00290
Ga19 0.00141 -0.00056 -0.00098
Ga20 0.00710 0.00292 -0.00737
Ga21 0.00136 -0.00031 0.00054
Ga22 -0.00026 -0.00143 -0.00120
Ga23 0.00785 0.00058 -0.00591
Ga24 0.00053 0.00212 0.00098
Ga25 0.00085 -0.00321 -0.00185
Ga26 -0.00599 0.00098 0.00136
Ga27 -0.00120 0.00171 0.00065
Ga28 -0.00782 -0.00050 0.00045
Ga29 -0.00002 -0.00023 0.00025
Ga30 0.00041 0.00235 0.00263
Ga31 0.00107 -0.00042 0.00108
Ga32 -0.00004 -0.00021 0.00048

Ga15 moved by 0.01500 -0.00003 0.00005
Co1 0.03414 0.01842 0.00962
Co2 0.00291 -0.00068 -0.00013
Co3 0.00152 0.00395 0.00027
Co4 0.00337 0.00196 0.00395
Zn1 -0.00194 0.00075 -0.00239
Zn2 -0.00071 -0.00070 0.00137
Zn3 0.01367 -0.01444 0.02410
Zn4 -0.00108 0.00055 0.00160
Zn5 0.00098 0.00055 0.00074
Zn6 -0.00155 -0.00052 0.00066
Zn7 0.00065 -0.00051 0.00061
Zn8 -0.00156 0.00197 -0.00206
Zn9 -0.00156 0.00046 0.00237
Zn10 0.00047 0.00267 -0.00002
Zn11 -0.00008 0.00056 0.00050
Zn12 0.00255 -0.00003 -0.00142
Ga1 -0.00033 -0.00169 -0.00095
Ga2 0.00416 0.00032 0.00482
Ga3 0.00049 0.00059 -0.00124
Ga4 0.00110 0.00128 0.00005
Ga5 0.00045 0.00127 -0.00163
Ga6 -0.00232 0.00950 -0.00661
Ga7 -0.00574 -0.00018 0.00027
Ga8 -0.00111 0.00004 0.00022
Ga9 0.01769 -0.00390 -0.00805
Ga10 0.00065 -0.00211 0.00035
Ga11 0.00459 -0.00039 0.00011
Ga12 0.00032 0.00219 -0.00105
Ga13 -0.00008 -0.00205 0.00062
Ga14 0.00001 -0.00006 0.00124
Ga15 -0.10309 -0.02176 -0.05213
Ga16 0.01652 -0.00127 -0.00833
Ga17 -0.00051 0.00003 -0.00043
Ga18 0.00113 0.00183 -0.00238
Ga19 0.00182 -0.00059 0.00126
Ga20 0.00090 0.00016 -0.00111
Ga21 0.00152 -0.00129 0.00062
Ga22 -0.00046 0.00088 -0.00066
Ga23 0.00059 -0.00265 0.00004
Ga24 -0.00001 0.00160 0.00118
Ga25 0.00046 -0.00359 -0.00150
Ga26 0.00147 -0.00126 0.00032
Ga27 0.00918 0.00384 0.03848
Ga28 -0.00076 -0.00220 -0.00095
Ga29 0.00013 0.00648 -0.00228
Ga30 0.00047 0.00015 0.00013
Ga31 -0.00086 -0.00034 -0.00038
Ga32 -0.00018 0.00022 0.00018

Ga15 moved by -0.01500 0.00003 -0.00005
Co1 -0.03704 -0.02186 -0.00981
Co2 0.00188 0.00056 -0.00208
Co3 -0.00163 -0.00044 0.00145
Co4 -0.00345 -0.00342 -0.00421
Zn1 -0.00168 0.00061 -0.00198
Zn2 -0.00136 -0.00116 0.00136
Zn3 -0.01499 0.01711 -0.02289
Zn4 -0.00134 0.00106 0.00145
Zn5 0.00091 0.00076 0.00081
Zn6 -0.00131 -0.00011 0.00135
Zn7 0.00000 -0.00077 0.00098
Zn8 -0.00193 0.00222 -0.00092
Zn9 -0.00218 -0.00118 0.00187
Zn10 -0.00008 0.00198 0.00115
Zn11 -0.00116 0.00024 0.00054
Zn12 0.00109 -0.00019 0.00027
Ga1 0.00012 -0.00109 -0.00029
Ga2 0.00118 -0.00121 -0.00220
Ga3 0.00096 -0.00039 0.00069
Ga4 0.00093 0.00065 -0.00148
Ga5 0.00019 0.00164 -0.00035
Ga6 -0.00183 -0.01080 0.00458
Ga7 0.00724 -0.00109 -0.00113
Ga8 -0.00122 -0.00121 -0.00013
Ga9 -0.01957 0.00394 0.00748
Ga10 -0.00116 -0.00191 -0.00013
Ga11 -0.00374 0.00119 -0.00111
Ga12 -0.00069 0.00207 -0.00087
Ga13 0.00028 -0.00003 -0.00021
Ga14 -0.00021 -0.00096 -0.00037
Ga15 0.10767 0.02506 0.05597
Ga16 -0.01933 0.00390 0.00887
Ga17 -0.00049 0.00029 -0.00080
Ga18 0.00208 -0.00147 -0.00042
Ga19 0.00194 -0.00154 0.00032
Ga20 -0.00089 0.00210 0.00053
Ga21 0.00095 -0.00015 0.00030
Ga22 -0.00038 -0.00338 -0.00195
Ga23 0.00127 -0.00004 0.00018
Ga24 0.00041 0.00208 0.00107
Ga25 0.00053 -0.00307 -0.00181
Ga26 0.00001 0.00049 0.00035
Ga27 -0.01139 -0.00391 -0.04107
Ga28 -0.00101 -0.00109 -0.00019
Ga29 0.00014 -0.00672 0.00255
Ga30 0.00058 0.00097 0.00121
Ga31 0.00006 0.00060 0.00009
Ga32 -0.00038 -0.00030 0.00095

Ga15 moved by 0.00063 0.01499 -0.00011
Co1 0.02253 0.01557 0.00561
Co2 0.00238 -0.00185 -0.00006
Co3 -0.00004 0.00286 -0.00003
Co4 0.00257 0.00155 0.00246
Zn1 -0.00189 0.00054 -0.00245
Zn2 -0.00103 -0.00130 0.00113
Zn3 -0.01332 0.00281 -0.01135
Zn4 -0.00159 0.00072 0.00160
Zn5 0.00067 0.00068 0.00090
Zn6 -0.00140 -0.00052 0.00092
Zn7 0.00049 -0.00028 0.00096
Zn8 -0.00200 0.00185 -0.00172
Zn9 -0.00195 -0.00095 0.00159
Zn10 -0.00011 0.00272 0.00009
Zn11 0.00017 0.00020 0.00011
Zn12 0.00127 -0.00026 0.00019
Ga1 -0.00003 -0.00055 -0.00044
Ga2 0.00413 -0.00033 0.00302
Ga3 0.00102 0.00052 -0.00018
Ga4 0.00121 0.00048 -0.00032
Ga5 0.00064 0.00194 -0.00152
Ga6 0.00554 0.00959 -0.01042
Ga7 -0.00283 0.02283 0.02146
Ga8 -0.00159 -0.00041 0.00042
Ga9 -0.00140 -0.00628 0.00204
Ga10 0.00016 -0.00200 -0.00006
Ga11 0.00016 0.00359 -0.00235
Ga12 -0.00005 0.00294 -0.00061
Ga13 -0.00027 -0.00007 -0.00091
Ga14 0.00112 0.00029 0.00124
Ga15 -0.02595 -0.06236 -0.01443
Ga16 -0.00001 -0.00299 -0.00008
Ga17 -0.00064 0.00069 -0.00081
Ga18 0.00176 0.00084 -0.00222
Ga19 0.00207 -0.00149 0.00087
Ga20 0.00082 0.00096 0.00018
Ga21 0.00164 -0.00065 0.00061
Ga22 0.00009 0.00060 -0.00044
Ga23 0.00103 -0.00175 0.00025
Ga24 -0.00023 0.00191 0.00111
Ga25 0.00074 -0.00294 -0.00220
Ga26 0.00015 0.00496 0.00132
Ga27 0.00293 -0.00485 0.00855
Ga28 -0.00212 -0.00139 0.00120
Ga29 0.00333 0.00833 -0.00515
Ga30 -0.00036 0.00223 0.00047
Ga31 0.00010 0.00071 0.00034
Ga32 0.00010 0.00032 -0.00090

Ga15 moved by -0.00063 -0.01499 0.00011
Co1 -0.02446 -0.01765 -0.00519
Co2 0.00241 0.00169 -0.00214
Co3 -0.00001 0.00070 0.00172
Co4 -0.00262 -0.00303 -0.00273
Zn1 -0.00174 0.00081 -0.00191
Zn2 -0.00104 -0.00056 0.00159
Zn3 0.01215 -0.00075 0.01317
Zn4 -0.00083 0.00091 0.00146
Zn5 0.00121 0.00064 0.00067
Zn6 -0.00145 -0.00012 0.00110
Zn7 0.00017 -0.00099 0.00064
Zn8 -0.00150 0.00236 -0.00123
Zn9 -0.00178 0.00018 0.00264
Zn10 0.00051 0.00193 0.00105
Zn11 -0.00139 0.00058 0.00097
Zn12 0.00237 0.00004 -0.00134
Ga1 -0.00016 -0.00222 -0.00081
Ga2 0.00122 -0.00058 -0.00043
Ga3 0.00046 -0.00031 -0.00038
Ga4 0.00082 0.00145 -0.00109
Ga5 0.00000 0.00097 -0.00048
Ga6 -0.00928 -0.01064 0.00801
Ga7 0.00451 -0.02522 -0.02352
Ga8 -0.00072 -0.00076 -0.00033
Ga9 -0.00138 0.00656 -0.00197
Ga10 -0.00068 -0.00200 0.00026
Ga11 0.00072 -0.00283 0.00137
Ga12 -0.00032 0.00134 -0.00132
Ga13 0.00047 -0.00202 0.00132
Ga14 -0.00129 -0.00130 -0.00038
Ga15 0.02906 0.06556 0.01930
Ga16 -0.00205 0.00554 0.00014
Ga17 -0.00036 -0.00038 -0.00042
Ga18 0.00145 -0.00049 -0.00059
Ga19 0.00169 -0.00066 0.00073
Ga20 -0.00082 0.00131 -0.00074
Ga21 0.00082 -0.00078 0.00030
Ga22 -0.00095 -0.00309 -0.00218
Ga23 0.00081 -0.00095 -0.00001
Ga24 0.00061 0.00177 0.00114
Ga25 0.00025 -0.00372 -0.00111
Ga26 0.00124 -0.00522 -0.00068
Ga27 -0.00505 0.00454 -0.01219
Ga28 0.00034 -0.00191 -0.00231
Ga29 -0.00320 -0.00875 0.00562
Ga30 0.00136 -0.00108 0.00088
Ga31 -0.00090 -0.00046 -0.00064
Ga32 -0.00068 -0.00040 0.00205

Ga15 moved by 0.00144 0.00513 0.01402
Co1 0.02737 0.01357 0.01208
Co2 0.00169 -0.00157 -0.00024
Co3 0.00075 0.00497 0.00027
Co4 0.00005 0.00018 0.00203
Zn1 -0.00164 0.00114 -0.00259
Zn2 -0.00100 -0.00106 0.00133
Zn3 0.01522 -0.01348 0.01487
Zn4 -0.00163 0.00069 0.00142
Zn5 0.00061 0.00071 0.00085
Zn6 -0.00160 -0.00063 0.00071
Zn7 0.00039 -0.00075 0.00139
Zn8 -0.00189 0.00104 -0.00173
Zn9 -0.00173 -0.00115 0.00187
Zn10 0.00011 0.00237 0.00079
Zn11 0.00024 0.00044 0.00043
Zn12 0.00108 -0.00008 0.00112
Ga1 0.00001 -0.00099 -0.00101
Ga2 0.00614 0.00133 0.00479
Ga3 0.00009 0.00038 -0.00085
Ga4 0.00103 0.00085 0.00000
Ga5 0.00005 0.00119 -0.00098
Ga6 -0.00372 -0.00657 0.00281
Ga7 -0.00324 0.02718 0.01824
Ga8 -0.00246 -0.00038 0.00194
Ga9 -0.00870 0.00014 0.00592
Ga10 -0.00032 -0.00255 0.00183
Ga11 0.00036 0.00307 -0.00167
Ga12 -0.00007 0.00284 -0.00072
Ga13 0.00041 -0.00214 -0.00039
Ga14 0.00095 0.00009 -0.00010
Ga15 -0.06810 -0.03676 -0.14786
Ga16 -0.00469 0.00160 -0.00123
Ga17 -0.00047 0.00032 -0.00037
Ga18 0.00060 0.00118 -0.00292
Ga19 0.00217 -0.00108 0.00109
Ga20 0.00034 0.00018 -0.00039
Ga21 0.00194 -0.00030 0.00112
Ga22 0.00002 0.00027 -0.00018
Ga23 0.00014 -0.00149 0.00041
Ga24 0.00007 0.00177 0.00146
Ga25 0.00041 -0.00324 -0.00154
Ga26 0.00140 -0.00088 -0.00012
Ga27 0.03941 0.00784 0.08724
Ga28 -0.00183 -0.00076 -0.00034
Ga29 0.00059 -0.00002 -0.00255
Ga30 -0.00034 0.00099 0.00025
Ga31 -0.00032 -0.00006 -0.00037
Ga32 0.00011 -0.00042 0.00191

Ga15 moved by -0.00144 -0.00513 -0.01402
Co1 -0.02910 -0.01574 -0.01125
Co2 0.00311 0.00145 -0.00196
Co3 -0.00085 -0.00150 0.00143
Co4 -0.00013 -0.00164 -0.00227
Zn1 -0.00198 0.00022 -0.00177
Zn2 -0.00108 -0.00081 0.00139
Zn3 -0.01660 0.01611 -0.01303
Zn4 -0.00080 0.00094 0.00162
Zn5 0.00126 0.00060 0.00073
Zn6 -0.00126 0.00000 0.00130
Zn7 0.00026 -0.00052 0.00020
Zn8 -0.00160 0.00317 -0.00124
Zn9 -0.00202 0.00043 0.00237
Zn10 0.00030 0.00228 0.00035
Zn11 -0.00146 0.00036 0.00061
Zn12 0.00253 -0.00014 -0.00225
Ga1 -0.00019 -0.00180 -0.00023
Ga2 -0.00084 -0.00226 -0.00222
Ga3 0.00138 -0.00017 0.00028
Ga4 0.00099 0.00106 -0.00142
Ga5 0.00058 0.00172 -0.00100
Ga6 -0.00038 0.00506 -0.00461
Ga7 0.00496 -0.03001 -0.01998
Ga8 0.00017 -0.00081 -0.00191
Ga9 0.00620 0.00015 -0.00586
Ga10 -0.00021 -0.00144 -0.00164
Ga11 0.00048 -0.00226 0.00071
Ga12 -0.00031 0.00143 -0.00121
Ga13 -0.00021 0.00008 0.00080
Ga14 -0.00114 -0.00111 0.00095
Ga15 0.06847 0.04021 0.14615
Ga16 0.00258 0.00093 0.00129
Ga17 -0.00053 -0.00001 -0.00085
Ga18 0.00261 -0.00083 0.00013
Ga19 0.00158 -0.00105 0.00047
Ga20 -0.00032 0.00211 -0.00013
Ga21 0.00052 -0.00113 -0.00023
Ga22 -0.00085 -0.00275 -0.00244
Ga23 0.00175 -0.00125 -0.00014
Ga24 0.00034 0.00191 0.00078
Ga25 0.00059 -0.00343 -0.00177
Ga26 0.00007 0.00014 0.00078
Ga27 -0.03884 -0.00782 -0.08539
Ga28 0.00005 -0.00254 -0.00080
Ga29 -0.00032 -0.00010 0.00280
Ga30 0.00139 0.00017 0.00109
Ga31 -0.00049 0.00029 0.00009
Ga32 -0.00069 0.00029 -0.00073

Ga16 moved by 0.01500 -0.00003 0.00005
Co1 0.00879 -0.01429 -0.01554
Co2 0.00133 -0.00108 -0.00162
Co3 -0.00098 0.00137 0.00040
Co4 0.01271 -0.01513 -0.01803
Zn1 -0.00205 0.00069 -0.00230
Zn2 -0.00131 -0.00129 0.00127
Zn3 -0.00078 0.00291 -0.00274
Zn4 -0.00143 0.00102 0.00189
Zn5 0.00064 -0.00069 0.00008
Zn6 -0.00151 -0.00066 -0.00012
Zn7 0.00030 -0.00077 0.00062
Zn8 -0.00192 0.00175 -0.00190
Zn9 -0.00142 0.00013 0.00259
Zn10 0.00023 0.00206 0.00090
Zn11 -0.00059 0.00065 0.00037
Zn12 0.00337 -0.00045 0.00452
Ga1 0.00042 -0.00042 0.00010
Ga2 0.00287 -0.00102 -0.00040
Ga3 0.00063 0.00023 -0.00037
Ga4 0.00112 0.00110 -0.00064
Ga5 0.00030 0.00144 -0.00078
Ga6 -0.00188 -0.00198 -0.00081
Ga7 0.00102 -0.00086 -0.00054
Ga8 -0.00127 -0.00052 0.00039
Ga9 0.00025 0.00011 0.00570
Ga10 -0.00053 -0.00234 0.00051
Ga11 0.00104 0.00388 0.00041
Ga12 -0.00060 0.00277 -0.00090
Ga13 0.00026 -0.00005 -0.00107
Ga14 0.00110 -0.00801 0.00101
Ga15 0.01912 0.00137 -0.00479
Ga16 -0.05937 0.03543 0.04401
Ga17 -0.00044 0.00056 -0.00069
Ga18 0.00090 0.00242 -0.00637
Ga19 0.00183 -0.00081 0.00076
Ga20 0.00122 0.00056 -0.00034
Ga21 0.00092 -0.00055 0.00014
Ga22 -0.00070 -0.00295 -0.00200
Ga23 0.00075 -0.00109 0.00032
Ga24 0.00026 0.00188 0.00152
Ga25 0.00066 -0.00333 -0.00149
Ga26 0.00078 0.00071 -0.00081
Ga27 0.01399 0.00012 -0.00539
Ga28 -0.00096 0.00155 0.00004
Ga29 0.00072 -0.00684 0.00113
Ga30 0.00011 0.00077 0.00053
Ga31 0.00041 0.00064 -0.00013
Ga32 -0.00033 -0.00099 0.00056

Ga16 moved by -0.01500 0.00003 -0.00005
Co1 -0.00973 0.01212 0.01579
Co2 0.00347 0.00093 -0.00059
Co3 0.00086 0.00214 0.00130
Co4 -0.01278 0.01421 0.01849
Zn1 -0.00158 0.00066 -0.00207
Zn2 -0.00075 -0.00057 0.00145
Zn3 -0.00021 -0.00074 0.00474
Zn4 -0.00099 0.00060 0.00117
Zn5 0.00123 0.00199 0.00148
Zn6 -0.00136 0.00002 0.00212
Zn7 0.00037 -0.00051 0.00098
Zn8 -0.00156 0.00245 -0.00109
Zn9 -0.00231 -0.00087 0.00166
Zn10 0.00017 0.00259 0.00023
Zn11 -0.00062 0.00014 0.00067
Zn12 0.00022 0.00024 -0.00563
Ga1 -0.00062 -0.00235 -0.00135
Ga2 0.00250 0.00012 0.00304
Ga3 0.00083 -0.00002 -0.00019
Ga4 0.00090 0.00082 -0.00076
Ga5 0.00035 0.00148 -0.00122
Ga6 -0.00224 0.00051 -0.00112
Ga7 0.00050 -0.00058 -0.00044
Ga8 -0.00106 -0.00065 -0.00032
Ga9 -0.00286 0.00013 -0.00568
Ga10 0.00002 -0.00166 -0.00031
Ga11 -0.00012 -0.00303 -0.00139
Ga12 0.00024 0.00151 -0.00101
Ga13 -0.00006 -0.00205 0.00149
Ga14 -0.00125 0.00708 -0.00016
Ga15 -0.01672 0.00091 0.00686
Ga16 0.05716 -0.03302 -0.04399
Ga17 -0.00059 -0.00025 -0.00053
Ga18 0.00236 -0.00205 0.00359
Ga19 0.00193 -0.00133 0.00083
Ga20 -0.00116 0.00169 -0.00025
Ga21 0.00154 -0.00089 0.00078
Ga22 -0.00011 0.00050 -0.00060
Ga23 0.00111 -0.00163 -0.00007
Ga24 0.00012 0.00180 0.00073
Ga25 0.00032 -0.00333 -0.00182
Ga26 0.00069 -0.00144 0.00146
Ga27 -0.01624 -0.00022 0.00254
Ga28 -0.00089 -0.00489 -0.00121
Ga29 -0.00053 0.00660 -0.00085
Ga30 0.00091 0.00036 0.00080
Ga31 -0.00122 -0.00039 -0.00016
Ga32 -0.00024 0.00087 0.00060

Ga16 moved by 0.00063 0.01499 -0.00011
Co1 -0.01233 0.02658 0.02592
Co2 0.00171 -0.00212 -0.00004
Co3 -0.00066 0.00006 0.00205
Co4 -0.01623 0.02841 0.03001
Zn1 -0.00171 0.00090 -0.00222
Zn2 -0.00090 -0.00106 0.00107
Zn3 -0.00056 0.00064 -0.00023
Zn4 -0.00150 0.00124 0.00132
Zn5 0.00131 0.00215 0.00109
Zn6 -0.00131 -0.00008 0.00245
Zn7 0.00009 -0.00039 0.00087
Zn8 -0.00155 0.00200 -0.00191
Zn9 -0.00167 -0.00021 0.00267
Zn10 0.00058 0.00228 -0.00007
Zn11 -0.00049 0.00075 0.00055
Zn12 0.00397 -0.00178 0.00372
Ga1 0.00028 -0.00090 0.00025
Ga2 0.00280 0.00011 0.00339
Ga3 0.00048 -0.00015 -0.00055
Ga4 0.00079 0.00061 -0.00064
Ga5 0.00046 0.00168 -0.00125
Ga6 -0.00263 -0.00112 -0.00092
Ga7 -0.00118 0.00018 0.00098
Ga8 -0.00127 -0.00075 -0.00032
Ga9 0.00107 -0.00269 0.00457
Ga10 -0.00035 -0.00206 -0.00019
Ga11 0.00587 0.00707 0.00247
Ga12 -0.00072 0.00267 -0.00128
Ga13 0.00078 -0.00020 -0.00103
Ga14 -0.00628 0.00826 -0.00100
Ga15 -0.00093 -0.00297 0.00313
Ga16 0.03053 -0.08110 -0.07274
Ga17 -0.00013 0.00075 -0.00074
Ga18 0.00181 -0.00060 -0.00366
Ga19 0.00192 -0.00085 0.00083
Ga20 -0.00237 0.00183 0.00110
Ga21 0.00127 -0.00072 0.00000
Ga22 0.00009 0.00065 -0.00106
Ga23 0.00013 -0.00097 0.00010
Ga24 0.00014 0.00248 0.00074
Ga25 0.00007 -0.00350 -0.00163
Ga26 0.00129 0.00034 -0.00067
Ga27 -0.00146 -0.00382 -0.00009
Ga28 0.00480 0.00561 0.00310
Ga29 -0.00554 0.00864 -0.00175
Ga30 0.00018 0.00136 0.00037
Ga31 0.00018 0.00116 0.00015
Ga32 -0.00086 -0.00034 0.00109

Ga16 moved by -0.00063 -0.01499 0.00011
Co1 0.01224 -0.02915 -0.02686
Co2 0.00312 0.00195 -0.00218
Co3 0.00053 0.00348 -0.00034
Co4 0.01529 -0.02922 -0.02861
Zn1 -0.00191 0.00046 -0.00215
Zn2 -0.00117 -0.00079 0.00164
Zn3 -0.00043 0.00149 0.00233
Zn4 -0.00091 0.00038 0.00175
Zn5 0.00057 -0.00084 0.00047
Zn6 -0.00155 -0.00055 -0.00043
Zn7 0.00058 -0.00089 0.00073
Zn8 -0.00193 0.00219 -0.00106
Zn9 -0.00207 -0.00052 0.00158
Zn10 -0.00018 0.00235 0.00122
Zn11 -0.00074 0.00003 0.00050
Zn12 -0.00040 0.00154 -0.00493
Ga1 -0.00048 -0.00189 -0.00151
Ga2 0.00255 -0.00100 -0.00076
Ga3 0.00098 0.00037 -0.00001
Ga4 0.00124 0.00132 -0.00077
Ga5 0.00019 0.00123 -0.00076
Ga6 -0.00152 -0.00037 -0.00099
Ga7 0.00274 -0.00165 -0.00198
Ga8 -0.00105 -0.00043 0.00039
Ga9 -0.00367 0.00294 -0.00446
Ga10 -0.00015 -0.00194 0.00038
Ga11 -0.00516 -0.00639 -0.00363
Ga12 0.00036 0.00159 -0.00065
Ga13 -0.00059 -0.00190 0.00147
Ga14 0.00586 -0.00905 0.00182
Ga15 0.00263 0.00529 -0.00067
Ga16 -0.03254 0.08376 0.07288
Ga17 -0.00088 -0.00042 -0.00048
Ga18 0.00142 0.00104 0.00074
Ga19 0.00184 -0.00129 0.00076
Ga20 0.00238 0.00043 -0.00168
Ga21 0.00119 -0.00071 0.00092
Ga22 -0.00090 -0.00312 -0.00154
Ga23 0.00172 -0.00174 0.00015
Ga24 0.00025 0.00121 0.00151
Ga25 0.00091 -0.00317 -0.00168
Ga26 0.00019 -0.00108 0.00131
Ga27 -0.00026 0.00373 -0.00302
Ga28 -0.00642 -0.00872 -0.00407
Ga29 0.00598 -0.00908 0.00207
Ga30 0.00085 -0.00021 0.00099
Ga31 -0.00098 -0.00091 -0.00042
Ga32 0.00029 0.00024 0.00005

Ga16 moved by 0.00144 0.00513 0.01402
Co1 -0.01841 0.03558 0.04723
Co2 0.00204 -0.00170 0.00011
Co3 -0.00027 -0.00014 0.00239
Co4 -0.02602 0.04113 0.05546
Zn1 -0.00188 0.00086 -0.00226
Zn2 -0.00081 -0.00111 0.00123
Zn3 -0.00358 -0.00283 0.00562
Zn4 -0.00138 0.00062 0.00161
Zn5 0.00135 0.00271 0.00197
Zn6 -0.00150 -0.00004 0.00308
Zn7 0.00055 -0.00015 0.00064
Zn8 -0.00186 0.00194 -0.00180
Zn9 -0.00191 -0.00034 0.00275
Zn10 -0.00020 0.00255 0.00030
Zn11 -0.00048 0.00084 0.00041
Zn12 0.01191 0.00049 0.01205
Ga1 0.00024 -0.00130 0.00017
Ga2 0.00244 0.00015 0.00432
Ga3 0.00090 0.00070 -0.00065
Ga4 0.00081 0.00074 -0.00015
Ga5 0.00023 0.00138 -0.00114
Ga6 -0.00199 -0.00101 -0.00080
Ga7 -0.00174 0.00051 0.00158
Ga8 -0.00151 -0.00071 -0.00054
Ga9 0.00884 -0.00083 0.01274
Ga10 -0.00060 -0.00184 -0.00030
Ga11 0.00492 0.00780 -0.00056
Ga12 -0.00065 0.00265 -0.00144
Ga13 -0.00036 -0.00093 -0.00117
Ga14 -0.00286 0.00291 -0.00149
Ga15 -0.00630 -0.00001 0.00092
Ga16 0.04665 -0.09510 -0.14455
Ga17 -0.00026 0.00073 -0.00076
Ga18 -0.00223 -0.00515 0.00584
Ga19 0.00188 -0.00088 0.00082
Ga20 -0.00339 0.00239 0.00185
Ga21 0.00052 -0.00078 -0.00087
Ga22 0.00009 0.00153 0.00028
Ga23 0.00090 -0.00156 0.00017
Ga24 -0.00001 0.00165 0.00123
Ga25 0.00030 -0.00359 -0.00124
Ga26 -0.00005 -0.00045 -0.00097
Ga27 -0.00530 -0.00108 -0.00273
Ga28 0.00388 0.00632 0.00010
Ga29 -0.00264 0.00386 -0.00204
Ga30 0.00016 0.00127 0.00009
Ga31 -0.00012 0.00070 -0.00021
Ga32 -0.00029 -0.00048 0.00073

Ga16 moved by -0.00144 -0.00513 -0.01402
Co1 0.01935 -0.04017 -0.04968
Co2 0.00274 0.00159 -0.00231
Co3 0.00018 0.00361 -0.00069
Co4 0.02380 -0.03979 -0.05242
Zn1 -0.00175 0.00049 -0.00210
Zn2 -0.00125 -0.00074 0.00149
Zn3 0.00272 0.00509 -0.00370
Zn4 -0.00105 0.00100 0.00146
Zn5 0.00054 -0.00137 -0.00040
Zn6 -0.00136 -0.00059 -0.00103
Zn7 0.00012 -0.00111 0.00094
Zn8 -0.00163 0.00225 -0.00118
Zn9 -0.00183 -0.00038 0.00150
Zn10 0.00060 0.00210 0.00082
Zn11 -0.00074 -0.00005 0.00063
Zn12 -0.00789 -0.00061 -0.01258
Ga1 -0.00045 -0.00151 -0.00142
Ga2 0.00291 -0.00108 -0.00174
Ga3 0.00057 -0.00049 0.00009
Ga4 0.00122 0.00120 -0.00127
Ga5 0.00042 0.00154 -0.00085
Ga6 -0.00215 -0.00046 -0.00112
Ga7 0.00336 -0.00201 -0.00262
Ga8 -0.00080 -0.00045 0.00066
Ga9 -0.01187 0.00099 -0.01325
Ga10 0.00009 -0.00216 0.00050
Ga11 -0.00415 -0.00713 -0.00044
Ga12 0.00029 0.00161 -0.00048
Ga13 0.00057 -0.00115 0.00156
Ga14 0.00270 -0.00403 0.00235
Ga15 0.00809 0.00231 0.00161
Ga16 -0.04846 0.09764 0.14447
Ga17 -0.00075 -0.00041 -0.00047
Ga18 0.00533 0.00540 -0.00849
Ga19 0.00188 -0.00125 0.00076
Ga20 0.00336 -0.00009 -0.00239
Ga21 0.00193 -0.00064 0.00176
Ga22 -0.00091 -0.00404 -0.00290
Ga23 0.00098 -0.00116 0.00008
Ga24 0.00040 0.00204 0.00102
Ga25 0.00068 -0.00308 -0.00205
Ga26 0.00152 -0.00031 0.00165
Ga27 0.00352 0.00099 -0.00044
Ga28 -0.00556 -0.00944 -0.00122
Ga29 0.00284 -0.00397 0.00231
Ga30 0.00087 -0.00013 0.00125
Ga31 -0.00068 -0.00045 -0.00007
Ga32 -0.00028 0.00039 0.00044

Ga17 moved by 0.01500 -0.00003 0.00005
Co1 0.00014 -0.00099 -0.00039
Co2 0.03971 -0.01213 0.01146
Co3 -0.00006 0.00144 -0.00068
Co4 -0.00037 -0.00117 0.00018
Zn1 0.00502 -0.00869 -0.01492
Zn2 -0.00032 -0.00068 0.00080
Zn3 -0.00045 0.00114 0.00054
Zn4 0.01000 0.00761 0.00085
Zn5 0.00830 -0.02665 0.00113
Zn6 -0.00162 -0.00081 0.00065
Zn7 0.00112 0.00107 0.00194
Zn8 -0.00198 0.00202 -0.00164
Zn9 -0.00169 -0.00054 0.00234
Zn10 0.00009 0.00222 0.00102
Zn11 -0.00084 0.00002 0.00038
Zn12 0.00237 0.00017 -0.00048
Ga1 0.02088 0.01277 -0.00348
Ga2 0.00285 -0.00044 0.00198
Ga3 0.00019 0.00040 -0.00040
Ga4 0.00012 0.00026 0.00007
Ga5 0.00394 0.00372 0.01556
Ga6 -0.00240 -0.00183 -0.00151
Ga7 0.00098 -0.00061 -0.00053
Ga8 -0.00104 -0.00047 0.00063
Ga9 -0.00098 0.00025 0.00011
Ga10 0.00017 -0.00147 -0.00029
Ga11 0.00171 0.00052 -0.00051
Ga12 0.02081 0.00047 -0.01400
Ga13 -0.00658 -0.00463 0.00219
Ga14 -0.00035 -0.00072 0.00023
Ga15 0.00092 0.00100 0.00130
Ga16 -0.00102 0.00164 0.00018
Ga17 -0.10862 0.03290 -0.01145
Ga18 0.00263 0.00087 -0.00262
Ga19 0.00169 -0.00095 0.00102
Ga20 0.00035 0.00275 -0.00033
Ga21 0.00127 -0.00120 0.00021
Ga22 -0.00053 -0.00098 -0.00139
Ga23 0.00133 -0.00086 0.00040
Ga24 0.00029 0.00200 0.00134
Ga25 0.00055 -0.00334 -0.00167
Ga26 0.00072 -0.00054 0.00056
Ga27 -0.00067 0.00103 -0.00074
Ga28 -0.00073 -0.00167 -0.00026
Ga29 0.00053 -0.00239 0.00251
Ga30 0.00121 -0.00004 0.00003
Ga31 0.00065 0.00181 0.00769
Ga32 -0.00033 -0.00428 -0.00003

Ga17 moved by -0.01500 0.00003 -0.00005
Co1 -0.00095 -0.00072 0.00118
Co2 -0.03716 0.01317 -0.01486
Co3 -0.00005 0.00206 0.00240
Co4 0.00031 -0.00028 -0.00045
Zn1 -0.00890 0.01038 0.01101
Zn2 -0.00176 -0.00117 0.00192
Zn3 -0.00051 0.00104 0.00147
Zn4 -0.01200 -0.00549 0.00225
Zn5 -0.00654 0.02753 0.00045
Zn6 -0.00123 0.00016 0.00137
Zn7 -0.00045 -0.00233 -0.00035
Zn8 -0.00150 0.00218 -0.00133
Zn9 -0.00205 -0.00019 0.00190
Zn10 0.00033 0.00241 0.00010
Zn11 -0.00038 0.00078 0.00068
Zn12 0.00125 -0.00038 -0.00067
Ga1 -0.02192 -0.01624 0.00234
Ga2 0.00250 -0.00048 0.00064
Ga3 0.00130 -0.00020 -0.00012
Ga4 0.00190 0.00169 -0.00149
Ga5 -0.00344 -0.00082 -0.01748
Ga6 -0.00173 0.00035 -0.00041
Ga7 0.00058 -0.00086 -0.00046
Ga8 -0.00126 -0.00069 -0.00057
Ga9 -0.00169 -0.00003 -0.00009
Ga10 -0.00067 -0.00251 0.00047
Ga11 -0.00084 0.00032 -0.00048
Ga12 -0.02032 0.00363 0.01129
Ga13 0.00676 0.00236 -0.00163
Ga14 0.00016 -0.00031 0.00062
Ga15 0.00093 0.00128 0.00113
Ga16 -0.00116 0.00090 -0.00006
Ga17 0.10991 -0.03320 0.01143
Ga18 0.00055 -0.00054 -0.00019
Ga19 0.00207 -0.00116 0.00059
Ga20 -0.00033 -0.00052 -0.00025
Ga21 0.00118 -0.00021 0.00072
Ga22 -0.00030 -0.00149 -0.00120
Ga23 0.00054 -0.00185 -0.00016
Ga24 0.00008 0.00168 0.00090
Ga25 0.00043 -0.00333 -0.00163
Ga26 0.00077 -0.00021 0.00010
Ga27 -0.00119 -0.00113 -0.00235
Ga28 -0.00101 -0.00165 -0.00090
Ga29 -0.00033 0.00225 -0.00229
Ga30 -0.00017 0.00119 0.00131
Ga31 -0.00144 -0.00156 -0.00804
Ga32 -0.00023 0.00418 0.00119

Ga17 moved by 0.00063 0.01499 -0.00011
Co1 -0.00105 -0.00073 -0.00001
Co2 -0.01381 0.00688 -0.00535
Co3 0.00002 0.00229 0.00078
Co4 -0.00021 0.00001 -0.00071
Zn1 -0.00748 0.00171 0.00411
Zn2 -0.00074 -0.00013 -0.00004
Zn3 -0.00025 0.00139 0.00138
Zn4 0.00718 0.00751 0.00239
Zn5 -0.02004 0.04754 0.00113
Zn6 -0.00160 -0.00054 0.00142
Zn7 0.00079 0.00031 0.00132
Zn8 -0.00162 0.00246 -0.00159
Zn9 -0.00195 -0.00043 0.00203
Zn10 -0.00024 0.00310 0.00100
Zn11 -0.00106 0.00030 0.00037
Zn12 0.00195 0.00139 -0.00068
Ga1 0.01177 0.00298 -0.00199
Ga2 0.00262 -0.00051 0.00046
Ga3 0.00049 0.00090 -0.00121
Ga4 -0.00034 0.00132 -0.00205
Ga5 0.00304 0.00174 0.01162
Ga6 -0.00249 -0.00079 -0.00077
Ga7 0.00075 -0.00101 -0.00031
Ga8 -0.00142 -0.00084 -0.00045
Ga9 -0.00123 0.00040 0.00016
Ga10 0.00017 -0.00231 0.00036
Ga11 -0.00001 0.00012 0.00062
Ga12 -0.00477 -0.00345 0.00292
Ga13 0.00081 0.03248 -0.02661
Ga14 0.00010 -0.00018 0.00065
Ga15 0.00080 0.00168 0.00121
Ga16 -0.00068 0.00186 0.00043
Ga17 0.02704 -0.10885 0.01051
Ga18 0.00195 0.00352 -0.00086
Ga19 0.00171 -0.00079 0.00020
Ga20 0.00064 0.00366 0.00019
Ga21 0.00152 -0.00011 0.00031
Ga22 -0.00038 -0.00146 -0.00112
Ga23 0.00132 -0.00123 0.00008
Ga24 0.00010 0.00150 0.00153
Ga25 0.00094 -0.00358 -0.00165
Ga26 0.00057 -0.00069 0.00054
Ga27 -0.00072 -0.00062 -0.00145
Ga28 -0.00125 -0.00175 -0.00153
Ga29 -0.00006 0.00055 -0.00111
Ga30 0.00054 0.00037 0.00070
Ga31 -0.00068 -0.00184 0.00044
Ga32 -0.00275 0.00385 0.00063

Ga17 moved by -0.00063 -0.01499 0.00011
Co1 0.00023 -0.00099 0.00081
Co2 0.01845 -0.00711 0.00308
Co3 -0.00013 0.00120 0.00091
Co4 0.00017 -0.00156 0.00043
Zn1 0.00378 -0.00044 -0.00841
Zn2 -0.00133 -0.00172 0.00277
Zn3 -0.00070 0.00080 0.00065
Zn4 -0.00918 -0.00573 0.00071
Zn5 0.02359 -0.04897 0.00044
Zn6 -0.00125 -0.00010 0.00060
Zn7 -0.00012 -0.00157 0.00028
Zn8 -0.00187 0.00174 -0.00138
Zn9 -0.00179 -0.00031 0.00222
Zn10 0.00064 0.00157 0.00014
Zn11 -0.00015 0.00049 0.00068
Zn12 0.00165 -0.00160 -0.00047
Ga1 -0.01228 -0.00575 0.00076
Ga2 0.00273 -0.00041 0.00216
Ga3 0.00100 -0.00069 0.00064
Ga4 0.00232 0.00064 0.00060
Ga5 -0.00240 0.00099 -0.01359
Ga6 -0.00165 -0.00069 -0.00116
Ga7 0.00082 -0.00045 -0.00069
Ga8 -0.00090 -0.00035 0.00055
Ga9 -0.00145 -0.00019 -0.00014
Ga10 -0.00066 -0.00168 -0.00017
Ga11 0.00086 0.00073 -0.00159
Ga12 0.00431 0.00771 -0.00475
Ga13 -0.00067 -0.03315 0.02565
Ga14 -0.00029 -0.00085 0.00020
Ga15 0.00106 0.00061 0.00122
Ga16 -0.00149 0.00068 -0.00031
Ga17 -0.02951 0.11061 -0.01069
Ga18 0.00123 -0.00308 -0.00190
Ga19 0.00206 -0.00134 0.00140
Ga20 -0.00061 -0.00144 -0.00076
Ga21 0.00094 -0.00131 0.00061
Ga22 -0.00044 -0.00100 -0.00148
Ga23 0.00054 -0.00149 0.00017
Ga24 0.00029 0.00219 0.00071
Ga25 0.00004 -0.00308 -0.00165
Ga26 0.00092 -0.00005 0.00013
Ga27 -0.00110 0.00050 -0.00165
Ga28 -0.00052 -0.00157 0.00038
Ga29 0.00029 -0.00075 0.00138
Ga30 0.00048 0.00077 0.00064
Ga31 -0.00009 0.00209 -0.00066
Ga32 0.00217 -0.00392 0.00053

Ga17 moved by 0.00144 0.00513 0.01402
Co1 -0.00043 -0.00113 0.00030
Co2 0.01267 -0.00175 0.00572
Co3 0.00060 0.00052 -0.00106
Co4 -0.00004 0.00162 0.00027
Zn1 -0.01309 0.00682 0.00360
Zn2 -0.00098 -0.00145 0.00120
Zn3 -0.00071 0.00107 0.00132
Zn4 0.00452 0.00492 -0.00173
Zn5 -0.00601 0.01520 -0.00188
Zn6 -0.00135 -0.00048 0.00159
Zn7 0.00099 0.00034 0.00102
Zn8 -0.00148 0.00219 -0.00158
Zn9 -0.00174 -0.00032 0.00207
Zn10 -0.00016 0.00342 0.00087
Zn11 -0.00109 0.00015 0.00047
Zn12 0.00186 0.00043 -0.00053
Ga1 0.00538 0.00055 -0.00401
Ga2 0.00293 -0.00068 0.00159
Ga3 -0.00020 0.00076 -0.00161
Ga4 0.00143 -0.00081 -0.00098
Ga5 0.01699 0.01466 0.03931
Ga6 -0.00225 -0.00107 -0.00019
Ga7 0.00070 -0.00095 -0.00062
Ga8 -0.00055 -0.00056 -0.00022
Ga9 -0.00117 0.00017 -0.00026
Ga10 -0.00168 -0.00440 0.00449
Ga11 0.00076 0.00001 -0.00039
Ga12 -0.00931 0.00325 0.00614
Ga13 -0.00151 -0.01512 0.00398
Ga14 -0.00012 -0.00055 0.00038
Ga15 0.00105 0.00113 0.00150
Ga16 -0.00102 0.00138 0.00011
Ga17 -0.01075 -0.02551 -0.06857
Ga18 0.00221 0.00083 -0.00137
Ga19 0.00068 -0.00131 -0.00074
Ga20 0.00016 0.00100 -0.00029
Ga21 0.00128 -0.00038 0.00039
Ga22 -0.00039 -0.00166 -0.00122
Ga23 0.00133 -0.00154 -0.00027
Ga24 0.00048 0.00215 0.00167
Ga25 0.00051 -0.00344 -0.00171
Ga26 0.00033 0.00014 0.00033
Ga27 -0.00096 -0.00060 -0.00112
Ga28 -0.00114 -0.00210 -0.00084
Ga29 0.00031 -0.00114 0.00174
Ga30 -0.00046 0.00144 0.00246
Ga31 0.00298 0.00249 0.00861
Ga32 -0.00158 0.00032 0.00003

Ga17 moved by -0.00144 -0.00513 -0.01402
Co1 -0.00037 -0.00060 0.00050
Co2 -0.00790 0.00173 -0.00780
Co3 -0.00071 0.00294 0.00273
Co4 -0.00006 -0.00313 -0.00055
Zn1 0.00903 -0.00528 -0.00780
Zn2 -0.00108 -0.00040 0.00150
Zn3 -0.00026 0.00111 0.00071
Zn4 -0.00688 -0.00326 0.00473
Zn5 0.00792 -0.01378 0.00366
Zn6 -0.00151 -0.00015 0.00042
Zn7 -0.00032 -0.00160 0.00057
Zn8 -0.00200 0.00201 -0.00139
Zn9 -0.00200 -0.00042 0.00218
Zn10 0.00056 0.00124 0.00027
Zn11 -0.00011 0.00066 0.00060
Zn12 0.00176 -0.00063 -0.00061
Ga1 -0.00551 -0.00327 0.00284
Ga2 0.00241 -0.00024 0.00104
Ga3 0.00168 -0.00056 0.00107
Ga4 0.00053 0.00279 -0.00049
Ga5 -0.01517 -0.01094 -0.03878
Ga6 -0.00187 -0.00040 -0.00174
Ga7 0.00087 -0.00050 -0.00038
Ga8 -0.00175 -0.00061 0.00032
Ga9 -0.00151 0.00003 0.00028
Ga10 0.00116 0.00038 -0.00425
Ga11 0.00010 0.00085 -0.00061
Ga12 0.00926 0.00105 -0.00805
Ga13 0.00174 0.01305 -0.00336
Ga14 -0.00009 -0.00047 0.00047
Ga15 0.00080 0.00115 0.00091
Ga16 -0.00116 0.00116 0.00002
Ga17 0.00872 0.02451 0.06432
Ga18 0.00099 -0.00048 -0.00143
Ga19 0.00310 -0.00083 0.00235
Ga20 -0.00016 0.00126 -0.00028
Ga21 0.00117 -0.00105 0.00054
Ga22 -0.00042 -0.00080 -0.00136
Ga23 0.00052 -0.00117 0.00052
Ga24 -0.00010 0.00153 0.00058
Ga25 0.00047 -0.00322 -0.00159
Ga26 0.00116 -0.00088 0.00034
Ga27 -0.00088 0.00052 -0.00195
Ga28 -0.00064 -0.00119 -0.00030
Ga29 -0.00008 0.00095 -0.00148
Ga30 0.00147 -0.00030 -0.00116
Ga31 -0.00391 -0.00232 -0.00924
Ga32 0.00102 -0.00042 0.00112

Ga18 moved by 0.01500 -0.00003 0.00005
Co1 -0.00001 -0.00057 0.00116
Co2 0.00274 -0.00172 -0.00083
Co3 -0.00032 0.00150 0.00098
Co4 0.00190 0.00183 -0.00280
Zn1 -0.00177 0.00110 -0.00316
Zn2 -0.00127 -0.00096 0.00156
Zn3 -0.00078 0.00105 0.00102
Zn4 0.00393 -0.01508 -0.00013
Zn5 0.00154 0.00152 0.00094
Zn6 -0.00304 0.00293 0.00405
Zn7 0.00016 -0.00423 0.01385
Zn8 -0.00166 0.00196 -0.00234
Zn9 -0.00163 -0.00027 0.00217
Zn10 0.00645 0.00419 -0.00907
Zn11 -0.00055 0.00060 0.00034
Zn12 0.02114 0.01110 -0.00263
Ga1 -0.00034 -0.00198 -0.00065
Ga2 0.00271 -0.00051 0.00154
Ga3 0.00040 0.00083 -0.00007
Ga4 0.00091 0.00062 -0.00112
Ga5 -0.00015 0.00113 -0.00141
Ga6 -0.00157 -0.00058 -0.00115
Ga7 0.00099 -0.00094 -0.00056
Ga8 -0.00104 -0.00096 0.00004
Ga9 -0.00127 0.00010 -0.00002
Ga10 0.00016 -0.00175 -0.00063
Ga11 0.00041 0.00008 -0.00074
Ga12 0.00009 0.00193 -0.00078
Ga13 0.00208 0.00851 0.00595
Ga14 -0.00012 0.00000 0.00047
Ga15 0.00045 0.00131 0.00014
Ga16 -0.00185 0.00146 -0.00393
Ga17 0.00053 0.00047 -0.00019
Ga18 -0.05609 0.00782 -0.02311
Ga19 0.00203 -0.00109 0.00096
Ga20 0.00040 -0.00198 -0.00046
Ga21 0.00288 -0.00056 0.00059
Ga22 -0.00050 -0.00138 -0.00140
Ga23 0.00105 -0.00150 -0.00018
Ga24 -0.00140 0.00105 0.00320
Ga25 0.00115 -0.00315 -0.00097
Ga26 0.00073 -0.00043 0.00024
Ga27 0.01550 -0.01091 0.01940
Ga28 -0.00043 -0.00180 -0.00085
Ga29 -0.00036 -0.00059 -0.00008
Ga30 0.00026 0.00079 0.00046
Ga31 0.00014 0.00031 0.00009
Ga32 0.00541 -0.00124 0.00012

Ga18 moved by -0.01500 0.00003 -0.00005
Co1 -0.00081 -0.00117 -0.00040
Co2 0.00205 0.00157 -0.00137
Co3 0.00022 0.00200 0.00071
Co4 -0.00206 -0.00344 0.00260
Zn1 -0.00186 0.00022 -0.00120
Zn2 -0.00078 -0.00089 0.00116
Zn3 -0.00017 0.00114 0.00100
Zn4 -0.00645 0.01636 0.00320
Zn5 0.00036 -0.00023 0.00061
Zn6 0.00010 -0.00363 -0.00209
Zn7 0.00041 0.00291 -0.01216
Zn8 -0.00182 0.00222 -0.00062
Zn9 -0.00211 -0.00047 0.00208
Zn10 -0.00631 0.00033 0.01072
Zn11 -0.00067 0.00019 0.00070
Zn12 -0.01672 -0.01067 0.00134
Ga1 0.00013 -0.00081 -0.00060
Ga2 0.00265 -0.00039 0.00109
Ga3 0.00105 -0.00062 -0.00050
Ga4 0.00113 0.00132 -0.00030
Ga5 0.00081 0.00179 -0.00059
Ga6 -0.00257 -0.00091 -0.00077
Ga7 0.00057 -0.00052 -0.00044
Ga8 -0.00128 -0.00021 0.00004
Ga9 -0.00141 0.00011 0.00005
Ga10 -0.00068 -0.00225 0.00085
Ga11 0.00045 0.00076 -0.00025
Ga12 -0.00045 0.00233 -0.00114
Ga13 -0.00180 -0.01079 -0.00567
Ga14 -0.00007 -0.00106 0.00042
Ga15 0.00140 0.00099 0.00232
Ga16 -0.00037 0.00107 0.00409
Ga17 -0.00154 -0.00016 -0.00104
Ga18 0.05983 -0.00749 0.02068
Ga19 0.00172 -0.00104 0.00062
Ga20 -0.00040 0.00421 -0.00013
Ga21 -0.00040 -0.00083 0.00033
Ga22 -0.00032 -0.00109 -0.00118
Ga23 0.00082 -0.00120 0.00043
Ga24 0.00180 0.00262 -0.00093
Ga25 -0.00018 -0.00352 -0.00234
Ga26 0.00074 -0.00031 0.00043
Ga27 -0.01774 0.01131 -0.02329
Ga28 -0.00134 -0.00153 -0.00030
Ga29 0.00058 0.00041 0.00033
Ga30 0.00077 0.00035 0.00088
Ga31 -0.00094 -0.00006 -0.00038
Ga32 -0.00632 0.00108 0.00100

Ga18 moved by 0.00063 0.01499 -0.00011
Co1 0.00006 0.00070 0.00148
Co2 0.00287 0.00051 -0.00134
Co3 -0.00044 0.00092 0.00122
Co4 0.00137 0.03519 -0.01437
Zn1 -0.00118 0.00202 -0.00270
Zn2 -0.00111 -0.00091 0.00112
Zn3 -0.00060 0.00157 0.00086
Zn4 -0.01852 0.02948 0.00297
Zn5 0.00254 0.00343 0.00139
Zn6 0.00238 0.01270 0.01192
Zn7 -0.00336 0.00184 -0.01438
Zn8 -0.00159 0.00206 -0.00176
Zn9 -0.00179 -0.00055 0.00208
Zn10 0.00269 0.00125 -0.00256
Zn11 -0.00066 0.00072 0.00058
Zn12 0.01669 0.00426 -0.00240
Ga1 -0.00125 -0.00115 -0.00042
Ga2 0.00242 -0.00043 0.00104
Ga3 0.00045 0.00001 -0.00019
Ga4 0.00137 0.00000 -0.00187
Ga5 0.00135 0.00468 -0.00259
Ga6 -0.00202 -0.00109 -0.00074
Ga7 0.00099 -0.00046 -0.00022
Ga8 -0.00099 -0.00064 -0.00046
Ga9 -0.00166 0.00005 0.00021
Ga10 0.00034 -0.00165 -0.00018
Ga11 0.00073 0.00047 -0.00098
Ga12 0.00036 0.00246 -0.00164
Ga13 0.00729 0.01040 0.01239
Ga14 -0.00158 0.00205 -0.00260
Ga15 0.00257 0.00176 0.00186
Ga16 0.00116 0.00032 -0.00569
Ga17 0.00023 0.00342 -0.00117
Ga18 0.00597 -0.11665 0.03021
Ga19 0.00117 -0.00055 0.00070
Ga20 -0.00506 0.00533 0.00033
Ga21 0.00040 0.00024 0.00053
Ga22 -0.00034 -0.00158 -0.00087
Ga23 0.00081 -0.00132 0.00003
Ga24 -0.00044 0.00173 0.00202
Ga25 0.00165 -0.00355 -0.00117
Ga26 0.00035 -0.00037 0.00017
Ga27 -0.01558 -0.00135 -0.01384
Ga28 0.00109 -0.00051 -0.00128
Ga29 -0.00019 -0.00024 0.00079
Ga30 0.00023 0.00157 0.00042
Ga31 0.00055 0.00079 0.00014
Ga32 -0.00173 0.00105 0.00095

Ga18 moved by -0.00063 -0.01499 0.00011
Co1 -0.00088 -0.00242 -0.00069
Co2 0.00186 -0.00073 -0.00088
Co3 0.00033 0.00259 0.00047
Co4 -0.00118 -0.03412 0.01257
Zn1 -0.00244 -0.00067 -0.00168
Zn2 -0.00095 -0.00094 0.00159
Zn3 -0.00035 0.00062 0.00116
Zn4 0.01725 -0.02961 0.00008
Zn5 -0.00063 -0.00210 0.00016
Zn6 -0.00505 -0.01274 -0.00941
Zn7 0.00411 -0.00298 0.01609
Zn8 -0.00188 0.00214 -0.00124
Zn9 -0.00195 -0.00018 0.00218
Zn10 -0.00223 0.00344 0.00359
Zn11 -0.00056 0.00007 0.00047
Zn12 -0.01269 -0.00445 0.00122
Ga1 0.00105 -0.00162 -0.00082
Ga2 0.00291 -0.00046 0.00158
Ga3 0.00100 0.00020 -0.00037
Ga4 0.00067 0.00190 0.00045
Ga5 -0.00072 -0.00180 0.00062
Ga6 -0.00211 -0.00040 -0.00118
Ga7 0.00058 -0.00100 -0.00077
Ga8 -0.00131 -0.00052 0.00054
Ga9 -0.00102 0.00017 -0.00019
Ga10 -0.00086 -0.00236 0.00040
Ga11 0.00013 0.00036 -0.00001
Ga12 -0.00071 0.00178 -0.00030
Ga13 -0.00762 -0.01307 -0.01265
Ga14 0.00136 -0.00302 0.00339
Ga15 -0.00071 0.00054 0.00057
Ga16 -0.00334 0.00219 0.00582
Ga17 -0.00129 -0.00313 -0.00007
Ga18 -0.00417 0.11616 -0.03109
Ga19 0.00259 -0.00160 0.00089
Ga20 0.00499 -0.00302 -0.00089
Ga21 0.00207 -0.00167 0.00037
Ga22 -0.00048 -0.00088 -0.00172
Ga23 0.00105 -0.00139 0.00021
Ga24 0.00082 0.00195 0.00024
Ga25 -0.00067 -0.00312 -0.00213
Ga26 0.00113 -0.00038 0.00049
Ga27 0.01365 0.00110 0.01065
Ga28 -0.00282 -0.00274 0.00011
Ga29 0.00043 0.00005 -0.00052
Ga30 0.00079 -0.00043 0.00092
Ga31 -0.00135 -0.00053 -0.00041
Ga32 0.00118 -0.00115 0.00020

Ga18 moved by 0.00144 0.00513 0.01402
Co1 0.00040 -0.00064 0.00066
Co2 -0.00029 -0.00210 -0.00062
Co3 -0.00009 0.00117 0.00025
Co4 -0.00229 -0.00214 0.00468
Zn1 -0.00138 0.00083 -0.00245
Zn2 -0.00114 -0.00094 0.00146
Zn3 -0.00035 0.00122 0.00071
Zn4 -0.00587 0.00787 -0.00219
Zn5 0.00153 0.00102 0.00081
Zn6 0.00157 0.01157 0.00746
Zn7 0.00899 -0.01348 0.02467
Zn8 -0.00236 0.00326 0.00018
Zn9 -0.00186 -0.00041 0.00216
Zn10 -0.00944 0.00011 0.00902
Zn11 -0.00062 0.00047 0.00049
Zn12 0.00502 0.00074 -0.00348
Ga1 -0.00050 -0.00091 -0.00067
Ga2 0.00263 -0.00057 0.00126
Ga3 0.00111 -0.00022 -0.00065
Ga4 0.00093 0.00039 -0.00092
Ga5 -0.00019 -0.00001 0.00007
Ga6 -0.00208 -0.00059 -0.00107
Ga7 0.00039 0.00011 0.00020
Ga8 -0.00105 -0.00062 -0.00014
Ga9 -0.00110 -0.00020 0.00014
Ga10 -0.00006 -0.00203 -0.00008
Ga11 0.00124 0.00178 0.00064
Ga12 0.00049 0.00215 -0.00111
Ga13 0.00739 0.01407 0.01460
Ga14 0.00034 -0.00042 0.00112
Ga15 0.00052 0.00063 0.00018
Ga16 -0.00501 -0.00082 0.00603
Ga17 -0.00130 0.00184 -0.00081
Ga18 -0.02124 -0.00942 -0.07529
Ga19 0.00239 -0.00077 0.00016
Ga20 -0.00106 0.00170 -0.00066
Ga21 0.00111 0.00036 0.00157
Ga22 -0.00017 -0.00107 -0.00167
Ga23 0.00114 -0.00180 0.00036
Ga24 0.00043 0.00222 0.00029
Ga25 0.00205 -0.00259 0.00074
Ga26 0.00069 -0.00083 0.00029
Ga27 0.01797 -0.01159 0.01095
Ga28 -0.00114 -0.00168 0.00013
Ga29 0.00011 -0.00031 0.00068
Ga30 0.00012 0.00122 0.00043
Ga31 0.00055 0.00129 0.00053
Ga32 0.00148 0.00010 -0.00113

Ga18 moved by -0.00144 -0.00513 -0.01402
Co1 -0.00123 -0.00110 0.00006
Co2 0.00507 0.00196 -0.00160
Co3 -0.00001 0.00233 0.00147
Co4 0.00219 0.00043 -0.00484
Zn1 -0.00223 0.00052 -0.00192
Zn2 -0.00091 -0.00091 0.00126
Zn3 -0.00059 0.00096 0.00132
Zn4 0.00350 -0.00623 0.00544
Zn5 0.00036 0.00029 0.00074
Zn6 -0.00431 -0.01163 -0.00524
Zn7 -0.00784 0.01144 -0.02210
Zn8 -0.00112 0.00094 -0.00316
Zn9 -0.00188 -0.00034 0.00207
Zn10 0.00944 0.00433 -0.00764
Zn11 -0.00059 0.00031 0.00056
Zn12 -0.00148 -0.00104 0.00231
Ga1 0.00029 -0.00189 -0.00058
Ga2 0.00271 -0.00031 0.00136
Ga3 0.00035 0.00043 0.00008
Ga4 0.00110 0.00151 -0.00050
Ga5 0.00082 0.00292 -0.00207
Ga6 -0.00205 -0.00088 -0.00086
Ga7 0.00115 -0.00156 -0.00119
Ga8 -0.00126 -0.00055 0.00022
Ga9 -0.00159 0.00042 -0.00011
Ga10 -0.00046 -0.00196 0.00030
Ga11 -0.00037 -0.00098 -0.00170
Ga12 -0.00085 0.00211 -0.00081
Ga13 -0.00777 -0.01712 -0.01480
Ga14 -0.00052 -0.00063 -0.00024
Ga15 0.00131 0.00166 0.00226
Ga16 0.00295 0.00341 -0.00602
Ga17 0.00028 -0.00152 -0.00042
Ga18 0.02518 0.01107 0.07168
Ga19 0.00136 -0.00138 0.00144
Ga20 0.00109 0.00054 0.00006
Ga21 0.00135 -0.00177 -0.00067
Ga22 -0.00064 -0.00140 -0.00090
Ga23 0.00072 -0.00090 -0.00011
Ga24 -0.00001 0.00146 0.00200
Ga25 -0.00105 -0.00409 -0.00404
Ga26 0.00079 0.00009 0.00038
Ga27 -0.02027 0.01184 -0.01421
Ga28 -0.00064 -0.00163 -0.00127
Ga29 0.00013 0.00013 -0.00042
Ga30 0.00089 -0.00008 0.00090
Ga31 -0.00134 -0.00103 -0.00082
Ga32 -0.00202 -0.00019 0.00233

Ga19 moved by 0.01500 -0.00003 0.00005
Co1 -0.00054 -0.00118 0.00031
Co2 0.00308 -0.00017 -0.00040
Co3 0.00411 0.00211 0.00238
Co4 0.00019 -0.00075 -0.00045
Zn1 -0.00160 0.00238 -0.00023
Zn2 -0.00060 -0.00077 0.00164
Zn3 -0.00081 0.00182 0.00065
Zn4 -0.00131 0.00104 0.00228
Zn5 0.00110 0.00072 0.00076
Zn6 -0.00184 -0.00028 0.00087
Zn7 0.00689 0.00455 -0.01184
Zn8 -0.00397 0.00278 -0.00180
Zn9 -0.00322 0.00610 0.00608
Zn10 -0.00165 -0.00034 0.00812
Zn11 0.01125 -0.00706 -0.01604
Zn12 0.00191 -0.00014 -0.00050
Ga1 -0.00032 -0.00146 -0.00045
Ga2 0.00278 0.00014 0.00143
Ga3 0.00264 -0.00338 -0.00094
Ga4 0.00108 0.00126 -0.00022
Ga5 0.00031 -0.00364 -0.00409
Ga6 -0.00708 -0.00370 -0.00108
Ga7 0.00059 -0.00123 -0.00068
Ga8 -0.00124 -0.00028 -0.00012
Ga9 -0.00133 0.00016 0.00010
Ga10 0.00113 -0.00267 0.00098
Ga11 0.00046 0.00048 -0.00011
Ga12 -0.00030 0.00234 -0.00113
Ga13 0.00064 -0.00095 0.00024
Ga14 0.00032 -0.00113 0.00112
Ga15 0.00087 0.00134 0.00146
Ga16 -0.00114 0.00132 0.00005
Ga17 -0.00068 -0.00002 -0.00183
Ga18 0.00175 -0.00054 -0.00062
Ga19 -0.04410 0.00431 0.00940
Ga20 0.00016 0.00129 -0.00036
Ga21 0.00161 -0.00075 0.00071
Ga22 -0.00017 -0.00146 -0.00133
Ga23 0.01005 -0.00381 0.00256
Ga24 0.01905 0.00430 0.00409
Ga25 0.00002 -0.00312 -0.00190
Ga26 0.00145 -0.00022 -0.00069
Ga27 -0.00102 -0.00016 -0.00143
Ga28 -0.00099 -0.00144 -0.00062
Ga29 0.00000 -0.00015 0.00036
Ga30 0.00131 0.00184 0.00415
Ga31 -0.00049 0.00047 -0.00087
Ga32 -0.00032 0.00003 -0.00002

Ga19 moved by -0.01500 0.00003 -0.00005
Co1 -0.00027 -0.00055 0.00048
Co2 0.00170 0.00003 -0.00181
Co3 -0.00440 0.00139 -0.00074
Co4 -0.00027 -0.00074 0.00018
Zn1 -0.00204 -0.00104 -0.00416
Zn2 -0.00145 -0.00109 0.00108
Zn3 -0.00015 0.00036 0.00138
Zn4 -0.00112 0.00057 0.00077
Zn5 0.00079 0.00060 0.00079
Zn6 -0.00104 -0.00036 0.00114
Zn7 -0.00610 -0.00568 0.01300
Zn8 0.00048 0.00137 -0.00118
Zn9 -0.00066 -0.00690 -0.00187
Zn10 0.00214 0.00505 -0.00712
Zn11 -0.01286 0.00819 0.01779
Zn12 0.00172 -0.00008 -0.00065
Ga1 0.00011 -0.00134 -0.00082
Ga2 0.00256 -0.00104 0.00119
Ga3 -0.00122 0.00354 0.00037
Ga4 0.00094 0.00065 -0.00121
Ga5 0.00022 0.00655 0.00204
Ga6 0.00295 0.00234 -0.00090
Ga7 0.00098 -0.00023 -0.00031
Ga8 -0.00107 -0.00090 0.00020
Ga9 -0.00136 0.00005 -0.00008
Ga10 -0.00159 -0.00134 -0.00078
Ga11 0.00040 0.00037 -0.00088
Ga12 -0.00006 0.00192 -0.00080
Ga13 -0.00044 -0.00114 0.00016
Ga14 -0.00051 0.00012 -0.00028
Ga15 0.00099 0.00094 0.00095
Ga16 -0.00103 0.00123 0.00007
Ga17 -0.00031 0.00034 0.00060
Ga18 0.00144 0.00089 -0.00220
Ga19 0.04969 -0.00708 -0.00746
Ga20 -0.00016 0.00097 -0.00023
Ga21 0.00085 -0.00070 0.00020
Ga22 -0.00067 -0.00100 -0.00125
Ga23 -0.00810 0.00099 -0.00216
Ga24 -0.01985 -0.00042 -0.00216
Ga25 0.00094 -0.00350 -0.00140
Ga26 0.00005 -0.00052 0.00135
Ga27 -0.00084 0.00007 -0.00165
Ga28 -0.00079 -0.00184 -0.00052
Ga29 0.00023 -0.00003 -0.00008
Ga30 -0.00029 -0.00069 -0.00280
Ga31 -0.00030 -0.00023 0.00058
Ga32 -0.00024 -0.00011 0.00118

Ga19 moved by 0.00063 0.01499 -0.00011
Co1 -0.00087 -0.00180 0.00049
Co2 0.00261 0.00003 -0.00058
Co3 -0.00042 0.00330 -0.00208
Co4 0.00019 -0.00036 -0.00067
Zn1 -0.00091 0.00081 -0.00119
Zn2 -0.00045 -0.00045 0.00151
Zn3 -0.00037 0.00149 0.00104
Zn4 -0.00142 0.00070 0.00191
Zn5 0.00084 0.00047 0.00045
Zn6 -0.00176 -0.00192 0.00116
Zn7 0.00337 -0.00263 -0.00440
Zn8 -0.00213 0.00339 -0.00138
Zn9 0.00314 0.01607 0.01322
Zn10 -0.00289 0.00294 -0.00642
Zn11 -0.00985 -0.00026 0.00769
Zn12 0.00174 0.00024 -0.00072
Ga1 -0.00015 -0.00157 -0.00134
Ga2 0.00293 -0.00029 0.00194
Ga3 -0.00002 0.00082 0.00019
Ga4 0.00162 0.00048 -0.00016
Ga5 -0.00345 0.00452 0.00913
Ga6 -0.00092 0.01417 -0.01331
Ga7 0.00043 -0.00003 0.00015
Ga8 -0.00250 -0.00053 0.00010
Ga9 -0.00135 -0.00042 0.00070
Ga10 0.00456 0.00034 0.00030
Ga11 -0.00018 0.00002 -0.00095
Ga12 0.00006 0.00204 -0.00134
Ga13 0.00019 -0.00090 0.00002
Ga14 -0.00051 -0.00027 -0.00016
Ga15 0.00140 0.00072 0.00130
Ga16 -0.00083 0.00149 0.00015
Ga17 -0.00040 0.00042 -0.00102
Ga18 0.00157 0.00067 -0.00124
Ga19 0.00533 -0.03971 -0.00113
Ga20 -0.00018 0.00123 -0.00031
Ga21 0.00190 0.00044 -0.00067
Ga22 -0.00036 -0.00069 -0.00091
Ga23 -0.00215 -0.00274 -0.00135
Ga24 -0.00213 0.00064 0.00177
Ga25 0.00419 -0.00216 -0.00198
Ga26 0.00089 0.00023 -0.00145
Ga27 -0.00127 -0.00013 -0.00124
Ga28 -0.00061 -0.00159 -0.00091
Ga29 0.00035 -0.00013 -0.00007
Ga30 0.00130 0.00018 0.00164
Ga31 -0.00080 0.00041 0.00080
Ga32 0.00025 0.00030 0.00131

Ga19 moved by -0.00063 -0.01499 0.00011
Co1 0.00006 0.00005 0.00031
Co2 0.00219 -0.00015 -0.00162
Co3 0.00029 0.00021 0.00371
Co4 -0.00027 -0.00114 0.00040
Zn1 -0.00273 0.00056 -0.00317
Zn2 -0.00162 -0.00140 0.00120
Zn3 -0.00060 0.00067 0.00100
Zn4 -0.00099 0.00091 0.00113
Zn5 0.00105 0.00083 0.00109
Zn6 -0.00110 0.00129 0.00085
Zn7 -0.00270 0.00123 0.00593
Zn8 -0.00137 0.00094 -0.00160
Zn9 -0.00664 -0.01611 -0.00832
Zn10 0.00325 0.00162 0.00741
Zn11 0.00865 0.00092 -0.00666
Zn12 0.00188 -0.00045 -0.00042
Ga1 -0.00005 -0.00121 0.00009
Ga2 0.00241 -0.00061 0.00070
Ga3 0.00146 -0.00061 -0.00076
Ga4 0.00040 0.00147 -0.00125
Ga5 0.00424 -0.00169 -0.01155
Ga6 -0.00317 -0.01629 0.01201
Ga7 0.00113 -0.00138 -0.00111
Ga8 0.00020 -0.00066 0.00000
Ga9 -0.00133 0.00064 -0.00067
Ga10 -0.00517 -0.00454 -0.00016
Ga11 0.00102 0.00082 -0.00006
Ga12 -0.00043 0.00223 -0.00057
Ga13 0.00001 -0.00119 0.00038
Ga14 0.00031 -0.00073 0.00100
Ga15 0.00046 0.00158 0.00110
Ga16 -0.00135 0.00106 -0.00003
Ga17 -0.00059 -0.00010 -0.00021
Ga18 0.00161 -0.00031 -0.00158
Ga19 -0.00183 0.03783 0.00232
Ga20 0.00018 0.00103 -0.00027
Ga21 0.00053 -0.00184 0.00154
Ga22 -0.00048 -0.00176 -0.00167
Ga23 0.00397 0.00008 0.00157
Ga24 0.00264 0.00303 0.00050
Ga25 -0.00317 -0.00450 -0.00134
Ga26 0.00062 -0.00096 0.00209
Ga27 -0.00057 0.00005 -0.00185
Ga28 -0.00117 -0.00170 -0.00023
Ga29 -0.00012 -0.00006 0.00034
Ga30 -0.00030 0.00094 -0.00033
Ga31 0.00001 -0.00018 -0.00110
Ga32 -0.00082 -0.00039 -0.00015

Ga19 moved by 0.00144 0.00513 0.01402
Co1 -0.00099 -0.00098 0.00075
Co2 0.00298 -0.00030 -0.00017
Co3 0.00556 0.00127 0.03877
Co4 0.00021 -0.00038 -0.00001
Zn1 0.00006 0.00223 0.00005
Zn2 -0.00062 -0.00125 0.00151
Zn3 -0.00097 0.00104 0.00094
Zn4 -0.00108 0.00090 0.00089
Zn5 0.00094 0.00142 0.00060
Zn6 -0.00198 -0.00100 0.00134
Zn7 -0.01057 -0.00651 0.01322
Zn8 -0.00183 0.00147 -0.00112
Zn9 0.00449 0.02073 0.01174
Zn10 0.00713 -0.00787 0.01455
Zn11 -0.02196 0.00766 0.01229
Zn12 0.00217 -0.00061 0.00016
Ga1 -0.00007 -0.00181 -0.00074
Ga2 0.00282 -0.00060 0.00177
Ga3 -0.00041 0.00142 0.00054
Ga4 0.00131 0.00108 -0.00061
Ga5 -0.00652 0.01473 0.01481
Ga6 -0.00312 -0.00937 -0.00173
Ga7 0.00076 -0.00033 0.00003
Ga8 -0.00175 -0.00120 0.00017
Ga9 -0.00169 0.00079 0.00030
Ga10 0.00308 0.00030 0.00017
Ga11 -0.00025 -0.00021 -0.00048
Ga12 -0.00046 0.00181 -0.00109
Ga13 0.00012 -0.00078 0.00067
Ga14 0.00097 -0.00305 0.00294
Ga15 0.00153 0.00106 0.00152
Ga16 -0.00103 0.00139 0.00012
Ga17 -0.00026 -0.00035 -0.00219
Ga18 0.00177 0.00020 -0.00191
Ga19 0.00723 -0.01698 -0.11885
Ga20 -0.00006 0.00133 -0.00036
Ga21 0.00170 -0.00068 0.00067
Ga22 0.00012 -0.00126 -0.00092
Ga23 0.00613 -0.00410 0.00032
Ga24 0.00587 0.00242 0.00244
Ga25 0.00057 -0.00397 -0.00128
Ga26 -0.00140 -0.00153 0.00293
Ga27 -0.00146 -0.00012 -0.00144
Ga28 -0.00063 -0.00140 0.00008
Ga29 0.00018 -0.00031 -0.00010
Ga30 0.00450 0.00196 0.00386
Ga31 -0.00210 0.00211 0.00315
Ga32 -0.00095 -0.00038 -0.00026

Ga19 moved by -0.00144 -0.00513 -0.01402
Co1 0.00019 -0.00075 0.00004
Co2 0.00183 0.00018 -0.00201
Co3 -0.00521 0.00190 -0.03409
Co4 -0.00028 -0.00112 -0.00027
Zn1 -0.00369 -0.00088 -0.00442
Zn2 -0.00143 -0.00059 0.00120
Zn3 0.00003 0.00116 0.00108
Zn4 -0.00132 0.00070 0.00214
Zn5 0.00095 -0.00013 0.00091
Zn6 -0.00087 0.00037 0.00068
Zn7 0.01153 0.00546 -0.01190
Zn8 -0.00166 0.00271 -0.00184
Zn9 -0.00794 -0.02055 -0.00707
Zn10 -0.00695 0.01291 -0.01387
Zn11 0.02004 -0.00666 -0.01086
Zn12 0.00145 0.00040 -0.00132
Ga1 -0.00014 -0.00098 -0.00051
Ga2 0.00252 -0.00031 0.00084
Ga3 0.00186 -0.00121 -0.00110
Ga4 0.00071 0.00089 -0.00081
Ga5 0.00756 -0.01252 -0.01766
Ga6 -0.00102 0.00792 -0.00026
Ga7 0.00081 -0.00111 -0.00103
Ga8 -0.00055 0.00003 -0.00010
Ga9 -0.00100 -0.00060 -0.00026
Ga10 -0.00362 -0.00437 0.00006
Ga11 0.00110 0.00103 -0.00051
Ga12 0.00007 0.00244 -0.00083
Ga13 0.00007 -0.00131 -0.00027
Ga14 -0.00113 0.00197 -0.00200
Ga15 0.00033 0.00123 0.00091
Ga16 -0.00114 0.00116 0.00002
Ga17 -0.00070 0.00066 0.00100
Ga18 0.00143 0.00017 -0.00091
Ga19 -0.00411 0.01424 0.11804
Ga20 0.00007 0.00092 -0.00020
Ga21 0.00077 -0.00078 0.00025
Ga22 -0.00095 -0.00121 -0.00167
Ga23 -0.00420 0.00135 -0.00011
Ga24 -0.00547 0.00130 -0.00011
Ga25 0.00040 -0.00270 -0.00203
Ga26 0.00287 0.00076 -0.00226
Ga27 -0.00038 0.00003 -0.00164
Ga28 -0.00114 -0.00189 -0.00122
Ga29 0.00006 0.00013 0.00038
Ga30 -0.00342 -0.00079 -0.00248
Ga31 0.00129 -0.00184 -0.00334
Ga32 0.00036 0.00031 0.00140

Ga20 moved by 0.01500 -0.00003 0.00005
Co1 0.00002 -0.00046 0.00152
Co2 0.00276 -0.00005 -0.00159
Co3 0.00041 0.00092 0.00198
Co4 0.03585 -0.01311 -0.01267
Zn1 -0.00200 0.00079 -0.00222
Zn2 -0.00331 -0.00313 -0.00372
Zn3 -0.00028 0.00126 0.00094
Zn4 -0.00065 0.00060 0.00143
Zn5 0.01944 0.01449 0.00100
Zn6 0.00694 -0.00220 0.00675
Zn7 0.00020 -0.00044 0.00051
Zn8 -0.00176 0.00122 -0.00103
Zn9 -0.00140 -0.00026 0.00213
Zn10 0.00010 0.00176 0.00031
Zn11 -0.00090 0.00052 0.00026
Zn12 0.01234 0.00607 0.00150
Ga1 0.00577 -0.02212 -0.00195
Ga2 0.00249 -0.00059 0.00140
Ga3 0.00119 -0.00015 -0.00057
Ga4 0.00361 -0.00128 -0.00095
Ga5 0.00037 0.00163 -0.00093
Ga6 -0.00217 -0.00129 -0.00089
Ga7 0.00084 -0.00105 -0.00039
Ga8 -0.00048 0.00043 0.00036
Ga9 -0.00117 0.00070 0.00041
Ga10 0.00017 -0.00178 0.00037
Ga11 0.00037 0.00031 -0.00050
Ga12 -0.00063 0.00265 -0.00191
Ga13 0.00029 -0.00016 -0.00053
Ga14 0.00119 0.00183 -0.00822
Ga15 0.00183 0.00192 0.00119
Ga16 0.00012 -0.00119 -0.00279
Ga17 -0.00018 0.00076 -0.00070
Ga18 0.00199 -0.00488 -0.00075
Ga19 0.00205 -0.00125 0.00077
Ga20 -0.09958 0.02351 0.02136
Ga21 0.00321 0.00450 -0.01019
Ga22 -0.00014 -0.00119 -0.00081
Ga23 0.00084 -0.00153 -0.00008
Ga24 0.00108 0.00249 0.00048
Ga25 -0.00106 -0.00416 0.00026
Ga26 0.00084 -0.00049 0.00023
Ga27 -0.00854 -0.00356 -0.00347
Ga28 0.01715 -0.00323 0.00989
Ga29 0.00020 0.00045 0.00035
Ga30 0.00088 0.00043 0.00062
Ga31 -0.00078 -0.00028 0.00004
Ga32 0.00049 0.00058 0.00082

Ga20 moved by -0.01500 0.00003 -0.00005
Co1 -0.00083 -0.00128 -0.00074
Co2 0.00203 -0.00012 -0.00060
Co3 -0.00051 0.00258 -0.00029
Co4 -0.03383 0.01047 0.01114
Zn1 -0.00163 0.00056 -0.00215
Zn2 0.00133 0.00119 0.00623
Zn3 -0.00067 0.00092 0.00108
Zn4 -0.00177 0.00102 0.00163
Zn5 -0.01675 -0.01250 0.00051
Zn6 -0.00956 0.00145 -0.00449
Zn7 0.00047 -0.00082 0.00107
Zn8 -0.00175 0.00298 -0.00197
Zn9 -0.00233 -0.00047 0.00211
Zn10 0.00030 0.00288 0.00080
Zn11 -0.00033 0.00028 0.00079
Zn12 -0.00915 -0.00676 -0.00270
Ga1 -0.00595 0.01975 0.00077
Ga2 0.00285 -0.00033 0.00123
Ga3 0.00028 0.00037 0.00002
Ga4 -0.00158 0.00323 -0.00044
Ga5 0.00029 0.00129 -0.00106
Ga6 -0.00196 -0.00021 -0.00102
Ga7 0.00072 -0.00042 -0.00059
Ga8 -0.00185 -0.00160 -0.00027
Ga9 -0.00151 -0.00048 -0.00037
Ga10 -0.00068 -0.00222 -0.00018
Ga11 0.00047 0.00053 -0.00049
Ga12 0.00025 0.00162 -0.00003
Ga13 -0.00009 -0.00192 0.00092
Ga14 -0.00139 -0.00285 0.00903
Ga15 0.00003 0.00035 0.00124
Ga16 -0.00226 0.00369 0.00287
Ga17 -0.00084 -0.00045 -0.00053
Ga18 0.00120 0.00521 -0.00206
Ga19 0.00172 -0.00088 0.00082
Ga20 0.09770 -0.02075 -0.02017
Ga21 -0.00079 -0.00603 0.01131
Ga22 -0.00069 -0.00128 -0.00180
Ga23 0.00102 -0.00119 0.00033
Ga24 -0.00070 0.00120 0.00176
Ga25 0.00203 -0.00250 -0.00354
Ga26 0.00063 -0.00025 0.00044
Ga27 0.00668 0.00365 0.00053
Ga28 -0.01973 0.00011 -0.01178
Ga29 0.00003 -0.00063 -0.00008
Ga30 0.00016 0.00071 0.00073
Ga31 -0.00002 0.00053 -0.00033
Ga32 -0.00103 -0.00067 0.00033

Ga20 moved by 0.00063 0.01499 -0.00011
Co1 -0.00061 -0.00092 0.00089
Co2 0.00267 -0.00011 0.00007
Co3 0.00008 0.00218 0.00082
Co4 -0.01302 0.00666 0.00296
Zn1 -0.00183 0.00030 -0.00216
Zn2 -0.00279 0.00003 0.01739
Zn3 -0.00054 0.00123 0.00130
Zn4 -0.00143 0.00203 0.00140
Zn5 0.01264 0.00581 0.00018
Zn6 -0.00349 -0.00158 -0.00012
Zn7 0.00083 -0.00066 0.00082
Zn8 -0.00133 0.00214 -0.00174
Zn9 -0.00166 -0.00031 0.00152
Zn10 0.00039 0.00279 -0.00015
Zn11 -0.00049 0.00033 0.00056
Zn12 0.00773 0.00585 0.00143
Ga1 -0.01888 0.03481 -0.00139
Ga2 0.00285 -0.00041 0.00183
Ga3 0.00091 0.00024 -0.00007
Ga4 0.00029 0.00158 -0.00040
Ga5 0.00033 0.00103 -0.00097
Ga6 -0.00230 -0.00057 -0.00071
Ga7 0.00025 -0.00079 -0.00071
Ga8 -0.00071 -0.00039 -0.00029
Ga9 -0.00080 0.00006 -0.00020
Ga10 -0.00051 -0.00224 0.00029
Ga11 0.00007 0.00112 -0.00043
Ga12 -0.00115 0.00152 -0.00071
Ga13 0.00010 -0.00123 0.00037
Ga14 -0.00054 -0.00251 -0.00110
Ga15 0.00001 0.00102 0.00034
Ga16 -0.00160 0.00190 0.00104
Ga17 0.00114 0.00267 -0.00184
Ga18 -0.00146 0.00423 -0.00200
Ga19 0.00204 -0.00098 0.00096
Ga20 0.01835 -0.09186 -0.02436
Ga21 0.00617 0.00531 -0.01221
Ga22 0.00008 -0.00098 -0.00147
Ga23 0.00085 -0.00110 0.00051
Ga24 0.00051 0.00216 0.00080
Ga25 -0.00096 -0.00333 -0.00031
Ga26 0.00068 0.00002 0.00053
Ga27 0.00041 0.02391 0.02038
Ga28 -0.00446 -0.00441 -0.00435
Ga29 0.00036 0.00011 -0.00009
Ga30 0.00013 0.00043 0.00075
Ga31 -0.00026 0.00036 -0.00030
Ga32 0.00099 0.00257 0.00096

Ga20 moved by -0.00063 -0.01499 0.00011
Co1 -0.00021 -0.00080 -0.00011
Co2 0.00208 0.00003 -0.00229
Co3 -0.00019 0.00133 0.00088
Co4 0.01313 -0.00808 -0.00330
Zn1 -0.00180 0.00104 -0.00222
Zn2 0.00070 -0.00189 -0.01436
Zn3 -0.00041 0.00096 0.00073
Zn4 -0.00097 -0.00041 0.00166
Zn5 -0.01043 -0.00443 0.00137
Zn6 0.00061 0.00099 0.00213
Zn7 -0.00017 -0.00061 0.00076
Zn8 -0.00216 0.00206 -0.00124
Zn9 -0.00207 -0.00043 0.00272
Zn10 0.00001 0.00182 0.00129
Zn11 -0.00074 0.00046 0.00048
Zn12 -0.00448 -0.00625 -0.00261
Ga1 0.01755 -0.03570 0.00019
Ga2 0.00249 -0.00049 0.00079
Ga3 0.00056 -0.00003 -0.00050
Ga4 0.00170 0.00034 -0.00100
Ga5 0.00032 0.00189 -0.00101
Ga6 -0.00184 -0.00092 -0.00120
Ga7 0.00133 -0.00066 -0.00028
Ga8 -0.00163 -0.00079 0.00038
Ga9 -0.00188 0.00016 0.00023
Ga10 0.00003 -0.00175 -0.00007
Ga11 0.00079 -0.00028 -0.00055
Ga12 0.00079 0.00277 -0.00120
Ga13 0.00008 -0.00082 0.00002
Ga14 0.00031 0.00147 0.00201
Ga15 0.00186 0.00125 0.00210
Ga16 -0.00057 0.00066 -0.00092
Ga17 -0.00218 -0.00233 0.00060
Ga18 0.00468 -0.00394 -0.00078
Ga19 0.00172 -0.00116 0.00062
Ga20 -0.01711 0.09331 0.02418
Ga21 -0.00388 -0.00674 0.01343
Ga22 -0.00090 -0.00149 -0.00113
Ga23 0.00102 -0.00161 -0.00026
Ga24 -0.00011 0.00152 0.00144
Ga25 0.00195 -0.00334 -0.00300
Ga26 0.00080 -0.00076 0.00014
Ga27 -0.00219 -0.02497 -0.02454
Ga28 0.00272 0.00110 0.00324
Ga29 -0.00013 -0.00029 0.00037
Ga30 0.00090 0.00070 0.00060
Ga31 -0.00055 -0.00011 0.00002
Ga32 -0.00154 -0.00275 0.00021

Ga20 moved by 0.00144 0.00513 0.01402
Co1 0.00040 -0.00092 0.00047
Co2 0.00198 -0.00146 0.00005
Co3 -0.00102 0.00222 0.00024
Co4 -0.01539 0.00379 0.00914
Zn1 -0.00185 0.00029 -0.00215
Zn2 -0.00481 0.01317 0.03097
Zn3 -0.00040 0.00138 0.00120
Zn4 -0.00105 0.00110 0.00141
Zn5 0.00452 0.00252 -0.00215
Zn6 0.00143 -0.00166 0.00202
Zn7 0.00040 -0.00077 0.00074
Zn8 -0.00134 0.00085 0.00020
Zn9 -0.00239 -0.00057 0.00259
Zn10 0.00027 0.00247 0.00020
Zn11 -0.00062 0.00041 0.00062
Zn12 0.00398 0.00343 -0.00192
Ga1 -0.00884 0.01092 -0.00565
Ga2 0.00325 0.00031 0.00104
Ga3 0.00113 0.00028 0.00016
Ga4 -0.00038 0.00217 0.00118
Ga5 0.00044 0.00070 -0.00098
Ga6 -0.00230 -0.00059 -0.00086
Ga7 0.00078 -0.00104 -0.00110
Ga8 0.00045 0.00038 0.00143
Ga9 -0.00097 -0.00008 -0.00032
Ga10 -0.00076 -0.00225 0.00041
Ga11 0.00033 0.00085 -0.00046
Ga12 -0.00065 0.00236 -0.00104
Ga13 -0.00032 -0.00132 0.00057
Ga14 -0.00393 -0.00405 0.00779
Ga15 -0.00007 0.00160 0.00068
Ga16 -0.00121 0.00259 0.00181
Ga17 0.00005 0.00151 -0.00121
Ga18 0.00041 0.00174 -0.00211
Ga19 0.00189 -0.00108 0.00078
Ga20 0.01787 -0.05255 -0.08069
Ga21 -0.00450 -0.00902 0.00947
Ga22 -0.00006 -0.00108 -0.00167
Ga23 0.00080 -0.00087 0.00058
Ga24 -0.00009 0.00118 0.00097
Ga25 0.00093 -0.00294 -0.00243
Ga26 0.00159 -0.00046 0.00204
Ga27 0.00026 0.02931 0.01719
Ga28 0.00851 -0.00524 0.00752
Ga29 0.00046 -0.00008 0.00036
Ga30 0.00030 0.00015 0.00056
Ga31 -0.00002 -0.00016 -0.00026
Ga32 0.00055 0.00049 0.00061

Ga20 moved by -0.00144 -0.00513 -0.01402
Co1 -0.00123 -0.00080 0.00033
Co2 0.00282 0.00130 -0.00226
Co3 0.00093 0.00128 0.00145
Co4 0.01579 -0.00538 -0.00945
Zn1 -0.00177 0.00107 -0.00223
Zn2 0.00241 -0.01405 -0.02645
Zn3 -0.00055 0.00081 0.00083
Zn4 -0.00137 0.00052 0.00165
Zn5 -0.00270 -0.00127 0.00368
Zn6 -0.00423 0.00100 -0.00002
Zn7 0.00028 -0.00050 0.00084
Zn8 -0.00214 0.00333 -0.00316
Zn9 -0.00133 -0.00017 0.00165
Zn10 0.00013 0.00216 0.00093
Zn11 -0.00060 0.00039 0.00043
Zn12 -0.00039 -0.00369 0.00090
Ga1 0.00860 -0.01368 0.00426
Ga2 0.00211 -0.00121 0.00162
Ga3 0.00034 -0.00007 -0.00073
Ga4 0.00237 -0.00024 -0.00257
Ga5 0.00020 0.00221 -0.00100
Ga6 -0.00183 -0.00090 -0.00104
Ga7 0.00077 -0.00041 0.00008
Ga8 -0.00276 -0.00154 -0.00133
Ga9 -0.00169 0.00030 0.00036
Ga10 0.00027 -0.00173 -0.00018
Ga11 0.00053 -0.00002 -0.00052
Ga12 0.00028 0.00190 -0.00087
Ga13 0.00051 -0.00075 -0.00018
Ga14 0.00384 0.00314 -0.00712
Ga15 0.00194 0.00063 0.00173
Ga16 -0.00096 -0.00007 -0.00170
Ga17 -0.00107 -0.00120 -0.00002
Ga18 0.00276 -0.00139 -0.00069
Ga19 0.00188 -0.00107 0.00080
Ga20 -0.01745 0.05549 0.07908
Ga21 0.00665 0.00729 -0.00833
Ga22 -0.00077 -0.00139 -0.00092
Ga23 0.00106 -0.00183 -0.00034
Ga24 0.00048 0.00251 0.00127
Ga25 0.00004 -0.00372 -0.00085
Ga26 -0.00009 -0.00027 -0.00142
Ga27 -0.00199 -0.03082 -0.02101
Ga28 -0.01066 0.00213 -0.00873
Ga29 -0.00023 -0.00009 -0.00008
Ga30 0.00073 0.00098 0.00078
Ga31 -0.00078 0.00042 -0.00003
Ga32 -0.00111 -0.00059 0.00055

Ga21 moved by 0.01500 -0.00003 0.00005
Co1 0.00081 -0.00014 0.00055
Co2 0.00298 -0.00026 -0.00093
Co3 -0.00023 0.00095 0.00137
Co4 0.00417 -0.00041 0.00152
Zn1 -0.00180 0.00037 -0.00218
Zn2 -0.00016 0.01349 0.00293
Zn3 -0.00027 0.00121 0.00103
Zn4 -0.00116 0.00077 0.00161
Zn5 0.00096 0.00041 0.00114
Zn6 0.00747 -0.00294 0.00357
Zn7 0.00214 0.00082 0.00066
Zn8 0.03075 -0.00506 0.02452
Zn9 -0.00258 -0.00055 0.00199
Zn10 0.00630 -0.01232 0.00035
Zn11 -0.00030 0.00009 0.00072
Zn12 0.00639 0.00181 0.01563
Ga1 -0.00021 -0.00137 -0.00078
Ga2 0.00187 -0.00401 -0.00281
Ga3 0.00099 0.00117 0.00012
Ga4 0.00121 0.00176 -0.00050
Ga5 0.00064 0.00087 -0.00154
Ga6 -0.00237 -0.00081 -0.00060
Ga7 0.00146 -0.00083 0.00071
Ga8 0.00189 0.00079 0.00150
Ga9 -0.00127 0.00029 0.00105
Ga10 -0.00049 -0.00205 -0.00014
Ga11 0.00016 0.00048 -0.00046
Ga12 -0.00001 0.00135 -0.00055
Ga13 0.00000 -0.00100 0.00017
Ga14 -0.00015 -0.00091 0.00044
Ga15 0.00121 0.00155 0.00180
Ga16 -0.00139 0.00133 -0.00068
Ga17 -0.00046 0.00045 -0.00067
Ga18 0.00323 -0.00075 -0.00138
Ga19 0.00227 -0.00040 0.00101
Ga20 0.00200 0.00600 -0.00828
Ga21 -0.08878 -0.00853 -0.01143
Ga22 -0.00034 -0.00089 -0.00347
Ga23 0.00167 -0.00103 -0.00021
Ga24 -0.00093 0.00182 0.00140
Ga25 0.02243 0.00804 -0.02620
Ga26 0.00080 -0.00045 0.00064
Ga27 -0.00036 -0.00051 -0.00263
Ga28 -0.00022 -0.00149 -0.00031
Ga29 -0.00014 -0.00002 -0.00023
Ga30 0.00085 0.00068 0.00029
Ga31 -0.00039 0.00001 -0.00047
Ga32 -0.00066 0.00023 -0.00025

Ga21 moved by -0.01500 0.00003 -0.00005
Co1 -0.00166 -0.00160 0.00021
Co2 0.00180 0.00011 -0.00128
Co3 0.00014 0.00256 0.00033
Co4 -0.00426 -0.00107 -0.00182
Zn1 -0.00183 0.00098 -0.00219
Zn2 -0.00208 -0.01522 -0.00022
Zn3 -0.00067 0.00099 0.00100
Zn4 -0.00127 0.00084 0.00145
Zn5 0.00095 0.00093 0.00039
Zn6 -0.01097 0.00248 -0.00175
Zn7 -0.00144 -0.00213 0.00091
Zn8 -0.03285 0.00887 -0.02606
Zn9 -0.00113 -0.00017 0.00222
Zn10 -0.00589 0.01656 0.00076
Zn11 -0.00091 0.00070 0.00033
Zn12 -0.00264 -0.00211 -0.01710
Ga1 -0.00001 -0.00144 -0.00044
Ga2 0.00356 0.00309 0.00540
Ga3 0.00049 -0.00097 -0.00067
Ga4 0.00082 0.00012 -0.00094
Ga5 -0.00001 0.00205 -0.00045
Ga6 -0.00176 -0.00069 -0.00131
Ga7 0.00009 -0.00064 -0.00166
Ga8 -0.00428 -0.00189 -0.00143
Ga9 -0.00142 -0.00006 -0.00098
Ga10 -0.00005 -0.00193 0.00036
Ga11 0.00069 0.00034 -0.00052
Ga12 -0.00036 0.00290 -0.00136
Ga13 0.00019 -0.00109 0.00021
Ga14 -0.00005 -0.00013 0.00042
Ga15 0.00064 0.00075 0.00063
Ga16 -0.00078 0.00123 0.00081
Ga17 -0.00056 -0.00013 -0.00057
Ga18 -0.00005 0.00107 -0.00145
Ga19 0.00151 -0.00173 0.00057
Ga20 -0.00199 -0.00367 0.00750
Ga21 0.09138 0.00820 0.01046
Ga22 -0.00048 -0.00158 0.00088
Ga23 0.00019 -0.00169 0.00046
Ga24 0.00137 0.00190 0.00084
Ga25 -0.02228 -0.01528 0.02416
Ga26 0.00069 -0.00031 0.00002
Ga27 -0.00150 0.00042 -0.00047
Ga28 -0.00155 -0.00181 -0.00083
Ga29 0.00037 -0.00016 0.00051
Ga30 0.00017 0.00047 0.00104
Ga31 -0.00041 0.00024 0.00018
Ga32 0.00008 -0.00033 0.00140

Ga21 moved by 0.00063 0.01499 -0.00011
Co1 0.00030 -0.00013 -0.00187
Co2 0.00203 -0.00031 -0.00231
Co3 -0.00022 0.00075 0.00099
Co4 -0.00241 -0.00040 -0.00070
Zn1 -0.00215 0.00164 -0.00280
Zn2 0.01325 0.03655 0.00457
Zn3 -0.00017 0.00114 0.00070
Zn4 -0.00101 0.00042 0.00138
Zn5 0.00025 0.00042 0.00044
Zn6 0.00141 -0.00151 0.00161
Zn7 0.00269 0.00214 0.00103
Zn8 -0.00838 -0.00236 -0.00569
Zn9 -0.00250 -0.00018 0.00268
Zn10 -0.01419 0.02416 -0.00092
Zn11 -0.00045 -0.00004 0.00073
Zn12 0.00427 -0.00247 0.00710
Ga1 0.00051 0.00130 -0.00253
Ga2 -0.00046 0.00046 0.00927
Ga3 0.00097 0.00004 -0.00010
Ga4 -0.00187 0.00296 -0.00230
Ga5 0.00069 0.00243 -0.00084
Ga6 -0.00209 -0.00109 -0.00131
Ga7 0.00213 -0.00076 0.00022
Ga8 0.00058 -0.00014 0.00102
Ga9 -0.00149 -0.00003 0.00090
Ga10 -0.00068 -0.00262 -0.00055
Ga11 0.00026 -0.00009 -0.00048
Ga12 0.00015 0.00228 -0.00115
Ga13 -0.00025 -0.00103 -0.00036
Ga14 0.00018 -0.00028 -0.00013
Ga15 0.00037 0.00125 0.00170
Ga16 -0.00093 0.00127 -0.00005
Ga17 -0.00099 0.00079 -0.00044
Ga18 0.00180 0.00110 -0.00063
Ga19 0.00188 0.00010 0.00044
Ga20 0.00558 0.00715 -0.01228
Ga21 -0.01190 -0.07321 0.01585
Ga22 -0.00072 -0.00153 -0.00219
Ga23 0.00135 -0.00106 -0.00049
Ga24 0.00074 0.00474 -0.00020
Ga25 0.01309 -0.00272 -0.01268
Ga26 0.00062 -0.00015 0.00066
Ga27 -0.00064 -0.00033 -0.00060
Ga28 -0.00144 -0.00162 -0.00058
Ga29 0.00038 -0.00027 0.00049
Ga30 0.00035 0.00102 0.00043
Ga31 -0.00033 0.00051 -0.00011
Ga32 -0.00056 -0.00030 0.00207

Ga21 moved by -0.00063 -0.01499 0.00011
Co1 -0.00113 -0.00159 0.00267
Co2 0.00278 0.00025 0.00011
Co3 0.00012 0.00277 0.00072
Co4 0.00235 -0.00107 0.00043
Zn1 -0.00146 -0.00035 -0.00158
Zn2 -0.01440 -0.03624 -0.00159
Zn3 -0.00076 0.00106 0.00131
Zn4 -0.00142 0.00119 0.00168
Zn5 0.00162 0.00090 0.00109
Zn6 -0.00422 0.00087 0.00043
Zn7 -0.00208 -0.00342 0.00053
Zn8 0.00475 0.00666 0.00261
Zn9 -0.00124 -0.00055 0.00157
Zn10 0.01545 -0.02063 0.00212
Zn11 -0.00078 0.00083 0.00032
Zn12 -0.00057 0.00241 -0.00813
Ga1 -0.00073 -0.00401 0.00122
Ga2 0.00572 -0.00129 -0.00637
Ga3 0.00050 0.00015 -0.00046
Ga4 0.00386 -0.00105 0.00084
Ga5 -0.00007 0.00051 -0.00115
Ga6 -0.00205 -0.00040 -0.00060
Ga7 -0.00056 -0.00071 -0.00121
Ga8 -0.00290 -0.00102 -0.00095
Ga9 -0.00120 0.00025 -0.00087
Ga10 0.00020 -0.00137 0.00076
Ga11 0.00059 0.00093 -0.00052
Ga12 -0.00052 0.00199 -0.00077
Ga13 0.00047 -0.00106 0.00077
Ga14 -0.00038 -0.00076 0.00099
Ga15 0.00149 0.00104 0.00072
Ga16 -0.00125 0.00128 0.00017
Ga17 -0.00001 -0.00048 -0.00080
Ga18 0.00139 -0.00074 -0.00217
Ga19 0.00189 -0.00225 0.00116
Ga20 -0.00536 -0.00487 0.01132
Ga21 0.01262 0.07000 -0.01517
Ga22 -0.00009 -0.00093 -0.00043
Ga23 0.00050 -0.00166 0.00076
Ga24 -0.00029 -0.00106 0.00248
Ga25 -0.01218 -0.00370 0.00947
Ga26 0.00088 -0.00060 -0.00001
Ga27 -0.00122 0.00025 -0.00249
Ga28 -0.00034 -0.00167 -0.00054
Ga29 -0.00016 0.00010 -0.00023
Ga30 0.00067 0.00012 0.00092
Ga31 -0.00048 -0.00027 -0.00018
Ga32 -0.00002 0.00021 -0.00095

Ga21 moved by 0.00144 0.00513 0.01402
Co1 -0.00015 -0.00186 -0.00279
Co2 0.00274 0.00010 -0.00114
Co3 0.00082 0.00142 0.00075
Co4 0.00101 -0.00070 0.00314
Zn1 -0.00219 0.00072 -0.00240
Zn2 0.00530 0.01549 -0.00213
Zn3 -0.00028 0.00095 0.00086
Zn4 -0.00080 0.00079 0.00165
Zn5 0.00129 0.00080 0.00095
Zn6 0.00011 -0.00024 0.00128
Zn7 0.00014 -0.00031 0.00054
Zn8 0.02320 -0.00342 0.01348
Zn9 -0.00053 0.00032 0.00175
Zn10 -0.00339 0.00654 -0.00285
Zn11 -0.00040 0.00020 0.00050
Zn12 0.01962 0.00540 0.03183
Ga1 -0.00052 -0.00055 -0.00008
Ga2 0.00025 0.00657 0.01215
Ga3 0.00054 -0.00015 -0.00049
Ga4 -0.00105 0.00326 -0.00229
Ga5 0.00052 0.00129 -0.00090
Ga6 -0.00195 -0.00071 -0.00128
Ga7 0.00147 -0.00073 0.00084
Ga8 0.00107 0.00013 0.00020
Ga9 -0.00102 0.00020 0.00115
Ga10 -0.00015 -0.00261 -0.00006
Ga11 0.00027 -0.00037 0.00070
Ga12 -0.00002 0.00219 -0.00088
Ga13 -0.00015 -0.00073 -0.00059
Ga14 -0.00054 0.00010 0.00000
Ga15 0.00089 0.00136 0.00203
Ga16 -0.00135 0.00085 -0.00117
Ga17 -0.00091 0.00028 -0.00057
Ga18 0.00191 0.00049 -0.00006
Ga19 0.00214 -0.00165 0.00125
Ga20 -0.00796 -0.00774 0.00910
Ga21 -0.02006 -0.01173 -0.08108
Ga22 -0.00164 -0.00250 0.00220
Ga23 0.00074 -0.00157 -0.00001
Ga24 -0.00006 0.00140 0.00124
Ga25 -0.01672 -0.01195 0.00688
Ga26 0.00112 -0.00035 0.00050
Ga27 -0.00206 0.00014 0.00148
Ga28 -0.00078 -0.00253 0.00155
Ga29 0.00038 -0.00044 0.00043
Ga30 0.00030 0.00068 0.00094
Ga31 -0.00031 0.00015 -0.00008
Ga32 -0.00083 0.00107 0.00145

Ga21 moved by -0.00144 -0.00513 -0.01402
Co1 -0.00069 0.00013 0.00360
Co2 0.00205 -0.00021 -0.00107
Co3 -0.00094 0.00209 0.00097
Co4 -0.00103 -0.00079 -0.00344
Zn1 -0.00144 0.00062 -0.00197
Zn2 -0.00727 -0.01708 0.00462
Zn3 -0.00068 0.00122 0.00115
Zn4 -0.00164 0.00082 0.00141
Zn5 0.00060 0.00052 0.00061
Zn6 -0.00297 -0.00038 0.00078
Zn7 0.00054 -0.00094 0.00105
Zn8 -0.02591 0.00734 -0.01620
Zn9 -0.00318 -0.00105 0.00250
Zn10 0.00377 -0.00184 0.00407
Zn11 -0.00083 0.00058 0.00056
Zn12 -0.01718 -0.00598 -0.03514
Ga1 0.00032 -0.00224 -0.00116
Ga2 0.00490 -0.00701 -0.00896
Ga3 0.00093 0.00034 -0.00007
Ga4 0.00306 -0.00132 0.00087
Ga5 0.00014 0.00161 -0.00110
Ga6 -0.00217 -0.00077 -0.00062
Ga7 0.00007 -0.00072 -0.00181
Ga8 -0.00337 -0.00128 -0.00015
Ga9 -0.00162 0.00000 -0.00114
Ga10 -0.00035 -0.00138 0.00027
Ga11 0.00060 0.00122 -0.00169
Ga12 -0.00034 0.00209 -0.00104
Ga13 0.00034 -0.00136 0.00101
Ga14 0.00034 -0.00114 0.00087
Ga15 0.00093 0.00093 0.00039
Ga16 -0.00081 0.00170 0.00129
Ga17 -0.00010 0.00005 -0.00067
Ga18 0.00126 -0.00014 -0.00276
Ga19 0.00162 -0.00048 0.00033
Ga20 0.00825 0.01033 -0.00987
Ga21 0.02299 0.00999 0.08365
Ga22 0.00084 0.00004 -0.00473
Ga23 0.00113 -0.00114 0.00025
Ga24 0.00046 0.00229 0.00100
Ga25 0.01739 0.00507 -0.01025
Ga26 0.00038 -0.00040 0.00016
Ga27 0.00028 -0.00024 -0.00461
Ga28 -0.00101 -0.00071 -0.00272
Ga29 -0.00016 0.00027 -0.00015
Ga30 0.00071 0.00045 0.00040
Ga31 -0.00050 0.00011 -0.00020
Ga32 0.00029 -0.00122 -0.00029

Ga22 moved by 0.01500 -0.00003 0.00005
Co1 -0.00015 0.00428 0.00381
Co2 0.00248 0.00029 -0.00176
Co3 0.00130 -0.00011 0.00026
Co4 0.00005 -0.00109 -0.00034
Zn1 -0.00177 0.00070 -0.00216
Zn2 -0.00092 -0.00094 0.00111
Zn3 -0.00005 0.00197 0.00108
Zn4 -0.00108 0.00073 0.00148
Zn5 0.00076 0.00035 0.00081
Zn6 -0.00151 -0.00037 0.00047
Zn7 0.00052 -0.00153 -0.00010
Zn8 0.00097 0.00208 -0.00240
Zn9 0.00750 -0.00065 0.00310
Zn10 -0.00009 0.00221 0.00083
Zn11 0.01019 -0.02683 0.00328
Zn12 0.00165 -0.00025 -0.00077
Ga1 0.00033 -0.00162 -0.00076
Ga2 -0.00305 0.00034 -0.00026
Ga3 0.00074 -0.00022 -0.00084
Ga4 0.00076 0.00154 -0.00096
Ga5 0.00027 0.00174 -0.00070
Ga6 -0.00271 -0.00118 -0.00066
Ga7 0.01807 0.00884 -0.00270
Ga8 -0.00143 -0.00164 0.00057
Ga9 0.00054 -0.00111 -0.00057
Ga10 -0.00059 -0.00222 0.00038
Ga11 0.02026 -0.01525 -0.02036
Ga12 -0.00008 0.00220 -0.00066
Ga13 -0.00021 -0.00073 0.00123
Ga14 0.00038 -0.00021 0.00010
Ga15 0.00089 0.00166 0.00149
Ga16 -0.00138 0.00178 0.00045
Ga17 -0.00062 0.00020 -0.00060
Ga18 0.00151 0.00025 -0.00117
Ga19 0.00213 -0.00103 0.00131
Ga20 0.00029 0.00160 -0.00012
Ga21 0.00128 -0.00105 -0.00074
Ga22 -0.06512 0.01405 -0.00351
Ga23 0.00188 0.00002 0.00054
Ga24 -0.00035 0.00134 0.00043
Ga25 0.00722 0.00080 0.02039
Ga26 0.00101 0.00026 -0.00049
Ga27 -0.00059 -0.00035 -0.00202
Ga28 -0.00120 -0.00135 -0.00011
Ga29 -0.00058 0.00058 0.00579
Ga30 0.00085 0.01015 -0.00530
Ga31 -0.00040 -0.00050 0.00026
Ga32 0.00007 0.00024 0.00087

Ga22 moved by -0.01500 0.00003 -0.00005
Co1 -0.00087 -0.00620 -0.00310
Co2 0.00233 -0.00044 -0.00041
Co3 -0.00140 0.00358 0.00145
Co4 -0.00013 -0.00040 0.00006
Zn1 -0.00186 0.00065 -0.00221
Zn2 -0.00115 -0.00092 0.00160
Zn3 -0.00088 0.00020 0.00095
Zn4 -0.00134 0.00089 0.00157
Zn5 0.00112 0.00096 0.00074
Zn6 -0.00135 -0.00025 0.00153
Zn7 0.00013 0.00024 0.00168
Zn8 -0.00451 0.00212 -0.00063
Zn9 -0.01183 -0.00029 0.00111
Zn10 0.00051 0.00244 0.00030
Zn11 -0.01148 0.02683 -0.00217
Zn12 0.00197 0.00005 -0.00037
Ga1 -0.00053 -0.00117 -0.00048
Ga2 0.00838 -0.00140 0.00300
Ga3 0.00073 0.00044 0.00027
Ga4 0.00126 0.00038 -0.00045
Ga5 0.00039 0.00117 -0.00130
Ga6 -0.00143 -0.00030 -0.00126
Ga7 -0.01590 -0.00972 0.00167
Ga8 -0.00088 0.00046 -0.00049
Ga9 -0.00324 0.00129 0.00059
Ga10 0.00008 -0.00178 -0.00018
Ga11 -0.02002 0.01680 0.02024
Ga12 -0.00027 0.00208 -0.00126
Ga13 0.00040 -0.00135 -0.00085
Ga14 -0.00057 -0.00083 0.00076
Ga15 0.00097 0.00061 0.00094
Ga16 -0.00079 0.00075 -0.00032
Ga17 -0.00039 0.00012 -0.00063
Ga18 0.00169 0.00010 -0.00164
Ga19 0.00164 -0.00113 0.00026
Ga20 -0.00026 0.00065 -0.00047
Ga21 0.00115 -0.00038 0.00166
Ga22 0.06518 -0.01602 0.00038
Ga23 -0.00002 -0.00273 -0.00030
Ga24 0.00073 0.00237 0.00184
Ga25 -0.00617 -0.00755 -0.02414
Ga26 0.00048 -0.00102 0.00116
Ga27 -0.00125 0.00029 -0.00107
Ga28 -0.00058 -0.00195 -0.00103
Ga29 0.00076 -0.00078 -0.00552
Ga30 0.00027 -0.00928 0.00679
Ga31 -0.00042 0.00075 -0.00052
Ga32 -0.00065 -0.00034 0.00029

Ga22 moved by 0.00063 0.01499 -0.00011
Co1 0.00466 0.04344 0.01642
Co2 0.00271 0.00112 -0.00198
Co3 0.00241 0.00530 0.00014
Co4 -0.00036 -0.00109 -0.00061
Zn1 -0.00211 0.00156 -0.00126
Zn2 -0.00151 -0.00124 0.00212
Zn3 0.00037 0.00272 -0.00004
Zn4 -0.00158 0.00088 0.00140
Zn5 0.00069 0.00071 0.00074
Zn6 -0.00136 -0.00014 0.00099
Zn7 -0.00020 -0.00104 0.00071
Zn8 -0.00176 0.00204 -0.00114
Zn9 -0.00107 0.00038 0.00273
Zn10 0.00049 0.00246 0.00059
Zn11 -0.03128 0.04526 -0.00337
Zn12 0.00143 -0.00009 -0.00100
Ga1 0.00019 -0.00171 -0.00065
Ga2 0.00042 0.01632 -0.01673
Ga3 0.00133 0.00094 -0.00026
Ga4 0.00127 0.00095 -0.00097
Ga5 0.00009 0.00170 -0.00078
Ga6 -0.00290 -0.00059 -0.00108
Ga7 0.01373 0.00271 -0.00155
Ga8 -0.00153 -0.00051 0.00027
Ga9 -0.00368 0.00498 -0.00115
Ga10 0.00019 -0.00196 0.00059
Ga11 -0.01770 0.00341 0.01381
Ga12 0.00000 0.00268 -0.00138
Ga13 0.00143 -0.00019 0.00006
Ga14 0.00018 -0.00076 0.00070
Ga15 0.00308 0.00295 0.00198
Ga16 -0.00283 0.00330 0.00253
Ga17 -0.00025 -0.00008 -0.00101
Ga18 0.00145 -0.00016 -0.00107
Ga19 0.00167 -0.00054 0.00061
Ga20 0.00006 0.00141 -0.00021
Ga21 0.00160 -0.00104 -0.00089
Ga22 0.01068 -0.14874 -0.01107
Ga23 0.00182 0.00169 0.00039
Ga24 0.00034 0.00218 0.00253
Ga25 0.00358 -0.00450 0.00627
Ga26 0.00102 -0.00061 0.00104
Ga27 -0.00091 0.00019 -0.00139
Ga28 -0.00074 -0.00125 -0.00051
Ga29 0.00302 -0.00053 0.00745
Ga30 0.01338 0.01464 -0.01459
Ga31 -0.00152 -0.00007 -0.00052
Ga32 0.00001 0.00095 0.00114

Ga22 moved by -0.00063 -0.01499 0.00011
Co1 -0.00500 -0.04207 -0.01430
Co2 0.00209 -0.00124 -0.00023
Co3 -0.00256 -0.00186 0.00157
Co4 0.00027 -0.00039 0.00035
Zn1 -0.00150 -0.00022 -0.00312
Zn2 -0.00057 -0.00061 0.00060
Zn3 -0.00131 -0.00050 0.00204
Zn4 -0.00084 0.00073 0.00167
Zn5 0.00119 0.00059 0.00081
Zn6 -0.00151 -0.00048 0.00101
Zn7 0.00087 -0.00027 0.00085
Zn8 -0.00171 0.00217 -0.00182
Zn9 -0.00267 -0.00110 0.00152
Zn10 -0.00009 0.00218 0.00055
Zn11 0.03186 -0.04689 0.00466
Zn12 0.00220 -0.00013 -0.00015
Ga1 -0.00039 -0.00107 -0.00059
Ga2 0.00492 -0.01655 0.01855
Ga3 0.00015 -0.00070 -0.00028
Ga4 0.00077 0.00096 -0.00044
Ga5 0.00056 0.00120 -0.00122
Ga6 -0.00125 -0.00088 -0.00084
Ga7 -0.01182 -0.00417 0.00054
Ga8 -0.00080 -0.00064 -0.00018
Ga9 0.00095 -0.00470 0.00117
Ga10 -0.00069 -0.00204 -0.00039
Ga11 0.01830 -0.00266 -0.01458
Ga12 -0.00037 0.00159 -0.00054
Ga13 -0.00123 -0.00191 0.00035
Ga14 -0.00036 -0.00025 0.00015
Ga15 -0.00116 -0.00061 0.00047
Ga16 0.00064 -0.00069 -0.00235
Ga17 -0.00076 0.00040 -0.00022
Ga18 0.00176 0.00051 -0.00174
Ga19 0.00210 -0.00163 0.00097
Ga20 -0.00004 0.00086 -0.00037
Ga21 0.00086 -0.00038 0.00182
Ga22 -0.01347 0.14537 0.00634
Ga23 0.00000 -0.00446 -0.00014
Ga24 0.00005 0.00154 -0.00029
Ga25 -0.00243 -0.00203 -0.00924
Ga26 0.00049 -0.00017 -0.00036
Ga27 -0.00093 -0.00028 -0.00171
Ga28 -0.00104 -0.00204 -0.00064
Ga29 -0.00279 0.00028 -0.00715
Ga30 -0.01287 -0.01405 0.01664
Ga31 0.00073 0.00033 0.00022
Ga32 -0.00058 -0.00105 0.00002

Ga22 moved by 0.00144 0.00513 0.01402
Co1 0.00529 0.02698 0.01182
Co2 0.00217 0.00082 -0.00112
Co3 0.00245 0.00328 0.00125
Co4 -0.00067 -0.00003 -0.00112
Zn1 -0.00206 0.00124 -0.00153
Zn2 -0.00085 -0.00043 0.00113
Zn3 -0.00015 0.00209 0.00059
Zn4 -0.00131 0.00102 0.00143
Zn5 0.00082 0.00043 0.00111
Zn6 -0.00218 -0.00025 0.00033
Zn7 0.00004 -0.00146 0.00022
Zn8 -0.00177 0.00249 -0.00085
Zn9 -0.00063 0.00053 -0.00011
Zn10 0.00030 0.00245 0.00140
Zn11 -0.00856 0.01117 -0.00459
Zn12 0.00120 -0.00004 -0.00016
Ga1 -0.00034 -0.00147 -0.00027
Ga2 0.00045 -0.01065 0.00207
Ga3 0.00088 0.00044 -0.00036
Ga4 0.00180 0.00109 -0.00075
Ga5 0.00040 0.00156 -0.00095
Ga6 -0.00195 -0.00090 -0.00112
Ga7 0.00694 0.00134 -0.00426
Ga8 -0.00044 -0.00125 0.00003
Ga9 -0.00332 0.00150 -0.00104
Ga10 0.00001 -0.00220 0.00054
Ga11 -0.02664 0.01262 0.01578
Ga12 -0.00024 0.00093 0.00087
Ga13 0.00046 0.00006 -0.00046
Ga14 -0.00010 -0.00117 0.00063
Ga15 0.00227 0.00260 0.00228
Ga16 -0.00237 0.00228 0.00251
Ga17 -0.00051 0.00025 -0.00074
Ga18 0.00143 0.00047 -0.00180
Ga19 0.00179 -0.00053 0.00101
Ga20 0.00051 0.00109 -0.00062
Ga21 -0.00069 -0.00157 0.00383
Ga22 -0.00213 -0.06013 -0.08931
Ga23 0.00187 0.00034 -0.00010
Ga24 -0.00054 0.00398 0.00249
Ga25 0.02375 0.00398 0.04313
Ga26 0.00066 -0.00011 0.00068
Ga27 -0.00089 0.00030 -0.00131
Ga28 -0.00078 -0.00220 -0.00031
Ga29 0.00709 0.00221 0.01349
Ga30 -0.00251 -0.00605 0.00433
Ga31 -0.00112 0.00028 -0.00010
Ga32 0.00019 0.00062 0.00004

Ga22 moved by -0.00144 -0.00513 -0.01402
Co1 -0.00594 -0.02725 -0.01086
Co2 0.00265 -0.00094 -0.00103
Co3 -0.00259 0.00025 0.00046
Co4 0.00059 -0.00145 0.00085
Zn1 -0.00156 0.00010 -0.00285
Zn2 -0.00123 -0.00142 0.00158
Zn3 -0.00080 0.00010 0.00142
Zn4 -0.00110 0.00059 0.00162
Zn5 0.00107 0.00088 0.00044
Zn6 -0.00068 -0.00040 0.00170
Zn7 0.00062 0.00017 0.00133
Zn8 -0.00172 0.00171 -0.00212
Zn9 -0.00308 -0.00123 0.00437
Zn10 0.00011 0.00219 -0.00027
Zn11 0.00724 -0.01012 0.00577
Zn12 0.00242 -0.00016 -0.00099
Ga1 0.00015 -0.00131 -0.00098
Ga2 0.00493 0.00981 0.00061
Ga3 0.00060 -0.00020 -0.00019
Ga4 0.00023 0.00082 -0.00066
Ga5 0.00024 0.00135 -0.00107
Ga6 -0.00218 -0.00058 -0.00080
Ga7 -0.00542 -0.00285 0.00319
Ga8 -0.00187 0.00008 0.00004
Ga9 0.00063 -0.00130 0.00107
Ga10 -0.00052 -0.00180 -0.00035
Ga11 0.02662 -0.01141 -0.01647
Ga12 -0.00011 0.00332 -0.00277
Ga13 -0.00029 -0.00213 0.00086
Ga14 -0.00010 0.00013 0.00024
Ga15 -0.00039 -0.00030 0.00016
Ga16 0.00019 0.00029 -0.00236
Ga17 -0.00050 0.00006 -0.00050
Ga18 0.00176 -0.00011 -0.00102
Ga19 0.00198 -0.00163 0.00056
Ga20 -0.00050 0.00118 0.00002
Ga21 0.00315 0.00013 -0.00294
Ga22 0.00341 0.05558 0.08847
Ga23 -0.00001 -0.00304 0.00035
Ga24 0.00092 -0.00029 -0.00024
Ga25 -0.02435 -0.01087 -0.04917
Ga26 0.00081 -0.00064 0.00000
Ga27 -0.00095 -0.00039 -0.00178
Ga28 -0.00099 -0.00110 -0.00083
Ga29 -0.00657 -0.00229 -0.01263
Ga30 0.00355 0.00720 -0.00314
Ga31 0.00032 -0.00001 -0.00018
Ga32 -0.00077 -0.00072 0.00109

Ga23 moved by 0.01500 -0.00003 0.00005
Co1 -0.00054 -0.00115 -0.00014
Co2 0.00290 0.00038 0.00011
Co3 0.03576 -0.01021 -0.00989
Co4 0.00017 -0.00129 0.00085
Zn1 -0.00213 0.00038 -0.00158
Zn2 -0.00084 -0.00105 0.00136
Zn3 0.00601 -0.01889 0.00017
Zn4 -0.00098 0.00061 0.00155
Zn5 0.00077 0.00021 0.00066
Zn6 -0.00142 -0.00051 0.00106
Zn7 0.00014 -0.00139 0.00145
Zn8 -0.00172 0.00236 -0.00174
Zn9 -0.00167 -0.00363 0.00234
Zn10 -0.00087 0.00156 0.00224
Zn11 0.00949 0.00815 0.00263
Zn12 0.00173 -0.00008 -0.00093
Ga1 0.00011 -0.00129 -0.00082
Ga2 0.00252 -0.00053 0.00140
Ga3 -0.00018 -0.00320 -0.00624
Ga4 0.00151 0.00107 -0.00059
Ga5 0.00131 0.00218 -0.00032
Ga6 0.01421 0.00989 0.00049
Ga7 0.00125 -0.00053 -0.00072
Ga8 -0.00126 -0.00042 -0.00016
Ga9 -0.00107 0.00116 -0.00023
Ga10 0.00125 -0.00410 -0.00122
Ga11 0.00055 0.00139 -0.00087
Ga12 0.00050 0.00278 -0.00097
Ga13 -0.00011 -0.00121 -0.00008
Ga14 0.00149 0.00175 -0.00785
Ga15 0.00061 0.00126 0.00034
Ga16 -0.00127 0.00049 0.00033
Ga17 -0.00011 0.00053 -0.00037
Ga18 0.00171 0.00004 -0.00114
Ga19 0.01086 -0.00440 0.00653
Ga20 -0.00009 0.00105 -0.00039
Ga21 0.00197 -0.00033 0.00003
Ga22 0.00052 -0.00037 -0.00071
Ga23 -0.09974 0.02656 0.01538
Ga24 0.00242 0.00556 -0.00667
Ga25 0.00051 -0.00390 -0.00182
Ga26 0.02096 -0.00310 0.01369
Ga27 -0.00075 -0.00041 -0.00182
Ga28 -0.00099 -0.00158 -0.00064
Ga29 0.00016 0.00062 0.00043
Ga30 -0.00624 -0.00468 -0.00314
Ga31 0.00036 -0.00212 -0.00244
Ga32 0.00024 0.00038 0.00045

Ga23 moved by -0.01500 0.00003 -0.00005
Co1 -0.00026 -0.00053 0.00092
Co2 0.00190 -0.00051 -0.00230
Co3 -0.03825 0.01488 0.01291
Co4 -0.00027 -0.00020 -0.00113
Zn1 -0.00148 0.00098 -0.00280
Zn2 -0.00122 -0.00080 0.00135
Zn3 -0.00696 0.02065 0.00179
Zn4 -0.00144 0.00102 0.00151
Zn5 0.00111 0.00112 0.00089
Zn6 -0.00144 -0.00013 0.00096
Zn7 0.00054 0.00012 0.00015
Zn8 -0.00177 0.00182 -0.00123
Zn9 -0.00207 0.00291 0.00191
Zn10 0.00129 0.00308 -0.00111
Zn11 -0.01029 -0.00687 -0.00151
Zn12 0.00191 -0.00013 -0.00022
Ga1 -0.00031 -0.00149 -0.00043
Ga2 0.00282 -0.00038 0.00121
Ga3 0.00156 0.00351 0.00588
Ga4 0.00052 0.00084 -0.00081
Ga5 -0.00065 0.00074 -0.00167
Ga6 -0.01895 -0.01192 -0.00240
Ga7 0.00033 -0.00093 -0.00028
Ga8 -0.00105 -0.00076 0.00024
Ga9 -0.00162 -0.00095 0.00025
Ga10 -0.00175 0.00008 0.00141
Ga11 0.00030 -0.00057 -0.00011
Ga12 -0.00087 0.00149 -0.00096
Ga13 0.00032 -0.00088 0.00049
Ga14 -0.00168 -0.00280 0.00876
Ga15 0.00128 0.00102 0.00208
Ga16 -0.00090 0.00207 -0.00020
Ga17 -0.00090 -0.00022 -0.00087
Ga18 0.00148 0.00030 -0.00166
Ga19 -0.00727 0.00241 -0.00517
Ga20 0.00009 0.00121 -0.00019
Ga21 0.00049 -0.00111 0.00089
Ga22 -0.00137 -0.00212 -0.00188
Ga23 0.10344 -0.02992 -0.01711
Ga24 -0.00198 -0.00179 0.00871
Ga25 0.00047 -0.00277 -0.00147
Ga26 -0.01860 0.00217 -0.01215
Ga27 -0.00110 0.00034 -0.00126
Ga28 -0.00078 -0.00171 -0.00050
Ga29 0.00006 -0.00082 -0.00015
Ga30 0.00732 0.00564 0.00435
Ga31 -0.00119 0.00242 0.00220
Ga32 -0.00081 -0.00049 0.00072

Ga23 moved by 0.00063 0.01499 -0.00011
Co1 -0.00095 -0.00001 0.00104
Co2 0.00231 0.00008 -0.00047
Co3 -0.01223 0.00878 0.00378
Co4 -0.00004 -0.00056 0.00010
Zn1 -0.00182 0.00073 -0.00165
Zn2 -0.00103 -0.00072 0.00160
Zn3 -0.01721 0.03321 -0.00105
Zn4 -0.00145 0.00075 0.00153
Zn5 0.00090 0.00078 0.00086
Zn6 -0.00157 -0.00028 0.00118
Zn7 0.00052 -0.00070 0.00058
Zn8 -0.00133 0.00215 -0.00134
Zn9 -0.00396 0.00259 0.00191
Zn10 -0.00061 0.00247 0.00162
Zn11 0.00647 0.00705 0.00278
Zn12 0.00196 -0.00024 -0.00059
Ga1 -0.00017 -0.00102 -0.00035
Ga2 0.00229 -0.00051 0.00117
Ga3 -0.00134 0.00253 0.01791
Ga4 0.00057 0.00014 -0.00098
Ga5 0.00096 0.00163 -0.00125
Ga6 0.00593 0.00308 -0.00028
Ga7 0.00076 0.00031 -0.00062
Ga8 -0.00089 -0.00119 0.00017
Ga9 -0.00071 0.00262 -0.00128
Ga10 -0.00082 -0.00154 0.00051
Ga11 0.00036 0.00033 -0.00031
Ga12 -0.00104 0.00187 -0.00166
Ga13 -0.00026 -0.00044 -0.00001
Ga14 -0.00061 -0.00229 -0.00126
Ga15 -0.00038 0.00080 0.00131
Ga16 -0.00082 0.00161 -0.00029
Ga17 0.00001 0.00028 -0.00088
Ga18 0.00146 0.00022 -0.00187
Ga19 -0.00015 -0.00255 -0.00114
Ga20 -0.00016 0.00138 0.00013
Ga21 0.00158 -0.00041 0.00007
Ga22 0.00099 0.00187 -0.00072
Ga23 0.02399 -0.08969 -0.02888
Ga24 0.00312 0.00554 -0.00831
Ga25 0.00085 -0.00287 -0.00227
Ga26 -0.00254 -0.00233 -0.00309
Ga27 -0.00139 -0.00044 -0.00174
Ga28 -0.00104 -0.00125 -0.00051
Ga29 0.00028 0.00024 -0.00018
Ga30 -0.00031 0.02504 0.02408
Ga31 -0.00071 0.00052 0.00062
Ga32 0.00023 0.00043 0.00006

Ga23 moved by -0.00063 -0.01499 0.00011
Co1 0.00018 -0.00176 -0.00024
Co2 0.00250 -0.00021 -0.00173
Co3 0.01199 -0.00535 -0.00203
Co4 -0.00003 -0.00094 -0.00035
Zn1 -0.00180 0.00062 -0.00273
Zn2 -0.00104 -0.00112 0.00113
Zn3 0.01740 -0.03279 0.00302
Zn4 -0.00097 0.00086 0.00153
Zn5 0.00100 0.00052 0.00069
Zn6 -0.00128 -0.00035 0.00083
Zn7 0.00015 -0.00058 0.00100
Zn8 -0.00215 0.00204 -0.00163
Zn9 0.00021 -0.00329 0.00232
Zn10 0.00101 0.00218 -0.00049
Zn11 -0.00725 -0.00604 -0.00166
Zn12 0.00166 0.00003 -0.00055
Ga1 -0.00004 -0.00177 -0.00092
Ga2 0.00306 -0.00041 0.00145
Ga3 0.00284 -0.00233 -0.01888
Ga4 0.00145 0.00180 -0.00044
Ga5 -0.00028 0.00128 -0.00077
Ga6 -0.01026 -0.00455 -0.00165
Ga7 0.00078 -0.00179 -0.00038
Ga8 -0.00141 0.00002 -0.00010
Ga9 -0.00193 -0.00243 0.00131
Ga10 0.00034 -0.00247 -0.00033
Ga11 0.00051 0.00047 -0.00067
Ga12 0.00066 0.00241 -0.00027
Ga13 0.00045 -0.00164 0.00041
Ga14 0.00045 0.00127 0.00208
Ga15 0.00226 0.00147 0.00112
Ga16 -0.00134 0.00094 0.00044
Ga17 -0.00102 0.00004 -0.00034
Ga18 0.00174 0.00015 -0.00094
Ga19 0.00391 0.00037 0.00273
Ga20 0.00018 0.00086 -0.00072
Ga21 0.00086 -0.00102 0.00085
Ga22 -0.00183 -0.00424 -0.00189
Ga23 -0.02354 0.08767 0.02878
Ga24 -0.00261 -0.00187 0.01031
Ga25 0.00012 -0.00376 -0.00105
Ga26 0.00400 0.00162 0.00372
Ga27 -0.00046 0.00037 -0.00134
Ga28 -0.00074 -0.00205 -0.00064
Ga29 -0.00005 -0.00044 0.00046
Ga30 0.00121 -0.02300 -0.02166
Ga31 -0.00009 -0.00028 -0.00089
Ga32 -0.00081 -0.00054 0.00109

Ga23 moved by 0.00144 0.00513 0.01402
Co1 -0.00125 -0.00106 0.00134
Co2 0.00274 -0.00038 -0.00137
Co3 -0.01560 0.00561 0.00970
Co4 -0.00074 -0.00008 -0.00034
Zn1 -0.00084 0.00066 -0.00295
Zn2 -0.00094 -0.00048 0.00166
Zn3 -0.00854 0.01290 -0.00474
Zn4 -0.00116 0.00056 0.00127
Zn5 0.00080 0.00060 0.00082
Zn6 -0.00147 -0.00020 0.00098
Zn7 0.00095 -0.00144 0.00227
Zn8 -0.00174 0.00214 -0.00151
Zn9 -0.00267 0.00049 0.00171
Zn10 0.00080 0.00263 0.00032
Zn11 0.00243 0.00530 -0.00039
Zn12 0.00170 0.00003 -0.00064
Ga1 0.00021 -0.00100 -0.00038
Ga2 0.00223 -0.00036 0.00139
Ga3 -0.00318 0.01665 0.03183
Ga4 0.00047 0.00040 -0.00112
Ga5 0.00205 0.00182 0.00041
Ga6 0.00075 0.00104 -0.00343
Ga7 0.00080 -0.00038 -0.00069
Ga8 -0.00092 -0.00136 0.00025
Ga9 -0.00113 0.00152 -0.00081
Ga10 -0.00095 -0.00190 0.00112
Ga11 0.00019 0.00027 -0.00009
Ga12 -0.00146 0.00266 -0.00148
Ga13 -0.00004 -0.00070 0.00050
Ga14 -0.00370 -0.00419 0.00678
Ga15 0.00038 0.00117 0.00141
Ga16 -0.00083 0.00129 0.00000
Ga17 -0.00005 0.00018 -0.00110
Ga18 0.00127 0.00012 -0.00125
Ga19 0.00413 -0.00330 0.00114
Ga20 -0.00024 0.00158 0.00019
Ga21 0.00110 -0.00115 0.00040
Ga22 0.00054 0.00012 -0.00140
Ga23 0.01588 -0.05785 -0.08264
Ga24 -0.00528 -0.00638 0.00885
Ga25 0.00051 -0.00319 -0.00181
Ga26 0.01353 -0.00455 0.01161
Ga27 -0.00097 -0.00057 -0.00177
Ga28 0.00013 -0.00208 0.00087
Ga29 0.00037 0.00000 0.00020
Ga30 0.00000 0.03139 0.02052
Ga31 -0.00007 0.00156 0.00161
Ga32 -0.00016 -0.00008 0.00080

Ga23 moved by -0.00144 -0.00513 -0.01402
Co1 0.00043 -0.00066 -0.00055
Co2 0.00206 0.00024 -0.00087
Co3 0.01511 -0.00206 -0.00799
Co4 0.00065 -0.00141 0.00008
Zn1 -0.00279 0.00068 -0.00145
Zn2 -0.00112 -0.00137 0.00107
Zn3 0.00764 -0.01069 0.00690
Zn4 -0.00125 0.00106 0.00180
Zn5 0.00110 0.00072 0.00074
Zn6 -0.00139 -0.00043 0.00103
Zn7 -0.00028 0.00017 -0.00071
Zn8 -0.00175 0.00205 -0.00147
Zn9 -0.00104 -0.00122 0.00254
Zn10 -0.00040 0.00200 0.00082
Zn11 -0.00359 -0.00446 0.00133
Zn12 0.00193 -0.00025 -0.00050
Ga1 -0.00041 -0.00178 -0.00088
Ga2 0.00311 -0.00055 0.00122
Ga3 0.00503 -0.01761 -0.03443
Ga4 0.00157 0.00155 -0.00032
Ga5 -0.00141 0.00108 -0.00243
Ga6 -0.00484 -0.00248 0.00151
Ga7 0.00079 -0.00108 -0.00031
Ga8 -0.00139 0.00020 -0.00017
Ga9 -0.00155 -0.00132 0.00084
Ga10 0.00047 -0.00211 -0.00095
Ga11 0.00068 0.00054 -0.00090
Ga12 0.00108 0.00165 -0.00041
Ga13 0.00023 -0.00139 -0.00010
Ga14 0.00343 0.00304 -0.00577
Ga15 0.00147 0.00112 0.00101
Ga16 -0.00135 0.00125 0.00013
Ga17 -0.00099 0.00014 -0.00015
Ga18 0.00192 0.00025 -0.00155
Ga19 -0.00038 0.00117 0.00047
Ga20 0.00026 0.00067 -0.00077
Ga21 0.00136 -0.00028 0.00051
Ga22 -0.00138 -0.00258 -0.00120
Ga23 -0.01461 0.05474 0.08407
Ga24 0.00593 0.01033 -0.00681
Ga25 0.00048 -0.00346 -0.00149
Ga26 -0.01154 0.00359 -0.01080
Ga27 -0.00087 0.00050 -0.00132
Ga28 -0.00192 -0.00123 -0.00197
Ga29 -0.00015 -0.00018 0.00007
Ga30 0.00084 -0.02881 -0.01838
Ga31 -0.00072 -0.00130 -0.00188
Ga32 -0.00042 -0.00003 0.00035

Ga24 moved by 0.01500 -0.00003 0.00005
Co1 0.00007 -0.00084 0.00077
Co2 0.00323 0.00047 -0.00041
Co3 0.00448 0.00176 0.00267
Co4 -0.00031 -0.00079 0.00017
Zn1 -0.00271 -0.00193 -0.00615
Zn2 -0.00107 -0.00006 0.00161
Zn3 -0.00009 0.00057 0.00139
Zn4 -0.00083 0.00112 0.00206
Zn5 0.00074 0.00073 0.00092
Zn6 -0.00154 0.00019 0.00085
Zn7 0.02922 -0.00641 0.02350
Zn8 -0.00100 0.00373 -0.00126
Zn9 -0.00070 -0.00163 0.00187
Zn10 0.01761 0.01297 -0.02195
Zn11 0.00257 0.00265 0.01550
Zn12 0.00197 -0.00050 -0.00011
Ga1 -0.00001 -0.00153 -0.00062
Ga2 0.00218 -0.00180 0.00101
Ga3 0.00206 0.01557 0.00204
Ga4 0.00127 0.00060 -0.00116
Ga5 0.00434 0.00258 0.00063
Ga6 -0.00212 -0.00088 0.00002
Ga7 0.00081 -0.00082 -0.00041
Ga8 -0.00029 -0.00181 -0.00007
Ga9 -0.00134 0.00021 -0.00005
Ga10 0.00011 -0.00078 0.00010
Ga11 0.00058 0.00037 -0.00070
Ga12 -0.00002 0.00249 -0.00038
Ga13 0.00032 -0.00097 0.00035
Ga14 -0.00001 -0.00091 0.00021
Ga15 0.00072 0.00073 0.00124
Ga16 -0.00102 0.00121 -0.00014
Ga17 -0.00040 0.00005 -0.00030
Ga18 -0.00001 -0.00038 -0.00079
Ga19 0.02192 -0.00434 0.00621
Ga20 0.00089 0.00140 -0.00079
Ga21 0.00005 -0.00019 0.00010
Ga22 -0.00094 -0.00107 -0.00208
Ga23 0.00312 0.00130 -0.00696
Ga24 -0.08941 -0.00518 -0.01107
Ga25 0.00654 -0.01603 -0.00224
Ga26 0.00137 -0.00060 0.00023
Ga27 -0.00050 0.00004 -0.00173
Ga28 -0.00106 -0.00171 -0.00024
Ga29 -0.00025 0.00003 -0.00055
Ga30 0.00079 0.00018 -0.00049
Ga31 -0.00074 0.00033 -0.00085
Ga32 -0.00060 -0.00012 -0.00196

Ga24 moved by -0.01500 0.00003 -0.00005
Co1 -0.00088 -0.00088 0.00001
Co2 0.00158 -0.00059 -0.00177
Co3 -0.00457 0.00174 -0.00092
Co4 0.00021 -0.00070 -0.00044
Zn1 -0.00099 0.00332 0.00180
Zn2 -0.00100 -0.00179 0.00110
Zn3 -0.00085 0.00163 0.00062
Zn4 -0.00158 0.00051 0.00098
Zn5 0.00116 0.00059 0.00064
Zn6 -0.00133 -0.00082 0.00116
Zn7 -0.02988 0.00549 -0.02321
Zn8 -0.00255 0.00048 -0.00172
Zn9 -0.00303 0.00092 0.00241
Zn10 -0.01663 -0.00784 0.02212
Zn11 -0.00393 -0.00179 -0.01422
Zn12 0.00165 0.00028 -0.00104
Ga1 -0.00021 -0.00127 -0.00064
Ga2 0.00317 0.00090 0.00161
Ga3 -0.00042 -0.01550 -0.00259
Ga4 0.00078 0.00132 -0.00027
Ga5 -0.00364 0.00029 -0.00265
Ga6 -0.00200 -0.00062 -0.00191
Ga7 0.00076 -0.00062 -0.00058
Ga8 -0.00200 0.00062 0.00015
Ga9 -0.00135 0.00001 0.00009
Ga10 -0.00062 -0.00317 0.00014
Ga11 0.00029 0.00047 -0.00028
Ga12 -0.00034 0.00176 -0.00155
Ga13 -0.00011 -0.00112 0.00004
Ga14 -0.00018 -0.00012 0.00065
Ga15 0.00114 0.00155 0.00118
Ga16 -0.00116 0.00134 0.00027
Ga17 -0.00061 0.00025 -0.00097
Ga18 0.00319 0.00074 -0.00199
Ga19 -0.01694 0.00199 -0.00425
Ga20 -0.00088 0.00086 0.00019
Ga21 0.00234 -0.00129 0.00082
Ga22 0.00013 -0.00141 -0.00050
Ga23 -0.00128 -0.00408 0.00736
Ga24 0.08943 0.00795 0.01470
Ga25 -0.00561 0.00974 -0.00109
Ga26 0.00012 -0.00013 0.00042
Ga27 -0.00135 -0.00013 -0.00134
Ga28 -0.00072 -0.00157 -0.00091
Ga29 0.00048 -0.00022 0.00082
Ga30 0.00024 0.00096 0.00186
Ga31 -0.00006 -0.00009 0.00056
Ga32 0.00002 0.00003 0.00312

Ga24 moved by 0.00063 0.01499 -0.00011
Co1 -0.00026 -0.00159 -0.00044
Co2 0.00318 0.00079 -0.00212
Co3 -0.00292 0.00213 -0.00024
Co4 -0.00004 -0.00160 0.00010
Zn1 -0.00541 0.00263 0.00780
Zn2 -0.00071 -0.00096 0.00162
Zn3 0.00030 0.00244 0.00058
Zn4 -0.00036 0.00092 0.00180
Zn5 0.00102 0.00041 0.00049
Zn6 -0.00094 -0.00008 0.00125
Zn7 -0.00590 -0.00623 -0.00418
Zn8 0.00111 0.00428 -0.00057
Zn9 -0.00097 0.00047 0.00272
Zn10 0.01142 0.00363 -0.00924
Zn11 0.00154 -0.00115 0.00857
Zn12 0.00179 -0.00047 -0.00024
Ga1 -0.00025 -0.00173 -0.00060
Ga2 0.00252 0.00067 0.00077
Ga3 0.01395 0.03633 0.00164
Ga4 0.00045 -0.00006 -0.00158
Ga5 0.00197 0.00138 -0.00038
Ga6 -0.00275 -0.00119 -0.00125
Ga7 0.00101 -0.00132 -0.00113
Ga8 -0.00180 0.00123 0.00012
Ga9 -0.00128 0.00048 -0.00005
Ga10 -0.00406 0.00106 -0.00169
Ga11 0.00011 0.00064 -0.00059
Ga12 -0.00048 0.00217 -0.00078
Ga13 0.00025 -0.00144 0.00013
Ga14 0.00034 -0.00013 -0.00006
Ga15 0.00068 0.00120 0.00113
Ga16 -0.00105 0.00190 -0.00038
Ga17 -0.00034 -0.00021 -0.00017
Ga18 0.00073 0.00007 -0.00085
Ga19 0.00499 -0.00251 0.00182
Ga20 0.00070 0.00143 -0.00120
Ga21 0.00112 0.00222 -0.00111
Ga22 -0.00094 -0.00089 0.00089
Ga23 0.00470 0.00229 -0.01068
Ga24 -0.00941 -0.06374 0.00987
Ga25 -0.01252 0.01648 -0.00139
Ga26 0.00036 -0.00035 0.00036
Ga27 -0.00080 0.00011 -0.00200
Ga28 -0.00116 -0.00133 -0.00037
Ga29 0.00025 -0.00047 0.00027
Ga30 0.00071 0.00034 0.00127
Ga31 -0.00046 0.00015 -0.00035
Ga32 -0.00041 -0.00041 0.00046

Ga24 moved by -0.00063 -0.01499 0.00011
Co1 -0.00055 -0.00021 0.00122
Co2 0.00163 -0.00093 -0.00011
Co3 0.00278 0.00135 0.00193
Co4 -0.00005 0.00011 -0.00038
Zn1 0.00188 -0.00138 -0.01256
Zn2 -0.00136 -0.00087 0.00110
Zn3 -0.00124 -0.00031 0.00149
Zn4 -0.00206 0.00071 0.00126
Zn5 0.00088 0.00089 0.00107
Zn6 -0.00191 -0.00055 0.00075
Zn7 0.00669 0.00484 0.00586
Zn8 -0.00454 -0.00007 -0.00237
Zn9 -0.00276 -0.00120 0.00153
Zn10 -0.01093 0.00086 0.01025
Zn11 -0.00281 0.00179 -0.00761
Zn12 0.00185 0.00025 -0.00091
Ga1 0.00003 -0.00107 -0.00064
Ga2 0.00278 -0.00155 0.00185
Ga3 -0.01345 -0.03830 -0.00245
Ga4 0.00158 0.00203 0.00019
Ga5 -0.00131 0.00153 -0.00163
Ga6 -0.00137 -0.00032 -0.00066
Ga7 0.00056 -0.00014 0.00013
Ga8 -0.00046 -0.00245 -0.00002
Ga9 -0.00140 -0.00026 0.00007
Ga10 0.00359 -0.00506 0.00195
Ga11 0.00073 0.00020 -0.00041
Ga12 0.00010 0.00209 -0.00114
Ga13 -0.00005 -0.00065 0.00028
Ga14 -0.00052 -0.00091 0.00093
Ga15 0.00118 0.00108 0.00129
Ga16 -0.00113 0.00065 0.00052
Ga17 -0.00066 0.00051 -0.00108
Ga18 0.00247 0.00028 -0.00196
Ga19 -0.00133 0.00034 -0.00027
Ga20 -0.00067 0.00083 0.00060
Ga21 0.00128 -0.00363 0.00199
Ga22 0.00013 -0.00159 -0.00345
Ga23 -0.00302 -0.00502 0.01127
Ga24 0.01137 0.06941 -0.00722
Ga25 0.01278 -0.02224 -0.00200
Ga26 0.00114 -0.00040 0.00029
Ga27 -0.00104 -0.00018 -0.00108
Ga28 -0.00062 -0.00197 -0.00076
Ga29 -0.00001 0.00027 0.00002
Ga30 0.00032 0.00081 0.00007
Ga31 -0.00033 0.00011 0.00008
Ga32 -0.00017 0.00030 0.00073

Ga24 moved by 0.00144 0.00513 0.01402
Co1 -0.00014 -0.00151 0.00013
Co2 0.00223 -0.00120 -0.00319
Co3 0.00095 0.00119 0.00364
Co4 0.00083 -0.00091 0.00035
Zn1 -0.00539 0.00923 0.01117
Zn2 -0.00100 -0.00101 0.00145
Zn3 -0.00098 0.00122 0.00178
Zn4 -0.00050 0.00082 0.00293
Zn5 0.00097 0.00054 0.00046
Zn6 -0.00146 -0.00046 0.00129
Zn7 0.02243 -0.00645 0.01245
Zn8 -0.00152 0.00249 -0.00123
Zn9 -0.00117 -0.00015 0.00278
Zn10 -0.01444 -0.00496 0.00785
Zn11 0.01454 0.00658 0.03460
Zn12 0.00235 -0.00049 -0.00090
Ga1 0.00000 -0.00132 -0.00060
Ga2 0.00230 -0.00060 0.00122
Ga3 0.00677 0.01598 -0.00327
Ga4 0.00108 -0.00010 -0.00090
Ga5 0.00210 0.00255 -0.00095
Ga6 -0.00174 -0.00048 -0.00084
Ga7 0.00111 -0.00065 -0.00060
Ga8 -0.00165 -0.00056 0.00008
Ga9 -0.00144 -0.00010 -0.00019
Ga10 -0.00291 0.00099 -0.00160
Ga11 0.00008 0.00117 -0.00056
Ga12 -0.00005 0.00217 -0.00047
Ga13 -0.00054 -0.00153 0.00085
Ga14 -0.00053 0.00021 0.00022
Ga15 0.00088 0.00111 0.00153
Ga16 -0.00070 0.00112 0.00010
Ga17 -0.00024 0.00040 -0.00005
Ga18 0.00311 0.00085 -0.00251
Ga19 0.00747 -0.00136 0.00233
Ga20 -0.00029 0.00097 -0.00063
Ga21 0.00137 -0.00094 0.00045
Ga22 -0.00132 0.00027 0.00032
Ga23 -0.00494 -0.00836 0.00751
Ga24 -0.02277 -0.01331 -0.08000
Ga25 -0.00217 -0.00061 -0.00391
Ga26 0.00052 -0.00082 0.00194
Ga27 -0.00176 -0.00054 -0.00155
Ga28 -0.00029 -0.00165 -0.00050
Ga29 0.00042 0.00018 0.00114
Ga30 -0.00047 0.00077 0.00310
Ga31 -0.00101 -0.00027 -0.00129
Ga32 -0.00007 -0.00046 0.00407

Ga24 moved by -0.00144 -0.00513 -0.01402
Co1 -0.00067 -0.00026 0.00064
Co2 0.00259 0.00107 0.00094
Co3 -0.00109 0.00230 -0.00192
Co4 -0.00090 -0.00059 -0.00063
Zn1 0.00207 -0.00856 -0.01635
Zn2 -0.00106 -0.00083 0.00127
Zn3 0.00003 0.00098 0.00025
Zn4 -0.00190 0.00079 0.00011
Zn5 0.00092 0.00076 0.00108
Zn6 -0.00140 -0.00016 0.00072
Zn7 -0.02241 0.00542 -0.01103
Zn8 -0.00197 0.00169 -0.00175
Zn9 -0.00254 -0.00057 0.00148
Zn10 0.01510 0.00978 -0.00667
Zn11 -0.01474 -0.00540 -0.03141
Zn12 0.00128 0.00030 -0.00026
Ga1 -0.00018 -0.00146 -0.00065
Ga2 0.00304 -0.00030 0.00138
Ga3 -0.00538 -0.01600 0.00288
Ga4 0.00094 0.00202 -0.00053
Ga5 -0.00146 0.00034 -0.00101
Ga6 -0.00240 -0.00101 -0.00109
Ga7 0.00048 -0.00080 -0.00038
Ga8 -0.00066 -0.00062 0.00001
Ga9 -0.00125 0.00031 0.00022
Ga10 0.00241 -0.00498 0.00181
Ga11 0.00077 -0.00033 -0.00045
Ga12 -0.00029 0.00209 -0.00143
Ga13 0.00073 -0.00057 -0.00043
Ga14 0.00035 -0.00124 0.00064
Ga15 0.00098 0.00117 0.00090
Ga16 -0.00147 0.00144 0.00004
Ga17 -0.00078 -0.00009 -0.00118
Ga18 0.00009 -0.00048 -0.00032
Ga19 -0.00371 -0.00081 -0.00084
Ga20 0.00029 0.00128 0.00005
Ga21 0.00109 -0.00050 0.00046
Ga22 0.00047 -0.00271 -0.00291
Ga23 0.00657 0.00537 -0.00710
Ga24 0.02256 0.01752 0.08091
Ga25 0.00318 -0.00612 0.00051
Ga26 0.00097 0.00004 -0.00126
Ga27 -0.00007 0.00048 -0.00152
Ga28 -0.00149 -0.00165 -0.00063
Ga29 -0.00017 -0.00039 -0.00086
Ga30 0.00144 0.00038 -0.00172
Ga31 0.00020 0.00053 0.00102
Ga32 -0.00053 0.00035 -0.00295

Ga25 moved by 0.01500 -0.00003 0.00005
Co1 0.00071 -0.00056 0.00041
Co2 0.00264 -0.00005 -0.00095
Co3 -0.00002 0.00086 0.00140
Co4 0.00015 -0.00047 0.00018
Zn1 -0.00165 0.00108 -0.00185
Zn2 -0.00152 -0.00058 0.00106
Zn3 -0.00042 0.00170 0.00080
Zn4 -0.00104 0.00066 0.00159
Zn5 0.00070 0.00112 0.00085
Zn6 -0.00275 -0.00343 0.00857
Zn7 -0.00176 0.01322 0.00978
Zn8 0.04293 -0.00501 0.00204
Zn9 0.00106 0.00022 -0.00468
Zn10 0.00432 0.00222 0.00124
Zn11 0.00006 -0.00142 0.00246
Zn12 0.00213 -0.00041 -0.00204
Ga1 0.00029 -0.00117 -0.00015
Ga2 0.00585 0.00952 0.00412
Ga3 0.00163 0.00123 0.00019
Ga4 0.00145 0.00201 -0.00095
Ga5 0.00041 0.00117 -0.00091
Ga6 -0.00213 -0.00015 -0.00087
Ga7 0.00331 -0.00244 -0.00234
Ga8 -0.00066 -0.00539 -0.00166
Ga9 -0.00158 -0.00038 -0.00061
Ga10 -0.00008 -0.00317 0.00018
Ga11 0.00068 0.00056 -0.00185
Ga12 -0.00010 0.00204 -0.00113
Ga13 0.00027 -0.00119 0.00089
Ga14 0.00000 -0.00036 -0.00002
Ga15 0.00089 0.00139 0.00103
Ga16 -0.00091 0.00085 0.00001
Ga17 -0.00044 0.00061 -0.00077
Ga18 0.00227 0.00132 -0.00023
Ga19 0.00144 0.00261 -0.00042
Ga20 -0.00153 -0.00026 0.00086
Ga21 0.02394 0.01107 -0.02486
Ga22 0.00622 0.00173 0.02303
Ga23 0.00096 -0.00099 0.00001
Ga24 0.00627 -0.01125 0.00237
Ga25 -0.09353 -0.01706 -0.01543
Ga26 0.00091 -0.00054 0.00082
Ga27 -0.00053 0.00004 -0.00159
Ga28 -0.00100 -0.00185 -0.00065
Ga29 0.00037 -0.00028 -0.00038
Ga30 0.00077 0.00072 0.00022
Ga31 -0.00036 0.00032 -0.00051
Ga32 -0.00058 0.00014 0.00071

Ga25 moved by -0.01500 0.00003 -0.00005
Co1 -0.00152 -0.00113 0.00039
Co2 0.00215 -0.00007 -0.00124
Co3 -0.00011 0.00264 0.00029
Co4 -0.00024 -0.00100 -0.00048
Zn1 -0.00198 0.00025 -0.00253
Zn2 -0.00055 -0.00126 0.00163
Zn3 -0.00053 0.00049 0.00122
Zn4 -0.00139 0.00097 0.00148
Zn5 0.00118 0.00019 0.00070
Zn6 -0.00007 0.00284 -0.00665
Zn7 0.00263 -0.01454 -0.00824
Zn8 -0.04918 0.00977 -0.00524
Zn9 -0.00495 -0.00105 0.00928
Zn10 -0.00391 0.00239 -0.00014
Zn11 -0.00130 0.00220 -0.00140
Zn12 0.00149 0.00021 0.00092
Ga1 -0.00047 -0.00162 -0.00110
Ga2 -0.00055 -0.01028 -0.00144
Ga3 -0.00015 -0.00102 -0.00073
Ga4 0.00057 -0.00009 -0.00046
Ga5 0.00024 0.00172 -0.00109
Ga6 -0.00200 -0.00135 -0.00104
Ga7 -0.00173 0.00105 0.00144
Ga8 -0.00167 0.00426 0.00174
Ga9 -0.00110 0.00059 0.00065
Ga10 -0.00043 -0.00083 0.00003
Ga11 0.00019 0.00028 0.00083
Ga12 -0.00027 0.00222 -0.00079
Ga13 -0.00006 -0.00090 -0.00049
Ga14 -0.00019 -0.00068 0.00088
Ga15 0.00096 0.00090 0.00140
Ga16 -0.00125 0.00170 0.00013
Ga17 -0.00057 -0.00029 -0.00047
Ga18 0.00094 -0.00096 -0.00259
Ga19 0.00235 -0.00478 0.00201
Ga20 0.00155 0.00250 -0.00142
Ga21 -0.02076 -0.01192 0.02459
Ga22 -0.00715 -0.00411 -0.02517
Ga23 0.00092 -0.00171 0.00024
Ga24 -0.00587 0.01462 -0.00010
Ga25 0.09661 0.00936 0.01273
Ga26 0.00057 -0.00022 -0.00015
Ga27 -0.00131 -0.00012 -0.00150
Ga28 -0.00077 -0.00146 -0.00050
Ga29 -0.00015 0.00010 0.00063
Ga30 0.00026 0.00042 0.00110
Ga31 -0.00044 -0.00006 0.00021
Ga32 0.00001 -0.00022 0.00043

Ga25 moved by 0.00063 0.01499 -0.00011
Co1 0.00154 0.00218 0.00461
Co2 0.00304 -0.00012 -0.00059
Co3 0.00095 0.00329 0.00059
Co4 -0.00061 -0.00052 0.00090
Zn1 -0.00165 0.00018 -0.00256
Zn2 -0.00109 0.00012 0.00204
Zn3 -0.00050 0.00030 0.00126
Zn4 -0.00102 0.00072 0.00113
Zn5 0.00108 0.00060 0.00128
Zn6 -0.00431 0.00277 -0.01006
Zn7 0.01510 0.02907 0.02550
Zn8 -0.00796 -0.00255 -0.00131
Zn9 -0.00063 -0.00125 0.00065
Zn10 0.00117 0.00258 0.00163
Zn11 -0.00161 0.00089 -0.00125
Zn12 0.00205 -0.00046 -0.00208
Ga1 -0.00002 -0.00098 -0.00045
Ga2 0.00663 0.01142 0.00574
Ga3 -0.00002 -0.00035 -0.00146
Ga4 0.00199 0.00182 -0.00090
Ga5 0.00009 0.00060 -0.00113
Ga6 -0.00209 -0.00052 -0.00080
Ga7 -0.00144 -0.00020 -0.00007
Ga8 0.00075 0.00156 0.00212
Ga9 -0.00100 0.00047 0.00090
Ga10 -0.00099 0.00184 -0.00044
Ga11 0.00122 0.00090 -0.00077
Ga12 -0.00009 0.00250 -0.00111
Ga13 0.00018 -0.00079 0.00044
Ga14 -0.00024 -0.00061 0.00033
Ga15 0.00066 0.00156 0.00119
Ga16 -0.00108 0.00109 -0.00016
Ga17 -0.00051 -0.00007 -0.00065
Ga18 0.00181 0.00000 -0.00051
Ga19 0.00205 0.00025 -0.00038
Ga20 -0.00091 0.00111 0.00026
Ga21 0.01407 -0.00034 -0.01103
Ga22 0.00379 -0.00261 0.00731
Ga23 0.00038 -0.00088 0.00015
Ga24 -0.01203 0.02070 -0.00180
Ga25 -0.01696 -0.07528 -0.01731
Ga26 0.00087 -0.00003 0.00020
Ga27 -0.00040 -0.00033 -0.00157
Ga28 -0.00091 -0.00164 -0.00039
Ga29 0.00004 0.00005 -0.00028
Ga30 -0.00009 0.00025 -0.00006
Ga31 -0.00068 0.00028 0.00000
Ga32 -0.00064 0.00040 0.00089

Ga25 moved by -0.00063 -0.01499 0.00011
Co1 -0.00233 -0.00393 -0.00383
Co2 0.00176 0.00000 -0.00161
Co3 -0.00106 0.00018 0.00115
Co4 0.00053 -0.00098 -0.00117
Zn1 -0.00198 0.00114 -0.00181
Zn2 -0.00095 -0.00194 0.00065
Zn3 -0.00046 0.00186 0.00076
Zn4 -0.00141 0.00090 0.00194
Zn5 0.00080 0.00072 0.00027
Zn6 0.00138 -0.00341 0.01183
Zn7 -0.01511 -0.03175 -0.02523
Zn8 0.00467 0.00662 -0.00163
Zn9 -0.00306 0.00054 0.00355
Zn10 -0.00080 0.00208 -0.00049
Zn11 0.00039 -0.00010 0.00230
Zn12 0.00158 0.00024 0.00092
Ga1 -0.00018 -0.00180 -0.00082
Ga2 -0.00091 -0.01155 -0.00287
Ga3 0.00149 0.00055 0.00088
Ga4 0.00002 0.00017 -0.00053
Ga5 0.00055 0.00229 -0.00087
Ga6 -0.00204 -0.00096 -0.00110
Ga7 0.00302 -0.00128 -0.00094
Ga8 -0.00309 -0.00267 -0.00203
Ga9 -0.00170 -0.00021 -0.00085
Ga10 0.00052 -0.00583 0.00064
Ga11 -0.00036 -0.00007 -0.00023
Ga12 -0.00028 0.00176 -0.00081
Ga13 0.00002 -0.00130 -0.00004
Ga14 0.00005 -0.00042 0.00053
Ga15 0.00119 0.00073 0.00124
Ga16 -0.00109 0.00146 0.00028
Ga17 -0.00050 0.00038 -0.00059
Ga18 0.00140 0.00035 -0.00230
Ga19 0.00170 -0.00238 0.00197
Ga20 0.00091 0.00115 -0.00083
Ga21 -0.01154 -0.00130 0.01183
Ga22 -0.00474 -0.00004 -0.01010
Ga23 0.00150 -0.00185 0.00010
Ga24 0.01312 -0.01797 0.00409
Ga25 0.01741 0.07062 0.01558
Ga26 0.00062 -0.00071 0.00046
Ga27 -0.00145 0.00024 -0.00151
Ga28 -0.00086 -0.00166 -0.00075
Ga29 0.00018 -0.00023 0.00056
Ga30 0.00111 0.00088 0.00141
Ga31 -0.00012 -0.00003 -0.00028
Ga32 0.00007 -0.00049 0.00025

Ga25 moved by 0.00144 0.00513 0.01402
Co1 0.00110 0.00197 0.00463
Co2 0.00233 0.00014 -0.00148
Co3 -0.00024 0.00149 0.00135
Co4 -0.00041 0.00001 -0.00134
Zn1 -0.00158 0.00111 -0.00212
Zn2 -0.00069 -0.00033 0.00116
Zn3 -0.00051 0.00025 0.00125
Zn4 -0.00100 0.00062 0.00126
Zn5 0.00111 0.00100 0.00014
Zn6 0.00378 -0.00715 0.01084
Zn7 0.01338 0.03309 0.02085
Zn8 0.00301 -0.00081 -0.00394
Zn9 -0.00781 -0.00221 0.00794
Zn10 0.00178 0.00329 0.00093
Zn11 0.00061 -0.00065 0.00114
Zn12 0.00152 0.00000 0.00257
Ga1 -0.00094 -0.00134 -0.00076
Ga2 0.00651 0.00779 0.00255
Ga3 0.00030 0.00035 -0.00038
Ga4 0.00140 0.00119 -0.00066
Ga5 0.00013 0.00037 -0.00078
Ga6 -0.00203 -0.00047 -0.00057
Ga7 -0.00131 0.00072 0.00154
Ga8 0.00013 -0.00213 -0.00053
Ga9 -0.00132 0.00023 0.00076
Ga10 -0.00057 -0.00138 0.00000
Ga11 0.00023 0.00149 0.00119
Ga12 -0.00043 0.00178 -0.00069
Ga13 0.00055 -0.00054 0.00028
Ga14 -0.00048 -0.00070 0.00065
Ga15 0.00097 0.00080 0.00148
Ga16 -0.00092 0.00120 0.00037
Ga17 -0.00052 0.00012 -0.00070
Ga18 0.00236 0.00066 0.00116
Ga19 0.00167 -0.00058 0.00079
Ga20 0.00137 0.00219 -0.00142
Ga21 -0.01605 -0.00881 0.00897
Ga22 0.02313 0.00535 0.04667
Ga23 0.00058 -0.00172 0.00018
Ga24 -0.00416 0.00775 -0.00203
Ga25 -0.02666 -0.04457 -0.10572
Ga26 0.00153 -0.00079 0.00062
Ga27 -0.00118 0.00021 -0.00114
Ga28 -0.00106 -0.00177 0.00009
Ga29 -0.00007 0.00073 -0.00056
Ga30 0.00056 0.00033 0.00236
Ga31 0.00026 -0.00032 -0.00043
Ga32 -0.00035 0.00005 0.00151

Ga25 moved by -0.00144 -0.00513 -0.01402
Co1 -0.00189 -0.00366 -0.00379
Co2 0.00248 -0.00025 -0.00071
Co3 0.00012 0.00200 0.00036
Co4 0.00032 -0.00150 0.00101
Zn1 -0.00204 0.00022 -0.00225
Zn2 -0.00138 -0.00154 0.00155
Zn3 -0.00044 0.00193 0.00076
Zn4 -0.00142 0.00098 0.00179
Zn5 0.00077 0.00030 0.00141
Zn6 -0.00687 0.00689 -0.00918
Zn7 -0.01332 -0.03610 -0.02002
Zn8 -0.00621 0.00500 0.00107
Zn9 0.00382 0.00136 -0.00350
Zn10 -0.00139 0.00135 0.00023
Zn11 -0.00184 0.00142 -0.00010
Zn12 0.00209 -0.00021 -0.00372
Ga1 0.00074 -0.00145 -0.00048
Ga2 -0.00105 -0.00842 -0.00001
Ga3 0.00115 -0.00013 -0.00018
Ga4 0.00063 0.00073 -0.00075
Ga5 0.00051 0.00253 -0.00123
Ga6 -0.00211 -0.00101 -0.00133
Ga7 0.00288 -0.00218 -0.00251
Ga8 -0.00241 0.00092 0.00060
Ga9 -0.00138 0.00000 -0.00073
Ga10 0.00007 -0.00262 0.00019
Ga11 0.00061 -0.00061 -0.00214
Ga12 0.00008 0.00249 -0.00120
Ga13 -0.00037 -0.00155 0.00013
Ga14 0.00029 -0.00033 0.00021
Ga15 0.00087 0.00150 0.00096
Ga16 -0.00126 0.00135 -0.00024
Ga17 -0.00050 0.00020 -0.00054
Ga18 0.00085 -0.00029 -0.00399
Ga19 0.00210 -0.00152 0.00079
Ga20 -0.00133 0.00008 0.00084
Ga21 0.01880 0.00756 -0.00800
Ga22 -0.02239 -0.00762 -0.04658
Ga23 0.00129 -0.00099 0.00007
Ga24 0.00452 -0.00398 0.00432
Ga25 0.02654 0.03867 0.10047
Ga26 -0.00004 0.00004 0.00004
Ga27 -0.00065 -0.00030 -0.00195
Ga28 -0.00072 -0.00153 -0.00122
Ga29 0.00029 -0.00093 0.00079
Ga30 0.00044 0.00076 -0.00099
Ga31 -0.00105 0.00059 0.00013
Ga32 -0.00020 -0.00017 -0.00037

Ga26 moved by 0.01500 -0.00003 0.00005
Co1 0.00097 0.00162 0.00124
Co2 0.00292 -0.00017 -0.00214
Co3 0.02249 0.01243 -0.00357
Co4 0.00302 0.00145 -0.00413
Zn1 -0.00134 0.00059 -0.00263
Zn2 -0.00104 -0.00068 0.00169
Zn3 0.00064 0.00877 0.00547
Zn4 -0.00126 0.00046 0.00171
Zn5 0.00057 0.00163 0.00088
Zn6 -0.00139 0.00004 0.00097
Zn7 0.00029 -0.00051 0.00053
Zn8 -0.00167 0.00182 -0.00126
Zn9 -0.00152 0.00072 0.00166
Zn10 0.00014 0.00247 0.00018
Zn11 -0.00586 0.00010 -0.00047
Zn12 0.00280 -0.00067 -0.00005
Ga1 -0.00008 -0.00134 -0.00032
Ga2 0.00248 -0.00088 0.00126
Ga3 0.00121 0.00045 -0.00048
Ga4 0.00118 0.00088 -0.00057
Ga5 0.00025 0.00122 -0.00147
Ga6 0.01651 -0.01881 -0.02586
Ga7 0.00086 -0.00085 -0.00069
Ga8 -0.00103 -0.00057 0.00001
Ga9 -0.00144 0.00077 0.00040
Ga10 0.00019 -0.00120 -0.00035
Ga11 0.00028 0.00004 0.00001
Ga12 0.00000 0.00089 -0.00174
Ga13 0.00043 -0.00100 0.00031
Ga14 0.01171 -0.00237 0.00722
Ga15 0.00166 0.00059 0.00206
Ga16 -0.00104 0.00181 -0.00099
Ga17 -0.00052 -0.00001 -0.00100
Ga18 0.00159 -0.00021 -0.00132
Ga19 0.00259 -0.00099 -0.00158
Ga20 0.00011 0.00106 0.00062
Ga21 0.00128 -0.00084 0.00089
Ga22 -0.00015 -0.00099 -0.00150
Ga23 0.02027 -0.00530 0.01261
Ga24 0.00082 0.00143 0.00099
Ga25 0.00066 -0.00320 -0.00088
Ga26 -0.09047 -0.00889 0.04093
Ga27 -0.00121 -0.00016 -0.00123
Ga28 0.00846 0.00225 -0.03175
Ga29 -0.00001 -0.00052 0.00044
Ga30 0.00411 0.00040 0.00076
Ga31 0.00008 0.00630 0.00241
Ga32 -0.00051 -0.00004 0.00075

Ga26 moved by -0.01500 0.00003 -0.00005
Co1 -0.00177 -0.00336 -0.00044
Co2 0.00189 0.00002 -0.00008
Co3 -0.02112 -0.00788 0.00462
Co4 -0.00312 -0.00296 0.00389
Zn1 -0.00228 0.00077 -0.00174
Zn2 -0.00102 -0.00118 0.00103
Zn3 -0.00157 -0.00669 -0.00353
Zn4 -0.00116 0.00116 0.00135
Zn5 0.00131 -0.00031 0.00069
Zn6 -0.00147 -0.00068 0.00103
Zn7 0.00037 -0.00076 0.00105
Zn8 -0.00181 0.00236 -0.00172
Zn9 -0.00220 -0.00145 0.00259
Zn10 0.00027 0.00217 0.00095
Zn11 0.00467 0.00049 0.00166
Zn12 0.00083 0.00045 -0.00110
Ga1 -0.00013 -0.00144 -0.00094
Ga2 0.00286 -0.00003 0.00136
Ga3 0.00025 -0.00025 -0.00011
Ga4 0.00084 0.00105 -0.00084
Ga5 0.00041 0.00169 -0.00053
Ga6 -0.02009 0.01672 0.02302
Ga7 0.00072 -0.00062 -0.00031
Ga8 -0.00128 -0.00060 0.00007
Ga9 -0.00123 -0.00055 -0.00041
Ga10 -0.00068 -0.00279 0.00056
Ga11 0.00056 0.00082 -0.00099
Ga12 -0.00037 0.00338 -0.00017
Ga13 -0.00023 -0.00109 0.00010
Ga14 -0.01151 0.00126 -0.00607
Ga15 0.00020 0.00173 0.00036
Ga16 -0.00113 0.00074 0.00110
Ga17 -0.00048 0.00033 -0.00024
Ga18 0.00161 0.00057 -0.00149
Ga19 0.00118 -0.00115 0.00317
Ga20 -0.00010 0.00118 -0.00121
Ga21 0.00117 -0.00059 0.00002
Ga22 -0.00068 -0.00149 -0.00110
Ga23 -0.01928 0.00275 -0.01319
Ga24 -0.00043 0.00227 0.00128
Ga25 0.00032 -0.00346 -0.00243
Ga26 0.09000 0.00781 -0.03835
Ga27 -0.00064 0.00007 -0.00186
Ga28 -0.00989 -0.00555 0.03081
Ga29 0.00024 0.00033 -0.00016
Ga30 -0.00305 0.00080 0.00060
Ga31 -0.00091 -0.00598 -0.00270
Ga32 -0.00007 -0.00006 0.00041

Ga26 moved by 0.00063 0.01499 -0.00011
Co1 0.00022 0.00180 0.00089
Co2 0.00283 -0.00088 -0.00239
Co3 0.01108 0.00930 -0.00189
Co4 0.00154 0.00068 -0.00222
Zn1 -0.00143 0.00089 -0.00237
Zn2 -0.00082 -0.00106 0.00156
Zn3 0.00670 0.00999 0.01024
Zn4 -0.00127 0.00131 0.00151
Zn5 0.00097 0.00124 0.00117
Zn6 -0.00141 -0.00052 0.00131
Zn7 0.00064 -0.00075 0.00079
Zn8 -0.00137 0.00254 -0.00149
Zn9 -0.00190 0.00059 0.00178
Zn10 0.00015 0.00238 0.00025
Zn11 -0.00401 0.03017 -0.02161
Zn12 0.00220 0.00002 -0.00118
Ga1 -0.00041 -0.00150 0.00083
Ga2 0.00261 -0.00086 0.00119
Ga3 0.00108 0.00029 -0.00038
Ga4 0.00106 0.00118 -0.00023
Ga5 0.00030 0.00128 -0.00111
Ga6 -0.01498 0.00065 0.01013
Ga7 0.00131 -0.00096 -0.00053
Ga8 -0.00122 -0.00040 0.00037
Ga9 -0.00102 -0.00007 -0.00062
Ga10 -0.00015 -0.00179 0.00059
Ga11 0.00001 0.00118 -0.00060
Ga12 -0.00055 0.00270 0.00026
Ga13 0.00012 -0.00008 0.00024
Ga14 0.00051 -0.00361 0.00035
Ga15 0.00015 0.00599 -0.00107
Ga16 -0.00001 0.00196 -0.00040
Ga17 -0.00068 -0.00016 0.00004
Ga18 0.00154 0.00017 -0.00188
Ga19 0.00207 -0.00048 -0.00077
Ga20 -0.00011 0.00151 -0.00050
Ga21 0.00115 -0.00049 0.00042
Ga22 0.00024 -0.00145 -0.00101
Ga23 -0.00089 -0.00345 -0.00277
Ga24 -0.00001 0.00186 0.00066
Ga25 0.00034 -0.00298 -0.00217
Ga26 -0.01228 -0.06749 0.02054
Ga27 -0.00171 0.00100 -0.00282
Ga28 0.00346 -0.00317 -0.01219
Ga29 0.00016 0.00003 -0.00002
Ga30 0.00043 0.00304 0.00207
Ga31 0.00356 0.00816 0.00498
Ga32 -0.00022 0.00023 0.00003

Ga26 moved by -0.00063 -0.01499 0.00011
Co1 -0.00106 -0.00359 -0.00012
Co2 0.00199 0.00079 0.00019
Co3 -0.01056 -0.00562 0.00338
Co4 -0.00166 -0.00217 0.00197
Zn1 -0.00219 0.00046 -0.00201
Zn2 -0.00124 -0.00079 0.00115
Zn3 -0.00801 -0.00819 -0.00875
Zn4 -0.00114 0.00031 0.00156
Zn5 0.00092 0.00007 0.00038
Zn6 -0.00145 -0.00012 0.00070
Zn7 0.00003 -0.00052 0.00079
Zn8 -0.00212 0.00165 -0.00149
Zn9 -0.00181 -0.00130 0.00246
Zn10 0.00025 0.00226 0.00088
Zn11 0.00273 -0.02799 0.02147
Zn12 0.00143 -0.00025 0.00005
Ga1 0.00021 -0.00127 -0.00207
Ga2 0.00273 -0.00004 0.00143
Ga3 0.00036 -0.00009 -0.00021
Ga4 0.00098 0.00075 -0.00118
Ga5 0.00036 0.00163 -0.00088
Ga6 0.01104 -0.00198 -0.01217
Ga7 0.00025 -0.00049 -0.00045
Ga8 -0.00111 -0.00078 -0.00029
Ga9 -0.00165 0.00028 0.00063
Ga10 -0.00036 -0.00221 -0.00039
Ga11 0.00086 -0.00035 -0.00039
Ga12 0.00020 0.00155 -0.00218
Ga13 0.00007 -0.00201 0.00017
Ga14 -0.00077 0.00256 0.00045
Ga15 0.00181 -0.00417 0.00350
Ga16 -0.00218 0.00058 0.00053
Ga17 -0.00034 0.00047 -0.00128
Ga18 0.00166 0.00019 -0.00091
Ga19 0.00169 -0.00166 0.00237
Ga20 0.00012 0.00074 -0.00009
Ga21 0.00130 -0.00093 0.00049
Ga22 -0.00107 -0.00097 -0.00160
Ga23 0.00287 0.00061 0.00309
Ga24 0.00040 0.00183 0.00159
Ga25 0.00064 -0.00368 -0.00113
Ga26 0.01292 0.06551 -0.01757
Ga27 -0.00012 -0.00110 -0.00023
Ga28 -0.00505 0.00010 0.01057
Ga29 0.00006 -0.00021 0.00028
Ga30 0.00059 -0.00185 -0.00073
Ga31 -0.00424 -0.00767 -0.00508
Ga32 -0.00036 -0.00033 0.00112

Ga26 moved by 0.00144 0.00513 0.01402
Co1 0.00026 -0.00149 0.00047
Co2 0.00295 0.00041 -0.00044
Co3 -0.00509 0.00146 0.00671
Co4 0.00269 0.00049 -0.00104
Zn1 -0.00152 0.00088 -0.00232
Zn2 -0.00125 -0.00102 0.00167
Zn3 0.00527 0.01417 0.01239
Zn4 -0.00135 0.00097 0.00164
Zn5 0.00174 0.00051 0.00004
Zn6 -0.00171 -0.00054 0.00171
Zn7 0.00056 -0.00064 0.00134
Zn8 -0.00186 0.00207 -0.00161
Zn9 -0.00199 -0.00027 0.00257
Zn10 0.00008 0.00251 0.00102
Zn11 -0.00103 -0.00964 0.00250
Zn12 0.00210 0.00055 -0.00094
Ga1 -0.00038 -0.00173 0.00107
Ga2 0.00276 -0.00071 0.00152
Ga3 0.00123 -0.00036 0.00029
Ga4 0.00150 0.00112 -0.00038
Ga5 0.00031 0.00110 -0.00032
Ga6 -0.02425 0.01223 0.01520
Ga7 0.00080 -0.00091 -0.00011
Ga8 -0.00136 -0.00030 0.00058
Ga9 -0.00020 -0.00125 -0.00005
Ga10 -0.00112 -0.00186 0.00204
Ga11 0.00051 0.00068 -0.00049
Ga12 -0.00067 0.00352 -0.00084
Ga13 0.00034 -0.00079 0.00021
Ga14 0.00388 -0.00315 0.00019
Ga15 0.00069 0.00375 -0.00028
Ga16 -0.00176 0.00068 -0.00106
Ga17 -0.00036 0.00022 -0.00051
Ga18 0.00149 0.00000 -0.00155
Ga19 0.00105 -0.00244 0.00334
Ga20 -0.00012 0.00144 0.00139
Ga21 0.00149 -0.00034 0.00051
Ga22 -0.00095 -0.00061 -0.00104
Ga23 0.01369 -0.00591 0.01139
Ga24 0.00008 0.00187 0.00254
Ga25 0.00091 -0.00334 -0.00147
Ga26 0.02760 -0.00761 -0.13102
Ga27 -0.00074 -0.00081 -0.00215
Ga28 -0.02903 -0.01108 0.07359
Ga29 0.00008 -0.00026 -0.00054
Ga30 0.00116 0.00010 0.00074
Ga31 0.00149 0.00625 0.00082
Ga32 0.00002 0.00010 0.00069

Ga26 moved by -0.00144 -0.00513 -0.01402
Co1 -0.00109 -0.00022 0.00031
Co2 0.00186 -0.00051 -0.00176
Co3 0.00479 0.00190 -0.00489
Co4 -0.00275 -0.00198 0.00081
Zn1 -0.00209 0.00048 -0.00207
Zn2 -0.00081 -0.00084 0.00105
Zn3 -0.00666 -0.01280 -0.01091
Zn4 -0.00106 0.00067 0.00143
Zn5 0.00014 0.00080 0.00154
Zn6 -0.00114 -0.00010 0.00030
Zn7 0.00011 -0.00063 0.00024
Zn8 -0.00163 0.00212 -0.00137
Zn9 -0.00176 -0.00045 0.00168
Zn10 0.00032 0.00213 0.00011
Zn11 -0.00019 0.01035 -0.00128
Zn12 0.00153 -0.00078 -0.00019
Ga1 0.00019 -0.00101 -0.00227
Ga2 0.00258 -0.00019 0.00110
Ga3 0.00019 0.00056 -0.00090
Ga4 0.00053 0.00081 -0.00104
Ga5 0.00034 0.00181 -0.00167
Ga6 0.02100 -0.01411 -0.01751
Ga7 0.00078 -0.00056 -0.00089
Ga8 -0.00097 -0.00086 -0.00049
Ga9 -0.00251 0.00148 0.00007
Ga10 0.00063 -0.00216 -0.00192
Ga11 0.00034 0.00015 -0.00050
Ga12 0.00032 0.00074 -0.00109
Ga13 -0.00015 -0.00129 0.00019
Ga14 -0.00401 0.00207 0.00067
Ga15 0.00116 -0.00149 0.00274
Ga16 -0.00039 0.00189 0.00119
Ga17 -0.00067 0.00009 -0.00072
Ga18 0.00171 0.00036 -0.00126
Ga19 0.00273 0.00033 -0.00176
Ga20 0.00015 0.00079 -0.00196
Ga21 0.00095 -0.00109 0.00040
Ga22 0.00011 -0.00187 -0.00154
Ga23 -0.01238 0.00339 -0.01135
Ga24 0.00030 0.00183 -0.00031
Ga25 0.00008 -0.00333 -0.00183
Ga26 -0.02425 0.00874 0.12928
Ga27 -0.00110 0.00075 -0.00093
Ga28 0.02562 0.00699 -0.07150
Ga29 0.00016 0.00007 0.00082
Ga30 -0.00014 0.00104 0.00059
Ga31 -0.00226 -0.00585 -0.00106
Ga32 -0.00060 -0.00019 0.00047

Ga27 moved by 0.01500 -0.00003 0.00005
Co1 0.00235 0.00135 0.00438
Co2 0.00437 0.00239 -0.00138
Co3 0.00088 0.00125 0.00180
Co4 0.04029 0.02222 0.01022
Zn1 -0.00170 0.00090 -0.00180
Zn2 -0.00050 -0.00116 0.00066
Zn3 -0.00081 0.00232 0.00013
Zn4 -0.00141 -0.00033 0.00156
Zn5 0.00139 0.00242 0.00142
Zn6 -0.00100 0.00074 0.00358
Zn7 -0.00032 -0.00049 -0.00006
Zn8 -0.00174 0.00241 -0.00130
Zn9 -0.00218 -0.00059 0.00231
Zn10 -0.00002 0.00195 0.00066
Zn11 -0.00069 0.00012 0.00068
Zn12 0.01965 -0.00444 -0.00918
Ga1 0.00046 -0.00080 -0.00028
Ga2 0.00231 0.00001 0.00100
Ga3 0.00093 -0.00025 0.00003
Ga4 0.00084 0.00079 -0.00078
Ga5 0.00037 0.00170 -0.00081
Ga6 -0.00199 -0.00060 -0.00127
Ga7 0.00133 -0.00151 -0.00124
Ga8 -0.00092 -0.00070 -0.00003
Ga9 -0.00057 0.00019 -0.00112
Ga10 -0.00039 -0.00175 -0.00005
Ga11 0.00079 0.00018 -0.00103
Ga12 -0.00049 0.00107 -0.00176
Ga13 0.00055 -0.00300 0.00005
Ga14 0.00003 0.00628 -0.00173
Ga15 0.01140 0.00502 0.04062
Ga16 0.01427 -0.00003 -0.00590
Ga17 -0.00023 0.00033 -0.00075
Ga18 0.01841 -0.01526 0.02341
Ga19 0.00179 -0.00141 0.00034
Ga20 -0.00758 0.00270 0.00103
Ga21 0.00180 -0.00045 -0.00095
Ga22 -0.00008 -0.00124 -0.00130
Ga23 0.00111 -0.00183 0.00022
Ga24 0.00062 0.00194 0.00014
Ga25 0.00088 -0.00282 -0.00216
Ga26 0.00045 -0.00116 0.00084
Ga27 -0.10929 -0.02871 -0.05648
Ga28 0.00324 -0.00110 0.00002
Ga29 0.00022 0.00046 0.00108
Ga30 0.00104 0.00069 0.00093
Ga31 -0.00074 -0.00030 -0.00020
Ga32 0.00090 0.01051 -0.00553

Ga27 moved by -0.01500 0.00003 -0.00005
Co1 -0.00318 -0.00312 -0.00363
Co2 0.00043 -0.00252 -0.00083
Co3 -0.00097 0.00223 -0.00009
Co4 -0.03814 -0.02185 -0.00953
Zn1 -0.00193 0.00044 -0.00257
Zn2 -0.00155 -0.00069 0.00207
Zn3 -0.00015 -0.00013 0.00188
Zn4 -0.00100 0.00193 0.00152
Zn5 0.00051 -0.00108 0.00015
Zn6 -0.00184 -0.00137 -0.00155
Zn7 0.00100 -0.00077 0.00161
Zn8 -0.00174 0.00179 -0.00168
Zn9 -0.00155 -0.00014 0.00193
Zn10 0.00042 0.00270 0.00044
Zn11 -0.00054 0.00067 0.00037
Zn12 -0.01689 0.00439 0.00873
Ga1 -0.00065 -0.00200 -0.00097
Ga2 0.00304 -0.00091 0.00163
Ga3 0.00054 0.00046 -0.00059
Ga4 0.00119 0.00113 -0.00064
Ga5 0.00026 0.00121 -0.00118
Ga6 -0.00214 -0.00090 -0.00062
Ga7 0.00023 0.00006 0.00025
Ga8 -0.00141 -0.00048 0.00011
Ga9 -0.00212 0.00002 0.00116
Ga10 -0.00011 -0.00226 0.00025
Ga11 0.00007 0.00065 0.00004
Ga12 0.00009 0.00321 -0.00016
Ga13 -0.00035 0.00095 0.00034
Ga14 -0.00026 -0.00724 0.00258
Ga15 -0.00918 -0.00275 -0.03866
Ga16 -0.01597 0.00252 0.00573
Ga17 -0.00075 -0.00003 -0.00048
Ga18 -0.01480 0.01514 -0.02534
Ga19 0.00197 -0.00072 0.00124
Ga20 0.00764 -0.00063 -0.00175
Ga21 0.00066 -0.00097 0.00184
Ga22 -0.00074 -0.00123 -0.00129
Ga23 0.00076 -0.00089 0.00002
Ga24 -0.00023 0.00175 0.00210
Ga25 0.00010 -0.00384 -0.00114
Ga26 0.00103 0.00041 -0.00018
Ga27 0.10484 0.02742 0.05168
Ga28 -0.00498 -0.00216 -0.00117
Ga29 0.00001 -0.00066 -0.00081
Ga30 -0.00001 0.00046 0.00041
Ga31 -0.00006 0.00054 -0.00009
Ga32 -0.00152 -0.01080 0.00685

Ga27 moved by 0.00063 0.01499 -0.00011
Co1 0.00215 0.00157 0.00243
Co2 0.00286 0.00129 -0.00155
Co3 0.00067 0.00033 0.00228
Co4 0.02544 0.01707 0.00603
Zn1 -0.00166 0.00000 -0.00151
Zn2 -0.00133 -0.00130 0.00088
Zn3 -0.00050 0.00133 0.00033
Zn4 -0.00071 0.00011 0.00231
Zn5 0.00095 0.00199 0.00151
Zn6 -0.00027 -0.00049 0.00220
Zn7 0.00066 -0.00027 0.00068
Zn8 -0.00137 0.00185 -0.00175
Zn9 -0.00186 0.00015 0.00228
Zn10 0.00003 0.00233 0.00023
Zn11 -0.00053 0.00075 0.00062
Zn12 0.00175 -0.00426 0.00083
Ga1 -0.00021 -0.00226 -0.00090
Ga2 0.00280 -0.00046 0.00122
Ga3 0.00100 -0.00001 0.00043
Ga4 0.00174 0.00156 -0.00142
Ga5 0.00007 0.00159 -0.00106
Ga6 -0.00182 0.00003 -0.00247
Ga7 0.00157 -0.00100 -0.00004
Ga8 -0.00104 -0.00063 -0.00002
Ga9 -0.00183 -0.00012 0.00067
Ga10 -0.00079 -0.00157 -0.00051
Ga11 -0.00080 0.00100 0.00131
Ga12 -0.00097 0.00374 -0.00123
Ga13 -0.00107 0.00635 0.00134
Ga14 0.00391 0.00792 -0.00493
Ga15 0.00505 -0.00344 0.01229
Ga16 -0.00029 -0.00259 0.00011
Ga17 0.00057 -0.00043 -0.00112
Ga18 -0.00887 -0.00114 -0.01152
Ga19 0.00176 -0.00117 0.00073
Ga20 -0.00399 0.02629 0.02368
Ga21 0.00080 -0.00098 0.00072
Ga22 -0.00071 -0.00099 -0.00099
Ga23 0.00057 -0.00177 -0.00026
Ga24 0.00030 0.00199 0.00048
Ga25 0.00059 -0.00359 -0.00131
Ga26 0.00062 0.00065 -0.00085
Ga27 -0.03379 -0.06632 -0.02332
Ga28 -0.00079 0.00058 -0.00174
Ga29 0.00143 0.00086 0.00089
Ga30 0.00049 0.00134 0.00093
Ga31 -0.00027 0.00072 -0.00002
Ga32 0.00770 0.01139 -0.00890

Ga27 moved by -0.00063 -0.01499 0.00011
Co1 -0.00299 -0.00331 -0.00165
Co2 0.00189 -0.00152 -0.00065
Co3 -0.00076 0.00319 -0.00058
Co4 -0.02432 -0.01817 -0.00594
Zn1 -0.00196 0.00135 -0.00287
Zn2 -0.00072 -0.00056 0.00182
Zn3 -0.00046 0.00087 0.00169
Zn4 -0.00169 0.00151 0.00076
Zn5 0.00097 -0.00066 0.00006
Zn6 -0.00260 -0.00013 -0.00016
Zn7 0.00001 -0.00100 0.00090
Zn8 -0.00212 0.00234 -0.00124
Zn9 -0.00188 -0.00088 0.00197
Zn10 0.00037 0.00231 0.00090
Zn11 -0.00069 0.00005 0.00043
Zn12 0.00200 0.00395 -0.00201
Ga1 0.00001 -0.00050 -0.00035
Ga2 0.00254 -0.00044 0.00140
Ga3 0.00047 0.00022 -0.00100
Ga4 0.00030 0.00037 0.00002
Ga5 0.00057 0.00132 -0.00093
Ga6 -0.00231 -0.00152 0.00056
Ga7 0.00000 -0.00047 -0.00098
Ga8 -0.00128 -0.00053 0.00011
Ga9 -0.00086 0.00034 -0.00064
Ga10 0.00029 -0.00244 0.00071
Ga11 0.00166 -0.00016 -0.00235
Ga12 0.00063 0.00051 -0.00070
Ga13 0.00141 -0.00898 -0.00088
Ga14 -0.00400 -0.00871 0.00557
Ga15 -0.00293 0.00594 -0.00930
Ga16 -0.00195 0.00511 0.00005
Ga17 -0.00159 0.00078 -0.00013
Ga18 0.01216 0.00162 0.00880
Ga19 0.00200 -0.00097 0.00084
Ga20 0.00390 -0.02304 -0.02316
Ga21 0.00166 -0.00045 0.00018
Ga22 -0.00010 -0.00148 -0.00162
Ga23 0.00130 -0.00095 0.00051
Ga24 0.00009 0.00170 0.00177
Ga25 0.00040 -0.00307 -0.00199
Ga26 0.00087 -0.00140 0.00151
Ga27 0.03065 0.06535 0.01782
Ga28 -0.00098 -0.00379 0.00058
Ga29 -0.00122 -0.00106 -0.00062
Ga30 0.00053 -0.00021 0.00041
Ga31 -0.00053 -0.00046 -0.00024
Ga32 -0.00875 -0.01196 0.01061

Ga27 moved by 0.00144 0.00513 0.01402
Co1 -0.00015 -0.00026 0.00189
Co2 0.00325 0.00396 -0.00155
Co3 -0.00028 0.00039 0.00213
Co4 0.03013 0.01578 0.01215
Zn1 -0.00144 0.00098 -0.00158
Zn2 -0.00139 -0.00210 0.00074
Zn3 -0.00164 0.00176 -0.00048
Zn4 -0.00183 0.00093 0.00136
Zn5 0.00117 0.00176 0.00184
Zn6 0.00121 0.00073 0.00330
Zn7 -0.00092 0.00007 0.00028
Zn8 -0.00132 0.00195 -0.00167
Zn9 -0.00195 -0.00022 0.00204
Zn10 0.00018 0.00182 0.00248
Zn11 -0.00053 0.00051 0.00088
Zn12 -0.00694 0.00151 0.00389
Ga1 -0.00032 -0.00202 -0.00053
Ga2 0.00254 -0.00054 0.00126
Ga3 0.00098 0.00024 0.00032
Ga4 0.00123 0.00122 -0.00096
Ga5 0.00033 0.00131 -0.00072
Ga6 -0.00147 -0.00040 -0.00015
Ga7 0.00105 -0.00167 -0.00071
Ga8 -0.00034 -0.00077 0.00005
Ga9 -0.00215 -0.00012 0.00205
Ga10 -0.00102 -0.00182 0.00014
Ga11 -0.00054 0.00182 -0.00017
Ga12 -0.00112 0.00222 -0.00124
Ga13 0.00071 -0.00093 -0.00066
Ga14 0.00017 -0.00046 -0.00243
Ga15 0.03897 0.00851 0.08520
Ga16 -0.00329 0.00137 -0.00171
Ga17 0.00064 0.00002 -0.00047
Ga18 0.01950 -0.01398 0.01223
Ga19 0.00193 -0.00085 0.00071
Ga20 -0.00391 0.03165 0.01980
Ga21 0.00011 0.00017 0.00325
Ga22 -0.00092 -0.00098 -0.00098
Ga23 0.00057 -0.00172 -0.00012
Ga24 0.00009 0.00148 0.00098
Ga25 0.00051 -0.00340 -0.00116
Ga26 0.00097 -0.00132 -0.00023
Ga27 -0.07028 -0.04363 -0.14386
Ga28 -0.00084 0.00094 -0.00135
Ga29 0.00096 0.00036 -0.00061
Ga30 0.00058 0.00106 0.00077
Ga31 -0.00034 0.00000 -0.00074
Ga32 -0.00284 -0.00733 0.00433

Ga27 moved by -0.00144 -0.00513 -0.01402
Co1 -0.00068 -0.00149 -0.00115
Co2 0.00155 -0.00408 -0.00064
Co3 0.00017 0.00310 -0.00042
Co4 -0.02931 -0.01684 -0.01251
Zn1 -0.00218 0.00036 -0.00278
Zn2 -0.00067 0.00022 0.00196
Zn3 0.00067 0.00043 0.00248
Zn4 -0.00061 0.00071 0.00169
Zn5 0.00072 -0.00044 -0.00027
Zn6 -0.00403 -0.00134 -0.00126
Zn7 0.00157 -0.00134 0.00132
Zn8 -0.00216 0.00225 -0.00131
Zn9 -0.00180 -0.00051 0.00221
Zn10 0.00022 0.00282 -0.00135
Zn11 -0.00069 0.00029 0.00016
Zn12 0.01037 -0.00177 -0.00506
Ga1 0.00013 -0.00077 -0.00071
Ga2 0.00280 -0.00036 0.00135
Ga3 0.00049 -0.00002 -0.00087
Ga4 0.00077 0.00070 -0.00045
Ga5 0.00030 0.00161 -0.00127
Ga6 -0.00264 -0.00107 -0.00178
Ga7 0.00049 0.00018 -0.00034
Ga8 -0.00198 -0.00041 0.00002
Ga9 -0.00049 0.00034 -0.00203
Ga10 0.00050 -0.00219 0.00005
Ga11 0.00140 -0.00097 -0.00083
Ga12 0.00074 0.00203 -0.00068
Ga13 -0.00050 -0.00113 0.00108
Ga14 -0.00040 -0.00064 0.00330
Ga15 -0.03954 -0.00635 -0.08770
Ga16 0.00108 0.00118 0.00187
Ga17 -0.00165 0.00028 -0.00075
Ga18 -0.01585 0.01390 -0.01485
Ga19 0.00183 -0.00129 0.00086
Ga20 0.00379 -0.02797 -0.01961
Ga21 0.00235 -0.00158 -0.00232
Ga22 0.00012 -0.00148 -0.00163
Ga23 0.00131 -0.00100 0.00039
Ga24 0.00032 0.00221 0.00126
Ga25 0.00047 -0.00325 -0.00214
Ga26 0.00052 0.00056 0.00089
Ga27 0.06989 0.04228 0.14504
Ga28 -0.00094 -0.00419 0.00018
Ga29 -0.00073 -0.00054 0.00089
Ga30 0.00045 0.00008 0.00058
Ga31 -0.00045 0.00026 0.00046
Ga32 0.00226 0.00725 -0.00331

Ga28 moved by 0.01500 -0.00003 0.00005
Co1 0.00020 -0.00112 -0.00106
Co2 0.00409 0.00231 -0.00053
Co3 0.00235 0.00393 -0.00358
Co4 0.01933 0.00744 -0.00309
Zn1 -0.00197 0.00093 -0.00200
Zn2 -0.00075 -0.00069 0.00031
Zn3 -0.00045 0.00113 0.00157
Zn4 -0.00107 0.00087 0.00152
Zn5 0.02065 -0.01608 -0.02042
Zn6 -0.00084 -0.00025 -0.00104
Zn7 0.00060 -0.00083 0.00098
Zn8 -0.00154 0.00220 -0.00141
Zn9 -0.00178 -0.00053 0.00197
Zn10 0.00034 0.00251 0.00113
Zn11 0.00039 -0.00003 0.00093
Zn12 -0.00401 0.00040 -0.00163
Ga1 0.00058 0.00735 0.00473
Ga2 0.00309 -0.00063 0.00104
Ga3 0.00106 0.00045 -0.00018
Ga4 0.00114 0.00147 -0.00145
Ga5 0.00030 0.00131 -0.00105
Ga6 -0.00235 0.00057 -0.00021
Ga7 0.00084 -0.00099 -0.00040
Ga8 -0.00114 -0.00109 -0.00036
Ga9 -0.00127 -0.00021 -0.00038
Ga10 -0.00023 -0.00197 0.00038
Ga11 0.00070 0.00039 -0.00039
Ga12 0.00059 0.00139 -0.00048
Ga13 0.00007 -0.00140 0.00062
Ga14 0.01182 -0.00166 0.00692
Ga15 0.00105 -0.00009 0.00064
Ga16 -0.00110 0.00688 0.00304
Ga17 -0.00037 -0.00021 -0.00075
Ga18 0.00205 0.00209 -0.00242
Ga19 0.00178 -0.00078 0.00098
Ga20 0.01885 -0.00327 0.01004
Ga21 0.00189 -0.00129 0.00072
Ga22 -0.00072 -0.00107 -0.00121
Ga23 0.00082 -0.00149 0.00129
Ga24 0.00003 0.00158 0.00188
Ga25 0.00037 -0.00335 -0.00181
Ga26 0.00975 0.00325 -0.03099
Ga27 0.00317 -0.00016 -0.00189
Ga28 -0.08818 -0.00972 0.03744
Ga29 0.00000 -0.00046 0.00038
Ga30 0.00023 0.00009 0.00097
Ga31 -0.00026 0.00055 -0.00109
Ga32 -0.00008 0.00028 0.00033

Ga28 moved by -0.01500 0.00003 -0.00005
Co1 -0.00103 -0.00058 0.00187
Co2 0.00070 -0.00242 -0.00170
Co3 -0.00243 -0.00042 0.00526
Co4 -0.02081 -0.00999 0.00333
Zn1 -0.00165 0.00042 -0.00238
Zn2 -0.00129 -0.00116 0.00242
Zn3 -0.00049 0.00105 0.00046
Zn4 -0.00136 0.00075 0.00154
Zn5 -0.01947 0.01803 0.02292
Zn6 -0.00203 -0.00038 0.00305
Zn7 0.00007 -0.00043 0.00061
Zn8 -0.00194 0.00199 -0.00157
Zn9 -0.00196 -0.00021 0.00228
Zn10 0.00006 0.00213 0.00000
Zn11 -0.00162 0.00082 0.00012
Zn12 0.00759 -0.00040 0.00034
Ga1 -0.00077 -0.00999 -0.00587
Ga2 0.00225 -0.00028 0.00158
Ga3 0.00041 -0.00023 -0.00038
Ga4 0.00089 0.00045 0.00002
Ga5 0.00035 0.00160 -0.00095
Ga6 -0.00176 -0.00207 -0.00172
Ga7 0.00073 -0.00047 -0.00059
Ga8 -0.00118 -0.00009 0.00044
Ga9 -0.00141 0.00043 0.00041
Ga10 -0.00027 -0.00202 -0.00018
Ga11 0.00016 0.00044 -0.00060
Ga12 -0.00095 0.00285 -0.00144
Ga13 0.00014 -0.00070 -0.00021
Ga14 -0.01240 0.00070 -0.00635
Ga15 0.00081 0.00238 0.00178
Ga16 -0.00103 -0.00439 -0.00291
Ga17 -0.00066 0.00053 -0.00045
Ga18 0.00113 -0.00177 -0.00038
Ga19 0.00198 -0.00135 0.00062
Ga20 -0.01803 0.00535 -0.00990
Ga21 0.00056 -0.00014 0.00017
Ga22 -0.00010 -0.00140 -0.00139
Ga23 0.00104 -0.00121 -0.00104
Ga24 0.00037 0.00211 0.00037
Ga25 0.00060 -0.00331 -0.00150
Ga26 -0.00860 -0.00399 0.03145
Ga27 -0.00505 0.00002 -0.00120
Ga28 0.08842 0.00670 -0.04022
Ga29 0.00024 0.00027 -0.00012
Ga30 0.00081 0.00105 0.00037
Ga31 -0.00055 -0.00029 0.00081
Ga32 -0.00049 -0.00038 0.00084

Ga28 moved by 0.00063 0.01499 -0.00011
Co1 -0.00025 -0.00193 -0.00084
Co2 0.00348 0.00221 -0.00010
Co3 0.00155 0.00313 -0.00130
Co4 0.01088 0.00772 -0.00289
Zn1 -0.00184 0.00099 -0.00226
Zn2 -0.00083 -0.00100 0.00143
Zn3 -0.00071 0.00115 0.00236
Zn4 -0.00070 0.00068 0.00127
Zn5 -0.01122 0.00251 0.00994
Zn6 -0.00135 0.00008 -0.00055
Zn7 0.00067 -0.00026 0.00040
Zn8 -0.00143 0.00207 -0.00157
Zn9 -0.00190 -0.00020 0.00177
Zn10 -0.00002 0.00274 -0.00006
Zn11 -0.00030 0.00041 -0.00024
Zn12 -0.00231 0.03103 -0.02312
Ga1 0.00661 0.00810 0.00813
Ga2 0.00290 -0.00040 0.00145
Ga3 0.00075 0.00020 0.00023
Ga4 0.00094 0.00140 0.00034
Ga5 0.00016 0.00149 -0.00077
Ga6 -0.00185 0.00020 -0.00030
Ga7 0.00054 -0.00025 -0.00038
Ga8 -0.00123 -0.00066 0.00020
Ga9 -0.00122 -0.00034 0.00049
Ga10 -0.00030 -0.00200 0.00064
Ga11 0.00053 0.00130 -0.00060
Ga12 -0.00156 0.00739 -0.00251
Ga13 -0.00036 -0.00043 0.00041
Ga14 0.00055 -0.00356 0.00059
Ga15 0.00037 0.00137 0.00209
Ga16 0.00208 0.00844 0.00560
Ga17 -0.00052 0.00006 -0.00106
Ga18 0.00147 0.00136 -0.00188
Ga19 0.00208 -0.00100 0.00103
Ga20 -0.00101 -0.00167 -0.00273
Ga21 0.00141 -0.00072 -0.00054
Ga22 -0.00012 -0.00085 -0.00205
Ga23 0.00099 -0.00097 -0.00044
Ga24 0.00011 0.00215 0.00104
Ga25 0.00029 -0.00332 -0.00177
Ga26 0.00519 -0.00212 -0.01071
Ga27 -0.00024 0.00211 0.00033
Ga28 -0.01284 -0.07053 0.01919
Ga29 0.00038 -0.00008 0.00014
Ga30 -0.00050 0.00191 -0.00088
Ga31 0.00036 0.00059 -0.00050
Ga32 0.00033 -0.00050 0.00095

Ga28 moved by -0.00063 -0.01499 0.00011
Co1 -0.00058 0.00017 0.00163
Co2 0.00136 -0.00228 -0.00210
Co3 -0.00163 0.00037 0.00299
Co4 -0.01168 -0.00947 0.00282
Zn1 -0.00179 0.00035 -0.00212
Zn2 -0.00122 -0.00085 0.00132
Zn3 -0.00024 0.00103 -0.00035
Zn4 -0.00172 0.00093 0.00178
Zn5 0.01292 -0.00135 -0.00826
Zn6 -0.00150 -0.00071 0.00255
Zn7 0.00000 -0.00101 0.00119
Zn8 -0.00205 0.00212 -0.00141
Zn9 -0.00184 -0.00053 0.00247
Zn10 0.00041 0.00190 0.00118
Zn11 -0.00091 0.00040 0.00126
Zn12 0.00602 -0.03276 0.02325
Ga1 -0.00640 -0.01051 -0.00889
Ga2 0.00244 -0.00051 0.00117
Ga3 0.00071 0.00001 -0.00078
Ga4 0.00109 0.00054 -0.00175
Ga5 0.00050 0.00142 -0.00122
Ga6 -0.00227 -0.00169 -0.00162
Ga7 0.00102 -0.00122 -0.00062
Ga8 -0.00109 -0.00051 -0.00012
Ga9 -0.00145 0.00056 -0.00046
Ga10 -0.00021 -0.00200 -0.00044
Ga11 0.00033 -0.00046 -0.00040
Ga12 0.00106 -0.00257 0.00058
Ga13 0.00054 -0.00164 -0.00002
Ga14 -0.00067 0.00254 0.00032
Ga15 0.00147 0.00093 0.00033
Ga16 -0.00434 -0.00611 -0.00568
Ga17 -0.00051 0.00026 -0.00015
Ga18 0.00169 -0.00105 -0.00092
Ga19 0.00168 -0.00113 0.00057
Ga20 0.00092 0.00404 0.00211
Ga21 0.00104 -0.00070 0.00146
Ga22 -0.00070 -0.00162 -0.00054
Ga23 0.00087 -0.00174 0.00069
Ga24 0.00028 0.00153 0.00120
Ga25 0.00069 -0.00335 -0.00153
Ga26 -0.00388 0.00116 0.01186
Ga27 -0.00162 -0.00225 -0.00343
Ga28 0.01193 0.06860 -0.02271
Ga29 -0.00015 -0.00011 0.00015
Ga30 0.00151 -0.00075 0.00218
Ga31 -0.00115 -0.00034 0.00020
Ga32 -0.00089 0.00035 0.00022

Ga28 moved by 0.00144 0.00513 0.01402
Co1 -0.00015 -0.00085 0.00078
Co2 0.00264 -0.00069 -0.00071
Co3 0.00308 0.00324 -0.00055
Co4 -0.00342 -0.00028 0.00609
Zn1 -0.00175 0.00106 -0.00193
Zn2 -0.00088 -0.00083 0.00160
Zn3 -0.00062 0.00095 0.00242
Zn4 -0.00119 0.00067 0.00180
Zn5 -0.02010 0.01209 0.01292
Zn6 -0.00227 -0.00146 0.00284
Zn7 0.00008 -0.00078 0.00036
Zn8 -0.00169 0.00185 -0.00106
Zn9 -0.00186 -0.00052 0.00207
Zn10 0.00033 0.00259 0.00057
Zn11 -0.00023 0.00104 -0.00003
Zn12 0.00141 -0.01089 0.00105
Ga1 0.00547 0.01261 0.01142
Ga2 0.00279 -0.00061 0.00159
Ga3 0.00033 0.00035 0.00039
Ga4 0.00094 0.00167 0.00135
Ga5 0.00019 0.00139 -0.00090
Ga6 -0.00098 -0.00066 -0.00154
Ga7 0.00045 -0.00070 -0.00023
Ga8 -0.00114 -0.00083 0.00045
Ga9 -0.00105 0.00035 -0.00006
Ga10 0.00039 -0.00189 0.00019
Ga11 0.00060 0.00061 -0.00058
Ga12 -0.00053 0.00453 -0.00222
Ga13 0.00003 -0.00081 0.00042
Ga14 0.00334 -0.00302 0.00025
Ga15 0.00039 0.00278 0.00113
Ga16 0.00060 0.00748 0.00159
Ga17 -0.00020 -0.00081 -0.00076
Ga18 0.00134 0.00011 -0.00069
Ga19 0.00189 -0.00133 0.00166
Ga20 0.01152 -0.00421 0.00830
Ga21 0.00159 -0.00078 0.00227
Ga22 0.00010 -0.00105 -0.00134
Ga23 0.00086 -0.00114 0.00142
Ga24 0.00047 0.00209 0.00113
Ga25 0.00034 -0.00315 -0.00111
Ga26 -0.02572 -0.00913 0.07130
Ga27 0.00021 -0.00042 -0.00134
Ga28 0.02355 -0.00991 -0.12215
Ga29 0.00012 -0.00017 -0.00045
Ga30 0.00056 -0.00025 0.00013
Ga31 -0.00122 -0.00081 -0.00073
Ga32 -0.00062 0.00051 0.00089

Ga28 moved by -0.00144 -0.00513 -0.01402
Co1 -0.00067 -0.00092 0.00001
Co2 0.00215 0.00053 -0.00150
Co3 -0.00321 0.00026 0.00222
Co4 0.00353 -0.00106 -0.00645
Zn1 -0.00188 0.00028 -0.00245
Zn2 -0.00116 -0.00101 0.00116
Zn3 -0.00033 0.00121 -0.00044
Zn4 -0.00123 0.00096 0.00126
Zn5 0.02122 -0.01052 -0.01111
Zn6 -0.00060 0.00080 -0.00082
Zn7 0.00059 -0.00049 0.00123
Zn8 -0.00180 0.00234 -0.00192
Zn9 -0.00188 -0.00023 0.00217
Zn10 0.00006 0.00205 0.00056
Zn11 -0.00099 -0.00024 0.00106
Zn12 0.00222 0.01076 -0.00238
Ga1 -0.00518 -0.01460 -0.01217
Ga2 0.00255 -0.00031 0.00103
Ga3 0.00114 -0.00013 -0.00096
Ga4 0.00109 0.00027 -0.00271
Ga5 0.00046 0.00151 -0.00109
Ga6 -0.00314 -0.00083 -0.00040
Ga7 0.00110 -0.00077 -0.00077
Ga8 -0.00118 -0.00034 -0.00037
Ga9 -0.00162 -0.00013 0.00009
Ga10 -0.00088 -0.00210 0.00002
Ga11 0.00026 0.00022 -0.00041
Ga12 0.00016 -0.00019 0.00025
Ga13 0.00017 -0.00127 -0.00002
Ga14 -0.00361 0.00205 0.00062
Ga15 0.00145 -0.00049 0.00131
Ga16 -0.00278 -0.00509 -0.00151
Ga17 -0.00081 0.00113 -0.00048
Ga18 0.00187 0.00024 -0.00212
Ga19 0.00187 -0.00080 -0.00007
Ga20 -0.01106 0.00630 -0.00875
Ga21 0.00088 -0.00066 -0.00133
Ga22 -0.00091 -0.00142 -0.00125
Ga23 0.00097 -0.00153 -0.00119
Ga24 -0.00007 0.00159 0.00112
Ga25 0.00064 -0.00351 -0.00220
Ga26 0.02884 0.00916 -0.07387
Ga27 -0.00205 0.00034 -0.00174
Ga28 -0.02721 0.00481 0.12371
Ga29 0.00010 0.00000 0.00072
Ga30 0.00046 0.00137 0.00121
Ga31 0.00040 0.00104 0.00045
Ga32 0.00006 -0.00061 0.00026

Ga29 moved by 0.01500 -0.00003 0.00005
Co1 0.00908 -0.01253 0.01397
Co2 0.01357 -0.01400 0.01492
Co3 -0.00067 0.00110 0.00153
Co4 -0.00067 -0.00156 0.00027
Zn1 -0.00145 0.00041 -0.00178
Zn2 -0.00099 -0.00086 0.00114
Zn3 -0.00052 0.00013 0.00167
Zn4 -0.00008 -0.00001 -0.00079
Zn5 0.00130 0.00078 0.00040
Zn6 -0.00148 -0.00013 0.00093
Zn7 -0.00010 -0.00065 0.00081
Zn8 -0.00212 0.00200 -0.00156
Zn9 -0.00234 -0.00097 0.00198
Zn10 0.00023 0.00221 0.00006
Zn11 -0.00082 0.00066 0.00071
Zn12 0.00165 0.00010 -0.00060
Ga1 -0.00033 -0.00316 0.00035
Ga2 0.00318 -0.00105 0.00252
Ga3 0.00057 0.00024 -0.00079
Ga4 0.00125 0.00092 -0.00071
Ga5 0.00019 0.00146 -0.00107
Ga6 -0.00169 -0.00037 -0.00115
Ga7 0.00193 -0.00153 -0.00333
Ga8 -0.00110 -0.00030 -0.00074
Ga9 -0.00117 -0.00022 0.00014
Ga10 -0.00016 -0.00216 -0.00012
Ga11 0.01115 0.00062 0.00158
Ga12 0.00020 0.00597 -0.00157
Ga13 0.01016 -0.00081 0.00184
Ga14 0.00051 -0.00003 0.00033
Ga15 0.00088 0.00436 0.00051
Ga16 -0.00042 -0.00451 -0.00082
Ga17 -0.00009 -0.00004 -0.00037
Ga18 0.00113 -0.00010 -0.00125
Ga19 0.00177 -0.00083 0.00078
Ga20 0.00008 0.00137 -0.00001
Ga21 0.00097 -0.00043 0.00067
Ga22 -0.00105 0.00178 0.00499
Ga23 0.00098 -0.00120 0.00034
Ga24 -0.00018 0.00199 0.00142
Ga25 0.00074 -0.00342 -0.00184
Ga26 0.00062 -0.00032 0.00028
Ga27 -0.00083 0.00129 -0.00113
Ga28 -0.00100 -0.00139 -0.00065
Ga29 -0.04289 0.02716 -0.04010
Ga30 0.00073 0.00184 0.00112
Ga31 0.00067 -0.00642 -0.00182
Ga32 -0.00139 0.00258 0.00698

Ga29 moved by -0.01500 0.00003 -0.00005
Co1 -0.00984 0.01122 -0.01372
Co2 -0.00876 0.01338 -0.01648
Co3 0.00058 0.00239 0.00017
Co4 0.00058 0.00007 -0.00054
Zn1 -0.00217 0.00093 -0.00261
Zn2 -0.00107 -0.00099 0.00158
Zn3 -0.00044 0.00204 0.00035
Zn4 -0.00228 0.00163 0.00383
Zn5 0.00059 0.00053 0.00117
Zn6 -0.00138 -0.00051 0.00109
Zn7 0.00076 -0.00062 0.00078
Zn8 -0.00136 0.00219 -0.00142
Zn9 -0.00140 0.00022 0.00226
Zn10 0.00018 0.00243 0.00108
Zn11 -0.00041 0.00012 0.00034
Zn12 0.00200 -0.00030 -0.00054
Ga1 0.00015 0.00040 -0.00160
Ga2 0.00216 0.00017 0.00012
Ga3 0.00090 -0.00004 0.00022
Ga4 0.00078 0.00101 -0.00070
Ga5 0.00046 0.00144 -0.00093
Ga6 -0.00245 -0.00110 -0.00078
Ga7 -0.00045 0.00007 0.00239
Ga8 -0.00122 -0.00087 0.00081
Ga9 -0.00147 0.00043 -0.00010
Ga10 -0.00035 -0.00184 0.00032
Ga11 -0.01053 0.00021 -0.00280
Ga12 -0.00048 -0.00167 -0.00036
Ga13 -0.00974 -0.00126 -0.00124
Ga14 -0.00070 -0.00100 0.00053
Ga15 0.00091 -0.00211 0.00193
Ga16 -0.00170 0.00712 0.00094
Ga17 -0.00097 0.00035 -0.00086
Ga18 0.00207 0.00047 -0.00154
Ga19 0.00200 -0.00131 0.00081
Ga20 -0.00008 0.00089 -0.00056
Ga21 0.00148 -0.00099 0.00025
Ga22 0.00028 -0.00424 -0.00763
Ga23 0.00088 -0.00152 -0.00009
Ga24 0.00056 0.00169 0.00082
Ga25 0.00023 -0.00325 -0.00146
Ga26 0.00086 -0.00042 0.00038
Ga27 -0.00104 -0.00135 -0.00194
Ga28 -0.00077 -0.00192 -0.00049
Ga29 0.04308 -0.02723 0.04030
Ga30 0.00032 -0.00072 0.00021
Ga31 -0.00151 0.00656 0.00153
Ga32 0.00074 -0.00271 -0.00579

Ga29 moved by 0.00063 0.01499 -0.00011
Co1 -0.01030 0.02385 -0.02322
Co2 -0.00997 0.02530 -0.02665
Co3 -0.00031 0.00037 -0.00020
Co4 -0.00066 -0.00193 -0.00091
Zn1 -0.00247 0.00023 -0.00370
Zn2 -0.00131 -0.00066 0.00140
Zn3 -0.00002 0.00249 0.00091
Zn4 0.00024 -0.00094 -0.00087
Zn5 0.00109 0.00039 0.00038
Zn6 -0.00133 -0.00033 0.00082
Zn7 0.00025 -0.00076 0.00063
Zn8 -0.00200 0.00204 -0.00165
Zn9 -0.00244 -0.00070 0.00211
Zn10 -0.00013 0.00255 0.00141
Zn11 -0.00120 0.00085 0.00041
Zn12 0.00165 0.00041 -0.00076
Ga1 0.00048 0.00076 -0.00110
Ga2 0.00212 -0.00057 -0.00100
Ga3 0.00056 0.00008 -0.00016
Ga4 0.00142 0.00092 -0.00108
Ga5 -0.00003 0.00158 -0.00051
Ga6 -0.00168 -0.00100 -0.00157
Ga7 0.00271 -0.00299 -0.00385
Ga8 -0.00167 -0.00039 0.00064
Ga9 -0.00341 0.00174 -0.00088
Ga10 -0.00012 -0.00208 0.00013
Ga11 -0.00079 -0.00253 -0.00174
Ga12 0.00697 0.01118 -0.00507
Ga13 0.00012 -0.00368 -0.00095
Ga14 0.00049 0.00033 0.00022
Ga15 0.00764 0.00965 -0.00255
Ga16 -0.00788 0.01032 0.00158
Ga17 -0.00283 0.00090 -0.00177
Ga18 0.00108 0.00004 -0.00155
Ga19 0.00182 -0.00109 0.00058
Ga20 0.00055 0.00131 -0.00039
Ga21 0.00129 -0.00090 0.00015
Ga22 0.00022 -0.00152 0.00144
Ga23 0.00166 -0.00104 0.00003
Ga24 0.00030 0.00148 0.00155
Ga25 0.00031 -0.00318 -0.00082
Ga26 0.00031 -0.00023 0.00016
Ga27 -0.00035 0.00095 -0.00143
Ga28 -0.00126 -0.00161 -0.00065
Ga29 0.02535 -0.08227 0.06402
Ga30 0.00138 0.00126 0.00081
Ga31 -0.00776 0.00934 0.00253
Ga32 -0.00010 0.00011 0.00309

Ga29 moved by -0.00063 -0.01499 0.00011
Co1 0.00881 -0.02487 0.02239
Co2 0.01556 -0.02618 0.02613
Co3 0.00023 0.00307 0.00192
Co4 0.00055 0.00050 0.00063
Zn1 -0.00116 0.00112 -0.00067
Zn2 -0.00075 -0.00119 0.00131
Zn3 -0.00094 -0.00031 0.00111
Zn4 -0.00262 0.00257 0.00390
Zn5 0.00081 0.00093 0.00116
Zn6 -0.00154 -0.00031 0.00118
Zn7 0.00042 -0.00052 0.00095
Zn8 -0.00148 0.00216 -0.00133
Zn9 -0.00128 -0.00004 0.00215
Zn10 0.00054 0.00210 -0.00025
Zn11 -0.00001 -0.00005 0.00064
Zn12 0.00196 -0.00062 -0.00038
Ga1 -0.00067 -0.00352 -0.00014
Ga2 0.00323 -0.00031 0.00363
Ga3 0.00091 0.00013 -0.00039
Ga4 0.00060 0.00102 -0.00034
Ga5 0.00067 0.00133 -0.00149
Ga6 -0.00245 -0.00050 -0.00034
Ga7 -0.00119 0.00152 0.00290
Ga8 -0.00065 -0.00078 -0.00056
Ga9 0.00074 -0.00151 0.00090
Ga10 -0.00038 -0.00192 0.00008
Ga11 0.00175 0.00335 0.00079
Ga12 -0.00753 -0.00716 0.00336
Ga13 -0.00001 0.00160 0.00131
Ga14 -0.00068 -0.00136 0.00064
Ga15 -0.00563 -0.00717 0.00480
Ga16 0.00549 -0.00752 -0.00142
Ga17 0.00180 -0.00058 0.00054
Ga18 0.00211 0.00031 -0.00128
Ga19 0.00195 -0.00104 0.00102
Ga20 -0.00054 0.00094 -0.00018
Ga21 0.00116 -0.00054 0.00077
Ga22 -0.00098 -0.00085 -0.00392
Ga23 0.00021 -0.00168 0.00020
Ga24 0.00009 0.00222 0.00069
Ga25 0.00067 -0.00349 -0.00252
Ga26 0.00117 -0.00052 0.00052
Ga27 -0.00146 -0.00103 -0.00163
Ga28 -0.00051 -0.00168 -0.00052
Ga29 -0.02526 0.08222 -0.06384
Ga30 -0.00038 -0.00012 0.00051
Ga31 0.00721 -0.00937 -0.00288
Ga32 -0.00053 -0.00032 -0.00207

Ga29 moved by 0.00144 0.00513 0.01402
Co1 0.00843 -0.01974 0.02967
Co2 0.01431 -0.02218 0.03016
Co3 0.00040 0.00220 0.00134
Co4 0.00026 -0.00016 0.00066
Zn1 -0.00173 0.00003 -0.00175
Zn2 -0.00122 -0.00108 0.00151
Zn3 -0.00077 0.00023 0.00216
Zn4 -0.00630 -0.00035 0.00658
Zn5 0.00089 0.00093 0.00079
Zn6 -0.00119 -0.00055 0.00106
Zn7 0.00047 -0.00043 0.00022
Zn8 -0.00153 0.00201 -0.00217
Zn9 -0.00245 -0.00033 0.00204
Zn10 -0.00042 0.00243 0.00002
Zn11 -0.00113 0.00093 0.00054
Zn12 0.00165 0.00048 -0.00069
Ga1 0.00005 -0.00291 0.00081
Ga2 0.00284 -0.00104 0.00241
Ga3 0.00085 0.00000 -0.00030
Ga4 0.00088 0.00066 -0.00044
Ga5 0.00048 0.00136 -0.00155
Ga6 -0.00219 -0.00052 -0.00071
Ga7 -0.00485 -0.00221 0.00552
Ga8 -0.00189 -0.00105 0.00032
Ga9 0.00054 -0.00059 0.00155
Ga10 -0.00047 -0.00222 0.00004
Ga11 0.00610 -0.00098 -0.00186
Ga12 -0.00005 0.00016 -0.00318
Ga13 0.00533 -0.00229 -0.00128
Ga14 0.00002 -0.00015 0.00024
Ga15 0.00090 -0.00072 -0.00072
Ga16 -0.00235 0.00193 -0.00111
Ga17 0.00096 -0.00086 0.00085
Ga18 0.00120 0.00073 -0.00110
Ga19 0.00206 -0.00126 0.00053
Ga20 0.00040 0.00099 -0.00002
Ga21 0.00088 -0.00041 0.00056
Ga22 0.00490 0.00550 0.00999
Ga23 0.00145 -0.00154 0.00026
Ga24 -0.00045 0.00188 0.00232
Ga25 0.00000 -0.00366 -0.00186
Ga26 0.00087 -0.00046 -0.00039
Ga27 0.00018 0.00108 -0.00257
Ga28 -0.00079 -0.00164 -0.00120
Ga29 -0.03198 0.03467 -0.09130
Ga30 0.00190 0.00188 -0.00024
Ga31 -0.00231 0.00155 -0.00118
Ga32 0.00488 0.00770 0.01350

Ga29 moved by -0.00144 -0.00513 -0.01402
Co1 -0.00980 0.01935 -0.03002
Co2 -0.00889 0.02069 -0.03132
Co3 -0.00050 0.00129 0.00033
Co4 -0.00034 -0.00133 -0.00090
Zn1 -0.00189 0.00130 -0.00265
Zn2 -0.00083 -0.00077 0.00121
Zn3 -0.00020 0.00195 -0.00014
Zn4 0.00377 0.00190 -0.00340
Zn5 0.00100 0.00037 0.00077
Zn6 -0.00168 -0.00008 0.00095
Zn7 0.00020 -0.00084 0.00137
Zn8 -0.00196 0.00219 -0.00080
Zn9 -0.00128 -0.00040 0.00220
Zn10 0.00079 0.00221 0.00109
Zn11 -0.00008 -0.00016 0.00052
Zn12 0.00197 -0.00067 -0.00045
Ga1 -0.00024 0.00013 -0.00205
Ga2 0.00251 0.00017 0.00026
Ga3 0.00062 0.00022 -0.00026
Ga4 0.00116 0.00127 -0.00098
Ga5 0.00018 0.00154 -0.00045
Ga6 -0.00195 -0.00096 -0.00120
Ga7 0.00653 0.00082 -0.00663
Ga8 -0.00043 -0.00011 -0.00025
Ga9 -0.00320 0.00080 -0.00152
Ga10 -0.00005 -0.00179 0.00016
Ga11 -0.00528 0.00187 0.00093
Ga12 -0.00022 0.00422 0.00123
Ga13 -0.00510 0.00016 0.00163
Ga14 -0.00021 -0.00088 0.00062
Ga15 0.00089 0.00291 0.00317
Ga16 0.00026 0.00045 0.00121
Ga17 -0.00201 0.00117 -0.00208
Ga18 0.00200 -0.00037 -0.00172
Ga19 0.00171 -0.00088 0.00106
Ga20 -0.00039 0.00126 -0.00056
Ga21 0.00158 -0.00103 0.00034
Ga22 -0.00596 -0.00815 -0.01307
Ga23 0.00041 -0.00117 -0.00001
Ga24 0.00083 0.00181 -0.00005
Ga25 0.00102 -0.00300 -0.00143
Ga26 0.00062 -0.00026 0.00105
Ga27 -0.00199 -0.00114 -0.00054
Ga28 -0.00099 -0.00168 0.00007
Ga29 0.03214 -0.03489 0.09158
Ga30 -0.00092 -0.00078 0.00161
Ga31 0.00141 -0.00114 0.00094
Ga32 -0.00521 -0.00759 -0.01178

Ga30 moved by 0.01500 -0.00003 0.00005
Co1 0.00129 0.00052 -0.00025
Co2 0.00578 0.00233 0.00234
Co3 0.03360 0.02098 0.01096
Co4 0.00054 -0.00126 0.00098
Zn1 -0.00204 0.00069 -0.00245
Zn2 -0.00064 -0.00104 0.00129
Zn3 -0.00034 0.00186 0.00132
Zn4 -0.00070 0.00019 0.00108
Zn5 0.00097 0.00063 0.00053
Zn6 -0.00153 -0.00019 0.00067
Zn7 0.00044 -0.00033 0.00081
Zn8 -0.00205 0.00239 -0.00224
Zn9 0.01174 -0.01393 0.02236
Zn10 0.00045 0.00254 0.00094
Zn11 0.01760 -0.00366 -0.00820
Zn12 0.00154 -0.00030 -0.00059
Ga1 -0.00051 0.00028 -0.00146
Ga2 0.00249 0.00015 0.00177
Ga3 0.00135 -0.00021 -0.00103
Ga4 0.00099 0.00151 -0.00111
Ga5 0.00071 0.00074 -0.00144
Ga6 -0.00164 0.00153 -0.00021
Ga7 0.00064 -0.00169 -0.00039
Ga8 -0.00115 -0.00076 0.00030
Ga9 -0.00097 0.00004 0.00002
Ga10 -0.00041 -0.00214 0.00032
Ga11 0.00111 -0.00045 -0.00052
Ga12 0.01038 0.00657 0.03684
Ga13 0.00036 -0.00113 -0.00026
Ga14 0.00000 0.00642 -0.00206
Ga15 0.00088 0.00027 0.00061
Ga16 -0.00148 0.00095 -0.00016
Ga17 0.00019 0.00015 -0.00172
Ga18 0.00135 -0.00010 -0.00169
Ga19 0.00268 -0.00027 0.00466
Ga20 0.00036 0.00073 -0.00041
Ga21 0.00157 -0.00089 0.00027
Ga22 -0.00012 0.01184 -0.00937
Ga23 -0.00590 -0.00170 0.00063
Ga24 0.00047 0.00202 0.00002
Ga25 0.00074 -0.00395 -0.00138
Ga26 0.00431 -0.00062 0.00075
Ga27 -0.00040 -0.00009 -0.00151
Ga28 -0.00117 -0.00264 -0.00012
Ga29 0.00031 0.00079 0.00129
Ga30 -0.10237 -0.02601 -0.04623
Ga31 0.01871 -0.00258 -0.00666
Ga32 -0.00014 -0.00019 0.00068

Ga30 moved by -0.01500 0.00003 -0.00005
Co1 -0.00210 -0.00223 0.00104
Co2 -0.00097 -0.00243 -0.00451
Co3 -0.03564 -0.01917 -0.01027
Co4 -0.00062 -0.00022 -0.00126
Zn1 -0.00159 0.00067 -0.00192
Zn2 -0.00143 -0.00082 0.00143
Zn3 -0.00061 0.00033 0.00069
Zn4 -0.00171 0.00143 0.00198
Zn5 0.00092 0.00069 0.00101
Zn6 -0.00133 -0.00045 0.00134
Zn7 0.00022 -0.00095 0.00078
Zn8 -0.00145 0.00180 -0.00072
Zn9 -0.01582 0.01364 -0.01886
Zn10 -0.00005 0.00211 0.00019
Zn11 -0.01797 0.00433 0.00861
Zn12 0.00210 0.00009 -0.00055
Ga1 0.00032 -0.00307 0.00022
Ga2 0.00286 -0.00104 0.00084
Ga3 0.00012 0.00041 0.00047
Ga4 0.00104 0.00043 -0.00030
Ga5 -0.00005 0.00217 -0.00055
Ga6 -0.00250 -0.00304 -0.00172
Ga7 0.00092 0.00025 -0.00063
Ga8 -0.00116 -0.00042 -0.00021
Ga9 -0.00173 0.00018 0.00000
Ga10 -0.00010 -0.00186 -0.00012
Ga11 -0.00025 0.00126 -0.00047
Ga12 -0.01106 -0.00228 -0.03827
Ga13 -0.00016 -0.00095 0.00066
Ga14 -0.00015 -0.00752 0.00291
Ga15 0.00100 0.00200 0.00182
Ga16 -0.00068 0.00160 0.00029
Ga17 -0.00120 0.00017 0.00048
Ga18 0.00186 0.00046 -0.00111
Ga19 0.00108 -0.00187 -0.00308
Ga20 -0.00035 0.00153 -0.00017
Ga21 0.00089 -0.00054 0.00065
Ga22 -0.00072 -0.01414 0.00663
Ga23 0.00767 -0.00082 -0.00022
Ga24 -0.00009 0.00166 0.00224
Ga25 0.00024 -0.00273 -0.00191
Ga26 -0.00284 -0.00016 -0.00008
Ga27 -0.00145 0.00000 -0.00157
Ga28 -0.00059 -0.00064 -0.00102
Ga29 -0.00009 -0.00097 -0.00102
Ga30 0.10591 0.02810 0.04907
Ga31 -0.02022 0.00292 0.00674
Ga32 -0.00044 0.00008 0.00047

Ga30 moved by 0.00063 0.01499 -0.00011
Co1 -0.00055 -0.00077 -0.00038
Co2 0.00472 0.00243 0.00133
Co3 0.02194 0.01844 0.00646
Co4 0.00030 -0.00243 0.00104
Zn1 -0.00184 0.00047 -0.00214
Zn2 -0.00060 -0.00090 0.00177
Zn3 -0.00028 0.00017 0.00039
Zn4 -0.00061 0.00065 0.00191
Zn5 0.00144 0.00119 -0.00067
Zn6 -0.00146 -0.00031 0.00075
Zn7 0.00058 -0.00076 0.00053
Zn8 -0.00168 0.00217 -0.00164
Zn9 -0.01276 0.00088 -0.00797
Zn10 0.00035 0.00202 0.00088
Zn11 -0.00035 -0.00408 0.00153
Zn12 0.00161 0.00013 -0.00055
Ga1 -0.00015 -0.00065 -0.00162
Ga2 0.00292 -0.00076 0.00182
Ga3 0.00021 -0.00010 -0.00028
Ga4 0.00046 0.00180 -0.00101
Ga5 0.00060 0.00111 -0.00081
Ga6 -0.00161 0.00140 -0.00011
Ga7 0.00136 -0.00093 0.00013
Ga8 -0.00130 -0.00014 0.00005
Ga9 -0.00076 -0.00003 -0.00074
Ga10 0.00036 -0.00177 -0.00070
Ga11 -0.00072 0.00597 0.00077
Ga12 0.00429 -0.00169 0.00980
Ga13 -0.00088 -0.00088 0.00171
Ga14 0.00401 0.00862 -0.00522
Ga15 0.00051 0.00278 0.00106
Ga16 -0.00090 0.00204 0.00049
Ga17 -0.00108 -0.00001 0.00037
Ga18 0.00181 0.00116 -0.00111
Ga19 0.00315 -0.00147 0.00243
Ga20 -0.00012 0.00098 -0.00067
Ga21 0.00135 -0.00028 0.00039
Ga22 0.00969 0.01355 -0.01521
Ga23 -0.00444 0.02240 0.02326
Ga24 -0.00018 0.00163 0.00139
Ga25 0.00065 -0.00368 -0.00179
Ga26 0.00071 0.00202 -0.00101
Ga27 -0.00079 0.00073 -0.00132
Ga28 -0.00137 -0.00033 -0.00186
Ga29 0.00141 0.00059 0.00125
Ga30 -0.03010 -0.06883 -0.01565
Ga31 0.00076 -0.00444 0.00013
Ga32 -0.00065 -0.00010 0.00087

Ga30 moved by -0.00063 -0.01499 0.00011
Co1 -0.00021 -0.00087 0.00114
Co2 0.00011 -0.00256 -0.00351
Co3 -0.02321 -0.01537 -0.00517
Co4 -0.00041 0.00091 -0.00131
Zn1 -0.00178 0.00088 -0.00223
Zn2 -0.00146 -0.00095 0.00096
Zn3 -0.00067 0.00199 0.00163
Zn4 -0.00181 0.00099 0.00117
Zn5 0.00045 0.00014 0.00222
Zn6 -0.00140 -0.00033 0.00127
Zn7 0.00009 -0.00052 0.00106
Zn8 -0.00181 0.00203 -0.00134
Zn9 0.00885 -0.00171 0.01207
Zn10 0.00004 0.00262 0.00025
Zn11 -0.00098 0.00495 -0.00045
Zn12 0.00202 -0.00035 -0.00059
Ga1 -0.00004 -0.00214 0.00036
Ga2 0.00243 -0.00015 0.00082
Ga3 0.00125 0.00032 -0.00025
Ga4 0.00157 0.00015 -0.00040
Ga5 0.00005 0.00179 -0.00119
Ga6 -0.00256 -0.00290 -0.00183
Ga7 0.00018 -0.00053 -0.00113
Ga8 -0.00102 -0.00103 0.00003
Ga9 -0.00190 0.00022 0.00079
Ga10 -0.00086 -0.00223 0.00089
Ga11 0.00149 -0.00472 -0.00178
Ga12 -0.00489 0.00573 -0.01220
Ga13 0.00108 -0.00122 -0.00126
Ga14 -0.00433 -0.00992 0.00631
Ga15 0.00132 -0.00049 0.00137
Ga16 -0.00127 0.00050 -0.00038
Ga17 0.00008 0.00032 -0.00161
Ga18 0.00139 -0.00081 -0.00171
Ga19 0.00062 -0.00067 -0.00086
Ga20 0.00013 0.00129 0.00010
Ga21 0.00111 -0.00116 0.00051
Ga22 -0.00998 -0.01544 0.01193
Ga23 0.00646 -0.02605 -0.02413
Ga24 0.00056 0.00206 0.00087
Ga25 0.00032 -0.00298 -0.00153
Ga26 0.00079 -0.00284 0.00170
Ga27 -0.00106 -0.00081 -0.00178
Ga28 -0.00040 -0.00296 0.00072
Ga29 -0.00116 -0.00076 -0.00098
Ga30 0.03221 0.07087 0.01961
Ga31 -0.00145 0.00470 -0.00047
Ga32 0.00007 0.00000 0.00031

Ga30 moved by 0.00144 0.00513 0.01402
Co1 0.00031 0.00294 -0.00006
Co2 0.00209 0.00101 0.00082
Co3 0.02727 0.01619 0.01352
Co4 -0.00054 -0.00212 0.00100
Zn1 -0.00202 0.00048 -0.00231
Zn2 -0.00092 -0.00081 0.00194
Zn3 -0.00005 -0.00004 0.00070
Zn4 -0.00109 -0.00002 0.00141
Zn5 0.00138 0.00040 0.00174
Zn6 -0.00130 -0.00002 0.00065
Zn7 0.00069 -0.00083 0.00045
Zn8 -0.00231 0.00216 -0.00193
Zn9 0.01211 -0.01258 0.01372
Zn10 0.00033 0.00237 0.00102
Zn11 -0.00766 0.00160 0.00468
Zn12 0.00152 -0.00011 -0.00016
Ga1 -0.00145 -0.00048 -0.00210
Ga2 0.00285 -0.00020 0.00175
Ga3 0.00022 -0.00117 -0.00068
Ga4 0.00072 0.00151 -0.00035
Ga5 0.00109 0.00148 -0.00075
Ga6 -0.00172 0.00092 0.00010
Ga7 0.00041 -0.00063 -0.00019
Ga8 -0.00118 -0.00069 0.00055
Ga9 -0.00050 0.00015 0.00004
Ga10 0.00012 -0.00208 -0.00010
Ga11 0.00103 -0.00002 -0.00059
Ga12 0.03802 0.01155 0.08259
Ga13 -0.00051 0.00008 0.00026
Ga14 0.00036 -0.00016 -0.00234
Ga15 0.00029 0.00147 0.00080
Ga16 -0.00119 0.00121 -0.00027
Ga17 -0.00127 0.00017 0.00150
Ga18 0.00146 0.00025 -0.00146
Ga19 0.00561 -0.00035 0.00420
Ga20 -0.00006 0.00112 -0.00057
Ga21 0.00094 -0.00079 0.00080
Ga22 -0.00273 -0.00954 0.00306
Ga23 -0.00490 0.02787 0.01979
Ga24 -0.00101 0.00241 0.00341
Ga25 0.00014 -0.00415 0.00028
Ga26 0.00110 0.00173 -0.00050
Ga27 -0.00060 0.00045 -0.00148
Ga28 -0.00080 -0.00271 -0.00102
Ga29 0.00100 0.00033 -0.00041
Ga30 -0.06364 -0.04055 -0.14242
Ga31 -0.00301 0.00018 -0.00219
Ga32 -0.00062 -0.00002 0.00112

Ga30 moved by -0.00144 -0.00513 -0.01402
Co1 -0.00113 -0.00469 0.00084
Co2 0.00272 -0.00111 -0.00296
Co3 -0.02837 -0.01322 -0.01184
Co4 0.00047 0.00063 -0.00126
Zn1 -0.00160 0.00086 -0.00205
Zn2 -0.00115 -0.00104 0.00077
Zn3 -0.00091 0.00224 0.00132
Zn4 -0.00131 0.00167 0.00170
Zn5 0.00050 0.00091 -0.00018
Zn6 -0.00156 -0.00062 0.00137
Zn7 -0.00003 -0.00045 0.00115
Zn8 -0.00117 0.00205 -0.00106
Zn9 -0.01623 0.01222 -0.00962
Zn10 0.00007 0.00226 0.00011
Zn11 0.00659 -0.00075 -0.00358
Zn12 0.00211 -0.00011 -0.00097
Ga1 0.00126 -0.00231 0.00087
Ga2 0.00248 -0.00070 0.00084
Ga3 0.00124 0.00141 0.00014
Ga4 0.00133 0.00042 -0.00106
Ga5 -0.00045 0.00143 -0.00125
Ga6 -0.00242 -0.00242 -0.00203
Ga7 0.00118 -0.00085 -0.00079
Ga8 -0.00113 -0.00049 -0.00047
Ga9 -0.00219 0.00008 -0.00002
Ga10 -0.00062 -0.00192 0.00028
Ga11 -0.00018 0.00085 -0.00041
Ga12 -0.03603 -0.00707 -0.07979
Ga13 0.00071 -0.00218 0.00015
Ga14 -0.00050 -0.00080 0.00319
Ga15 0.00158 0.00083 0.00162
Ga16 -0.00099 0.00132 0.00040
Ga17 0.00022 0.00015 -0.00271
Ga18 0.00175 0.00008 -0.00135
Ga19 -0.00189 -0.00181 -0.00265
Ga20 0.00007 0.00115 -0.00003
Ga21 0.00150 -0.00064 0.00011
Ga22 0.00192 0.00706 -0.00549
Ga23 0.00697 -0.03202 -0.02036
Ga24 0.00141 0.00127 -0.00119
Ga25 0.00083 -0.00250 -0.00360
Ga26 0.00039 -0.00251 0.00119
Ga27 -0.00126 -0.00053 -0.00161
Ga28 -0.00098 -0.00055 -0.00013
Ga29 -0.00077 -0.00051 0.00067
Ga30 0.06327 0.04292 0.13982
Ga31 0.00227 0.00007 0.00186
Ga32 0.00003 -0.00009 0.00005

Ga31 moved by 0.01500 -0.00003 0.00005
Co1 -0.00111 -0.00144 0.00020
Co2 0.01373 -0.01194 -0.01817
Co3 0.00953 -0.01222 -0.01418
Co4 -0.00082 -0.00130 -0.00069
Zn1 -0.00168 0.00035 -0.00320
Zn2 -0.00119 -0.00081 0.00112
Zn3 -0.00014 0.00175 0.00160
Zn4 -0.00115 0.00047 0.00144
Zn5 0.00100 0.00008 0.00108
Zn6 -0.00153 -0.00020 0.00096
Zn7 0.00022 -0.00104 0.00051
Zn8 -0.00170 0.00189 -0.00163
Zn9 -0.00247 0.00192 -0.00270
Zn10 0.00020 0.00235 0.00069
Zn11 0.00207 0.00041 0.00817
Zn12 0.00188 0.00014 -0.00064
Ga1 -0.00065 0.00016 -0.00460
Ga2 0.00256 -0.00028 0.00128
Ga3 0.00036 -0.00014 -0.00062
Ga4 0.00095 0.00059 -0.00066
Ga5 0.00020 0.00162 -0.00040
Ga6 -0.00252 -0.00259 -0.00172
Ga7 0.00027 -0.00061 -0.00036
Ga8 -0.00117 -0.00058 0.00015
Ga9 -0.00117 0.00062 -0.00011
Ga10 0.00014 -0.00186 0.00027
Ga11 0.00059 0.00145 -0.00148
Ga12 0.01282 0.00238 -0.00550
Ga13 0.00033 0.00183 0.00094
Ga14 0.00058 -0.00747 0.00136
Ga15 0.00047 0.00165 0.00116
Ga16 -0.00027 0.00182 0.00008
Ga17 0.00052 -0.00016 0.00309
Ga18 0.00214 0.00112 -0.00079
Ga19 0.00179 -0.00148 -0.00082
Ga20 -0.00037 0.00129 0.00010
Ga21 0.00124 -0.00064 0.00053
Ga22 -0.00039 -0.00235 -0.00166
Ga23 0.00167 -0.00169 0.00053
Ga24 -0.00015 0.00180 0.00053
Ga25 0.00053 -0.00361 -0.00086
Ga26 0.00128 0.00353 0.00087
Ga27 -0.00126 0.00011 -0.00150
Ga28 -0.00074 -0.00091 -0.00172
Ga29 0.00121 -0.00758 0.00079
Ga30 0.02027 0.00083 -0.00442
Ga31 -0.05759 0.03235 0.04111
Ga32 -0.00049 -0.00156 -0.00008

Ga31 moved by -0.01500 0.00003 -0.00005
Co1 0.00028 -0.00027 0.00059
Co2 -0.00878 0.01217 0.01648
Co3 -0.00964 0.01513 0.01523
Co4 0.00074 -0.00020 0.00042
Zn1 -0.00196 0.00100 -0.00119
Zn2 -0.00087 -0.00105 0.00160
Zn3 -0.00080 0.00043 0.00042
Zn4 -0.00124 0.00114 0.00161
Zn5 0.00089 0.00123 0.00048
Zn6 -0.00133 -0.00043 0.00105
Zn7 0.00045 -0.00024 0.00108
Zn8 -0.00179 0.00231 -0.00135
Zn9 -0.00131 -0.00267 0.00691
Zn10 0.00020 0.00229 0.00045
Zn11 -0.00324 0.00038 -0.00720
Zn12 0.00174 -0.00036 -0.00050
Ga1 0.00050 -0.00292 0.00337
Ga2 0.00278 -0.00062 0.00134
Ga3 0.00111 0.00036 0.00005
Ga4 0.00107 0.00136 -0.00076
Ga5 0.00046 0.00127 -0.00160
Ga6 -0.00159 0.00112 -0.00021
Ga7 0.00131 -0.00085 -0.00064
Ga8 -0.00115 -0.00060 -0.00006
Ga9 -0.00150 -0.00040 0.00013
Ga10 -0.00065 -0.00214 -0.00007
Ga11 0.00025 -0.00060 0.00049
Ga12 -0.01352 0.00188 0.00385
Ga13 -0.00018 -0.00395 -0.00055
Ga14 -0.00082 0.00638 -0.00050
Ga15 0.00138 0.00062 0.00125
Ga16 -0.00190 0.00073 0.00005
Ga17 -0.00159 0.00046 -0.00434
Ga18 0.00105 -0.00076 -0.00202
Ga19 0.00198 -0.00065 0.00247
Ga20 0.00038 0.00097 -0.00067
Ga21 0.00122 -0.00079 0.00038
Ga22 -0.00043 -0.00009 -0.00095
Ga23 0.00013 -0.00102 -0.00027
Ga24 0.00053 0.00190 0.00171
Ga25 0.00046 -0.00306 -0.00245
Ga26 0.00028 -0.00425 -0.00018
Ga27 -0.00059 -0.00018 -0.00158
Ga28 -0.00103 -0.00239 0.00058
Ga29 -0.00095 0.00749 -0.00052
Ga30 -0.01866 0.00031 0.00545
Ga31 0.05641 -0.03188 -0.04107
Ga32 -0.00010 0.00143 0.00123

Ga31 moved by 0.00063 0.01499 -0.00011
Co1 -0.00123 -0.00270 0.00144
Co2 -0.01009 0.02792 0.02933
Co3 -0.01340 0.02833 0.02490
Co4 -0.00046 -0.00273 0.00131
Zn1 -0.00178 0.00088 -0.00094
Zn2 -0.00105 -0.00079 0.00129
Zn3 -0.00025 0.00134 0.00161
Zn4 -0.00254 0.00131 0.00217
Zn5 0.00056 0.00026 0.00087
Zn6 -0.00134 -0.00012 0.00095
Zn7 0.00034 -0.00088 0.00044
Zn8 -0.00199 0.00209 -0.00142
Zn9 -0.00196 -0.00077 0.00060
Zn10 -0.00004 0.00217 0.00068
Zn11 0.00255 -0.00138 0.00635
Zn12 0.00187 0.00030 -0.00054
Ga1 0.00003 -0.00220 -0.00263
Ga2 0.00277 -0.00038 0.00138
Ga3 0.00093 0.00029 -0.00053
Ga4 0.00133 0.00116 -0.00129
Ga5 0.00027 0.00143 -0.00120
Ga6 -0.00166 0.00146 -0.00053
Ga7 -0.00011 -0.00045 -0.00069
Ga8 -0.00101 -0.00006 -0.00059
Ga9 -0.00100 0.00058 -0.00010
Ga10 -0.00049 -0.00217 0.00008
Ga11 0.00133 0.00126 -0.00140
Ga12 -0.00113 -0.00137 0.00073
Ga13 0.00471 0.00414 0.00320
Ga14 -0.00579 0.00792 -0.00164
Ga15 0.00045 0.00177 0.00086
Ga16 -0.00054 0.00231 0.00025
Ga17 0.00113 -0.00188 0.00259
Ga18 0.00180 0.00087 -0.00041
Ga19 0.00223 -0.00080 0.00268
Ga20 -0.00042 0.00139 -0.00063
Ga21 0.00112 -0.00032 0.00035
Ga22 -0.00105 -0.00145 -0.00103
Ga23 -0.00130 -0.00087 0.00170
Ga24 0.00040 0.00185 0.00065
Ga25 0.00069 -0.00320 -0.00218
Ga26 0.00680 0.00733 0.00330
Ga27 -0.00136 0.00056 -0.00186
Ga28 -0.00045 -0.00118 -0.00179
Ga29 -0.00642 0.00933 -0.00126
Ga30 -0.00145 -0.00385 0.00245
Ga31 0.02904 -0.08052 -0.07049
Ga32 -0.00005 0.00181 0.00104

Ga31 moved by -0.00063 -0.01499 0.00011
Co1 0.00039 0.00102 -0.00065
Co2 0.01424 -0.02746 -0.02989
Co3 0.01416 -0.02576 -0.02489
Co4 0.00039 0.00121 -0.00158
Zn1 -0.00184 0.00047 -0.00343
Zn2 -0.00101 -0.00106 0.00143
Zn3 -0.00069 0.00085 0.00042
Zn4 0.00012 0.00032 0.00090
Zn5 0.00133 0.00106 0.00068
Zn6 -0.00151 -0.00051 0.00106
Zn7 0.00032 -0.00039 0.00114
Zn8 -0.00150 0.00211 -0.00155
Zn9 -0.00181 -0.00003 0.00373
Zn10 0.00044 0.00248 0.00046
Zn11 -0.00370 0.00222 -0.00522
Zn12 0.00177 -0.00051 -0.00060
Ga1 -0.00019 -0.00053 0.00129
Ga2 0.00257 -0.00053 0.00125
Ga3 0.00053 -0.00009 -0.00004
Ga4 0.00070 0.00076 -0.00011
Ga5 0.00039 0.00148 -0.00080
Ga6 -0.00246 -0.00294 -0.00138
Ga7 0.00166 -0.00101 -0.00030
Ga8 -0.00131 -0.00110 0.00067
Ga9 -0.00168 -0.00037 0.00012
Ga10 -0.00002 -0.00184 0.00013
Ga11 -0.00046 -0.00043 0.00039
Ga12 0.00089 0.00562 -0.00269
Ga13 -0.00439 -0.00611 -0.00266
Ga14 0.00580 -0.00919 0.00254
Ga15 0.00141 0.00052 0.00158
Ga16 -0.00164 0.00023 -0.00013
Ga17 -0.00219 0.00217 -0.00387
Ga18 0.00139 -0.00052 -0.00241
Ga19 0.00154 -0.00133 -0.00108
Ga20 0.00043 0.00086 0.00006
Ga21 0.00134 -0.00111 0.00057
Ga22 0.00020 -0.00102 -0.00156
Ga23 0.00315 -0.00185 -0.00146
Ga24 -0.00001 0.00184 0.00159
Ga25 0.00030 -0.00346 -0.00114
Ga26 -0.00549 -0.00828 -0.00281
Ga27 -0.00049 -0.00065 -0.00124
Ga28 -0.00133 -0.00212 0.00068
Ga29 0.00640 -0.00923 0.00149
Ga30 0.00233 0.00502 -0.00109
Ga31 -0.02994 0.08112 0.07028
Ga32 -0.00053 -0.00192 0.00012

Ga31 moved by 0.00144 0.00513 0.01402
Co1 -0.00087 -0.00233 0.00193
Co2 -0.01796 0.03776 0.05407
Co3 -0.02039 0.03906 0.04636
Co4 -0.00043 -0.00291 0.00126
Zn1 -0.00159 0.00071 -0.00042
Zn2 -0.00087 -0.00060 0.00147
Zn3 -0.00052 0.00098 0.00166
Zn4 -0.00364 0.00154 0.00251
Zn5 0.00125 0.00072 0.00093
Zn6 -0.00130 0.00018 0.00075
Zn7 0.00026 -0.00089 0.00069
Zn8 -0.00169 0.00243 -0.00197
Zn9 -0.00525 -0.00501 0.00853
Zn10 0.00010 0.00197 0.00099
Zn11 0.01151 0.00108 0.01600
Zn12 0.00180 0.00043 -0.00077
Ga1 -0.00367 -0.00575 0.00563
Ga2 0.00264 -0.00025 0.00124
Ga3 0.00079 -0.00010 -0.00074
Ga4 0.00054 0.00111 -0.00082
Ga5 -0.00013 0.00128 -0.00138
Ga6 -0.00144 0.00197 0.00080
Ga7 0.00074 -0.00092 -0.00039
Ga8 -0.00151 -0.00085 0.00028
Ga9 -0.00119 0.00068 -0.00003
Ga10 -0.00011 -0.00205 0.00027
Ga11 -0.00004 0.00033 -0.00189
Ga12 -0.00660 0.00083 -0.00096
Ga13 0.00445 0.00544 0.00070
Ga14 -0.00216 0.00213 -0.00151
Ga15 0.00051 0.00187 0.00070
Ga16 -0.00082 0.00194 -0.00004
Ga17 0.00762 -0.00028 0.00907
Ga18 0.00193 0.00074 -0.00045
Ga19 0.00131 -0.00009 0.00426
Ga20 0.00000 0.00108 -0.00046
Ga21 0.00089 -0.00053 0.00050
Ga22 -0.00026 -0.00176 -0.00111
Ga23 -0.00193 -0.00043 0.00235
Ga24 -0.00043 0.00165 -0.00011
Ga25 0.00022 -0.00317 -0.00206
Ga26 0.00525 0.00715 0.00042
Ga27 -0.00115 0.00028 -0.00228
Ga28 -0.00161 -0.00171 -0.00149
Ga29 -0.00354 0.00502 -0.00214
Ga30 -0.00486 -0.00039 -0.00066
Ga31 0.04404 -0.09352 -0.14441
Ga32 0.00011 0.00318 0.00269

Ga31 moved by -0.00144 -0.00513 -0.01402
Co1 0.00008 0.00056 -0.00114
Co2 0.02088 -0.03501 -0.05256
Co3 0.02207 -0.03823 -0.04746
Co4 0.00033 0.00143 -0.00153
Zn1 -0.00203 0.00065 -0.00392
Zn2 -0.00119 -0.00124 0.00124
Zn3 -0.00042 0.00122 0.00036
Zn4 0.00118 0.00011 0.00058
Zn5 0.00064 0.00059 0.00063
Zn6 -0.00155 -0.00081 0.00127
Zn7 0.00041 -0.00038 0.00090
Zn8 -0.00180 0.00177 -0.00101
Zn9 0.00163 0.00438 -0.00446
Zn10 0.00030 0.00267 0.00014
Zn11 -0.01326 -0.00041 -0.01577
Zn12 0.00183 -0.00064 -0.00038
Ga1 0.00338 0.00288 -0.00677
Ga2 0.00270 -0.00065 0.00137
Ga3 0.00068 0.00031 0.00017
Ga4 0.00150 0.00083 -0.00060
Ga5 0.00077 0.00162 -0.00065
Ga6 -0.00269 -0.00349 -0.00274
Ga7 0.00084 -0.00054 -0.00062
Ga8 -0.00080 -0.00033 -0.00019
Ga9 -0.00148 -0.00047 0.00006
Ga10 -0.00039 -0.00195 -0.00006
Ga11 0.00089 0.00050 0.00090
Ga12 0.00626 0.00342 -0.00105
Ga13 -0.00416 -0.00737 -0.00028
Ga14 0.00194 -0.00310 0.00237
Ga15 0.00135 0.00042 0.00172
Ga16 -0.00136 0.00061 0.00017
Ga17 -0.00839 0.00064 -0.00995
Ga18 0.00127 -0.00040 -0.00236
Ga19 0.00246 -0.00208 -0.00271
Ga20 0.00001 0.00118 -0.00013
Ga21 0.00157 -0.00090 0.00041
Ga22 -0.00057 -0.00071 -0.00149
Ga23 0.00383 -0.00234 -0.00215
Ga24 0.00081 0.00202 0.00236
Ga25 0.00075 -0.00350 -0.00124
Ga26 -0.00385 -0.00805 0.00023
Ga27 -0.00070 -0.00036 -0.00080
Ga28 -0.00015 -0.00157 0.00033
Ga29 0.00379 -0.00528 0.00240
Ga30 0.00579 0.00154 0.00209
Ga31 -0.04444 0.09368 0.14385
Ga32 -0.00069 -0.00323 -0.00151

Ga32 moved by 0.01500 -0.00003 0.00005
Co1 -0.00036 -0.00073 0.00016
Co2 0.00350 0.00178 -0.00007
Co3 -0.00009 0.00165 0.00070
Co4 0.00097 -0.00348 -0.00028
Zn1 -0.00698 0.00005 -0.00223
Zn2 -0.00102 -0.00086 0.00109
Zn3 -0.00001 0.00126 0.00113
Zn4 0.01908 0.01358 -0.00027
Zn5 0.00100 0.00017 0.00093
Zn6 -0.00164 0.00006 0.00166
Zn7 0.00262 -0.00057 -0.00038
Zn8 -0.00172 0.00137 -0.00194
Zn9 -0.00191 -0.00038 0.00232
Zn10 0.00774 0.00651 0.02058
Zn11 -0.00081 0.00029 0.00030
Zn12 0.00899 -0.02181 0.00149
Ga1 0.00064 0.00015 -0.00077
Ga2 0.00273 -0.00037 0.00111
Ga3 0.00081 0.00027 -0.00070
Ga4 0.00101 0.00059 -0.00038
Ga5 0.00031 0.00085 -0.00025
Ga6 -0.00230 -0.00105 -0.00092
Ga7 0.00093 -0.00103 -0.00075
Ga8 -0.00126 -0.00037 0.00013
Ga9 -0.00148 0.00024 -0.00012
Ga10 -0.00043 -0.00213 0.00064
Ga11 0.00004 0.00066 0.00055
Ga12 0.00026 0.00275 -0.00029
Ga13 0.02138 -0.01422 -0.01951
Ga14 0.00019 -0.00021 0.00004
Ga15 0.00102 0.00152 0.00149
Ga16 -0.00113 0.00070 0.00027
Ga17 -0.00055 -0.00230 -0.00110
Ga18 0.00760 -0.00148 0.00051
Ga19 0.00185 -0.00055 -0.00009
Ga20 0.00078 0.00237 0.00007
Ga21 0.00086 -0.00099 -0.00003
Ga22 -0.00004 -0.00095 -0.00093
Ga23 0.00145 -0.00086 0.00003
Ga24 -0.00011 0.00174 0.00144
Ga25 0.00018 -0.00368 -0.00157
Ga26 0.00052 -0.00029 0.00066
Ga27 0.00025 0.00818 -0.00740
Ga28 -0.00068 -0.00104 -0.00118
Ga29 -0.00093 0.00022 0.00557
Ga30 0.00066 0.00020 0.00044
Ga31 -0.00061 0.00039 0.00022
Ga32 -0.06330 0.01181 -0.00237

Ga32 moved by -0.01500 0.00003 -0.00005
Co1 -0.00047 -0.00099 0.00058
Co2 0.00135 -0.00170 -0.00203
Co3 0.00000 0.00185 0.00100
Co4 -0.00104 0.00200 0.00000
Zn1 0.00330 0.00149 -0.00232
Zn2 -0.00104 -0.00101 0.00163
Zn3 -0.00094 0.00093 0.00089
Zn4 -0.02240 -0.01275 0.00339
Zn5 0.00089 0.00113 0.00061
Zn6 -0.00123 -0.00069 0.00036
Zn7 -0.00189 -0.00072 0.00198
Zn8 -0.00176 0.00284 -0.00103
Zn9 -0.00183 -0.00035 0.00193
Zn10 -0.00730 -0.00172 -0.01891
Zn11 -0.00041 0.00050 0.00074
Zn12 -0.00520 0.02212 -0.00266
Ga1 -0.00085 -0.00289 -0.00050
Ga2 0.00261 -0.00052 0.00151
Ga3 0.00067 -0.00007 0.00015
Ga4 0.00103 0.00135 -0.00102
Ga5 0.00032 0.00205 -0.00175
Ga6 -0.00183 -0.00044 -0.00100
Ga7 0.00064 -0.00043 -0.00022
Ga8 -0.00107 -0.00081 -0.00003
Ga9 -0.00121 -0.00003 0.00016
Ga10 -0.00007 -0.00186 -0.00043
Ga11 0.00083 0.00017 -0.00150
Ga12 -0.00062 0.00152 -0.00162
Ga13 -0.02050 0.01147 0.01904
Ga14 -0.00038 -0.00082 0.00083
Ga15 0.00083 0.00076 0.00093
Ga16 -0.00104 0.00184 -0.00015
Ga17 -0.00045 0.00265 -0.00013
Ga18 -0.00412 0.00190 -0.00325
Ga19 0.00192 -0.00161 0.00169
Ga20 -0.00074 -0.00009 -0.00065
Ga21 0.00160 -0.00049 0.00090
Ga22 -0.00077 -0.00151 -0.00166
Ga23 0.00041 -0.00185 0.00021
Ga24 0.00053 0.00195 0.00078
Ga25 0.00077 -0.00299 -0.00173
Ga26 0.00096 -0.00045 0.00001
Ga27 -0.00216 -0.00799 0.00417
Ga28 -0.00110 -0.00224 0.00003
Ga29 0.00121 -0.00040 -0.00528
Ga30 0.00036 0.00093 0.00090
Ga31 -0.00021 -0.00011 -0.00049
Ga32 0.06235 -0.01192 0.00395

Ga32 moved by 0.00063 0.01499 -0.00011
Co1 -0.00002 0.00022 -0.00051
Co2 0.00458 0.03549 0.01194
Co3 -0.00080 0.00168 0.00067
Co4 0.00138 0.00201 -0.00067
Zn1 -0.00559 0.02080 -0.02595
Zn2 -0.00048 0.00000 0.00146
Zn3 -0.00050 0.00082 0.00097
Zn4 0.01495 0.00648 0.00051
Zn5 0.00034 0.00081 0.00066
Zn6 -0.00173 -0.00025 0.00089
Zn7 0.00080 -0.00071 0.00132
Zn8 -0.00198 0.00259 -0.00118
Zn9 -0.00186 -0.00063 0.00213
Zn10 0.00461 0.00164 0.00996
Zn11 -0.00120 0.00042 0.00035
Zn12 -0.02496 0.04720 -0.00470
Ga1 0.00122 0.00178 -0.00185
Ga2 0.00221 0.00028 0.00301
Ga3 0.00040 -0.00012 0.00010
Ga4 0.00112 0.00103 -0.00024
Ga5 0.00014 0.00135 -0.00070
Ga6 -0.00246 -0.00080 -0.00131
Ga7 0.00023 -0.00039 -0.00054
Ga8 -0.00082 -0.00040 0.00015
Ga9 -0.00080 -0.00013 -0.00054
Ga10 0.00018 -0.00208 0.00070
Ga11 0.00175 0.00149 -0.00113
Ga12 0.00205 0.00383 0.00024
Ga13 -0.01534 0.00075 0.01112
Ga14 0.00024 -0.00067 0.00061
Ga15 0.00121 0.00152 0.00068
Ga16 -0.00203 0.00099 -0.00019
Ga17 -0.00470 0.00409 -0.00128
Ga18 0.00068 0.00126 -0.00147
Ga19 0.00195 -0.00071 0.00026
Ga20 0.00069 0.00382 -0.00072
Ga21 0.00149 -0.00101 0.00172
Ga22 -0.00011 -0.00024 -0.00096
Ga23 0.00139 -0.00087 -0.00013
Ga24 0.00013 0.00148 0.00081
Ga25 0.00066 -0.00291 -0.00172
Ga26 0.00075 -0.00009 0.00040
Ga27 0.01011 0.01173 -0.01509
Ga28 -0.00056 -0.00204 0.00012
Ga29 0.00264 0.00009 0.00810
Ga30 0.00039 0.00052 0.00073
Ga31 -0.00190 0.00205 0.00269
Ga32 0.00955 -0.14414 -0.00142

Ga32 moved by -0.00063 -0.01499 0.00011
Co1 -0.00080 -0.00196 0.00132
Co2 0.00002 -0.03836 -0.01536
Co3 0.00071 0.00180 0.00103
Co4 -0.00140 -0.00340 0.00038
Zn1 0.00205 -0.02034 0.02266
Zn2 -0.00159 -0.00188 0.00124
Zn3 -0.00045 0.00137 0.00105
Zn4 -0.01783 -0.00491 0.00258
Zn5 0.00156 0.00049 0.00089
Zn6 -0.00114 -0.00037 0.00113
Zn7 -0.00014 -0.00057 0.00025
Zn8 -0.00151 0.00162 -0.00178
Zn9 -0.00189 -0.00010 0.00212
Zn10 -0.00433 0.00286 -0.00903
Zn11 -0.00002 0.00037 0.00069
Zn12 0.02699 -0.04485 0.00331
Ga1 -0.00144 -0.00462 0.00060
Ga2 0.00312 -0.00116 -0.00038
Ga3 0.00107 0.00033 -0.00063
Ga4 0.00092 0.00089 -0.00118
Ga5 0.00050 0.00156 -0.00130
Ga6 -0.00167 -0.00068 -0.00060
Ga7 0.00134 -0.00106 -0.00046
Ga8 -0.00150 -0.00077 -0.00006
Ga9 -0.00188 0.00034 0.00057
Ga10 -0.00070 -0.00192 -0.00049
Ga11 -0.00090 -0.00064 0.00013
Ga12 -0.00246 0.00037 -0.00219
Ga13 0.01567 -0.00271 -0.01081
Ga14 -0.00044 -0.00039 0.00027
Ga15 0.00066 0.00077 0.00174
Ga16 -0.00017 0.00156 0.00034
Ga17 0.00373 -0.00381 0.00007
Ga18 0.00249 -0.00090 -0.00136
Ga19 0.00181 -0.00143 0.00132
Ga20 -0.00065 -0.00153 0.00014
Ga21 0.00097 -0.00045 -0.00082
Ga22 -0.00071 -0.00224 -0.00164
Ga23 0.00047 -0.00185 0.00037
Ga24 0.00027 0.00219 0.00143
Ga25 0.00033 -0.00375 -0.00159
Ga26 0.00075 -0.00066 0.00027
Ga27 -0.01149 -0.01136 0.01146
Ga28 -0.00123 -0.00121 -0.00127
Ga29 -0.00242 -0.00021 -0.00787
Ga30 0.00064 0.00064 0.00063
Ga31 0.00111 -0.00186 -0.00304
Ga32 -0.00845 0.14478 0.00392

Ga32 moved by 0.00144 0.00513 0.01402
Co1 -0.00070 0.00047 0.00042
Co2 0.00563 0.02256 0.00926
Co3 -0.00069 0.00264 -0.00059
Co4 0.00257 0.00042 -0.00016
Zn1 -0.00252 -0.01198 0.00149
Zn2 -0.00114 -0.00080 0.00105
Zn3 -0.00044 0.00111 0.00104
Zn4 0.00678 0.00385 -0.00158
Zn5 0.00085 0.00052 0.00053
Zn6 -0.00170 -0.00043 0.00133
Zn7 -0.00007 0.00000 0.00124
Zn8 -0.00157 0.00130 -0.00172
Zn9 -0.00193 -0.00007 0.00177
Zn10 0.02316 0.00943 0.03618
Zn11 -0.00088 0.00056 0.00118
Zn12 -0.00492 0.01103 -0.00518
Ga1 0.00052 -0.00014 -0.00179
Ga2 0.00251 -0.00030 0.00212
Ga3 0.00067 0.00102 -0.00046
Ga4 0.00109 0.00096 -0.00024
Ga5 0.00084 0.00029 -0.00031
Ga6 -0.00209 -0.00108 -0.00078
Ga7 0.00068 -0.00061 -0.00051
Ga8 -0.00106 -0.00067 -0.00010
Ga9 -0.00139 0.00016 0.00000
Ga10 0.00036 -0.00193 0.00005
Ga11 0.00066 0.00128 -0.00115
Ga12 0.00107 0.00364 0.00017
Ga13 -0.02253 0.00735 0.01211
Ga14 -0.00019 -0.00118 0.00082
Ga15 0.00066 -0.00005 0.00290
Ga16 -0.00143 0.00161 -0.00004
Ga17 -0.00253 0.00138 -0.00139
Ga18 0.00134 0.00076 -0.00309
Ga19 0.00135 -0.00020 -0.00048
Ga20 0.00052 0.00249 -0.00053
Ga21 0.00051 0.00062 0.00126
Ga22 0.00000 -0.00036 -0.00188
Ga23 0.00100 -0.00163 0.00045
Ga24 -0.00225 0.00171 0.00481
Ga25 0.00064 -0.00291 -0.00085
Ga26 0.00088 -0.00078 0.00066
Ga27 -0.00297 -0.00427 0.00117
Ga28 -0.00099 -0.00139 -0.00018
Ga29 0.00669 0.00217 0.01422
Ga30 0.00058 0.00078 0.00110
Ga31 -0.00155 0.00127 0.00284
Ga32 -0.00604 -0.05059 -0.07714

Ga32 moved by -0.00144 -0.00513 -0.01402
Co1 -0.00014 -0.00221 0.00032
Co2 -0.00084 -0.02410 -0.01172
Co3 0.00060 0.00086 0.00230
Co4 -0.00261 -0.00192 -0.00011
Zn1 -0.00114 0.01314 -0.00594
Zn2 -0.00092 -0.00107 0.00166
Zn3 -0.00051 0.00108 0.00098
Zn4 -0.00911 -0.00216 0.00475
Zn5 0.00104 0.00079 0.00104
Zn6 -0.00116 -0.00020 0.00069
Zn7 0.00074 -0.00128 0.00033
Zn8 -0.00190 0.00293 -0.00122
Zn9 -0.00180 -0.00067 0.00249
Zn10 -0.02129 -0.00444 -0.03296
Zn11 -0.00033 0.00023 -0.00013
Zn12 0.00859 -0.01144 0.00391
Ga1 -0.00074 -0.00267 0.00055
Ga2 0.00283 -0.00058 0.00052
Ga3 0.00080 -0.00081 -0.00008
Ga4 0.00095 0.00096 -0.00117
Ga5 -0.00020 0.00261 -0.00169
Ga6 -0.00204 -0.00040 -0.00113
Ga7 0.00087 -0.00084 -0.00046
Ga8 -0.00126 -0.00050 0.00019
Ga9 -0.00128 0.00006 0.00003
Ga10 -0.00087 -0.00206 0.00016
Ga11 0.00023 -0.00046 0.00017
Ga12 -0.00145 0.00060 -0.00210
Ga13 0.02341 -0.00965 -0.01188
Ga14 0.00000 0.00015 0.00003
Ga15 0.00119 0.00234 -0.00049
Ga16 -0.00075 0.00092 0.00017
Ga17 0.00150 -0.00106 0.00017
Ga18 0.00182 -0.00042 0.00028
Ga19 0.00242 -0.00194 0.00209
Ga20 -0.00051 -0.00024 -0.00004
Ga21 0.00194 -0.00205 -0.00037
Ga22 -0.00081 -0.00211 -0.00069
Ga23 0.00085 -0.00110 -0.00019
Ga24 0.00264 0.00197 -0.00256
Ga25 0.00033 -0.00374 -0.00245
Ga26 0.00060 0.00004 0.00000
Ga27 0.00111 0.00418 -0.00413
Ga28 -0.00077 -0.00191 -0.00098
Ga29 -0.00677 -0.00249 -0.01461
Ga30 0.00044 0.00036 0.00024
Ga31 0.00075 -0.00105 -0.00317
Ga32 0.00355 0.05231 0.07720
```

### The stretched cell

Its vectors, as rows in Å, are:

```
 6.4403  -0.0021   0.0177
 0.4742  10.8742  -0.0932
 1.1649   4.1242  11.2761
```

It returned this stress in GPa, positive in tension:

```
0.9859  0.0030  0.0059
0.0030  1.0007  0.0076
0.0059  0.0076  0.9806
```

So its pressure is -0.9840 GPa from the relaxed cell's -0.0051, at a volume +1.20% from it. The largest force left on an atom is 3.9 meV/Å. Its displaced cells returned these forces in eV/Å, with the shifts in Å:

```
at rest
Co1 -0.00036 -0.00052 0.00066
Co2 0.00259 -0.00024 -0.00150
Co3 0.00012 0.00127 0.00151
Co4 -0.00003 -0.00101 -0.00068
Zn1 -0.00136 0.00089 -0.00117
Zn2 -0.00142 -0.00155 0.00137
Zn3 -0.00092 0.00114 0.00020
Zn4 -0.00198 0.00081 0.00117
Zn5 0.00018 0.00133 0.00106
Zn6 -0.00118 -0.00029 0.00162
Zn7 0.00059 -0.00142 0.00066
Zn8 -0.00198 0.00313 -0.00107
Zn9 -0.00106 -0.00005 0.00127
Zn10 -0.00066 0.00151 0.00052
Zn11 -0.00104 0.00079 0.00083
Zn12 0.00224 -0.00006 -0.00063
Ga1 0.00058 -0.00121 -0.00083
Ga2 0.00280 -0.00053 0.00079
Ga3 0.00068 0.00098 0.00005
Ga4 0.00027 0.00008 -0.00052
Ga5 -0.00063 0.00103 -0.00096
Ga6 -0.00042 -0.00138 -0.00088
Ga7 0.00129 -0.00117 -0.00030
Ga8 -0.00051 -0.00026 -0.00048
Ga9 -0.00187 0.00077 0.00028
Ga10 0.00018 -0.00155 -0.00030
Ga11 0.00024 0.00000 -0.00068
Ga12 -0.00147 0.00156 -0.00179
Ga13 0.00005 -0.00106 0.00023
Ga14 -0.00014 -0.00006 0.00042
Ga15 0.00125 0.00143 0.00209
Ga16 -0.00112 0.00119 -0.00001
Ga17 0.00029 -0.00066 -0.00057
Ga18 0.00097 -0.00089 -0.00171
Ga19 0.00147 -0.00075 0.00055
Ga20 -0.00012 0.00096 -0.00041
Ga21 0.00000 -0.00082 0.00056
Ga22 -0.00027 -0.00203 -0.00144
Ga23 0.00134 -0.00101 0.00003
Ga24 0.00122 0.00221 0.00061
Ga25 0.00091 -0.00290 -0.00120
Ga26 0.00059 0.00027 0.00039
Ga27 -0.00143 -0.00007 -0.00178
Ga28 -0.00087 -0.00199 -0.00038
Ga29 0.00018 0.00019 0.00030
Ga30 0.00124 0.00111 0.00141
Ga31 -0.00068 -0.00016 -0.00039
Ga32 0.00022 0.00098 0.00113

Co1 moved by 0.01500 0.00000 0.00004
Co1 -0.15315 -0.00060 -0.00924
Co2 0.00394 -0.00015 -0.00162
Co3 0.00268 0.00287 0.00143
Co4 0.00192 -0.00067 -0.00048
Zn1 -0.00087 0.00098 -0.00108
Zn2 -0.00281 -0.00172 0.00070
Zn3 -0.00199 0.00295 -0.00309
Zn4 -0.00187 0.00081 0.00065
Zn5 0.00026 0.00111 0.00063
Zn6 -0.00017 -0.00033 0.00210
Zn7 0.00035 -0.00132 0.00084
Zn8 -0.00134 0.00303 -0.00051
Zn9 -0.00053 0.00224 -0.00089
Zn10 -0.00047 0.00230 0.00017
Zn11 -0.00109 0.00075 0.00076
Zn12 0.00262 0.00017 0.00032
Ga1 0.00018 -0.00150 -0.00082
Ga2 0.00332 0.00173 0.00442
Ga3 0.00145 0.00059 -0.00020
Ga4 0.00033 -0.00036 -0.00116
Ga5 -0.00095 0.00103 -0.00058
Ga6 0.00007 0.00279 0.00053
Ga7 0.02675 -0.01387 -0.01219
Ga8 0.00331 -0.00305 0.00054
Ga9 0.02879 -0.01704 0.01130
Ga10 0.00048 -0.00068 -0.00097
Ga11 0.01971 0.00994 -0.01181
Ga12 -0.00081 0.00178 -0.00248
Ga13 0.00217 0.00074 0.00232
Ga14 -0.00068 -0.00010 0.00093
Ga15 0.03612 0.02300 0.02058
Ga16 0.00825 -0.01072 -0.01522
Ga17 0.00082 -0.00128 -0.00043
Ga18 0.00133 -0.00045 -0.00111
Ga19 0.00131 -0.00123 0.00008
Ga20 0.00024 0.00069 0.00047
Ga21 0.00106 -0.00018 0.00044
Ga22 0.00031 0.00269 0.00272
Ga23 0.00127 -0.00148 -0.00061
Ga24 0.00164 0.00230 0.00079
Ga25 0.00201 -0.00091 -0.00045
Ga26 0.00177 0.00082 0.00079
Ga27 0.00118 0.00223 -0.00286
Ga28 -0.00031 -0.00185 -0.00019
Ga29 0.00951 -0.00935 0.01208
Ga30 0.00292 0.00073 0.00216
Ga31 -0.00134 -0.00086 -0.00052
Ga32 0.00030 0.00140 0.00075

Co1 moved by -0.01500 0.00000 -0.00004
Co1 0.15167 -0.00141 0.01024
Co2 0.00123 -0.00040 -0.00129
Co3 -0.00247 -0.00033 0.00158
Co4 -0.00196 -0.00129 -0.00081
Zn1 -0.00185 0.00081 -0.00127
Zn2 -0.00005 -0.00136 0.00203
Zn3 0.00007 -0.00075 0.00350
Zn4 -0.00209 0.00082 0.00170
Zn5 0.00010 0.00153 0.00153
Zn6 -0.00219 -0.00025 0.00113
Zn7 0.00083 -0.00153 0.00048
Zn8 -0.00257 0.00321 -0.00166
Zn9 -0.00161 -0.00243 0.00340
Zn10 -0.00083 0.00071 0.00087
Zn11 -0.00103 0.00079 0.00089
Zn12 0.00186 -0.00030 -0.00160
Ga1 0.00098 -0.00091 -0.00083
Ga2 0.00237 -0.00279 -0.00268
Ga3 -0.00011 0.00135 0.00029
Ga4 0.00023 0.00052 0.00011
Ga5 -0.00032 0.00103 -0.00134
Ga6 -0.00093 -0.00551 -0.00233
Ga7 -0.02273 0.01071 0.01079
Ga8 -0.00435 0.00258 -0.00163
Ga9 -0.03415 0.01965 -0.01150
Ga10 -0.00012 -0.00245 0.00038
Ga11 -0.02046 -0.01069 0.01095
Ga12 -0.00214 0.00134 -0.00110
Ga13 -0.00211 -0.00290 -0.00182
Ga14 0.00040 -0.00002 -0.00008
Ga15 -0.03158 -0.01865 -0.01558
Ga16 -0.01045 0.01323 0.01534
Ga17 -0.00027 -0.00002 -0.00071
Ga18 0.00061 -0.00133 -0.00230
Ga19 0.00163 -0.00029 0.00101
Ga20 -0.00047 0.00123 -0.00129
Ga21 -0.00103 -0.00143 0.00069
Ga22 -0.00069 -0.00663 -0.00557
Ga23 0.00144 -0.00053 0.00067
Ga24 0.00079 0.00210 0.00044
Ga25 -0.00019 -0.00489 -0.00194
Ga26 -0.00064 -0.00025 0.00000
Ga27 -0.00402 -0.00233 -0.00062
Ga28 -0.00143 -0.00214 -0.00058
Ga29 -0.00913 0.00965 -0.01141
Ga30 -0.00041 0.00143 0.00068
Ga31 0.00000 0.00055 -0.00025
Ga32 0.00014 0.00057 0.00150

Co1 moved by 0.00065 0.01499 -0.00013
Co1 -0.00663 -0.17516 -0.01066
Co2 0.00307 0.00157 -0.00329
Co3 0.00163 0.00981 0.00141
Co4 0.00074 -0.00023 0.00232
Zn1 -0.00110 0.00146 -0.00054
Zn2 -0.00135 -0.00147 0.00097
Zn3 0.00184 0.02475 -0.00938
Zn4 -0.00247 0.00092 0.00128
Zn5 0.00004 0.00107 0.00168
Zn6 -0.00138 0.00038 0.00140
Zn7 0.00022 -0.00196 0.00023
Zn8 -0.00228 0.00374 -0.00140
Zn9 -0.00189 0.00084 0.00006
Zn10 -0.00054 0.00155 0.00097
Zn11 -0.00090 0.00108 0.00237
Zn12 0.00197 0.00056 -0.00127
Ga1 0.00024 -0.00181 -0.00126
Ga2 0.00431 0.00185 0.00274
Ga3 0.00086 0.00245 -0.00046
Ga4 0.00088 0.00028 0.00055
Ga5 -0.00117 0.00018 -0.00083
Ga6 -0.00216 0.00154 -0.00020
Ga7 -0.00771 0.00467 0.00058
Ga8 0.00035 0.00028 -0.00091
Ga9 -0.01040 0.00865 -0.00246
Ga10 -0.00044 0.00013 -0.00117
Ga11 0.00997 0.00668 -0.00421
Ga12 -0.00187 0.00033 -0.00247
Ga13 0.00233 0.00004 0.00099
Ga14 -0.00066 -0.00152 0.00159
Ga15 0.02171 0.01731 0.01050
Ga16 -0.01280 0.02785 0.02787
Ga17 0.00011 -0.00054 -0.00084
Ga18 0.00128 0.00061 -0.00203
Ga19 0.00121 -0.00167 0.00074
Ga20 0.00027 0.00089 -0.00048
Ga21 0.00072 -0.00015 -0.00066
Ga22 0.00430 0.03559 0.00996
Ga23 0.00108 -0.00029 -0.00056
Ga24 0.00136 0.00179 0.00031
Ga25 0.00126 0.00024 0.00041
Ga26 0.00300 0.00256 -0.00149
Ga27 0.00090 0.00218 -0.00227
Ga28 -0.00114 -0.00281 0.00010
Ga29 -0.01043 0.02318 -0.02628
Ga30 0.00255 0.00056 0.00528
Ga31 -0.00123 -0.00199 -0.00119
Ga32 0.00033 0.00206 0.00200

Co1 moved by -0.00065 -0.01499 0.00013
Co1 0.00573 0.17470 0.01111
Co2 0.00215 -0.00205 0.00041
Co3 -0.00138 -0.00728 0.00159
Co4 -0.00086 -0.00179 -0.00354
Zn1 -0.00161 0.00032 -0.00181
Zn2 -0.00150 -0.00163 0.00177
Zn3 -0.00344 -0.02072 0.00894
Zn4 -0.00149 0.00070 0.00108
Zn5 0.00033 0.00157 0.00044
Zn6 -0.00097 -0.00095 0.00183
Zn7 0.00096 -0.00092 0.00108
Zn8 -0.00165 0.00251 -0.00074
Zn9 -0.00024 -0.00101 0.00245
Zn10 -0.00076 0.00147 0.00010
Zn11 -0.00119 0.00036 -0.00075
Zn12 0.00250 -0.00068 0.00001
Ga1 0.00091 -0.00062 -0.00040
Ga2 0.00130 -0.00287 -0.00115
Ga3 0.00048 -0.00047 0.00056
Ga4 -0.00033 -0.00011 -0.00161
Ga5 -0.00010 0.00189 -0.00110
Ga6 0.00132 -0.00424 -0.00162
Ga7 0.01040 -0.00704 -0.00125
Ga8 -0.00136 -0.00078 -0.00005
Ga9 0.00643 -0.00700 0.00292
Ga10 0.00083 -0.00321 0.00054
Ga11 -0.00996 -0.00691 0.00302
Ga12 -0.00105 0.00277 -0.00107
Ga13 -0.00226 -0.00215 -0.00052
Ga14 0.00039 0.00142 -0.00071
Ga15 -0.01828 -0.01400 -0.00596
Ga16 0.01011 -0.02464 -0.02678
Ga17 0.00045 -0.00077 -0.00030
Ga18 0.00067 -0.00237 -0.00141
Ga19 0.00171 0.00017 0.00033
Ga20 -0.00050 0.00103 -0.00035
Ga21 -0.00073 -0.00149 0.00178
Ga22 -0.00517 -0.04234 -0.01379
Ga23 0.00158 -0.00166 0.00057
Ga24 0.00109 0.00268 0.00093
Ga25 0.00051 -0.00603 -0.00290
Ga26 -0.00181 -0.00194 0.00231
Ga27 -0.00372 -0.00232 -0.00126
Ga28 -0.00061 -0.00116 -0.00085
Ga29 0.01124 -0.02353 0.02794
Ga30 -0.00010 0.00154 -0.00245
Ga31 -0.00011 0.00164 0.00044
Ga32 0.00011 -0.00009 0.00023

Co1 moved by 0.00145 0.00513 0.01402
Co1 -0.02353 -0.07186 -0.16192
Co2 0.00284 -0.00139 0.00243
Co3 0.00063 0.00417 0.00075
Co4 0.00123 0.00231 0.00601
Zn1 -0.00139 0.00106 -0.00076
Zn2 -0.00106 -0.00042 0.00152
Zn3 -0.00262 0.00067 0.00106
Zn4 -0.00151 0.00086 0.00072
Zn5 -0.00009 0.00109 0.00055
Zn6 -0.00067 0.00058 0.00230
Zn7 0.00011 -0.00201 0.00012
Zn8 -0.00264 0.00361 -0.00072
Zn9 -0.00066 0.00022 0.00140
Zn10 -0.00037 0.00165 0.00017
Zn11 -0.00075 0.00029 0.00165
Zn12 0.00155 0.00056 -0.00129
Ga1 0.00051 -0.00143 -0.00162
Ga2 0.00248 -0.00007 0.03386
Ga3 0.00087 0.00100 0.00088
Ga4 -0.00027 0.00173 -0.00337
Ga5 -0.00045 0.00104 -0.00084
Ga6 -0.00169 -0.00052 -0.00008
Ga7 -0.00913 0.00207 0.00587
Ga8 0.00197 -0.00100 0.00152
Ga9 0.00915 -0.00277 0.00477
Ga10 0.00007 -0.00170 0.00011
Ga11 0.00276 0.00187 0.00378
Ga12 -0.00072 0.00216 -0.00159
Ga13 -0.00272 -0.00196 0.00057
Ga14 0.00003 -0.00149 0.00156
Ga15 0.01948 0.01299 0.01543
Ga16 -0.01827 0.03345 0.04722
Ga17 -0.00043 -0.00099 -0.00061
Ga18 0.00178 0.00065 -0.00187
Ga19 0.00128 -0.00100 0.00084
Ga20 0.00109 0.00138 -0.00051
Ga21 0.00049 -0.00257 -0.00208
Ga22 0.00438 0.02376 0.00828
Ga23 0.00067 -0.00015 0.00058
Ga24 0.00167 0.00135 0.00055
Ga25 0.00112 0.00222 0.00190
Ga26 0.00223 0.00151 -0.00036
Ga27 0.00330 0.00251 -0.00163
Ga28 -0.00229 -0.00328 0.00075
Ga29 0.00923 -0.01306 0.02704
Ga30 0.00132 0.00030 0.00266
Ga31 -0.00114 0.00018 0.00048
Ga32 0.00015 0.00042 0.00195

Co1 moved by -0.00145 -0.00513 -0.01402
Co1 0.02295 0.07020 0.16218
Co2 0.00241 0.00083 -0.00536
Co3 -0.00040 -0.00166 0.00225
Co4 -0.00136 -0.00418 -0.00720
Zn1 -0.00132 0.00070 -0.00159
Zn2 -0.00181 -0.00267 0.00118
Zn3 0.00077 0.00151 -0.00064
Zn4 -0.00245 0.00076 0.00164
Zn5 0.00046 0.00156 0.00160
Zn6 -0.00165 -0.00114 0.00092
Zn7 0.00106 -0.00087 0.00120
Zn8 -0.00127 0.00262 -0.00144
Zn9 -0.00146 -0.00037 0.00113
Zn10 -0.00091 0.00137 0.00090
Zn11 -0.00134 0.00124 0.00001
Zn12 0.00294 -0.00067 0.00008
Ga1 0.00064 -0.00100 -0.00005
Ga2 0.00302 -0.00097 -0.03504
Ga3 0.00049 0.00095 -0.00078
Ga4 0.00082 -0.00159 0.00230
Ga5 -0.00082 0.00102 -0.00107
Ga6 0.00086 -0.00226 -0.00171
Ga7 0.01200 -0.00454 -0.00665
Ga8 -0.00309 0.00056 -0.00252
Ga9 -0.01293 0.00441 -0.00415
Ga10 0.00028 -0.00141 -0.00072
Ga11 -0.00216 -0.00180 -0.00517
Ga12 -0.00222 0.00095 -0.00197
Ga13 0.00280 -0.00016 -0.00008
Ga14 -0.00030 0.00135 -0.00068
Ga15 -0.01634 -0.00972 -0.01112
Ga16 0.01480 -0.02881 -0.04434
Ga17 0.00099 -0.00034 -0.00054
Ga18 0.00018 -0.00241 -0.00155
Ga19 0.00166 -0.00050 0.00024
Ga20 -0.00132 0.00052 -0.00032
Ga21 -0.00047 0.00097 0.00319
Ga22 -0.00502 -0.02906 -0.01141
Ga23 0.00202 -0.00186 -0.00054
Ga24 0.00076 0.00312 0.00068
Ga25 0.00065 -0.00815 -0.00442
Ga26 -0.00107 -0.00094 0.00116
Ga27 -0.00609 -0.00264 -0.00181
Ga28 0.00055 -0.00072 -0.00151
Ga29 -0.00853 0.01281 -0.02551
Ga30 0.00118 0.00190 0.00018
Ga31 -0.00022 -0.00047 -0.00124
Ga32 0.00029 0.00156 0.00028

Co2 moved by 0.01500 0.00000 0.00004
Co1 0.00101 -0.00009 0.00056
Co2 -0.15545 0.00452 -0.00752
Co3 0.00193 0.00129 0.00111
Co4 0.00270 0.00075 -0.00060
Zn1 -0.00011 0.00217 0.00148
Zn2 -0.00092 -0.00161 0.00109
Zn3 -0.00143 0.00079 0.00025
Zn4 0.01627 -0.00700 -0.00896
Zn5 0.00149 0.00286 0.00277
Zn6 -0.00128 -0.00065 0.00122
Zn7 0.00120 -0.00136 0.00072
Zn8 -0.00206 0.00361 -0.00088
Zn9 -0.00083 0.00024 0.00174
Zn10 0.00039 0.00277 0.00177
Zn11 -0.00082 0.00113 0.00211
Zn12 0.00187 -0.00010 -0.00054
Ga1 0.00099 0.00124 -0.00569
Ga2 0.00331 -0.00082 0.00137
Ga3 0.00010 0.00068 -0.00062
Ga4 -0.00019 0.00149 -0.00180
Ga5 0.00308 -0.00098 -0.00055
Ga6 -0.00002 -0.00147 -0.00151
Ga7 0.00154 -0.00099 -0.00074
Ga8 -0.00097 -0.00043 0.00050
Ga9 -0.00148 0.00023 0.00007
Ga10 0.00029 -0.00194 -0.00091
Ga11 0.00250 0.00205 0.00094
Ga12 0.03206 0.01762 0.01404
Ga13 0.02228 0.01075 -0.00981
Ga14 -0.00038 -0.00021 0.00092
Ga15 0.00175 0.00142 0.00130
Ga16 -0.00215 0.00058 -0.00002
Ga17 0.03523 -0.01745 0.01198
Ga18 0.00107 -0.00038 -0.00461
Ga19 0.00223 -0.00047 0.00097
Ga20 0.00027 0.00128 -0.00098
Ga21 0.00050 -0.00123 0.00095
Ga22 -0.00020 -0.00172 -0.00174
Ga23 0.00180 -0.00113 0.00040
Ga24 0.00190 0.00294 -0.00004
Ga25 0.00110 -0.00229 -0.00152
Ga26 0.00106 0.00069 0.00075
Ga27 0.00038 0.00022 -0.00117
Ga28 0.00067 -0.00120 -0.00069
Ga29 0.01092 -0.01194 0.01496
Ga30 0.00436 0.00306 -0.00036
Ga31 0.01064 -0.01211 -0.01633
Ga32 0.00138 0.00319 0.00365

Co2 moved by -0.01500 0.00000 -0.00004
Co1 -0.00170 -0.00088 0.00065
Co2 0.16095 -0.00415 0.00477
Co3 -0.00172 0.00117 0.00183
Co4 -0.00274 -0.00276 -0.00075
Zn1 -0.00263 -0.00040 -0.00391
Zn2 -0.00192 -0.00150 0.00165
Zn3 -0.00041 0.00150 0.00014
Zn4 -0.02136 0.00933 0.01199
Zn5 -0.00115 -0.00026 -0.00058
Zn6 -0.00107 0.00007 0.00203
Zn7 -0.00005 -0.00147 0.00063
Zn8 -0.00190 0.00266 -0.00126
Zn9 -0.00130 -0.00036 0.00079
Zn10 -0.00171 0.00025 -0.00073
Zn11 -0.00127 0.00045 -0.00043
Zn12 0.00263 -0.00001 -0.00071
Ga1 0.00026 -0.00358 0.00401
Ga2 0.00229 -0.00024 0.00021
Ga3 0.00129 0.00125 0.00074
Ga4 0.00071 -0.00130 0.00072
Ga5 -0.00433 0.00302 -0.00132
Ga6 -0.00081 -0.00128 -0.00026
Ga7 0.00104 -0.00134 0.00014
Ga8 -0.00004 -0.00008 -0.00146
Ga9 -0.00225 0.00131 0.00048
Ga10 0.00004 -0.00115 0.00032
Ga11 -0.00200 -0.00200 -0.00237
Ga12 -0.03726 -0.01593 -0.01838
Ga13 -0.02087 -0.01197 0.00982
Ga14 0.00010 0.00011 -0.00009
Ga15 0.00074 0.00143 0.00287
Ga16 -0.00009 0.00178 -0.00001
Ga17 -0.03273 0.01507 -0.01215
Ga18 0.00089 -0.00133 0.00119
Ga19 0.00072 -0.00102 0.00015
Ga20 -0.00055 0.00061 0.00015
Ga21 -0.00049 -0.00042 0.00017
Ga22 -0.00032 -0.00234 -0.00112
Ga23 0.00087 -0.00091 -0.00034
Ga24 0.00051 0.00147 0.00128
Ga25 0.00071 -0.00349 -0.00089
Ga26 0.00012 -0.00014 0.00002
Ga27 -0.00327 -0.00032 -0.00238
Ga28 -0.00236 -0.00286 -0.00010
Ga29 -0.01063 0.01251 -0.01455
Ga30 -0.00190 -0.00088 0.00310
Ga31 -0.01208 0.01171 0.01542
Ga32 -0.00099 -0.00132 -0.00148

Co2 moved by 0.00065 0.01499 -0.00013
Co1 -0.00019 0.00129 -0.00131
Co2 0.00028 -0.16910 -0.00822
Co3 0.00042 0.00223 0.00534
Co4 0.00133 0.00666 -0.00080
Zn1 -0.00027 0.00077 0.00241
Zn2 -0.00117 -0.00078 0.00205
Zn3 -0.00126 0.00051 -0.00023
Zn4 -0.00931 0.00399 0.00241
Zn5 -0.00212 0.00337 0.00114
Zn6 -0.00139 -0.00070 0.00141
Zn7 0.00065 -0.00104 0.00077
Zn8 -0.00192 0.00346 -0.00117
Zn9 -0.00085 0.00099 0.00094
Zn10 -0.00035 0.00365 0.00202
Zn11 -0.00128 0.00152 0.00032
Zn12 0.00214 -0.00081 0.00077
Ga1 0.00379 0.02821 -0.01207
Ga2 0.00289 -0.00027 0.00140
Ga3 0.00052 0.00079 -0.00020
Ga4 -0.00004 0.00192 -0.00050
Ga5 0.00003 0.00127 -0.00048
Ga6 -0.00038 -0.00158 -0.00039
Ga7 0.00089 -0.00066 0.00028
Ga8 -0.00111 -0.00069 0.00021
Ga9 -0.00181 0.00045 -0.00020
Ga10 0.00081 -0.00121 0.00006
Ga11 0.00271 0.00126 0.00008
Ga12 0.01678 0.01473 0.00605
Ga13 0.01134 0.00767 -0.00348
Ga14 -0.00046 -0.00125 0.00189
Ga15 0.00064 -0.00018 0.00109
Ga16 -0.00213 -0.00072 -0.00092
Ga17 -0.00920 0.00564 -0.00287
Ga18 -0.00059 -0.00020 -0.00417
Ga19 0.00140 -0.00066 0.00033
Ga20 0.00002 0.00065 -0.00196
Ga21 -0.00011 -0.00071 0.00104
Ga22 0.00013 -0.00091 -0.00111
Ga23 0.00174 -0.00090 -0.00033
Ga24 0.00179 0.00306 -0.00100
Ga25 0.00096 -0.00292 -0.00089
Ga26 0.00048 -0.00036 0.00123
Ga27 0.00104 0.00084 0.00172
Ga28 0.00135 -0.00035 -0.00221
Ga29 -0.01251 0.02498 -0.02939
Ga30 0.00371 0.00344 0.00133
Ga31 -0.01109 0.02602 0.02553
Ga32 0.00169 0.03658 0.01206

Co2 moved by -0.00065 -0.01499 0.00013
Co1 -0.00058 -0.00235 0.00249
Co2 0.00536 0.16843 0.00582
Co3 -0.00012 0.00028 -0.00247
Co4 -0.00139 -0.00866 -0.00055
Zn1 -0.00243 0.00096 -0.00474
Zn2 -0.00166 -0.00238 0.00071
Zn3 -0.00058 0.00178 0.00064
Zn4 0.00522 -0.00234 -0.00001
Zn5 0.00248 -0.00078 0.00104
Zn6 -0.00095 0.00011 0.00185
Zn7 0.00051 -0.00180 0.00055
Zn8 -0.00204 0.00283 -0.00096
Zn9 -0.00128 -0.00112 0.00161
Zn10 -0.00093 -0.00061 -0.00091
Zn11 -0.00081 0.00004 0.00134
Zn12 0.00233 0.00078 -0.00198
Ga1 -0.00291 -0.03280 0.01157
Ga2 0.00271 -0.00078 0.00020
Ga3 0.00085 0.00115 0.00029
Ga4 0.00053 -0.00179 -0.00054
Ga5 -0.00131 0.00078 -0.00148
Ga6 -0.00047 -0.00119 -0.00136
Ga7 0.00168 -0.00166 -0.00091
Ga8 0.00008 0.00017 -0.00114
Ga9 -0.00191 0.00110 0.00075
Ga10 -0.00045 -0.00191 -0.00065
Ga11 -0.00219 -0.00127 -0.00147
Ga12 -0.02056 -0.01194 -0.00988
Ga13 -0.01067 -0.00948 0.00374
Ga14 0.00018 0.00114 -0.00109
Ga15 0.00182 0.00306 0.00305
Ga16 -0.00010 0.00312 0.00087
Ga17 0.01001 -0.00702 0.00182
Ga18 0.00254 -0.00153 0.00078
Ga19 0.00154 -0.00084 0.00078
Ga20 -0.00024 0.00118 0.00118
Ga21 0.00010 -0.00098 0.00009
Ga22 -0.00065 -0.00315 -0.00175
Ga23 0.00093 -0.00113 0.00039
Ga24 0.00066 0.00137 0.00223
Ga25 0.00085 -0.00287 -0.00153
Ga26 0.00072 0.00087 -0.00047
Ga27 -0.00386 -0.00086 -0.00526
Ga28 -0.00312 -0.00374 0.00139
Ga29 0.01234 -0.02383 0.02885
Ga30 -0.00125 -0.00121 0.00147
Ga31 0.01017 -0.02702 -0.02741
Ga32 -0.00117 -0.03215 -0.00891

Co2 moved by 0.00145 0.00513 0.01402
Co1 -0.00037 -0.00152 0.00451
Co2 -0.01664 -0.06512 -0.16720
Co3 0.00124 0.00322 0.00802
Co4 0.00071 0.00159 -0.00142
Zn1 -0.00250 0.00231 0.02495
Zn2 -0.00108 -0.00118 0.00199
Zn3 -0.00088 0.00085 -0.00088
Zn4 -0.01012 0.00260 0.00549
Zn5 -0.00060 0.00185 0.00143
Zn6 -0.00130 -0.00070 0.00169
Zn7 0.00020 -0.00100 0.00153
Zn8 -0.00207 0.00343 -0.00096
Zn9 -0.00061 0.00120 0.00181
Zn10 -0.00068 0.00499 0.00330
Zn11 -0.00152 0.00198 0.00083
Zn12 0.00219 -0.00105 0.00044
Ga1 -0.00208 -0.00225 0.00396
Ga2 0.00266 -0.00057 0.00187
Ga3 0.00066 0.00149 0.00112
Ga4 0.00012 -0.00018 0.00008
Ga5 0.00192 -0.00026 0.00261
Ga6 -0.00096 -0.00166 -0.00171
Ga7 0.00149 -0.00115 -0.00035
Ga8 -0.00005 0.00054 -0.00061
Ga9 -0.00255 0.00025 0.00019
Ga10 0.00054 -0.00060 -0.00145
Ga11 -0.00226 -0.00129 0.00012
Ga12 0.01410 0.01141 0.01103
Ga13 0.00316 0.00168 0.00479
Ga14 -0.00008 -0.00112 0.00193
Ga15 0.00202 0.00170 0.00212
Ga16 -0.00203 0.00145 0.00052
Ga17 0.01078 -0.00379 0.00620
Ga18 0.00072 -0.00083 -0.00235
Ga19 0.00211 -0.00023 0.00117
Ga20 -0.00056 0.00202 -0.00016
Ga21 0.00020 -0.00192 0.00111
Ga22 -0.00068 -0.00252 -0.00084
Ga23 0.00265 -0.00038 -0.00059
Ga24 0.00211 0.00166 -0.00164
Ga25 0.00111 -0.00238 -0.00169
Ga26 -0.00041 -0.00096 0.00189
Ga27 -0.00064 -0.00010 -0.00078
Ga28 0.00052 -0.00045 -0.00098
Ga29 0.00999 -0.01554 0.02778
Ga30 0.00548 0.00406 0.00179
Ga31 -0.01771 0.03320 0.04699
Ga32 0.00171 0.02525 0.01036

Co2 moved by -0.00145 -0.00513 -0.01402
Co1 -0.00040 0.00055 -0.00326
Co2 0.02150 0.06525 0.16614
Co3 -0.00096 -0.00083 -0.00516
Co4 -0.00076 -0.00359 0.00007
Zn1 -0.00012 -0.00034 -0.02509
Zn2 -0.00174 -0.00193 0.00077
Zn3 -0.00095 0.00144 0.00129
Zn4 0.00586 -0.00083 -0.00302
Zn5 0.00095 0.00080 0.00072
Zn6 -0.00104 0.00013 0.00157
Zn7 0.00097 -0.00183 -0.00020
Zn8 -0.00188 0.00288 -0.00117
Zn9 -0.00152 -0.00134 0.00072
Zn10 -0.00060 -0.00189 -0.00218
Zn11 -0.00057 -0.00044 0.00079
Zn12 0.00229 0.00095 -0.00168
Ga1 0.00327 -0.00011 -0.00566
Ga2 0.00294 -0.00046 -0.00027
Ga3 0.00075 0.00044 -0.00096
Ga4 0.00040 0.00035 -0.00112
Ga5 -0.00311 0.00226 -0.00451
Ga6 0.00012 -0.00111 -0.00007
Ga7 0.00108 -0.00117 -0.00027
Ga8 -0.00097 -0.00105 -0.00033
Ga9 -0.00118 0.00131 0.00036
Ga10 -0.00019 -0.00250 0.00089
Ga11 0.00273 0.00130 -0.00152
Ga12 -0.01759 -0.00859 -0.01469
Ga13 -0.00316 -0.00387 -0.00429
Ga14 -0.00021 0.00104 -0.00112
Ga15 0.00046 0.00116 0.00203
Ga16 -0.00019 0.00089 -0.00056
Ga17 -0.01005 0.00234 -0.00737
Ga18 0.00122 -0.00090 -0.00108
Ga19 0.00080 -0.00128 -0.00004
Ga20 0.00032 -0.00012 -0.00066
Ga21 -0.00020 0.00023 0.00000
Ga22 0.00015 -0.00154 -0.00203
Ga23 0.00003 -0.00164 0.00066
Ga24 0.00030 0.00274 0.00290
Ga25 0.00066 -0.00341 -0.00076
Ga26 0.00160 0.00151 -0.00113
Ga27 -0.00222 -0.00002 -0.00278
Ga28 -0.00224 -0.00357 0.00019
Ga29 -0.01001 0.01659 -0.02809
Ga30 -0.00306 -0.00187 0.00094
Ga31 0.01777 -0.03595 -0.05120
Ga32 -0.00125 -0.02201 -0.00782

Co3 moved by 0.01500 0.00000 0.00004
Co1 0.00221 0.00087 0.00043
Co2 0.00442 0.00000 -0.00053
Co3 -0.16583 0.00990 -0.01042
Co4 0.00106 -0.00146 0.00025
Zn1 -0.00085 0.00112 -0.00056
Zn2 -0.00171 -0.00144 0.00151
Zn3 0.00047 0.00259 -0.00219
Zn4 -0.00158 0.00068 0.00201
Zn5 0.00041 0.00149 0.00094
Zn6 -0.00099 -0.00021 0.00165
Zn7 -0.00024 -0.00182 -0.00047
Zn8 -0.00152 0.00279 -0.00108
Zn9 -0.00102 0.00116 -0.00120
Zn10 -0.00048 0.00134 -0.00056
Zn11 0.02795 -0.01414 0.00872
Zn12 0.00267 -0.00058 -0.00061
Ga1 0.00090 -0.00096 -0.00025
Ga2 0.00267 -0.00105 0.00034
Ga3 0.00213 0.00130 0.00073
Ga4 0.00096 0.00056 -0.00087
Ga5 0.00054 0.00194 -0.00099
Ga6 0.00081 0.00489 0.00412
Ga7 0.00169 -0.00137 -0.00084
Ga8 -0.00058 -0.00022 -0.00020
Ga9 -0.00192 0.00090 0.00044
Ga10 0.00092 0.00017 0.00021
Ga11 0.00148 0.00089 -0.00057
Ga12 0.00138 0.00352 -0.00284
Ga13 0.00041 -0.00085 0.00044
Ga14 0.01036 -0.01188 0.01499
Ga15 0.00277 0.00112 0.00286
Ga16 -0.00199 0.00071 0.00003
Ga17 0.00032 -0.00057 0.00010
Ga18 0.00071 -0.00122 -0.00155
Ga19 0.00574 -0.00113 0.00570
Ga20 0.00032 0.00107 -0.00151
Ga21 -0.00008 -0.00093 0.00157
Ga22 0.00092 0.00033 0.00012
Ga23 0.03438 -0.01368 -0.01443
Ga24 0.00553 -0.00064 0.00236
Ga25 0.00079 -0.00197 -0.00171
Ga26 0.01952 0.00838 -0.00975
Ga27 -0.00053 0.00062 -0.00239
Ga28 0.00143 -0.00065 0.00235
Ga29 -0.00037 0.00003 0.00095
Ga30 0.03487 0.02169 0.01951
Ga31 0.00880 -0.01353 -0.01748
Ga32 0.00017 0.00024 0.00068

Co3 moved by -0.01500 0.00000 -0.00004
Co1 -0.00293 -0.00190 0.00088
Co2 0.00079 -0.00042 -0.00239
Co3 0.16499 -0.00827 0.01311
Co4 -0.00114 -0.00062 -0.00153
Zn1 -0.00187 0.00067 -0.00180
Zn2 -0.00112 -0.00167 0.00123
Zn3 -0.00232 -0.00038 0.00255
Zn4 -0.00237 0.00095 0.00034
Zn5 -0.00005 0.00116 0.00119
Zn6 -0.00137 -0.00037 0.00158
Zn7 0.00141 -0.00099 0.00176
Zn8 -0.00244 0.00346 -0.00105
Zn9 -0.00114 -0.00136 0.00376
Zn10 -0.00083 0.00169 0.00158
Zn11 -0.03162 0.01677 -0.00768
Zn12 0.00179 0.00046 -0.00064
Ga1 0.00027 -0.00146 -0.00142
Ga2 0.00292 -0.00002 0.00122
Ga3 -0.00071 0.00061 -0.00068
Ga4 -0.00041 -0.00042 -0.00015
Ga5 -0.00178 0.00015 -0.00092
Ga6 -0.00151 -0.00756 -0.00584
Ga7 0.00092 -0.00096 0.00024
Ga8 -0.00044 -0.00030 -0.00076
Ga9 -0.00186 0.00060 0.00011
Ga10 -0.00055 -0.00329 -0.00084
Ga11 -0.00104 -0.00086 -0.00078
Ga12 -0.00432 -0.00037 -0.00065
Ga13 -0.00030 -0.00126 0.00001
Ga14 -0.01069 0.01170 -0.01411
Ga15 -0.00024 0.00170 0.00132
Ga16 -0.00024 0.00171 -0.00004
Ga17 0.00028 -0.00076 -0.00127
Ga18 0.00122 -0.00055 -0.00186
Ga19 -0.00271 -0.00036 -0.00454
Ga20 -0.00055 0.00085 0.00068
Ga21 0.00008 -0.00071 -0.00044
Ga22 -0.00145 -0.00438 -0.00303
Ga23 -0.02973 0.01068 0.01352
Ga24 -0.00311 0.00511 -0.00123
Ga25 0.00103 -0.00383 -0.00066
Ga26 -0.01959 -0.00860 0.01107
Ga27 -0.00231 -0.00075 -0.00116
Ga28 -0.00321 -0.00337 -0.00306
Ga29 0.00073 0.00034 -0.00035
Ga30 -0.03049 -0.01801 -0.01583
Ga31 -0.01022 0.01348 0.01697
Ga32 0.00026 0.00171 0.00159

Co3 moved by 0.00065 0.01499 -0.00013
Co1 0.00137 0.00802 0.00050
Co2 0.00270 0.00072 0.00035
Co3 0.00200 -0.18533 -0.00262
Co4 -0.00044 0.00076 -0.00377
Zn1 -0.00158 0.00143 -0.00149
Zn2 -0.00194 -0.00203 0.00123
Zn3 -0.00208 0.00217 -0.00077
Zn4 -0.00169 0.00062 0.00126
Zn5 0.00043 0.00235 0.00194
Zn6 -0.00081 0.00030 0.00201
Zn7 0.00059 -0.00112 0.00030
Zn8 -0.00211 0.00478 -0.00211
Zn9 0.00155 0.02658 -0.00880
Zn10 -0.00012 0.00179 0.00120
Zn11 -0.01058 0.00650 -0.00208
Zn12 0.00229 -0.00017 -0.00119
Ga1 0.00090 0.00019 -0.00085
Ga2 0.00270 -0.00089 0.00063
Ga3 0.00057 0.00171 -0.00033
Ga4 0.00045 -0.00014 -0.00030
Ga5 0.00007 0.00197 -0.00199
Ga6 0.00410 0.03972 0.01436
Ga7 0.00106 -0.00091 -0.00069
Ga8 -0.00052 0.00032 -0.00041
Ga9 -0.00200 0.00108 0.00272
Ga10 0.00049 0.00143 0.00097
Ga11 0.00258 0.00195 -0.00263
Ga12 0.00073 0.00347 -0.00222
Ga13 0.00001 -0.00193 0.00057
Ga14 -0.01283 0.02827 -0.03169
Ga15 0.00333 0.00193 0.00493
Ga16 -0.00149 -0.00055 -0.00128
Ga17 0.00000 -0.00011 -0.00193
Ga18 0.00064 -0.00173 -0.00195
Ga19 0.00196 0.00106 -0.00002
Ga20 -0.00090 0.00140 -0.00005
Ga21 -0.00060 -0.00177 0.00069
Ga22 -0.00213 0.00176 -0.00077
Ga23 -0.00784 0.00539 0.00138
Ga24 0.00147 0.00249 -0.00004
Ga25 0.00002 -0.00152 -0.00181
Ga26 0.01008 0.00665 -0.00355
Ga27 -0.00192 -0.00132 -0.00268
Ga28 0.00141 -0.00070 0.00060
Ga29 -0.00041 -0.00099 0.00140
Ga30 0.02145 0.01726 0.00963
Ga31 -0.01307 0.02620 0.02928
Ga32 0.00013 0.00094 0.00207

Co3 moved by -0.00065 -0.01499 0.00013
Co1 -0.00206 -0.00905 0.00080
Co2 0.00243 -0.00121 -0.00322
Co3 -0.00183 0.18855 0.00476
Co4 0.00042 -0.00277 0.00255
Zn1 -0.00113 0.00035 -0.00085
Zn2 -0.00089 -0.00111 0.00150
Zn3 0.00022 0.00007 0.00112
Zn4 -0.00226 0.00102 0.00108
Zn5 -0.00008 0.00030 0.00017
Zn6 -0.00154 -0.00089 0.00122
Zn7 0.00058 -0.00171 0.00102
Zn8 -0.00186 0.00151 -0.00003
Zn9 -0.00351 -0.02480 0.01047
Zn10 -0.00120 0.00124 -0.00019
Zn11 0.00827 -0.00488 0.00366
Zn12 0.00217 0.00003 -0.00007
Ga1 0.00029 -0.00259 -0.00081
Ga2 0.00289 -0.00018 0.00091
Ga3 0.00083 0.00025 0.00043
Ga4 0.00010 0.00029 -0.00072
Ga5 -0.00135 0.00009 0.00005
Ga6 -0.00536 -0.04539 -0.01735
Ga7 0.00151 -0.00137 0.00002
Ga8 -0.00048 -0.00081 -0.00053
Ga9 -0.00175 0.00032 -0.00221
Ga10 -0.00018 -0.00455 -0.00167
Ga11 -0.00209 -0.00187 0.00130
Ga12 -0.00365 -0.00035 -0.00132
Ga13 0.00008 -0.00018 -0.00010
Ga14 0.01304 -0.02916 0.03379
Ga15 -0.00086 0.00081 -0.00075
Ga16 -0.00074 0.00293 0.00129
Ga17 0.00057 -0.00118 0.00078
Ga18 0.00129 -0.00007 -0.00149
Ga19 0.00097 -0.00253 0.00112
Ga20 0.00067 0.00049 -0.00074
Ga21 0.00060 0.00013 0.00043
Ga22 0.00163 -0.00577 -0.00217
Ga23 0.01063 -0.00743 -0.00135
Ga24 0.00099 0.00194 0.00129
Ga25 0.00183 -0.00424 -0.00061
Ga26 -0.00932 -0.00636 0.00450
Ga27 -0.00090 0.00117 -0.00084
Ga28 -0.00318 -0.00329 -0.00134
Ga29 0.00077 0.00139 -0.00077
Ga30 -0.01801 -0.01455 -0.00641
Ga31 0.01114 -0.02562 -0.02890
Ga32 0.00032 0.00102 0.00017

Co3 moved by 0.00145 0.00513 0.01402
Co1 0.00037 0.00242 -0.00013
Co2 0.00240 0.00391 0.00457
Co3 -0.02322 -0.06649 -0.16918
Co4 0.00067 -0.00342 0.00329
Zn1 -0.00073 0.00140 -0.00079
Zn2 -0.00179 -0.00197 0.00069
Zn3 -0.00079 0.00136 0.00037
Zn4 -0.00102 0.00116 0.00102
Zn5 0.00016 0.00060 0.00202
Zn6 -0.00139 -0.00047 0.00165
Zn7 0.00078 -0.00082 0.00111
Zn8 -0.00176 0.00305 -0.00018
Zn9 -0.00253 -0.00072 0.00113
Zn10 -0.00137 0.00299 -0.00211
Zn11 0.00670 -0.00241 0.00173
Zn12 0.00176 -0.00050 -0.00067
Ga1 0.00170 0.00057 -0.00123
Ga2 0.00273 -0.00054 0.00116
Ga3 0.00006 0.00153 0.00098
Ga4 0.00035 -0.00025 -0.00041
Ga5 -0.00037 0.00056 -0.00225
Ga6 0.00444 0.02902 0.01248
Ga7 0.00046 -0.00051 0.00016
Ga8 -0.00012 -0.00055 0.00012
Ga9 -0.00162 0.00001 0.00164
Ga10 -0.00016 0.00301 0.00202
Ga11 0.00189 0.00120 -0.00183
Ga12 0.00360 0.00385 -0.00166
Ga13 -0.00118 -0.00228 0.00156
Ga14 0.01133 -0.01818 0.03584
Ga15 0.00154 0.00087 0.00289
Ga16 -0.00177 0.00168 0.00066
Ga17 -0.00125 -0.00048 -0.00263
Ga18 0.00098 -0.00086 -0.00259
Ga19 0.00249 -0.00183 0.03214
Ga20 0.00069 0.00106 -0.00104
Ga21 0.00032 -0.00093 0.00051
Ga22 -0.00136 -0.00122 -0.00052
Ga23 -0.00842 0.00288 0.00777
Ga24 0.00315 0.00123 0.00347
Ga25 0.00102 -0.00250 -0.00099
Ga26 0.00262 0.00138 0.00504
Ga27 -0.00062 0.00073 -0.00138
Ga28 -0.00393 -0.00314 -0.00017
Ga29 0.00058 -0.00121 0.00153
Ga30 0.01990 0.01297 0.01529
Ga31 -0.01735 0.03111 0.04681
Ga32 0.00009 0.00073 0.00013

Co3 moved by -0.00145 -0.00513 -0.01402
Co1 -0.00109 -0.00348 0.00143
Co2 0.00272 -0.00424 -0.00737
Co3 0.02361 0.06887 0.17112
Co4 -0.00066 0.00129 -0.00457
Zn1 -0.00196 0.00040 -0.00156
Zn2 -0.00106 -0.00119 0.00204
Zn3 -0.00105 0.00090 0.00002
Zn4 -0.00292 0.00047 0.00131
Zn5 0.00019 0.00206 0.00008
Zn6 -0.00097 -0.00014 0.00157
Zn7 0.00037 -0.00200 0.00016
Zn8 -0.00221 0.00321 -0.00196
Zn9 0.00039 0.00050 0.00146
Zn10 0.00007 0.00002 0.00313
Zn11 -0.00876 0.00402 0.00000
Zn12 0.00271 0.00035 -0.00059
Ga1 -0.00050 -0.00298 -0.00043
Ga2 0.00286 -0.00054 0.00040
Ga3 0.00134 0.00040 -0.00089
Ga4 0.00024 0.00042 -0.00059
Ga5 -0.00089 0.00149 0.00024
Ga6 -0.00545 -0.03335 -0.01463
Ga7 0.00212 -0.00182 -0.00079
Ga8 -0.00090 0.00007 -0.00108
Ga9 -0.00213 0.00149 -0.00109
Ga10 0.00048 -0.00623 -0.00276
Ga11 -0.00141 -0.00117 0.00048
Ga12 -0.00649 -0.00072 -0.00181
Ga13 0.00127 0.00015 -0.00109
Ga14 -0.01119 0.01717 -0.03381
Ga15 0.00096 0.00200 0.00129
Ga16 -0.00046 0.00074 -0.00066
Ga17 0.00186 -0.00082 0.00150
Ga18 0.00096 -0.00093 -0.00085
Ga19 0.00013 0.00058 -0.03362
Ga20 -0.00092 0.00085 0.00023
Ga21 -0.00030 -0.00072 0.00062
Ga22 0.00084 -0.00285 -0.00238
Ga23 0.01140 -0.00502 -0.00783
Ga24 -0.00077 0.00325 -0.00227
Ga25 0.00080 -0.00329 -0.00141
Ga26 -0.00132 -0.00080 -0.00427
Ga27 -0.00220 -0.00086 -0.00216
Ga28 0.00217 -0.00085 -0.00055
Ga29 -0.00021 0.00156 -0.00090
Ga30 -0.01671 -0.01027 -0.01225
Ga31 0.01470 -0.02927 -0.04503
Ga32 0.00035 0.00122 0.00212

Co4 moved by 0.01500 0.00000 0.00004
Co1 0.00156 0.00017 0.00155
Co2 0.00530 0.00099 -0.00146
Co3 0.00123 0.00082 0.00224
Co4 -0.16778 0.01111 -0.01305
Zn1 -0.00115 0.00086 -0.00143
Zn2 -0.00079 -0.00162 0.00144
Zn3 -0.00052 0.00147 0.00088
Zn4 -0.00173 0.00082 0.00080
Zn5 -0.00197 0.00448 0.00432
Zn6 0.00067 0.00078 0.00643
Zn7 0.00083 -0.00159 0.00030
Zn8 -0.00193 0.00267 -0.00171
Zn9 -0.00112 -0.00016 0.00105
Zn10 -0.00089 0.00272 -0.00022
Zn11 -0.00069 0.00035 0.00089
Zn12 0.03506 -0.01584 0.01064
Ga1 0.00178 0.00104 -0.00373
Ga2 0.00347 -0.00042 0.00103
Ga3 0.00104 0.00142 0.00008
Ga4 0.00057 0.00115 0.00144
Ga5 -0.00075 0.00073 -0.00066
Ga6 -0.00026 -0.00118 -0.00115
Ga7 0.00178 -0.00148 0.00037
Ga8 0.00020 0.00015 -0.00101
Ga9 -0.00188 0.00121 0.00115
Ga10 0.00047 -0.00111 -0.00063
Ga11 0.00072 0.00029 -0.00026
Ga12 -0.00002 0.00231 -0.00175
Ga13 0.00183 -0.00037 0.00016
Ga14 0.01072 -0.01313 0.01637
Ga15 0.00447 0.00370 0.00066
Ga16 0.01123 -0.01398 -0.01983
Ga17 -0.00007 -0.00073 -0.00042
Ga18 0.00313 0.00007 -0.00467
Ga19 0.00164 -0.00059 0.00070
Ga20 0.02895 -0.01171 -0.01345
Ga21 0.00412 -0.00320 0.00231
Ga22 -0.00016 -0.00237 -0.00199
Ga23 0.00154 -0.00109 -0.00071
Ga24 0.00101 0.00227 0.00160
Ga25 0.00107 -0.00345 -0.00142
Ga26 0.00355 0.00161 0.00253
Ga27 0.03481 0.02054 0.01630
Ga28 0.01792 0.00732 -0.00982
Ga29 -0.00037 -0.00025 0.00091
Ga30 0.00178 0.00148 0.00068
Ga31 -0.00143 -0.00053 -0.00059
Ga32 0.00105 0.00226 0.00314

Co4 moved by -0.01500 0.00000 -0.00004
Co1 -0.00231 -0.00129 -0.00032
Co2 -0.00014 -0.00149 -0.00156
Co3 -0.00097 0.00178 0.00067
Co4 0.16874 -0.01206 0.01193
Zn1 -0.00157 0.00092 -0.00090
Zn2 -0.00208 -0.00148 0.00134
Zn3 -0.00132 0.00082 -0.00048
Zn4 -0.00225 0.00080 0.00155
Zn5 0.00225 -0.00196 -0.00223
Zn6 -0.00310 -0.00137 -0.00324
Zn7 0.00035 -0.00123 0.00100
Zn8 -0.00200 0.00358 -0.00041
Zn9 -0.00100 0.00005 0.00148
Zn10 -0.00044 0.00031 0.00123
Zn11 -0.00139 0.00123 0.00076
Zn12 -0.02883 0.01470 -0.01108
Ga1 -0.00062 -0.00339 0.00207
Ga2 0.00212 -0.00065 0.00057
Ga3 0.00032 0.00054 0.00002
Ga4 -0.00004 -0.00099 -0.00249
Ga5 -0.00052 0.00134 -0.00125
Ga6 -0.00057 -0.00160 -0.00061
Ga7 0.00079 -0.00086 -0.00097
Ga8 -0.00125 -0.00067 0.00005
Ga9 -0.00187 0.00034 -0.00056
Ga10 -0.00012 -0.00199 0.00001
Ga11 -0.00023 -0.00027 -0.00110
Ga12 -0.00298 0.00084 -0.00183
Ga13 -0.00169 -0.00178 0.00028
Ga14 -0.01093 0.01311 -0.01558
Ga15 -0.00199 -0.00088 0.00341
Ga16 -0.01341 0.01610 0.01948
Ga17 0.00067 -0.00058 -0.00070
Ga18 -0.00118 -0.00177 0.00120
Ga19 0.00131 -0.00091 0.00041
Ga20 -0.03090 0.01463 0.01356
Ga21 -0.00412 0.00151 -0.00113
Ga22 -0.00036 -0.00166 -0.00090
Ga23 0.00115 -0.00093 0.00077
Ga24 0.00144 0.00214 -0.00037
Ga25 0.00071 -0.00234 -0.00093
Ga26 -0.00234 -0.00103 -0.00182
Ga27 -0.03985 -0.02228 -0.02069
Ga28 -0.01840 -0.01050 0.00861
Ga29 0.00073 0.00065 -0.00032
Ga30 0.00070 0.00072 0.00214
Ga31 0.00008 0.00018 -0.00020
Ga32 -0.00062 -0.00034 -0.00084

Co4 moved by 0.00065 0.01499 -0.00013
Co1 0.00005 0.00027 0.00373
Co2 0.00444 0.00738 -0.00168
Co3 -0.00028 0.00302 -0.00170
Co4 0.00453 -0.18835 -0.00287
Zn1 -0.00147 0.00046 -0.00122
Zn2 -0.00165 -0.00135 0.00113
Zn3 -0.00083 0.00218 0.00018
Zn4 -0.00189 -0.00006 0.00048
Zn5 0.00221 0.03828 0.01321
Zn6 -0.00025 -0.00016 0.00352
Zn7 0.00051 -0.00047 0.00089
Zn8 -0.00209 0.00343 -0.00112
Zn9 -0.00124 -0.00063 0.00079
Zn10 -0.00113 0.00303 0.00014
Zn11 -0.00096 0.00057 0.00046
Zn12 -0.00771 0.00392 -0.00384
Ga1 -0.00016 -0.00001 -0.00201
Ga2 0.00272 -0.00032 0.00072
Ga3 0.00058 0.00156 -0.00002
Ga4 0.00037 0.00292 0.00182
Ga5 -0.00070 0.00218 -0.00139
Ga6 -0.00023 -0.00042 -0.00011
Ga7 0.00165 -0.00113 -0.00046
Ga8 0.00027 0.00089 -0.00141
Ga9 -0.00218 0.00153 -0.00055
Ga10 0.00016 -0.00170 -0.00020
Ga11 0.00024 -0.00059 0.00002
Ga12 0.00079 0.00352 0.00060
Ga13 0.00278 0.00119 -0.00264
Ga14 -0.01439 0.03159 -0.03494
Ga15 0.00400 0.00355 0.00185
Ga16 -0.01364 0.02835 0.02935
Ga17 -0.00024 0.00010 0.00176
Ga18 0.00343 0.02923 -0.01375
Ga19 0.00140 -0.00036 0.00073
Ga20 -0.00893 0.00778 0.00160
Ga21 0.00048 -0.00060 0.00045
Ga22 -0.00060 -0.00233 -0.00060
Ga23 0.00085 -0.00077 0.00065
Ga24 0.00130 0.00136 0.00094
Ga25 0.00120 -0.00273 -0.00055
Ga26 0.00292 0.00161 0.00109
Ga27 0.01967 0.01586 0.00724
Ga28 0.00755 0.00576 -0.00413
Ga29 -0.00056 -0.00094 0.00141
Ga30 0.00071 -0.00037 0.00054
Ga31 -0.00124 -0.00206 -0.00192
Ga32 -0.00242 0.00382 0.00181

Co4 moved by -0.00065 -0.01499 0.00013
Co1 -0.00072 -0.00132 -0.00255
Co2 0.00070 -0.00789 -0.00132
Co3 0.00046 -0.00051 0.00456
Co4 -0.00407 0.18597 0.00251
Zn1 -0.00124 0.00133 -0.00111
Zn2 -0.00121 -0.00175 0.00161
Zn3 -0.00101 0.00010 0.00022
Zn4 -0.00205 0.00161 0.00191
Zn5 -0.00158 -0.03313 -0.01009
Zn6 -0.00209 -0.00044 -0.00030
Zn7 0.00069 -0.00240 0.00045
Zn8 -0.00186 0.00283 -0.00102
Zn9 -0.00088 0.00053 0.00176
Zn10 -0.00022 -0.00003 0.00090
Zn11 -0.00111 0.00101 0.00119
Zn12 0.01236 -0.00404 0.00264
Ga1 0.00133 -0.00236 0.00040
Ga2 0.00286 -0.00076 0.00087
Ga3 0.00077 0.00044 0.00013
Ga4 0.00017 -0.00276 -0.00284
Ga5 -0.00057 -0.00012 -0.00053
Ga6 -0.00060 -0.00236 -0.00164
Ga7 0.00094 -0.00121 -0.00014
Ga8 -0.00127 -0.00140 0.00046
Ga9 -0.00156 0.00000 0.00112
Ga10 0.00019 -0.00140 -0.00043
Ga11 0.00025 0.00057 -0.00141
Ga12 -0.00373 -0.00033 -0.00419
Ga13 -0.00270 -0.00343 0.00304
Ga14 0.01350 -0.03071 0.03432
Ga15 -0.00152 -0.00068 0.00230
Ga16 0.01199 -0.02668 -0.03048
Ga17 0.00080 -0.00131 -0.00285
Ga18 -0.00165 -0.03330 0.01153
Ga19 0.00155 -0.00112 0.00039
Ga20 0.00850 -0.00579 -0.00236
Ga21 -0.00048 -0.00105 0.00065
Ga22 0.00006 -0.00172 -0.00227
Ga23 0.00183 -0.00123 -0.00060
Ga24 0.00114 0.00306 0.00031
Ga25 0.00060 -0.00308 -0.00181
Ga26 -0.00171 -0.00108 -0.00035
Ga27 -0.02353 -0.01642 -0.01115
Ga28 -0.00876 -0.00940 0.00318
Ga29 0.00093 0.00132 -0.00086
Ga30 0.00174 0.00261 0.00225
Ga31 -0.00010 0.00175 0.00110
Ga32 0.00287 -0.00192 0.00051

Co4 moved by 0.00145 0.00513 0.01402
Co1 0.00010 0.00252 0.00731
Co2 0.00353 0.00236 -0.00226
Co3 0.00087 -0.00108 0.00540
Co4 -0.02368 -0.06753 -0.18140
Zn1 -0.00148 0.00055 -0.00102
Zn2 -0.00225 -0.00170 0.00211
Zn3 -0.00028 0.00221 0.00068
Zn4 -0.00238 0.00153 0.00158
Zn5 0.00227 0.02664 0.00967
Zn6 0.00118 0.00138 0.03225
Zn7 0.00096 -0.00188 0.00147
Zn8 -0.00173 0.00344 -0.00059
Zn9 -0.00082 -0.00030 0.00043
Zn10 -0.00074 0.00148 0.00119
Zn11 -0.00168 0.00037 0.00089
Zn12 0.01140 -0.00396 0.00222
Ga1 0.00138 -0.00061 -0.00081
Ga2 0.00356 -0.00008 0.00146
Ga3 0.00081 0.00118 0.00001
Ga4 -0.00013 0.00375 0.00276
Ga5 -0.00071 0.00064 -0.00067
Ga6 -0.00079 -0.00238 -0.00037
Ga7 0.00220 -0.00064 -0.00095
Ga8 -0.00026 -0.00056 -0.00128
Ga9 -0.00268 0.00167 -0.00094
Ga10 -0.00012 -0.00153 -0.00088
Ga11 -0.00064 -0.00105 0.00093
Ga12 -0.00093 0.00242 -0.00110
Ga13 0.00155 0.00055 -0.00087
Ga14 0.01135 -0.01836 0.03521
Ga15 0.00611 0.00449 0.00261
Ga16 -0.01905 0.03407 0.04915
Ga17 0.00033 -0.00098 0.00075
Ga18 -0.00048 -0.00110 0.00260
Ga19 0.00119 -0.00103 0.00100
Ga20 -0.01048 0.00526 0.00809
Ga21 0.00205 -0.00144 0.00408
Ga22 -0.00050 -0.00261 -0.00198
Ga23 0.00212 -0.00076 -0.00026
Ga24 0.00150 0.00222 0.00114
Ga25 0.00123 -0.00186 -0.00248
Ga26 -0.00201 -0.00082 0.00076
Ga27 0.01691 0.01152 0.01212
Ga28 0.00094 -0.00075 0.00505
Ga29 0.00028 -0.00095 0.00168
Ga30 0.00215 0.00161 0.00172
Ga31 -0.00147 0.00051 -0.00004
Ga32 -0.00066 0.00160 0.00158

Co4 moved by -0.00145 -0.00513 -0.01402
Co1 -0.00076 -0.00373 -0.00616
Co2 0.00166 -0.00281 -0.00072
Co3 -0.00069 0.00370 -0.00246
Co4 0.02325 0.06586 0.18156
Zn1 -0.00124 0.00123 -0.00131
Zn2 -0.00061 -0.00139 0.00066
Zn3 -0.00158 0.00005 -0.00029
Zn4 -0.00157 0.00008 0.00078
Zn5 -0.00180 -0.02274 -0.00728
Zn6 -0.00317 -0.00188 -0.02653
Zn7 0.00023 -0.00096 -0.00014
Zn8 -0.00220 0.00281 -0.00152
Zn9 -0.00130 0.00019 0.00212
Zn10 -0.00060 0.00155 -0.00016
Zn11 -0.00040 0.00122 0.00077
Zn12 -0.00688 0.00376 -0.00354
Ga1 -0.00021 -0.00177 -0.00085
Ga2 0.00201 -0.00101 0.00016
Ga3 0.00055 0.00084 0.00009
Ga4 0.00066 -0.00354 -0.00376
Ga5 -0.00055 0.00140 -0.00124
Ga6 -0.00004 -0.00040 -0.00138
Ga7 0.00038 -0.00169 0.00035
Ga8 -0.00077 0.00004 0.00038
Ga9 -0.00108 -0.00015 0.00148
Ga10 0.00045 -0.00157 0.00023
Ga11 0.00113 0.00106 -0.00231
Ga12 -0.00204 0.00069 -0.00247
Ga13 -0.00143 -0.00270 0.00129
Ga14 -0.01204 0.01914 -0.03541
Ga15 -0.00367 -0.00165 0.00145
Ga16 0.01841 -0.03401 -0.05220
Ga17 0.00025 -0.00030 -0.00190
Ga18 0.00243 -0.00061 -0.00609
Ga19 0.00176 -0.00044 0.00013
Ga20 0.00979 -0.00314 -0.00874
Ga21 -0.00200 -0.00024 -0.00295
Ga22 -0.00003 -0.00144 -0.00091
Ga23 0.00057 -0.00125 0.00032
Ga24 0.00094 0.00219 0.00009
Ga25 0.00058 -0.00393 0.00016
Ga26 0.00319 0.00137 -0.00002
Ga27 -0.02044 -0.01205 -0.01576
Ga28 -0.00275 -0.00327 -0.00581
Ga29 0.00007 0.00137 -0.00112
Ga30 0.00032 0.00061 0.00109
Ga31 0.00012 -0.00087 -0.00076
Ga32 0.00109 0.00036 0.00070

Zn1 moved by 0.01500 0.00000 0.00004
Co1 0.00013 -0.00029 0.00048
Co2 0.00388 0.00079 -0.00318
Co3 0.00063 0.00103 0.00220
Co4 0.00019 -0.00114 -0.00079
Zn1 -0.02971 -0.00201 0.01041
Zn2 -0.00216 -0.00157 0.00116
Zn3 -0.00103 0.00077 0.00070
Zn4 0.00528 -0.00100 0.00390
Zn5 -0.00017 0.00134 0.00159
Zn6 -0.00106 -0.00021 0.00167
Zn7 0.00183 -0.00267 0.00073
Zn8 -0.00180 0.00254 -0.00140
Zn9 -0.00091 -0.00014 0.00147
Zn10 0.00160 0.00553 0.00198
Zn11 -0.00096 0.00056 0.00043
Zn12 0.00233 0.00006 -0.00030
Ga1 -0.00058 0.00093 -0.00026
Ga2 0.00279 -0.00049 0.00040
Ga3 0.00706 0.00868 -0.01108
Ga4 0.00033 0.00044 -0.00151
Ga5 0.00804 0.00516 0.00073
Ga6 -0.00021 -0.00111 -0.00139
Ga7 0.00124 -0.00135 -0.00056
Ga8 -0.00033 0.00013 -0.00066
Ga9 -0.00169 0.00081 0.00043
Ga10 -0.00135 -0.00301 0.00359
Ga11 0.00028 0.00005 -0.00078
Ga12 -0.00037 0.00263 0.00032
Ga13 -0.00011 -0.00100 -0.00156
Ga14 -0.00023 -0.00010 0.00044
Ga15 0.00107 0.00135 0.00223
Ga16 -0.00136 0.00129 -0.00012
Ga17 0.00717 -0.00663 -0.01053
Ga18 0.00093 -0.00024 -0.00150
Ga19 0.00171 0.00003 0.00206
Ga20 -0.00032 0.00092 -0.00046
Ga21 0.00006 -0.00112 0.00034
Ga22 -0.00022 -0.00233 -0.00155
Ga23 0.00097 -0.00102 0.00105
Ga24 0.00063 -0.00159 -0.00220
Ga25 0.00109 -0.00284 -0.00106
Ga26 0.00109 0.00067 0.00052
Ga27 -0.00127 0.00010 -0.00142
Ga28 -0.00099 -0.00201 -0.00027
Ga29 0.00054 -0.00049 0.00059
Ga30 0.00101 0.00104 0.00125
Ga31 -0.00054 -0.00011 -0.00016
Ga32 -0.00451 -0.00239 0.00209

Zn1 moved by -0.01500 0.00000 -0.00004
Co1 -0.00085 -0.00075 0.00083
Co2 0.00133 -0.00125 0.00024
Co3 -0.00039 0.00151 0.00081
Co4 -0.00024 -0.00088 -0.00058
Zn1 0.02639 0.00426 -0.01308
Zn2 -0.00067 -0.00151 0.00159
Zn3 -0.00082 0.00151 -0.00028
Zn4 -0.00949 0.00274 -0.00179
Zn5 0.00054 0.00131 0.00054
Zn6 -0.00129 -0.00037 0.00157
Zn7 -0.00060 -0.00014 0.00058
Zn8 -0.00216 0.00373 -0.00073
Zn9 -0.00121 0.00003 0.00107
Zn10 -0.00292 -0.00240 -0.00091
Zn11 -0.00113 0.00102 0.00123
Zn12 0.00215 -0.00018 -0.00096
Ga1 0.00180 -0.00330 -0.00140
Ga2 0.00281 -0.00057 0.00118
Ga3 -0.00576 -0.00692 0.01162
Ga4 0.00022 -0.00030 0.00046
Ga5 -0.00878 -0.00317 -0.00252
Ga6 -0.00064 -0.00167 -0.00039
Ga7 0.00133 -0.00099 -0.00004
Ga8 -0.00068 -0.00064 -0.00029
Ga9 -0.00205 0.00072 0.00013
Ga10 0.00166 -0.00015 -0.00407
Ga11 0.00020 -0.00005 -0.00059
Ga12 -0.00259 0.00050 -0.00388
Ga13 0.00021 -0.00113 0.00204
Ga14 -0.00005 -0.00001 0.00040
Ga15 0.00143 0.00152 0.00194
Ga16 -0.00087 0.00110 0.00010
Ga17 -0.00636 0.00504 0.00895
Ga18 0.00100 -0.00153 -0.00193
Ga19 0.00124 -0.00152 -0.00094
Ga20 0.00008 0.00100 -0.00037
Ga21 -0.00005 -0.00054 0.00078
Ga22 -0.00031 -0.00172 -0.00133
Ga23 0.00171 -0.00100 -0.00098
Ga24 0.00188 0.00600 0.00343
Ga25 0.00072 -0.00293 -0.00133
Ga26 0.00009 -0.00014 0.00025
Ga27 -0.00158 -0.00023 -0.00213
Ga28 -0.00074 -0.00198 -0.00049
Ga29 -0.00018 0.00086 0.00002
Ga30 0.00148 0.00117 0.00157
Ga31 -0.00082 -0.00021 -0.00060
Ga32 0.00497 0.00417 0.00029

Zn1 moved by 0.00065 0.01499 -0.00013
Co1 -0.00025 0.00005 0.00063
Co2 0.00392 -0.00032 -0.00042
Co3 0.00036 0.00178 0.00185
Co4 -0.00004 -0.00145 -0.00089
Zn1 -0.00602 -0.04361 0.00803
Zn2 -0.00202 -0.00016 0.00119
Zn3 -0.00068 0.00133 0.00131
Zn4 -0.00325 -0.00044 0.00072
Zn5 0.00045 0.00092 0.00086
Zn6 -0.00112 -0.00006 0.00153
Zn7 0.00024 -0.00132 0.00080
Zn8 -0.00179 0.00204 -0.00136
Zn9 -0.00087 -0.00004 0.00125
Zn10 0.00622 0.01238 0.00381
Zn11 -0.00123 0.00075 -0.00027
Zn12 0.00206 -0.00074 -0.00056
Ga1 0.00308 0.00575 0.00234
Ga2 0.00288 -0.00178 0.00075
Ga3 0.00810 0.00351 -0.00918
Ga4 0.00207 0.00147 -0.00102
Ga5 -0.00215 -0.00073 -0.00066
Ga6 -0.00060 -0.00146 -0.00074
Ga7 0.00104 -0.00159 -0.00003
Ga8 -0.00015 -0.00019 -0.00094
Ga9 -0.00186 0.00085 0.00046
Ga10 -0.00265 0.00171 -0.00512
Ga11 0.00035 -0.00019 -0.00059
Ga12 -0.00060 0.00170 -0.00054
Ga13 0.00026 -0.00088 -0.00057
Ga14 -0.00011 0.00012 0.00010
Ga15 0.00132 0.00136 0.00262
Ga16 -0.00108 0.00144 0.00006
Ga17 -0.00866 0.00070 0.00563
Ga18 0.00138 0.00036 -0.00205
Ga19 0.00296 -0.00076 0.00197
Ga20 -0.00005 0.00059 -0.00070
Ga21 -0.00033 -0.00015 0.00018
Ga22 -0.00024 -0.00121 -0.00112
Ga23 0.00103 -0.00099 0.00015
Ga24 -0.00159 0.00402 0.00977
Ga25 0.00119 -0.00337 -0.00062
Ga26 0.00054 0.00051 0.00055
Ga27 -0.00128 -0.00073 -0.00138
Ga28 -0.00062 -0.00169 -0.00010
Ga29 -0.00003 -0.00023 -0.00016
Ga30 0.00124 0.00093 0.00132
Ga31 -0.00097 0.00006 -0.00045
Ga32 -0.00046 0.01977 -0.01843

Zn1 moved by -0.00065 -0.01499 0.00013
Co1 -0.00046 -0.00109 0.00069
Co2 0.00130 -0.00007 -0.00249
Co3 -0.00013 0.00074 0.00117
Co4 -0.00001 -0.00056 -0.00048
Zn1 0.00299 0.04381 -0.01014
Zn2 -0.00079 -0.00294 0.00156
Zn3 -0.00115 0.00095 -0.00090
Zn4 -0.00067 0.00205 0.00165
Zn5 -0.00007 0.00172 0.00127
Zn6 -0.00123 -0.00052 0.00171
Zn7 0.00095 -0.00152 0.00052
Zn8 -0.00218 0.00422 -0.00078
Zn9 -0.00125 -0.00006 0.00129
Zn10 -0.00713 -0.00857 -0.00257
Zn11 -0.00087 0.00082 0.00192
Zn12 0.00242 0.00063 -0.00073
Ga1 -0.00200 -0.00849 -0.00423
Ga2 0.00271 0.00072 0.00084
Ga3 -0.00683 -0.00145 0.00943
Ga4 -0.00156 -0.00131 -0.00003
Ga5 0.00084 0.00278 -0.00126
Ga6 -0.00024 -0.00131 -0.00103
Ga7 0.00153 -0.00075 -0.00057
Ga8 -0.00088 -0.00032 0.00000
Ga9 -0.00188 0.00068 0.00009
Ga10 0.00311 -0.00485 0.00469
Ga11 0.00013 0.00020 -0.00078
Ga12 -0.00234 0.00143 -0.00302
Ga13 -0.00017 -0.00125 0.00105
Ga14 -0.00017 -0.00022 0.00074
Ga15 0.00118 0.00150 0.00155
Ga16 -0.00115 0.00095 -0.00008
Ga17 0.00934 -0.00196 -0.00685
Ga18 0.00056 -0.00213 -0.00140
Ga19 -0.00002 -0.00075 -0.00087
Ga20 -0.00020 0.00134 -0.00012
Ga21 0.00035 -0.00149 0.00094
Ga22 -0.00029 -0.00284 -0.00176
Ga23 0.00166 -0.00102 -0.00008
Ga24 0.00393 0.00047 -0.00823
Ga25 0.00062 -0.00240 -0.00176
Ga26 0.00064 0.00003 0.00022
Ga27 -0.00160 0.00058 -0.00216
Ga28 -0.00111 -0.00230 -0.00066
Ga29 0.00039 0.00060 0.00076
Ga30 0.00125 0.00129 0.00150
Ga31 -0.00039 -0.00038 -0.00032
Ga32 0.00085 -0.01700 0.01975

Zn1 moved by 0.00145 0.00513 0.01402
Co1 -0.00020 0.00029 0.00082
Co2 0.00551 0.00316 0.02113
Co3 0.00081 0.00109 0.00212
Co4 -0.00027 -0.00121 -0.00058
Zn1 0.00628 -0.00697 -0.07762
Zn2 -0.00164 -0.00216 0.00117
Zn3 -0.00060 0.00136 -0.00072
Zn4 0.00333 -0.00074 0.00252
Zn5 0.00062 0.00066 0.00126
Zn6 -0.00114 -0.00016 0.00168
Zn7 -0.00021 -0.00080 0.00098
Zn8 -0.00170 0.00247 -0.00124
Zn9 -0.00096 -0.00014 0.00143
Zn10 0.00361 0.00870 0.00165
Zn11 -0.00103 0.00047 -0.00071
Zn12 0.00203 0.00025 -0.00014
Ga1 0.00372 0.00724 0.00124
Ga2 0.00264 -0.00107 0.00081
Ga3 -0.01040 -0.00632 0.01179
Ga4 0.00046 -0.00001 -0.00062
Ga5 0.00166 0.00153 -0.00112
Ga6 -0.00065 -0.00136 -0.00176
Ga7 0.00105 -0.00109 -0.00037
Ga8 -0.00025 0.00009 -0.00064
Ga9 -0.00168 0.00049 0.00076
Ga10 0.00357 -0.00735 0.00484
Ga11 0.00048 0.00027 -0.00022
Ga12 0.00111 0.00288 0.00049
Ga13 -0.00201 -0.00205 0.00220
Ga14 -0.00016 -0.00011 0.00034
Ga15 0.00110 0.00111 0.00198
Ga16 -0.00125 0.00124 -0.00004
Ga17 -0.01393 0.00557 0.00505
Ga18 0.00021 -0.00085 -0.00186
Ga19 0.00370 0.00012 0.00280
Ga20 -0.00016 0.00087 -0.00048
Ga21 -0.00015 -0.00128 0.00043
Ga22 -0.00024 -0.00097 -0.00104
Ga23 0.00178 -0.00052 -0.00080
Ga24 -0.00396 0.01301 0.01523
Ga25 0.00121 -0.00335 -0.00087
Ga26 0.00017 0.00024 0.00038
Ga27 -0.00101 0.00025 -0.00121
Ga28 -0.00062 -0.00193 -0.00001
Ga29 0.00047 -0.00144 0.00109
Ga30 0.00101 0.00108 0.00125
Ga31 -0.00168 0.00114 0.00094
Ga32 -0.00061 -0.01373 0.00567

Zn1 moved by -0.00145 -0.00513 -0.01402
Co1 -0.00052 -0.00133 0.00050
Co2 -0.00053 -0.00382 -0.02645
Co3 -0.00059 0.00143 0.00089
Co4 0.00021 -0.00081 -0.00079
Zn1 -0.00854 0.00880 0.07680
Zn2 -0.00119 -0.00093 0.00158
Zn3 -0.00123 0.00092 0.00112
Zn4 -0.00741 0.00243 -0.00019
Zn5 -0.00025 0.00199 0.00087
Zn6 -0.00121 -0.00041 0.00156
Zn7 0.00140 -0.00203 0.00035
Zn8 -0.00226 0.00380 -0.00089
Zn9 -0.00117 0.00004 0.00111
Zn10 -0.00481 -0.00543 -0.00066
Zn11 -0.00109 0.00110 0.00235
Zn12 0.00245 -0.00038 -0.00112
Ga1 -0.00263 -0.01000 -0.00300
Ga2 0.00295 0.00001 0.00077
Ga3 0.01148 0.00801 -0.01141
Ga4 0.00010 0.00019 -0.00042
Ga5 -0.00292 0.00051 -0.00084
Ga6 -0.00019 -0.00143 -0.00001
Ga7 0.00153 -0.00124 -0.00024
Ga8 -0.00077 -0.00059 -0.00032
Ga9 -0.00206 0.00106 -0.00019
Ga10 -0.00317 0.00411 -0.00534
Ga11 0.00001 -0.00026 -0.00115
Ga12 -0.00410 0.00022 -0.00409
Ga13 0.00213 -0.00006 -0.00176
Ga14 -0.00012 -0.00001 0.00048
Ga15 0.00140 0.00176 0.00219
Ga16 -0.00099 0.00114 0.00001
Ga17 0.01496 -0.00708 -0.00637
Ga18 0.00171 -0.00094 -0.00157
Ga19 -0.00073 -0.00162 -0.00168
Ga20 -0.00008 0.00105 -0.00035
Ga21 0.00016 -0.00037 0.00070
Ga22 -0.00029 -0.00308 -0.00182
Ga23 0.00090 -0.00149 0.00087
Ga24 0.00605 -0.00798 -0.01317
Ga25 0.00061 -0.00245 -0.00152
Ga26 0.00101 0.00030 0.00040
Ga27 -0.00184 -0.00039 -0.00235
Ga28 -0.00110 -0.00204 -0.00075
Ga29 -0.00012 0.00184 -0.00055
Ga30 0.00148 0.00114 0.00157
Ga31 0.00033 -0.00149 -0.00179
Ga32 0.00105 0.01584 -0.00334

Zn2 moved by 0.01500 0.00000 0.00004
Co1 -0.00174 -0.00039 0.00117
Co2 0.00308 -0.00002 -0.00128
Co3 -0.00018 0.00076 0.00134
Co4 0.00063 -0.00127 -0.00153
Zn1 -0.00210 0.00030 -0.00111
Zn2 -0.06721 -0.01569 -0.01597
Zn3 -0.00105 0.00077 -0.00052
Zn4 -0.00201 0.00099 0.00104
Zn5 0.00132 0.00146 0.00003
Zn6 0.00028 -0.00071 0.00085
Zn7 0.00060 -0.00186 0.00043
Zn8 -0.00236 0.00206 -0.00023
Zn9 -0.00122 -0.00014 0.00153
Zn10 -0.00022 0.00109 0.00044
Zn11 -0.00131 0.00102 0.00119
Zn12 0.00286 0.00053 -0.00009
Ga1 -0.00116 -0.00432 0.00826
Ga2 0.01119 0.00513 -0.01618
Ga3 0.00091 -0.00061 -0.00069
Ga4 0.03140 -0.00669 0.00108
Ga5 -0.00082 0.00370 -0.00105
Ga6 -0.00031 -0.00188 -0.00129
Ga7 0.00091 -0.00134 0.00050
Ga8 0.02723 -0.00863 0.01876
Ga9 -0.00315 0.00082 -0.00003
Ga10 0.00083 0.01554 0.00862
Ga11 0.00018 0.00004 -0.00066
Ga12 -0.00187 0.00173 -0.00303
Ga13 0.00031 -0.00093 -0.00018
Ga14 -0.00046 -0.00025 0.00070
Ga15 0.00154 0.00144 0.00212
Ga16 -0.00134 0.00133 0.00024
Ga17 0.00100 -0.00050 -0.00074
Ga18 0.00074 -0.00102 -0.00176
Ga19 0.00193 -0.00008 0.00074
Ga20 -0.00183 -0.00052 -0.00311
Ga21 0.00029 0.01128 0.00197
Ga22 -0.00018 -0.00244 -0.00118
Ga23 0.00149 -0.00100 0.00016
Ga24 0.00113 0.00239 0.00040
Ga25 0.00032 -0.00313 -0.00071
Ga26 0.00055 0.00045 0.00005
Ga27 -0.00095 -0.00037 -0.00207
Ga28 -0.00056 -0.00188 -0.00037
Ga29 0.00023 -0.00010 0.00021
Ga30 0.00159 0.00150 0.00130
Ga31 -0.00081 -0.00015 -0.00022
Ga32 0.00028 0.00157 0.00088

Zn2 moved by -0.01500 0.00000 -0.00004
Co1 0.00103 -0.00066 0.00018
Co2 0.00209 -0.00048 -0.00172
Co3 0.00041 0.00179 0.00169
Co4 -0.00067 -0.00076 0.00016
Zn1 -0.00061 0.00147 -0.00122
Zn2 0.06498 0.01248 0.01705
Zn3 -0.00079 0.00150 0.00092
Zn4 -0.00194 0.00064 0.00130
Zn5 -0.00099 0.00119 0.00209
Zn6 -0.00266 0.00010 0.00238
Zn7 0.00058 -0.00098 0.00089
Zn8 -0.00161 0.00419 -0.00190
Zn9 -0.00091 0.00002 0.00101
Zn10 -0.00109 0.00193 0.00060
Zn11 -0.00078 0.00055 0.00047
Zn12 0.00162 -0.00065 -0.00119
Ga1 0.00245 0.00190 -0.00997
Ga2 -0.00578 -0.00641 0.01828
Ga3 0.00042 0.00258 0.00078
Ga4 -0.03247 0.00740 -0.00228
Ga5 -0.00043 -0.00165 -0.00086
Ga6 -0.00052 -0.00087 -0.00047
Ga7 0.00165 -0.00098 -0.00112
Ga8 -0.02699 0.00778 -0.01857
Ga9 -0.00057 0.00070 0.00057
Ga10 -0.00062 -0.01847 -0.00909
Ga11 0.00030 -0.00002 -0.00071
Ga12 -0.00109 0.00139 -0.00055
Ga13 -0.00022 -0.00118 0.00063
Ga14 0.00017 0.00014 0.00013
Ga15 0.00097 0.00142 0.00203
Ga16 -0.00090 0.00105 -0.00028
Ga17 -0.00043 -0.00079 -0.00039
Ga18 0.00120 -0.00076 -0.00167
Ga19 0.00101 -0.00145 0.00037
Ga20 0.00150 0.00248 0.00240
Ga21 -0.00014 -0.01295 -0.00083
Ga22 -0.00034 -0.00161 -0.00171
Ga23 0.00119 -0.00103 -0.00009
Ga24 0.00130 0.00204 0.00083
Ga25 0.00148 -0.00266 -0.00166
Ga26 0.00063 0.00009 0.00072
Ga27 -0.00190 0.00023 -0.00149
Ga28 -0.00118 -0.00210 -0.00041
Ga29 0.00013 0.00048 0.00038
Ga30 0.00091 0.00072 0.00152
Ga31 -0.00055 -0.00018 -0.00056
Ga32 0.00016 0.00038 0.00137

Zn2 moved by 0.00065 0.01499 -0.00013
Co1 -0.00059 -0.00041 0.00187
Co2 0.00256 0.00059 -0.00141
Co3 0.00022 0.00078 0.00126
Co4 -0.00006 -0.00081 -0.00096
Zn1 -0.00142 0.00226 -0.00233
Zn2 -0.01813 -0.07106 -0.00969
Zn3 -0.00098 0.00117 0.00120
Zn4 -0.00186 0.00080 0.00111
Zn5 0.00042 0.00149 0.00182
Zn6 -0.00275 0.00002 0.00239
Zn7 0.00017 -0.00116 0.00059
Zn8 -0.00240 0.00526 -0.00190
Zn9 -0.00071 -0.00014 0.00106
Zn10 0.00007 0.00088 0.00049
Zn11 -0.00091 0.00069 0.00070
Zn12 0.00267 0.00062 -0.00089
Ga1 -0.00123 0.00149 -0.01153
Ga2 0.01028 -0.00050 -0.00853
Ga3 -0.00119 0.00250 0.00120
Ga4 -0.00644 -0.00246 -0.00085
Ga5 0.00049 0.00252 -0.00128
Ga6 -0.00163 -0.00187 -0.00218
Ga7 0.00025 -0.00081 -0.00154
Ga8 -0.00607 -0.00570 -0.00327
Ga9 -0.00162 0.00102 0.00009
Ga10 0.01541 0.02792 0.02141
Ga11 0.00047 -0.00006 -0.00067
Ga12 -0.00154 0.00191 -0.00128
Ga13 -0.00010 -0.00056 -0.00001
Ga14 -0.00012 -0.00018 0.00103
Ga15 0.00156 0.00107 0.00210
Ga16 -0.00152 0.00108 -0.00016
Ga17 0.00057 -0.00002 -0.00150
Ga18 0.00085 -0.00090 -0.00181
Ga19 0.00152 -0.00048 -0.00004
Ga20 -0.00256 0.00177 0.01184
Ga21 0.01229 0.03321 0.00271
Ga22 -0.00027 -0.00239 -0.00079
Ga23 0.00127 -0.00085 0.00047
Ga24 0.00202 0.00212 0.00046
Ga25 0.00120 -0.00212 -0.00072
Ga26 0.00082 0.00014 0.00032
Ga27 -0.00165 -0.00030 -0.00287
Ga28 -0.00055 -0.00206 -0.00031
Ga29 0.00017 0.00037 -0.00001
Ga30 0.00129 0.00130 0.00153
Ga31 -0.00065 -0.00009 -0.00005
Ga32 0.00037 0.00194 0.00094

Zn2 moved by -0.00065 -0.01499 0.00013
Co1 -0.00012 -0.00063 -0.00054
Co2 0.00262 -0.00103 -0.00164
Co3 0.00002 0.00176 0.00177
Co4 0.00002 -0.00121 -0.00040
Zn1 -0.00131 -0.00046 -0.00003
Zn2 0.01552 0.06864 0.01201
Zn3 -0.00086 0.00110 -0.00080
Zn4 -0.00209 0.00084 0.00123
Zn5 -0.00005 0.00118 0.00031
Zn6 0.00040 -0.00059 0.00086
Zn7 0.00100 -0.00165 0.00074
Zn8 -0.00155 0.00100 -0.00023
Zn9 -0.00143 0.00003 0.00147
Zn10 -0.00138 0.00211 0.00056
Zn11 -0.00118 0.00089 0.00096
Zn12 0.00179 -0.00076 -0.00039
Ga1 0.00230 -0.00395 0.00965
Ga2 -0.00476 -0.00043 0.01019
Ga3 0.00247 -0.00056 -0.00109
Ga4 0.00703 0.00251 -0.00018
Ga5 -0.00172 -0.00043 -0.00063
Ga6 0.00079 -0.00089 0.00042
Ga7 0.00232 -0.00152 0.00095
Ga8 0.00495 0.00533 0.00226
Ga9 -0.00212 0.00052 0.00046
Ga10 -0.01423 -0.02980 -0.02081
Ga11 0.00002 0.00007 -0.00071
Ga12 -0.00141 0.00120 -0.00229
Ga13 0.00020 -0.00155 0.00046
Ga14 -0.00016 0.00007 -0.00019
Ga15 0.00095 0.00179 0.00208
Ga16 -0.00072 0.00130 0.00013
Ga17 0.00002 -0.00130 0.00034
Ga18 0.00108 -0.00089 -0.00162
Ga19 0.00142 -0.00103 0.00113
Ga20 0.00238 0.00016 -0.01296
Ga21 -0.01307 -0.03693 -0.00180
Ga22 -0.00025 -0.00166 -0.00208
Ga23 0.00142 -0.00118 -0.00041
Ga24 0.00040 0.00230 0.00076
Ga25 0.00059 -0.00371 -0.00167
Ga26 0.00036 0.00039 0.00044
Ga27 -0.00121 0.00018 -0.00068
Ga28 -0.00119 -0.00193 -0.00047
Ga29 0.00018 0.00000 0.00060
Ga30 0.00120 0.00093 0.00128
Ga31 -0.00071 -0.00024 -0.00074
Ga32 0.00008 0.00003 0.00131

Zn2 moved by 0.00145 0.00513 0.01402
Co1 -0.00118 -0.00083 0.00151
Co2 0.00236 0.00069 -0.00104
Co3 0.00026 0.00093 0.00078
Co4 0.00007 -0.00118 -0.00005
Zn1 -0.00164 0.00114 -0.00169
Zn2 -0.02832 -0.03693 -0.07216
Zn3 -0.00129 0.00128 0.00223
Zn4 -0.00205 0.00084 0.00110
Zn5 -0.00038 0.00174 0.00152
Zn6 -0.00170 0.00005 0.00192
Zn7 0.00028 -0.00145 0.00051
Zn8 -0.00180 0.00317 -0.00177
Zn9 -0.00038 0.00028 0.00096
Zn10 -0.00029 0.00066 0.00073
Zn11 -0.00113 0.00059 0.00072
Zn12 0.00311 0.00062 -0.00069
Ga1 0.00789 -0.01384 0.01549
Ga2 -0.00837 -0.00796 0.01679
Ga3 -0.00111 0.00231 -0.00090
Ga4 0.00354 -0.00086 -0.00477
Ga5 -0.00062 0.00165 -0.00076
Ga6 -0.00171 -0.00186 -0.00212
Ga7 0.00126 -0.00141 0.00121
Ga8 0.01846 -0.00797 0.00764
Ga9 -0.00153 0.00001 -0.00061
Ga10 0.01478 0.03168 0.01768
Ga11 0.00037 -0.00015 -0.00028
Ga12 -0.00220 0.00151 -0.00233
Ga13 0.00016 -0.00108 -0.00013
Ga14 -0.00027 -0.00022 0.00042
Ga15 0.00145 0.00107 0.00216
Ga16 -0.00138 0.00087 -0.00005
Ga17 -0.00009 -0.00170 -0.00057
Ga18 0.00103 -0.00110 -0.00164
Ga19 0.00168 -0.00042 0.00043
Ga20 -0.00582 0.01421 0.02242
Ga21 0.00561 0.01433 -0.00307
Ga22 -0.00042 -0.00142 -0.00161
Ga23 0.00143 -0.00075 0.00026
Ga24 0.00185 0.00229 0.00061
Ga25 0.00070 -0.00196 -0.00152
Ga26 0.00098 0.00045 0.00048
Ga27 -0.00212 -0.00056 -0.00251
Ga28 -0.00182 -0.00207 -0.00022
Ga29 0.00000 0.00035 0.00029
Ga30 0.00112 0.00158 0.00193
Ga31 -0.00089 -0.00021 -0.00014
Ga32 0.00012 0.00160 0.00083

Zn2 moved by -0.00145 -0.00513 -0.01402
Co1 0.00046 -0.00023 -0.00012
Co2 0.00283 -0.00118 -0.00196
Co3 -0.00002 0.00162 0.00227
Co4 -0.00010 -0.00083 -0.00133
Zn1 -0.00108 0.00064 -0.00066
Zn2 0.02454 0.03338 0.07562
Zn3 -0.00055 0.00098 -0.00182
Zn4 -0.00191 0.00079 0.00125
Zn5 0.00074 0.00091 0.00059
Zn6 -0.00066 -0.00063 0.00135
Zn7 0.00090 -0.00138 0.00081
Zn8 -0.00215 0.00310 -0.00038
Zn9 -0.00175 -0.00039 0.00157
Zn10 -0.00102 0.00236 0.00031
Zn11 -0.00097 0.00098 0.00094
Zn12 0.00133 -0.00076 -0.00061
Ga1 -0.00704 0.01200 -0.01775
Ga2 0.01351 0.00661 -0.01488
Ga3 0.00244 -0.00035 0.00097
Ga4 -0.00280 0.00099 0.00379
Ga5 -0.00066 0.00041 -0.00115
Ga6 0.00087 -0.00087 0.00036
Ga7 0.00131 -0.00093 -0.00181
Ga8 -0.01899 0.00731 -0.00852
Ga9 -0.00218 0.00151 0.00117
Ga10 -0.01365 -0.03329 -0.01761
Ga11 0.00013 0.00017 -0.00109
Ga12 -0.00073 0.00159 -0.00123
Ga13 -0.00006 -0.00103 0.00058
Ga14 -0.00002 0.00011 0.00041
Ga15 0.00105 0.00179 0.00201
Ga16 -0.00085 0.00151 0.00002
Ga17 0.00067 0.00039 -0.00057
Ga18 0.00090 -0.00068 -0.00179
Ga19 0.00125 -0.00110 0.00068
Ga20 0.00595 -0.01319 -0.02471
Ga21 -0.00566 -0.01624 0.00439
Ga22 -0.00011 -0.00262 -0.00125
Ga23 0.00125 -0.00128 -0.00021
Ga24 0.00059 0.00212 0.00062
Ga25 0.00112 -0.00381 -0.00088
Ga26 0.00021 0.00010 0.00028
Ga27 -0.00074 0.00046 -0.00104
Ga28 0.00004 -0.00194 -0.00060
Ga29 0.00035 0.00003 0.00030
Ga30 0.00137 0.00064 0.00089
Ga31 -0.00046 -0.00013 -0.00064
Ga32 0.00034 0.00037 0.00144

Zn3 moved by 0.01500 0.00000 0.00004
Co1 -0.00133 0.00213 -0.00202
Co2 0.00208 -0.00056 -0.00130
Co3 0.00150 0.00007 0.00195
Co4 0.00038 -0.00093 -0.00005
Zn1 -0.00146 0.00114 -0.00092
Zn2 -0.00155 -0.00160 0.00102
Zn3 -0.04674 0.01303 -0.02014
Zn4 -0.00171 0.00082 0.00076
Zn5 0.00012 0.00143 0.00095
Zn6 -0.00117 -0.00026 0.00161
Zn7 0.00053 -0.00135 0.00109
Zn8 -0.00217 0.00285 -0.00084
Zn9 -0.00118 -0.00066 0.00127
Zn10 -0.00028 0.00165 0.00014
Zn11 -0.00071 0.00110 0.00110
Zn12 0.00227 -0.00003 -0.00049
Ga1 0.00067 -0.00119 -0.00093
Ga2 0.00165 0.00260 0.00368
Ga3 0.00012 -0.00057 0.00978
Ga4 0.00102 -0.00019 0.00001
Ga5 -0.00211 0.00037 0.00033
Ga6 0.00971 -0.00140 0.00000
Ga7 0.00202 -0.00195 -0.00054
Ga8 -0.00043 0.00017 -0.00056
Ga9 0.01088 0.00764 0.00073
Ga10 0.00272 -0.00150 -0.00758
Ga11 0.00040 -0.00024 -0.00035
Ga12 -0.00180 0.00165 -0.00199
Ga13 0.00011 -0.00133 0.00010
Ga14 -0.00058 -0.00043 0.00030
Ga15 0.01482 -0.01135 0.02113
Ga16 -0.00132 0.00116 -0.00319
Ga17 0.00035 -0.00045 -0.00091
Ga18 0.00062 -0.00102 -0.00156
Ga19 0.00116 -0.00058 0.00004
Ga20 0.00004 0.00089 -0.00032
Ga21 0.00023 -0.00051 0.00065
Ga22 0.00015 -0.00123 -0.00147
Ga23 0.00761 -0.01707 -0.00240
Ga24 0.00160 0.00295 -0.00026
Ga25 0.00092 -0.00292 -0.00123
Ga26 0.00162 0.00719 0.00352
Ga27 -0.00169 -0.00019 -0.00293
Ga28 -0.00088 -0.00220 -0.00041
Ga29 0.00012 0.00065 -0.00019
Ga30 0.00138 0.00128 0.00177
Ga31 -0.00036 0.00001 -0.00057
Ga32 0.00066 0.00092 0.00121

Zn3 moved by -0.01500 0.00000 -0.00004
Co1 0.00074 -0.00313 0.00332
Co2 0.00310 0.00007 -0.00170
Co3 -0.00127 0.00250 0.00107
Co4 -0.00043 -0.00108 -0.00131
Zn1 -0.00125 0.00066 -0.00143
Zn2 -0.00129 -0.00149 0.00173
Zn3 0.04415 -0.01080 0.02006
Zn4 -0.00225 0.00080 0.00159
Zn5 0.00024 0.00123 0.00117
Zn6 -0.00119 -0.00032 0.00163
Zn7 0.00067 -0.00149 0.00024
Zn8 -0.00179 0.00340 -0.00130
Zn9 -0.00094 0.00055 0.00126
Zn10 -0.00102 0.00138 0.00089
Zn11 -0.00137 0.00048 0.00055
Zn12 0.00220 -0.00009 -0.00077
Ga1 0.00049 -0.00123 -0.00073
Ga2 0.00402 -0.00365 -0.00206
Ga3 0.00134 0.00255 -0.00973
Ga4 -0.00047 0.00036 -0.00105
Ga5 0.00083 0.00168 -0.00226
Ga6 -0.01001 -0.00116 -0.00171
Ga7 0.00056 -0.00036 -0.00007
Ga8 -0.00061 -0.00070 -0.00041
Ga9 -0.01516 -0.00654 -0.00013
Ga10 -0.00224 -0.00155 0.00661
Ga11 0.00008 0.00025 -0.00102
Ga12 -0.00115 0.00146 -0.00159
Ga13 -0.00002 -0.00079 0.00036
Ga14 0.00030 0.00032 0.00056
Ga15 -0.01197 0.01373 -0.01626
Ga16 -0.00087 0.00123 0.00316
Ga17 0.00023 -0.00086 -0.00023
Ga18 0.00131 -0.00075 -0.00187
Ga19 0.00178 -0.00090 0.00107
Ga20 -0.00028 0.00102 -0.00050
Ga21 -0.00022 -0.00114 0.00047
Ga22 -0.00070 -0.00281 -0.00140
Ga23 -0.00488 0.01542 0.00248
Ga24 0.00084 0.00148 0.00148
Ga25 0.00088 -0.00287 -0.00116
Ga26 -0.00050 -0.00651 -0.00265
Ga27 -0.00116 0.00004 -0.00064
Ga28 -0.00085 -0.00179 -0.00036
Ga29 0.00024 -0.00027 0.00077
Ga30 0.00110 0.00095 0.00105
Ga31 -0.00100 -0.00034 -0.00021
Ga32 -0.00022 0.00104 0.00105

Zn3 moved by 0.00065 0.01499 -0.00013
Co1 0.00135 0.02132 -0.00790
Co2 0.00222 -0.00087 -0.00153
Co3 0.00171 0.00223 0.00126
Co4 0.00030 0.00002 0.00008
Zn1 -0.00174 0.00110 -0.00095
Zn2 -0.00178 -0.00150 0.00153
Zn3 0.00975 -0.08962 0.02163
Zn4 -0.00190 0.00091 0.00095
Zn5 0.00008 0.00122 0.00130
Zn6 -0.00119 -0.00048 0.00150
Zn7 0.00024 -0.00084 0.00071
Zn8 -0.00221 0.00290 -0.00117
Zn9 -0.00157 0.00004 0.00134
Zn10 -0.00082 0.00165 0.00037
Zn11 -0.00122 0.00191 0.00104
Zn12 0.00206 -0.00017 -0.00048
Ga1 0.00053 -0.00122 -0.00081
Ga2 0.00593 0.00805 0.00921
Ga3 -0.00205 0.00350 -0.01376
Ga4 0.00122 -0.00011 -0.00006
Ga5 -0.00077 0.00126 0.00005
Ga6 0.00098 -0.00022 0.00021
Ga7 -0.00133 0.00249 0.00006
Ga8 -0.00175 0.00031 -0.00051
Ga9 0.00795 0.00329 0.00012
Ga10 0.00035 -0.00215 -0.00169
Ga11 0.00137 0.00081 -0.00103
Ga12 -0.00173 0.00212 -0.00171
Ga13 -0.00018 -0.00103 0.00021
Ga14 -0.00056 -0.00031 0.00044
Ga15 -0.01350 0.00373 -0.01145
Ga16 0.00077 0.00078 -0.00431
Ga17 0.00037 -0.00038 -0.00072
Ga18 0.00091 -0.00046 -0.00172
Ga19 0.00214 -0.00041 0.00024
Ga20 0.00001 0.00108 -0.00020
Ga21 0.00018 -0.00077 0.00036
Ga22 0.00056 -0.00050 -0.00102
Ga23 -0.01744 0.03041 0.00138
Ga24 0.00073 0.00354 0.00026
Ga25 0.00150 -0.00368 -0.00187
Ga26 0.00806 0.00920 0.01044
Ga27 -0.00022 0.00011 -0.00130
Ga28 -0.00081 -0.00189 -0.00052
Ga29 -0.00078 0.00158 -0.00101
Ga30 0.00195 0.00029 0.00051
Ga31 -0.00005 -0.00001 -0.00068
Ga32 0.00039 0.00074 0.00120

Zn3 moved by -0.00065 -0.01499 0.00013
Co1 -0.00239 -0.02423 0.01022
Co2 0.00297 0.00038 -0.00146
Co3 -0.00143 0.00036 0.00177
Co4 -0.00036 -0.00205 -0.00145
Zn1 -0.00098 0.00070 -0.00139
Zn2 -0.00106 -0.00159 0.00123
Zn3 -0.01026 0.09207 -0.02256
Zn4 -0.00205 0.00072 0.00140
Zn5 0.00028 0.00143 0.00083
Zn6 -0.00116 -0.00010 0.00175
Zn7 0.00095 -0.00200 0.00062
Zn8 -0.00175 0.00336 -0.00097
Zn9 -0.00055 -0.00015 0.00120
Zn10 -0.00048 0.00138 0.00067
Zn11 -0.00086 -0.00030 0.00061
Zn12 0.00242 0.00005 -0.00077
Ga1 0.00063 -0.00120 -0.00086
Ga2 -0.00048 -0.00956 -0.00799
Ga3 0.00333 -0.00162 0.01365
Ga4 -0.00067 0.00028 -0.00098
Ga5 -0.00048 0.00081 -0.00197
Ga6 -0.00179 -0.00257 -0.00198
Ga7 0.00396 -0.00486 -0.00067
Ga8 0.00074 -0.00083 -0.00044
Ga9 -0.01197 -0.00179 0.00044
Ga10 -0.00003 -0.00096 0.00113
Ga11 -0.00091 -0.00084 -0.00032
Ga12 -0.00122 0.00099 -0.00187
Ga13 0.00028 -0.00108 0.00024
Ga14 0.00026 0.00020 0.00040
Ga15 0.01621 -0.00077 0.01584
Ga16 -0.00300 0.00163 0.00431
Ga17 0.00021 -0.00094 -0.00042
Ga18 0.00103 -0.00133 -0.00171
Ga19 0.00081 -0.00107 0.00087
Ga20 -0.00025 0.00084 -0.00063
Ga21 -0.00018 -0.00088 0.00076
Ga22 -0.00111 -0.00357 -0.00184
Ga23 0.01898 -0.03077 -0.00126
Ga24 0.00174 0.00094 0.00093
Ga25 0.00031 -0.00207 -0.00053
Ga26 -0.00654 -0.00827 -0.00917
Ga27 -0.00263 -0.00025 -0.00226
Ga28 -0.00093 -0.00208 -0.00024
Ga29 0.00115 -0.00124 0.00163
Ga30 0.00052 0.00194 0.00230
Ga31 -0.00130 -0.00034 -0.00012
Ga32 0.00005 0.00123 0.00105

Zn3 moved by 0.00145 0.00513 0.01402
Co1 -0.00290 -0.00086 0.00158
Co2 0.00247 -0.00090 -0.00245
Co3 -0.00146 0.00072 0.00216
Co4 0.00075 -0.00069 0.00008
Zn1 -0.00104 0.00199 -0.00241
Zn2 -0.00223 -0.00057 0.00313
Zn3 -0.02018 -0.00828 -0.04729
Zn4 -0.00196 0.00041 0.00151
Zn5 0.00012 0.00120 0.00059
Zn6 -0.00101 -0.00049 0.00166
Zn7 0.00091 -0.00168 0.00069
Zn8 -0.00205 0.00286 -0.00105
Zn9 -0.00134 -0.00009 0.00140
Zn10 -0.00051 0.00152 0.00016
Zn11 -0.00147 0.00113 0.00085
Zn12 0.00227 -0.00011 -0.00086
Ga1 0.00046 -0.00113 -0.00066
Ga2 0.00502 0.00623 0.00569
Ga3 0.00710 -0.00733 0.01560
Ga4 0.00140 0.00108 0.00149
Ga5 -0.00026 0.00138 -0.00194
Ga6 0.00127 -0.00088 -0.00304
Ga7 0.00037 -0.00021 -0.00068
Ga8 -0.00116 0.00019 -0.00018
Ga9 0.00180 0.00193 -0.00140
Ga10 -0.00609 -0.00163 0.00503
Ga11 0.00016 0.00033 -0.00012
Ga12 -0.00143 0.00192 -0.00185
Ga13 -0.00012 -0.00127 0.00019
Ga14 -0.00053 -0.00007 0.00028
Ga15 0.01782 -0.01048 0.01382
Ga16 -0.00393 0.00010 0.00345
Ga17 -0.00009 -0.00017 -0.00043
Ga18 0.00091 -0.00091 -0.00197
Ga19 0.00140 -0.00061 0.00037
Ga20 -0.00014 0.00123 -0.00025
Ga21 0.00009 -0.00108 0.00048
Ga22 0.00008 -0.00242 -0.00135
Ga23 -0.00474 0.00533 -0.00448
Ga24 0.00146 0.00237 0.00119
Ga25 0.00095 -0.00288 -0.00123
Ga26 0.00721 0.01217 0.01144
Ga27 -0.00177 -0.00069 -0.00280
Ga28 -0.00036 -0.00079 0.00056
Ga29 0.00046 0.00060 0.00091
Ga30 0.00179 0.00028 0.00096
Ga31 0.00008 0.00042 -0.00011
Ga32 0.00041 0.00081 0.00127

Zn3 moved by -0.00145 -0.00513 -0.01402
Co1 0.00220 -0.00003 -0.00029
Co2 0.00271 0.00042 -0.00057
Co3 0.00169 0.00185 0.00088
Co4 -0.00082 -0.00133 -0.00142
Zn1 -0.00168 -0.00020 0.00007
Zn2 -0.00059 -0.00255 -0.00040
Zn3 0.01777 0.00977 0.04821
Zn4 -0.00200 0.00122 0.00084
Zn5 0.00023 0.00145 0.00153
Zn6 -0.00135 -0.00009 0.00159
Zn7 0.00027 -0.00116 0.00064
Zn8 -0.00191 0.00340 -0.00109
Zn9 -0.00078 -0.00002 0.00114
Zn10 -0.00080 0.00151 0.00088
Zn11 -0.00061 0.00045 0.00080
Zn12 0.00221 -0.00001 -0.00040
Ga1 0.00071 -0.00127 -0.00098
Ga2 0.00049 -0.00771 -0.00427
Ga3 -0.00607 0.00984 -0.01621
Ga4 -0.00088 -0.00091 -0.00256
Ga5 -0.00101 0.00066 0.00000
Ga6 -0.00212 -0.00189 0.00123
Ga7 0.00220 -0.00211 0.00008
Ga8 0.00013 -0.00073 -0.00080
Ga9 -0.00551 -0.00035 0.00199
Ga10 0.00674 -0.00136 -0.00584
Ga11 0.00033 -0.00032 -0.00125
Ga12 -0.00151 0.00120 -0.00172
Ga13 0.00022 -0.00085 0.00026
Ga14 0.00024 -0.00005 0.00056
Ga15 -0.01493 0.01297 -0.00949
Ga16 0.00163 0.00226 -0.00341
Ga17 0.00066 -0.00114 -0.00071
Ga18 0.00102 -0.00087 -0.00147
Ga19 0.00154 -0.00090 0.00074
Ga20 -0.00008 0.00067 -0.00058
Ga21 -0.00008 -0.00055 0.00065
Ga22 -0.00061 -0.00162 -0.00152
Ga23 0.00738 -0.00741 0.00442
Ga24 0.00100 0.00207 0.00003
Ga25 0.00086 -0.00288 -0.00116
Ga26 -0.00562 -0.01090 -0.01021
Ga27 -0.00106 0.00054 -0.00076
Ga28 -0.00138 -0.00318 -0.00128
Ga29 -0.00011 -0.00021 -0.00032
Ga30 0.00069 0.00194 0.00185
Ga31 -0.00145 -0.00076 -0.00067
Ga32 0.00003 0.00114 0.00099

Zn4 moved by 0.01500 0.00000 0.00004
Co1 -0.00025 -0.00101 0.00133
Co2 0.02203 -0.00877 -0.00941
Co3 0.00051 0.00154 0.00238
Co4 0.00023 -0.00096 -0.00116
Zn1 0.00617 -0.00074 0.00453
Zn2 -0.00145 -0.00144 0.00126
Zn3 -0.00065 0.00121 0.00017
Zn4 -0.07741 0.01122 0.01089
Zn5 0.00072 0.00147 0.00123
Zn6 -0.00113 -0.00015 0.00167
Zn7 -0.00054 -0.00312 -0.00286
Zn8 -0.00189 0.00325 -0.00094
Zn9 -0.00103 -0.00002 0.00108
Zn10 0.00132 0.00038 -0.00026
Zn11 -0.00105 0.00123 0.00120
Zn12 0.00246 0.00039 -0.00058
Ga1 0.00099 -0.00428 -0.00033
Ga2 0.00296 -0.00078 0.00062
Ga3 0.00066 0.00025 0.00010
Ga4 0.00043 -0.00007 -0.00084
Ga5 0.00126 0.00502 -0.01025
Ga6 -0.00019 -0.00108 -0.00080
Ga7 0.00093 -0.00107 -0.00052
Ga8 -0.00007 -0.00018 -0.00096
Ga9 -0.00187 0.00086 0.00018
Ga10 -0.00139 -0.00228 0.00099
Ga11 0.00048 0.00010 -0.00101
Ga12 -0.00682 -0.00036 -0.00317
Ga13 0.01303 -0.00259 0.01005
Ga14 0.00002 0.00027 0.00062
Ga15 0.00140 0.00104 0.00183
Ga16 -0.00134 0.00092 -0.00005
Ga17 0.00924 0.00529 0.00136
Ga18 0.00597 -0.01783 -0.00042
Ga19 0.00140 -0.00095 0.00076
Ga20 0.00045 0.00071 -0.00022
Ga21 0.00003 -0.00068 0.00085
Ga22 -0.00015 -0.00239 -0.00142
Ga23 0.00155 -0.00127 0.00010
Ga24 0.00151 0.00299 0.00097
Ga25 0.00102 -0.00267 -0.00103
Ga26 0.00055 0.00023 0.00025
Ga27 -0.00174 0.00053 -0.00264
Ga28 -0.00078 -0.00153 -0.00055
Ga29 0.00124 0.00143 -0.00525
Ga30 0.00175 0.00162 0.00123
Ga31 -0.00060 -0.00147 -0.00236
Ga32 0.02003 0.01575 0.00136

Zn4 moved by -0.01500 0.00000 -0.00004
Co1 -0.00046 -0.00003 -0.00002
Co2 -0.01558 0.00755 0.00559
Co3 -0.00029 0.00099 0.00063
Co4 -0.00029 -0.00108 -0.00020
Zn1 -0.00858 0.00240 -0.00660
Zn2 -0.00138 -0.00166 0.00149
Zn3 -0.00118 0.00108 0.00022
Zn4 0.07197 -0.00955 -0.00744
Zn5 -0.00035 0.00118 0.00090
Zn6 -0.00122 -0.00042 0.00158
Zn7 0.00178 0.00024 0.00411
Zn8 -0.00207 0.00302 -0.00120
Zn9 -0.00110 -0.00009 0.00146
Zn10 -0.00263 0.00267 0.00132
Zn11 -0.00104 0.00035 0.00046
Zn12 0.00201 -0.00051 -0.00068
Ga1 0.00018 0.00187 -0.00133
Ga2 0.00263 -0.00029 0.00095
Ga3 0.00069 0.00171 -0.00001
Ga4 0.00011 0.00024 -0.00021
Ga5 -0.00257 -0.00306 0.00857
Ga6 -0.00066 -0.00169 -0.00097
Ga7 0.00164 -0.00127 -0.00009
Ga8 -0.00095 -0.00032 0.00000
Ga9 -0.00188 0.00068 0.00037
Ga10 0.00175 -0.00081 -0.00160
Ga11 0.00000 -0.00010 -0.00035
Ga12 0.00385 0.00360 -0.00030
Ga13 -0.01357 0.00059 -0.01022
Ga14 -0.00031 -0.00038 0.00022
Ga15 0.00111 0.00182 0.00234
Ga16 -0.00089 0.00146 0.00003
Ga17 -0.00900 -0.00699 -0.00255
Ga18 -0.00401 0.01643 -0.00299
Ga19 0.00155 -0.00055 0.00035
Ga20 -0.00069 0.00120 -0.00061
Ga21 -0.00002 -0.00096 0.00027
Ga22 -0.00038 -0.00166 -0.00145
Ga23 0.00114 -0.00076 -0.00003
Ga24 0.00093 0.00142 0.00026
Ga25 0.00079 -0.00311 -0.00137
Ga26 0.00062 0.00031 0.00052
Ga27 -0.00113 -0.00066 -0.00092
Ga28 -0.00095 -0.00245 -0.00022
Ga29 -0.00089 -0.00106 0.00581
Ga30 0.00074 0.00059 0.00159
Ga31 -0.00073 0.00112 0.00155
Ga32 -0.01868 -0.01304 0.00079

Zn4 moved by 0.00065 0.01499 -0.00013
Co1 -0.00035 -0.00043 0.00070
Co2 -0.00459 0.00295 -0.00051
Co3 -0.00001 0.00109 0.00200
Co4 -0.00002 -0.00180 0.00036
Zn1 -0.00294 -0.00032 -0.00202
Zn2 -0.00124 -0.00157 0.00139
Zn3 -0.00089 0.00124 -0.00027
Zn4 0.00555 -0.06814 -0.01651
Zn5 0.00102 0.00236 0.00130
Zn6 -0.00132 -0.00082 0.00161
Zn7 -0.00065 0.00063 0.01113
Zn8 -0.00200 0.00294 -0.00123
Zn9 -0.00123 0.00006 0.00165
Zn10 -0.00136 0.00232 0.00084
Zn11 -0.00088 0.00091 0.00079
Zn12 0.00312 0.00207 -0.00113
Ga1 -0.00066 0.00194 -0.00122
Ga2 0.00272 -0.00041 0.00078
Ga3 0.00082 0.00089 -0.00032
Ga4 0.00058 0.00058 -0.00102
Ga5 0.00244 0.00312 -0.00851
Ga6 -0.00015 -0.00131 -0.00121
Ga7 0.00142 -0.00117 -0.00004
Ga8 -0.00026 -0.00017 -0.00076
Ga9 -0.00184 0.00077 0.00025
Ga10 -0.00079 -0.00160 0.00073
Ga11 -0.00011 0.00027 -0.00055
Ga12 -0.00067 0.02114 0.01657
Ga13 -0.00099 -0.00342 -0.00192
Ga14 0.00008 0.00024 0.00025
Ga15 0.00106 0.00131 0.00198
Ga16 -0.00097 0.00160 -0.00041
Ga17 0.00549 0.00498 0.00076
Ga18 -0.01377 0.02727 -0.00393
Ga19 0.00169 -0.00091 0.00073
Ga20 -0.00032 0.00209 -0.00049
Ga21 -0.00005 -0.00117 0.00068
Ga22 -0.00037 -0.00194 -0.00124
Ga23 0.00114 -0.00113 -0.00017
Ga24 0.00144 0.00231 0.00050
Ga25 0.00083 -0.00295 -0.00129
Ga26 0.00021 0.00071 0.00037
Ga27 -0.00254 -0.00064 -0.00127
Ga28 -0.00080 -0.00196 -0.00055
Ga29 -0.00051 -0.00139 -0.00039
Ga30 0.00066 0.00093 0.00050
Ga31 -0.00097 0.00029 0.00007
Ga32 0.01302 0.00622 0.00103

Zn4 moved by -0.00065 -0.01499 0.00013
Co1 -0.00036 -0.00061 0.00060
Co2 0.00989 -0.00338 -0.00254
Co3 0.00024 0.00144 0.00101
Co4 -0.00007 -0.00017 -0.00173
Zn1 0.00019 0.00214 -0.00034
Zn2 -0.00159 -0.00153 0.00136
Zn3 -0.00094 0.00104 0.00067
Zn4 -0.00860 0.06893 0.01940
Zn5 -0.00066 0.00024 0.00084
Zn6 -0.00104 0.00025 0.00164
Zn7 0.00180 -0.00339 -0.00951
Zn8 -0.00195 0.00332 -0.00092
Zn9 -0.00088 -0.00017 0.00089
Zn10 0.00005 0.00070 0.00021
Zn11 -0.00121 0.00067 0.00086
Zn12 0.00134 -0.00219 -0.00013
Ga1 0.00185 -0.00439 -0.00041
Ga2 0.00288 -0.00067 0.00081
Ga3 0.00054 0.00107 0.00042
Ga4 -0.00003 -0.00044 -0.00002
Ga5 -0.00379 -0.00102 0.00674
Ga6 -0.00068 -0.00146 -0.00055
Ga7 0.00116 -0.00117 -0.00058
Ga8 -0.00076 -0.00033 -0.00020
Ga9 -0.00190 0.00078 0.00029
Ga10 0.00114 -0.00151 -0.00134
Ga11 0.00059 -0.00027 -0.00082
Ga12 -0.00222 -0.01885 -0.02110
Ga13 0.00113 0.00128 0.00242
Ga14 -0.00036 -0.00036 0.00059
Ga15 0.00145 0.00155 0.00219
Ga16 -0.00127 0.00079 0.00039
Ga17 -0.00526 -0.00644 -0.00192
Ga18 0.01473 -0.02745 0.00046
Ga19 0.00125 -0.00058 0.00038
Ga20 0.00010 -0.00019 -0.00033
Ga21 0.00006 -0.00048 0.00045
Ga22 -0.00016 -0.00211 -0.00163
Ga23 0.00155 -0.00089 0.00023
Ga24 0.00099 0.00211 0.00073
Ga25 0.00098 -0.00283 -0.00110
Ga26 0.00098 -0.00018 0.00040
Ga27 -0.00030 0.00052 -0.00227
Ga28 -0.00094 -0.00200 -0.00023
Ga29 0.00085 0.00176 0.00102
Ga30 0.00184 0.00128 0.00233
Ga31 -0.00038 -0.00062 -0.00086
Ga32 -0.01218 -0.00420 0.00120

Zn4 moved by 0.00145 0.00513 0.01402
Co1 -0.00084 -0.00042 0.00027
Co2 -0.00803 0.00175 0.00290
Co3 0.00088 0.00128 0.00151
Co4 -0.00035 -0.00194 0.00031
Zn1 0.00142 -0.00022 0.00028
Zn2 -0.00148 -0.00160 0.00132
Zn3 -0.00127 0.00099 0.00048
Zn4 0.00327 -0.03899 -0.04905
Zn5 0.00052 0.00153 0.00117
Zn6 -0.00136 -0.00068 0.00182
Zn7 -0.00119 0.00695 0.01566
Zn8 -0.00183 0.00285 -0.00161
Zn9 -0.00114 0.00012 0.00172
Zn10 -0.00172 0.00219 0.00179
Zn11 -0.00082 0.00085 0.00073
Zn12 0.00241 0.00072 -0.00087
Ga1 0.00019 0.00022 -0.00153
Ga2 0.00259 -0.00017 0.00061
Ga3 0.00130 0.00006 0.00131
Ga4 0.00046 0.00006 -0.00029
Ga5 -0.00492 -0.00374 0.00649
Ga6 -0.00037 -0.00152 -0.00099
Ga7 0.00117 -0.00089 0.00024
Ga8 -0.00017 -0.00047 -0.00075
Ga9 -0.00185 0.00088 0.00032
Ga10 0.00068 -0.00145 -0.00078
Ga11 0.00112 -0.00018 0.00025
Ga12 -0.00084 0.02573 0.01449
Ga13 0.00863 -0.00431 0.00741
Ga14 0.00006 -0.00001 0.00049
Ga15 0.00125 0.00149 0.00193
Ga16 -0.00079 0.00109 -0.00006
Ga17 0.00213 0.00259 -0.00311
Ga18 -0.00482 0.00815 -0.00641
Ga19 0.00220 -0.00051 -0.00010
Ga20 -0.00020 0.00120 -0.00049
Ga21 0.00002 -0.00107 0.00078
Ga22 -0.00035 -0.00211 -0.00138
Ga23 0.00123 -0.00105 -0.00043
Ga24 0.00183 0.00253 0.00190
Ga25 0.00101 -0.00316 -0.00132
Ga26 0.00067 0.00036 0.00045
Ga27 -0.00184 0.00049 -0.00212
Ga28 -0.00084 -0.00208 -0.00009
Ga29 -0.00183 -0.00206 0.00496
Ga30 0.00062 0.00132 0.00070
Ga31 -0.00082 0.00048 0.00035
Ga32 0.00404 0.00275 -0.00130

Zn4 moved by -0.00145 -0.00513 -0.01402
Co1 0.00013 -0.00063 0.00104
Co2 0.01351 -0.00229 -0.00596
Co3 -0.00066 0.00125 0.00152
Co4 0.00030 -0.00009 -0.00168
Zn1 -0.00403 0.00196 -0.00262
Zn2 -0.00135 -0.00150 0.00142
Zn3 -0.00055 0.00129 -0.00008
Zn4 -0.00680 0.04145 0.05113
Zn5 -0.00015 0.00111 0.00096
Zn6 -0.00099 0.00011 0.00142
Zn7 0.00213 -0.00910 -0.01332
Zn8 -0.00212 0.00342 -0.00054
Zn9 -0.00099 -0.00024 0.00083
Zn10 0.00041 0.00084 -0.00073
Zn11 -0.00125 0.00073 0.00093
Zn12 0.00205 -0.00084 -0.00038
Ga1 0.00097 -0.00262 -0.00013
Ga2 0.00300 -0.00090 0.00098
Ga3 0.00007 0.00188 -0.00120
Ga4 0.00009 0.00010 -0.00076
Ga5 0.00337 0.00557 -0.00815
Ga6 -0.00046 -0.00125 -0.00077
Ga7 0.00140 -0.00145 -0.00085
Ga8 -0.00084 -0.00003 -0.00021
Ga9 -0.00189 0.00066 0.00022
Ga10 -0.00033 -0.00165 0.00018
Ga11 -0.00064 0.00020 -0.00165
Ga12 -0.00203 -0.02386 -0.01879
Ga13 -0.00889 0.00231 -0.00706
Ga14 -0.00034 -0.00009 0.00035
Ga15 0.00125 0.00137 0.00224
Ga16 -0.00145 0.00130 0.00003
Ga17 -0.00160 -0.00391 0.00204
Ga18 0.00677 -0.00997 0.00287
Ga19 0.00075 -0.00099 0.00123
Ga20 -0.00003 0.00071 -0.00033
Ga21 -0.00001 -0.00059 0.00034
Ga22 -0.00018 -0.00194 -0.00149
Ga23 0.00144 -0.00098 0.00049
Ga24 0.00061 0.00190 -0.00066
Ga25 0.00081 -0.00261 -0.00106
Ga26 0.00052 0.00018 0.00033
Ga27 -0.00101 -0.00061 -0.00143
Ga28 -0.00090 -0.00189 -0.00069
Ga29 0.00226 0.00251 -0.00449
Ga30 0.00188 0.00086 0.00210
Ga31 -0.00053 -0.00082 -0.00114
Ga32 -0.00369 -0.00086 0.00351

Zn5 moved by 0.01500 0.00000 0.00004
Co1 -0.00028 -0.00067 0.00041
Co2 0.00392 -0.00259 -0.00161
Co3 0.00034 0.00152 0.00137
Co4 -0.00208 0.00109 0.00102
Zn1 -0.00172 0.00118 -0.00077
Zn2 -0.00024 -0.00137 0.00062
Zn3 -0.00098 0.00105 0.00018
Zn4 -0.00144 0.00164 0.00118
Zn5 -0.05011 0.01550 0.00360
Zn6 -0.00450 0.00011 0.00124
Zn7 0.00075 -0.00137 0.00056
Zn8 -0.00204 0.00332 -0.00113
Zn9 -0.00075 0.00004 0.00120
Zn10 -0.00050 0.00146 0.00075
Zn11 -0.00105 0.00085 0.00070
Zn12 0.00235 -0.00100 -0.00095
Ga1 0.00552 -0.00224 -0.00033
Ga2 0.00292 -0.00039 0.00013
Ga3 0.00062 -0.00079 -0.00101
Ga4 0.00409 0.00379 0.01503
Ga5 -0.00096 0.00056 -0.00151
Ga6 -0.00013 -0.00102 -0.00065
Ga7 0.00162 -0.00089 -0.00044
Ga8 -0.00063 -0.00002 -0.00032
Ga9 -0.00220 0.00064 0.00021
Ga10 0.00021 -0.00151 -0.00007
Ga11 -0.00001 0.00029 -0.00045
Ga12 -0.00074 0.00719 -0.00459
Ga13 0.00026 -0.00044 -0.00038
Ga14 -0.00045 0.00037 0.00565
Ga15 0.00128 0.00114 0.00181
Ga16 -0.00139 0.00164 0.00033
Ga17 0.00785 -0.02065 -0.00096
Ga18 0.00150 0.00062 -0.00173
Ga19 0.00164 -0.00082 0.00058
Ga20 0.01599 0.01013 -0.00281
Ga21 -0.00008 -0.00157 0.00119
Ga22 -0.00041 -0.00226 -0.00143
Ga23 0.00119 -0.00105 -0.00011
Ga24 0.00097 0.00229 0.00062
Ga25 0.00062 -0.00273 -0.00111
Ga26 0.00034 0.00021 0.00124
Ga27 -0.00099 -0.00008 -0.00157
Ga28 0.01832 -0.01494 -0.01872
Ga29 0.00051 0.00029 0.00015
Ga30 0.00120 0.00160 0.00161
Ga31 -0.00061 -0.00052 0.00000
Ga32 0.00028 0.00040 0.00123

Zn5 moved by -0.01500 0.00000 -0.00004
Co1 -0.00044 -0.00037 0.00090
Co2 0.00127 0.00213 -0.00140
Co3 -0.00011 0.00102 0.00162
Co4 0.00213 -0.00294 -0.00232
Zn1 -0.00101 0.00062 -0.00157
Zn2 -0.00255 -0.00173 0.00217
Zn3 -0.00086 0.00124 0.00022
Zn4 -0.00251 0.00000 0.00117
Zn5 0.04999 -0.01279 -0.00098
Zn6 0.00213 -0.00059 0.00192
Zn7 0.00043 -0.00148 0.00077
Zn8 -0.00192 0.00294 -0.00101
Zn9 -0.00137 -0.00014 0.00133
Zn10 -0.00081 0.00157 0.00030
Zn11 -0.00105 0.00073 0.00096
Zn12 0.00214 0.00091 -0.00031
Ga1 -0.00412 -0.00009 -0.00131
Ga2 0.00268 -0.00069 0.00146
Ga3 0.00075 0.00275 0.00111
Ga4 -0.00356 -0.00355 -0.01567
Ga5 -0.00030 0.00147 -0.00043
Ga6 -0.00071 -0.00174 -0.00110
Ga7 0.00095 -0.00145 -0.00016
Ga8 -0.00038 -0.00049 -0.00065
Ga9 -0.00154 0.00089 0.00033
Ga10 0.00013 -0.00159 -0.00055
Ga11 0.00050 -0.00028 -0.00092
Ga12 -0.00224 -0.00388 0.00090
Ga13 -0.00016 -0.00167 0.00083
Ga14 0.00022 -0.00050 -0.00482
Ga15 0.00122 0.00172 0.00236
Ga16 -0.00085 0.00076 -0.00034
Ga17 -0.00713 0.01981 -0.00019
Ga18 0.00042 -0.00238 -0.00170
Ga19 0.00130 -0.00067 0.00053
Ga20 -0.01690 -0.00882 0.00201
Ga21 0.00007 -0.00009 -0.00007
Ga22 -0.00012 -0.00180 -0.00144
Ga23 0.00149 -0.00098 0.00018
Ga24 0.00146 0.00213 0.00061
Ga25 0.00120 -0.00305 -0.00128
Ga26 0.00085 0.00032 -0.00046
Ga27 -0.00185 -0.00005 -0.00198
Ga28 -0.01942 0.01031 0.01713
Ga29 -0.00015 0.00010 0.00044
Ga30 0.00128 0.00061 0.00121
Ga31 -0.00074 0.00019 -0.00080
Ga32 0.00018 0.00157 0.00102

Zn5 moved by 0.00065 0.01499 -0.00013
Co1 -0.00056 -0.00077 0.00051
Co2 0.00421 0.00168 -0.00185
Co3 0.00030 0.00227 0.00034
Co4 0.00288 0.03337 0.01180
Zn1 -0.00137 0.00051 -0.00171
Zn2 -0.00123 -0.00140 0.00171
Zn3 -0.00082 0.00103 0.00010
Zn4 -0.00180 0.00192 0.00100
Zn5 0.01297 -0.11853 -0.01684
Zn6 -0.00388 0.01130 -0.01116
Zn7 0.00100 -0.00081 0.00099
Zn8 -0.00209 0.00291 -0.00089
Zn9 -0.00093 -0.00027 0.00114
Zn10 -0.00042 0.00147 0.00067
Zn11 -0.00072 0.00053 0.00041
Zn12 0.00005 0.00211 -0.00086
Ga1 0.00025 -0.00002 -0.00149
Ga2 0.00292 -0.00049 0.00063
Ga3 0.00055 0.00053 -0.00029
Ga4 0.00297 -0.00015 0.00834
Ga5 -0.00053 0.00208 0.00010
Ga6 -0.00017 -0.00069 -0.00053
Ga7 0.00162 -0.00089 -0.00054
Ga8 -0.00061 -0.00030 -0.00074
Ga9 -0.00256 0.00085 0.00009
Ga10 0.00045 -0.00136 0.00010
Ga11 0.00036 0.00017 -0.00068
Ga12 0.00793 0.01095 -0.01089
Ga13 0.00028 -0.00235 0.00115
Ga14 0.00186 0.00009 0.00688
Ga15 0.00113 0.00146 0.00212
Ga16 -0.00245 0.00273 0.00164
Ga17 -0.02544 0.04410 0.00035
Ga18 0.00179 0.00168 -0.00247
Ga19 0.00153 -0.00091 0.00143
Ga20 0.01276 0.00537 -0.00179
Ga21 -0.00021 -0.00104 0.00092
Ga22 -0.00055 -0.00195 -0.00169
Ga23 0.00087 -0.00085 -0.00002
Ga24 0.00127 0.00202 0.00054
Ga25 0.00125 -0.00300 -0.00085
Ga26 0.00159 0.00081 -0.00003
Ga27 0.00040 0.00103 -0.00129
Ga28 -0.01688 0.00076 0.01116
Ga29 0.00033 -0.00014 0.00070
Ga30 0.00116 0.00162 0.00091
Ga31 -0.00122 -0.00055 -0.00007
Ga32 -0.00022 0.00109 0.00092

Zn5 moved by -0.00065 -0.01499 0.00013
Co1 -0.00015 -0.00027 0.00081
Co2 0.00100 -0.00211 -0.00117
Co3 -0.00006 0.00025 0.00270
Co4 -0.00328 -0.03796 -0.01431
Zn1 -0.00135 0.00129 -0.00063
Zn2 -0.00161 -0.00171 0.00102
Zn3 -0.00101 0.00126 0.00029
Zn4 -0.00214 -0.00025 0.00135
Zn5 -0.01094 0.12147 0.02015
Zn6 0.00159 -0.01247 0.01504
Zn7 0.00018 -0.00202 0.00033
Zn8 -0.00187 0.00334 -0.00123
Zn9 -0.00119 0.00016 0.00139
Zn10 -0.00089 0.00156 0.00037
Zn11 -0.00137 0.00104 0.00124
Zn12 0.00446 -0.00225 -0.00039
Ga1 0.00090 -0.00240 -0.00016
Ga2 0.00267 -0.00059 0.00096
Ga3 0.00081 0.00144 0.00040
Ga4 -0.00248 0.00020 -0.00948
Ga5 -0.00072 -0.00003 -0.00202
Ga6 -0.00067 -0.00209 -0.00124
Ga7 0.00096 -0.00145 -0.00007
Ga8 -0.00039 -0.00021 -0.00025
Ga9 -0.00118 0.00069 0.00047
Ga10 -0.00010 -0.00173 -0.00071
Ga11 0.00013 -0.00017 -0.00069
Ga12 -0.01052 -0.00743 0.00691
Ga13 -0.00020 0.00026 -0.00069
Ga14 -0.00215 -0.00015 -0.00609
Ga15 0.00138 0.00141 0.00205
Ga16 0.00022 -0.00040 -0.00170
Ga17 0.02451 -0.04293 -0.00147
Ga18 0.00012 -0.00350 -0.00095
Ga19 0.00140 -0.00056 -0.00031
Ga20 -0.01338 -0.00352 0.00100
Ga21 0.00022 -0.00062 0.00020
Ga22 0.00001 -0.00210 -0.00119
Ga23 0.00182 -0.00117 0.00007
Ga24 0.00117 0.00240 0.00070
Ga25 0.00056 -0.00279 -0.00154
Ga26 -0.00041 -0.00027 0.00080
Ga27 -0.00329 -0.00122 -0.00229
Ga28 0.01534 -0.00463 -0.01206
Ga29 0.00002 0.00051 -0.00010
Ga30 0.00134 0.00060 0.00189
Ga31 -0.00014 0.00022 -0.00072
Ga32 0.00066 0.00087 0.00133

Zn5 moved by 0.00145 0.00513 0.01402
Co1 -0.00085 -0.00002 -0.00012
Co2 0.00482 0.00021 -0.00144
Co3 0.00007 0.00247 0.00176
Co4 0.00385 0.02156 0.00804
Zn1 -0.00090 0.00057 -0.00109
Zn2 -0.00222 -0.00073 0.00171
Zn3 -0.00099 0.00132 -0.00038
Zn4 -0.00173 0.00146 0.00113
Zn5 0.00176 -0.05581 -0.05956
Zn6 -0.00162 -0.00558 0.00214
Zn7 0.00068 -0.00129 0.00094
Zn8 -0.00196 0.00383 -0.00123
Zn9 -0.00115 -0.00025 0.00129
Zn10 -0.00058 0.00152 0.00093
Zn11 -0.00094 0.00062 0.00058
Zn12 0.00113 0.00039 -0.00087
Ga1 0.00136 -0.00054 -0.00257
Ga2 0.00266 -0.00012 -0.00068
Ga3 0.00070 -0.00139 -0.00113
Ga4 0.01639 0.00808 0.02811
Ga5 -0.00174 0.00296 0.00017
Ga6 -0.00014 -0.00066 -0.00150
Ga7 0.00139 -0.00115 -0.00040
Ga8 -0.00289 -0.00124 0.00279
Ga9 -0.00232 0.00101 0.00106
Ga10 0.00034 -0.00099 0.00074
Ga11 0.00051 -0.00034 -0.00054
Ga12 -0.00174 -0.00033 -0.00135
Ga13 -0.00013 -0.00112 0.00061
Ga14 0.00532 0.00198 0.01182
Ga15 0.00115 0.00145 0.00212
Ga16 -0.00226 0.00203 0.00161
Ga17 -0.00780 0.01366 -0.00281
Ga18 0.00142 0.00066 -0.00213
Ga19 0.00153 -0.00110 0.00080
Ga20 0.00560 0.00265 -0.00337
Ga21 0.00025 -0.00129 0.00102
Ga22 -0.00030 -0.00206 -0.00116
Ga23 0.00110 -0.00085 0.00006
Ga24 0.00132 0.00192 0.00037
Ga25 0.00107 -0.00248 -0.00179
Ga26 0.00088 0.00088 -0.00051
Ga27 -0.00025 0.00092 -0.00083
Ga28 -0.02343 0.00670 0.01166
Ga29 -0.00008 -0.00018 0.00058
Ga30 0.00107 0.00007 0.00274
Ga31 -0.00060 -0.00022 -0.00019
Ga32 0.00022 0.00081 0.00084

Zn5 moved by -0.00145 -0.00513 -0.01402
Co1 0.00012 -0.00102 0.00143
Co2 0.00037 -0.00067 -0.00158
Co3 0.00015 0.00006 0.00124
Co4 -0.00404 -0.02482 -0.00962
Zn1 -0.00182 0.00122 -0.00124
Zn2 -0.00061 -0.00237 0.00102
Zn3 -0.00084 0.00097 0.00078
Zn4 -0.00223 0.00017 0.00122
Zn5 -0.00279 0.05985 0.06096
Zn6 -0.00075 0.00492 0.00106
Zn7 0.00051 -0.00155 0.00037
Zn8 -0.00200 0.00244 -0.00090
Zn9 -0.00097 0.00014 0.00125
Zn10 -0.00073 0.00150 0.00011
Zn11 -0.00114 0.00096 0.00108
Zn12 0.00333 -0.00050 -0.00039
Ga1 -0.00017 -0.00188 0.00091
Ga2 0.00293 -0.00095 0.00226
Ga3 0.00066 0.00334 0.00124
Ga4 -0.01469 -0.00751 -0.02734
Ga5 0.00049 -0.00092 -0.00210
Ga6 -0.00069 -0.00210 -0.00025
Ga7 0.00119 -0.00120 -0.00019
Ga8 0.00184 0.00072 -0.00373
Ga9 -0.00142 0.00054 -0.00051
Ga10 0.00000 -0.00210 -0.00133
Ga11 -0.00003 0.00035 -0.00083
Ga12 -0.00126 0.00341 -0.00213
Ga13 0.00023 -0.00099 -0.00016
Ga14 -0.00585 -0.00223 -0.01153
Ga15 0.00134 0.00141 0.00205
Ga16 0.00003 0.00032 -0.00164
Ga17 0.00832 -0.01501 0.00142
Ga18 0.00050 -0.00246 -0.00129
Ga19 0.00141 -0.00038 0.00033
Ga20 -0.00579 -0.00070 0.00262
Ga21 -0.00025 -0.00037 0.00011
Ga22 -0.00023 -0.00199 -0.00172
Ga23 0.00158 -0.00117 0.00000
Ga24 0.00112 0.00250 0.00086
Ga25 0.00074 -0.00330 -0.00060
Ga26 0.00032 -0.00035 0.00128
Ga27 -0.00262 -0.00108 -0.00273
Ga28 0.02241 -0.01096 -0.01264
Ga29 0.00044 0.00057 0.00000
Ga30 0.00142 0.00216 0.00007
Ga31 -0.00076 -0.00011 -0.00060
Ga32 0.00022 0.00114 0.00142

Zn6 moved by 0.01500 0.00000 0.00004
Co1 0.00065 -0.00076 0.00117
Co2 0.00249 -0.00046 -0.00155
Co3 0.00031 0.00162 0.00114
Co4 0.00191 -0.00016 0.00123
Zn1 -0.00124 0.00094 -0.00117
Zn2 0.00007 -0.00317 0.00127
Zn3 -0.00090 0.00113 0.00039
Zn4 -0.00193 0.00067 0.00102
Zn5 -0.00313 -0.00135 0.00193
Zn6 -0.02719 0.00324 0.00583
Zn7 -0.00109 -0.00110 0.00045
Zn8 0.00061 0.00710 -0.00781
Zn9 -0.00120 -0.00036 0.00210
Zn10 -0.00052 0.00170 0.00015
Zn11 -0.00099 0.00093 0.00091
Zn12 0.01064 -0.00632 -0.01117
Ga1 0.00031 -0.00031 -0.00092
Ga2 0.00283 0.00096 0.00256
Ga3 0.00110 0.00009 -0.00003
Ga4 0.00188 0.00119 0.00028
Ga5 -0.00075 0.00110 -0.00111
Ga6 -0.00039 -0.00143 -0.00099
Ga7 0.00139 -0.00092 0.00028
Ga8 -0.00060 -0.00401 -0.00353
Ga9 -0.00184 0.00054 -0.00040
Ga10 0.00039 -0.00124 -0.00008
Ga11 0.00065 0.00018 -0.00075
Ga12 -0.00144 0.00183 -0.00157
Ga13 0.00012 -0.00110 0.00041
Ga14 0.00025 -0.00066 0.00105
Ga15 0.00115 0.00143 0.00195
Ga16 -0.00121 0.00134 -0.00011
Ga17 0.00015 -0.00080 -0.00040
Ga18 -0.00035 0.00276 0.00000
Ga19 0.00128 -0.00095 0.00016
Ga20 0.00789 -0.00139 0.00235
Ga21 0.00738 0.00185 0.00019
Ga22 -0.00035 -0.00198 -0.00218
Ga23 0.00133 -0.00117 0.00006
Ga24 0.00108 0.00269 0.00035
Ga25 -0.00051 -0.00503 0.00459
Ga26 0.00061 0.00030 0.00011
Ga27 -0.00103 0.00101 0.00045
Ga28 -0.00033 -0.00200 -0.00134
Ga29 0.00013 0.00031 0.00054
Ga30 0.00114 0.00109 0.00156
Ga31 -0.00077 -0.00007 -0.00031
Ga32 0.00003 0.00071 0.00096

Zn6 moved by -0.01500 0.00000 -0.00004
Co1 -0.00136 -0.00027 0.00015
Co2 0.00270 -0.00003 -0.00146
Co3 -0.00008 0.00091 0.00188
Co4 -0.00187 -0.00187 -0.00258
Zn1 -0.00147 0.00085 -0.00118
Zn2 -0.00287 0.00010 0.00148
Zn3 -0.00093 0.00116 0.00001
Zn4 -0.00203 0.00096 0.00132
Zn5 0.00352 0.00390 0.00025
Zn6 0.02407 -0.00339 -0.00261
Zn7 0.00227 -0.00171 0.00088
Zn8 -0.00462 -0.00095 0.00592
Zn9 -0.00093 0.00025 0.00045
Zn10 -0.00078 0.00131 0.00088
Zn11 -0.00109 0.00064 0.00076
Zn12 -0.00588 0.00590 0.00943
Ga1 0.00085 -0.00211 -0.00074
Ga2 0.00278 -0.00202 -0.00095
Ga3 0.00026 0.00187 0.00013
Ga4 -0.00137 -0.00100 -0.00130
Ga5 -0.00051 0.00097 -0.00081
Ga6 -0.00046 -0.00134 -0.00077
Ga7 0.00120 -0.00142 -0.00089
Ga8 -0.00032 0.00350 0.00260
Ga9 -0.00192 0.00100 0.00096
Ga10 -0.00003 -0.00186 -0.00052
Ga11 -0.00017 -0.00017 -0.00062
Ga12 -0.00151 0.00128 -0.00199
Ga13 -0.00001 -0.00102 0.00004
Ga14 -0.00054 0.00054 -0.00020
Ga15 0.00135 0.00144 0.00222
Ga16 -0.00103 0.00105 0.00010
Ga17 0.00044 -0.00052 -0.00074
Ga18 0.00237 -0.00449 -0.00341
Ga19 0.00167 -0.00053 0.00094
Ga20 -0.00830 0.00341 -0.00338
Ga21 -0.00690 -0.00360 0.00104
Ga22 -0.00019 -0.00208 -0.00072
Ga23 0.00136 -0.00085 0.00001
Ga24 0.00135 0.00174 0.00088
Ga25 0.00225 -0.00083 -0.00682
Ga26 0.00057 0.00024 0.00066
Ga27 -0.00182 -0.00114 -0.00402
Ga28 -0.00142 -0.00199 0.00060
Ga29 0.00023 0.00007 0.00005
Ga30 0.00135 0.00113 0.00126
Ga31 -0.00058 -0.00026 -0.00048
Ga32 0.00042 0.00124 0.00129

Zn6 moved by 0.00065 0.01499 -0.00013
Co1 -0.00036 0.00014 0.00135
Co2 0.00224 -0.00063 -0.00178
Co3 0.00020 0.00187 0.00110
Co4 0.00109 -0.00085 0.00078
Zn1 -0.00127 0.00112 -0.00114
Zn2 -0.00174 -0.00131 0.00165
Zn3 -0.00089 0.00095 0.00006
Zn4 -0.00184 0.00027 0.00092
Zn5 0.00040 0.01339 -0.00921
Zn6 0.00094 -0.03567 -0.00277
Zn7 -0.00004 0.00025 0.00033
Zn8 0.00138 0.00352 -0.00572
Zn9 -0.00083 0.00019 0.00188
Zn10 0.00104 0.00224 0.00020
Zn11 -0.00106 0.00089 0.00078
Zn12 -0.00624 0.00089 0.00584
Ga1 0.00071 -0.00033 -0.00069
Ga2 0.00396 -0.00066 0.00160
Ga3 0.00104 -0.00005 -0.00004
Ga4 0.00659 0.00647 -0.00052
Ga5 -0.00140 0.00101 -0.00100
Ga6 -0.00033 -0.00096 -0.00086
Ga7 0.00084 -0.00102 -0.00013
Ga8 -0.00506 0.00248 0.01101
Ga9 -0.00196 0.00085 -0.00062
Ga10 0.00074 -0.00231 -0.00003
Ga11 0.00022 0.00011 -0.00078
Ga12 -0.00140 0.00053 -0.00151
Ga13 -0.00017 -0.00093 0.00034
Ga14 -0.00028 0.00008 0.00008
Ga15 0.00106 0.00126 0.00188
Ga16 -0.00145 0.00145 0.00016
Ga17 -0.00018 -0.00084 -0.00064
Ga18 0.00382 0.01021 0.00452
Ga19 0.00157 -0.00239 0.00048
Ga20 -0.00164 -0.00023 -0.00102
Ga21 -0.00192 -0.00156 0.00137
Ga22 -0.00035 -0.00184 -0.00147
Ga23 0.00115 -0.00102 0.00019
Ga24 0.00158 0.00238 0.00031
Ga25 -0.00176 -0.00036 -0.00750
Ga26 0.00093 0.00003 0.00020
Ga27 -0.00040 -0.00024 -0.00070
Ga28 -0.00078 -0.00160 -0.00169
Ga29 0.00038 0.00017 0.00006
Ga30 0.00136 0.00112 0.00173
Ga31 -0.00054 0.00002 0.00005
Ga32 0.00066 0.00094 0.00092

Zn6 moved by -0.00065 -0.01499 0.00013
Co1 -0.00036 -0.00119 -0.00003
Co2 0.00296 0.00016 -0.00124
Co3 0.00003 0.00067 0.00192
Co4 -0.00112 -0.00111 -0.00205
Zn1 -0.00144 0.00067 -0.00121
Zn2 -0.00108 -0.00180 0.00109
Zn3 -0.00095 0.00134 0.00034
Zn4 -0.00211 0.00136 0.00141
Zn5 -0.00009 -0.01018 0.01075
Zn6 -0.00337 0.03434 0.00615
Zn7 0.00124 -0.00310 0.00100
Zn8 -0.00538 0.00280 0.00365
Zn9 -0.00129 -0.00031 0.00067
Zn10 -0.00238 0.00079 0.00085
Zn11 -0.00102 0.00068 0.00087
Zn12 0.01078 -0.00094 -0.00718
Ga1 0.00047 -0.00207 -0.00099
Ga2 0.00165 -0.00042 -0.00002
Ga3 0.00031 0.00197 0.00013
Ga4 -0.00581 -0.00583 -0.00040
Ga5 0.00013 0.00106 -0.00093
Ga6 -0.00051 -0.00180 -0.00090
Ga7 0.00174 -0.00131 -0.00047
Ga8 0.00391 -0.00293 -0.01159
Ga9 -0.00180 0.00069 0.00116
Ga10 -0.00039 -0.00078 -0.00057
Ga11 0.00026 -0.00010 -0.00058
Ga12 -0.00157 0.00258 -0.00204
Ga13 0.00029 -0.00118 0.00013
Ga14 0.00000 -0.00020 0.00077
Ga15 0.00144 0.00160 0.00229
Ga16 -0.00079 0.00094 -0.00018
Ga17 0.00075 -0.00046 -0.00052
Ga18 -0.00203 -0.01247 -0.00834
Ga19 0.00136 0.00090 0.00063
Ga20 0.00145 0.00212 0.00022
Ga21 0.00189 -0.00008 -0.00025
Ga22 -0.00019 -0.00222 -0.00142
Ga23 0.00154 -0.00101 -0.00012
Ga24 0.00086 0.00204 0.00093
Ga25 0.00365 -0.00542 0.00527
Ga26 0.00026 0.00051 0.00058
Ga27 -0.00243 0.00012 -0.00285
Ga28 -0.00097 -0.00240 0.00095
Ga29 -0.00002 0.00022 0.00054
Ga30 0.00113 0.00110 0.00109
Ga31 -0.00081 -0.00036 -0.00084
Ga32 -0.00020 0.00101 0.00133

Zn6 moved by 0.00145 0.00513 0.01402
Co1 0.00017 -0.00053 0.00166
Co2 0.00208 -0.00059 -0.00144
Co3 0.00019 0.00187 0.00125
Co4 0.00475 0.00090 0.02701
Zn1 -0.00127 0.00089 -0.00107
Zn2 -0.00212 -0.00085 0.00155
Zn3 -0.00091 0.00096 0.00025
Zn4 -0.00190 0.00060 0.00128
Zn5 -0.00034 -0.00706 0.00279
Zn6 0.00193 -0.01695 -0.08250
Zn7 0.00026 -0.00222 0.00031
Zn8 -0.00849 -0.00080 0.00555
Zn9 -0.00083 0.00017 0.00059
Zn10 -0.00041 0.00128 0.00043
Zn11 -0.00098 0.00058 0.00117
Zn12 -0.01296 0.00671 0.00761
Ga1 -0.00005 -0.00116 -0.00107
Ga2 0.00508 0.00061 0.00309
Ga3 0.00073 0.00004 -0.00014
Ga4 0.00476 0.00546 -0.00073
Ga5 -0.00105 0.00059 -0.00089
Ga6 -0.00024 -0.00049 -0.00084
Ga7 0.00136 -0.00112 -0.00101
Ga8 -0.00812 0.01229 0.01723
Ga9 -0.00168 0.00045 -0.00136
Ga10 0.00075 -0.00218 -0.00035
Ga11 -0.00006 -0.00007 -0.00060
Ga12 -0.00107 0.00148 -0.00159
Ga13 -0.00008 -0.00119 0.00044
Ga14 0.00042 -0.00150 0.00195
Ga15 0.00089 0.00128 0.00177
Ga16 -0.00224 0.00266 0.00163
Ga17 -0.00017 -0.00035 -0.00011
Ga18 0.00454 0.01203 0.00261
Ga19 0.00137 -0.00119 0.00075
Ga20 0.00515 -0.00083 0.00043
Ga21 0.00193 -0.00025 0.00086
Ga22 -0.00071 -0.00200 -0.00214
Ga23 0.00132 -0.00085 0.00004
Ga24 0.00118 0.00262 0.00071
Ga25 0.00604 -0.01100 0.00765
Ga26 0.00068 0.00046 0.00090
Ga27 0.00128 0.00094 0.00033
Ga28 -0.00272 -0.00318 0.00155
Ga29 0.00020 0.00004 0.00031
Ga30 0.00103 0.00083 0.00128
Ga31 -0.00069 -0.00014 -0.00048
Ga32 0.00101 0.00075 0.00135

Zn6 moved by -0.00145 -0.00513 -0.01402
Co1 -0.00090 -0.00052 -0.00035
Co2 0.00310 0.00010 -0.00158
Co3 0.00004 0.00067 0.00179
Co4 -0.00524 -0.00300 -0.03095
Zn1 -0.00144 0.00090 -0.00127
Zn2 -0.00069 -0.00225 0.00120
Zn3 -0.00092 0.00133 0.00015
Zn4 -0.00207 0.00103 0.00107
Zn5 0.00071 0.00976 -0.00061
Zn6 -0.00373 0.01665 0.08743
Zn7 0.00091 -0.00060 0.00102
Zn8 0.00436 0.00691 -0.00751
Zn9 -0.00129 -0.00029 0.00196
Zn10 -0.00090 0.00175 0.00061
Zn11 -0.00111 0.00100 0.00050
Zn12 0.01798 -0.00707 -0.00915
Ga1 0.00120 -0.00127 -0.00058
Ga2 0.00056 -0.00168 -0.00149
Ga3 0.00062 0.00191 0.00024
Ga4 -0.00413 -0.00513 -0.00034
Ga5 -0.00022 0.00147 -0.00103
Ga6 -0.00061 -0.00227 -0.00090
Ga7 0.00121 -0.00120 0.00041
Ga8 0.00666 -0.01208 -0.01718
Ga9 -0.00210 0.00109 0.00190
Ga10 -0.00039 -0.00094 -0.00025
Ga11 0.00054 0.00007 -0.00076
Ga12 -0.00189 0.00163 -0.00198
Ga13 0.00020 -0.00090 0.00002
Ga14 -0.00072 0.00140 -0.00117
Ga15 0.00162 0.00159 0.00240
Ga16 0.00001 -0.00029 -0.00172
Ga17 0.00076 -0.00096 -0.00102
Ga18 -0.00275 -0.01436 -0.00622
Ga19 0.00157 -0.00031 0.00035
Ga20 -0.00548 0.00280 -0.00125
Ga21 -0.00192 -0.00141 0.00024
Ga22 0.00017 -0.00207 -0.00076
Ga23 0.00136 -0.00118 0.00002
Ga24 0.00125 0.00182 0.00052
Ga25 -0.00408 0.00492 -0.00975
Ga26 0.00050 0.00008 -0.00013
Ga27 -0.00417 -0.00110 -0.00392
Ga28 0.00100 -0.00078 -0.00232
Ga29 0.00015 0.00035 0.00026
Ga30 0.00147 0.00139 0.00154
Ga31 -0.00067 -0.00019 -0.00032
Ga32 -0.00056 0.00121 0.00092

Zn7 moved by 0.01500 0.00000 0.00004
Co1 -0.00060 -0.00086 0.00031
Co2 0.00323 -0.00020 -0.00198
Co3 -0.00071 0.00130 0.00181
Co4 0.00021 -0.00112 -0.00027
Zn1 -0.00015 0.00046 -0.00201
Zn2 -0.00141 -0.00197 0.00119
Zn3 -0.00099 0.00080 0.00068
Zn4 -0.00318 -0.00032 0.00002
Zn5 0.00034 0.00173 0.00099
Zn6 -0.00286 -0.00086 0.00166
Zn7 -0.06558 -0.01871 -0.02424
Zn8 -0.00085 0.00154 -0.00112
Zn9 -0.00105 -0.00024 0.00027
Zn10 0.03011 -0.00412 0.00353
Zn11 -0.00200 0.00083 0.00025
Zn12 0.00276 0.00001 -0.00113
Ga1 0.00031 -0.00158 -0.00087
Ga2 0.00329 0.00007 0.00090
Ga3 0.00037 -0.00026 0.00081
Ga4 0.00041 -0.00006 -0.00094
Ga5 0.00077 0.01757 0.00044
Ga6 -0.00036 -0.00167 -0.00077
Ga7 0.00139 -0.00091 0.00002
Ga8 -0.00047 -0.00019 -0.00088
Ga9 -0.00222 0.00107 0.00053
Ga10 -0.00054 -0.00232 0.00038
Ga11 0.00011 -0.00002 -0.00109
Ga12 -0.00125 0.00129 -0.00187
Ga13 0.00070 -0.00127 0.00031
Ga14 -0.00005 -0.00014 0.00044
Ga15 0.00151 0.00163 0.00205
Ga16 -0.00112 0.00100 0.00032
Ga17 0.00097 -0.00024 -0.00013
Ga18 0.00062 -0.00377 0.00737
Ga19 0.00797 0.00230 -0.01246
Ga20 -0.00023 0.00140 -0.00056
Ga21 0.00175 0.00086 -0.00057
Ga22 -0.00016 -0.00264 -0.00169
Ga23 0.00125 -0.00087 0.00063
Ga24 0.02654 -0.00580 0.01961
Ga25 0.00044 0.01454 0.00896
Ga26 0.00052 0.00048 0.00056
Ga27 -0.00204 0.00028 -0.00302
Ga28 -0.00062 -0.00173 -0.00078
Ga29 -0.00015 0.00013 0.00051
Ga30 0.00132 0.00133 0.00167
Ga31 -0.00074 -0.00012 -0.00041
Ga32 0.00241 0.00138 0.00058

Zn7 moved by -0.01500 0.00000 -0.00004
Co1 -0.00012 -0.00014 0.00102
Co2 0.00197 -0.00027 -0.00101
Co3 0.00095 0.00122 0.00123
Co4 -0.00027 -0.00092 -0.00107
Zn1 -0.00259 0.00129 -0.00035
Zn2 -0.00143 -0.00114 0.00155
Zn3 -0.00085 0.00149 -0.00027
Zn4 -0.00085 0.00199 0.00240
Zn5 0.00002 0.00092 0.00114
Zn6 0.00050 0.00028 0.00160
Zn7 0.06772 0.01588 0.02411
Zn8 -0.00312 0.00477 -0.00098
Zn9 -0.00107 0.00012 0.00227
Zn10 -0.03330 0.00756 -0.00272
Zn11 -0.00007 0.00073 0.00140
Zn12 0.00172 -0.00013 -0.00012
Ga1 0.00085 -0.00086 -0.00079
Ga2 0.00230 -0.00118 0.00068
Ga3 0.00098 0.00222 -0.00071
Ga4 0.00014 0.00023 -0.00011
Ga5 -0.00190 -0.01564 -0.00235
Ga6 -0.00047 -0.00110 -0.00100
Ga7 0.00118 -0.00144 -0.00063
Ga8 -0.00055 -0.00031 -0.00008
Ga9 -0.00153 0.00047 0.00003
Ga10 0.00088 -0.00078 -0.00098
Ga11 0.00038 0.00002 -0.00028
Ga12 -0.00170 0.00182 -0.00170
Ga13 -0.00060 -0.00084 0.00013
Ga14 -0.00023 0.00003 0.00040
Ga15 0.00100 0.00124 0.00212
Ga16 -0.00111 0.00138 -0.00035
Ga17 -0.00038 -0.00108 -0.00102
Ga18 0.00144 0.00199 -0.01083
Ga19 -0.00522 -0.00397 0.01399
Ga20 -0.00001 0.00052 -0.00027
Ga21 -0.00177 -0.00248 0.00170
Ga22 -0.00036 -0.00139 -0.00118
Ga23 0.00141 -0.00114 -0.00057
Ga24 -0.02294 0.00991 -0.01727
Ga25 0.00122 -0.02016 -0.01123
Ga26 0.00066 0.00007 0.00021
Ga27 -0.00082 -0.00041 -0.00055
Ga28 -0.00111 -0.00225 0.00001
Ga29 0.00049 0.00025 0.00006
Ga30 0.00118 0.00089 0.00114
Ga31 -0.00062 -0.00021 -0.00039
Ga32 -0.00201 0.00057 0.00163

Zn7 moved by 0.00065 0.01499 -0.00013
Co1 -0.00026 -0.00105 0.00023
Co2 0.00268 0.00014 -0.00123
Co3 -0.00032 0.00159 0.00208
Co4 -0.00020 -0.00004 -0.00152
Zn1 -0.00257 0.00104 -0.00048
Zn2 -0.00184 -0.00131 0.00128
Zn3 -0.00086 0.00170 -0.00027
Zn4 -0.00368 0.00280 0.00884
Zn5 0.00025 0.00193 0.00097
Zn6 -0.00095 0.00136 0.00011
Zn7 -0.01922 -0.07439 -0.00863
Zn8 -0.00454 0.00426 0.00013
Zn9 -0.00114 -0.00011 0.00244
Zn10 -0.00418 -0.00186 0.00057
Zn11 -0.00096 0.00124 0.00088
Zn12 0.00258 0.00043 -0.00144
Ga1 0.00032 -0.00162 -0.00108
Ga2 0.00197 -0.00100 -0.00019
Ga3 -0.00068 0.00361 -0.00123
Ga4 0.00086 -0.00053 -0.00037
Ga5 0.01382 0.03936 0.00186
Ga6 -0.00028 -0.00193 -0.00020
Ga7 0.00153 -0.00167 -0.00030
Ga8 -0.00033 -0.00005 -0.00055
Ga9 -0.00195 0.00110 0.00013
Ga10 -0.00013 -0.00196 0.00066
Ga11 0.00041 -0.00031 -0.00068
Ga12 -0.00172 0.00123 -0.00256
Ga13 0.00068 -0.00076 0.00058
Ga14 -0.00013 -0.00010 0.00018
Ga15 0.00148 0.00174 0.00182
Ga16 -0.00132 0.00143 0.00046
Ga17 0.00181 0.00013 -0.00021
Ga18 -0.00190 0.00118 -0.01417
Ga19 0.00735 -0.00219 -0.00694
Ga20 0.00007 0.00086 -0.00061
Ga21 0.00108 0.00168 -0.00011
Ga22 -0.00111 -0.00235 -0.00211
Ga23 0.00060 -0.00100 -0.00051
Ga24 -0.00371 -0.00159 -0.00227
Ga25 0.01698 0.02639 0.02293
Ga26 0.00073 0.00023 0.00037
Ga27 -0.00121 0.00030 -0.00121
Ga28 -0.00103 -0.00164 -0.00059
Ga29 0.00011 0.00009 0.00055
Ga30 0.00161 0.00097 0.00123
Ga31 -0.00108 -0.00043 -0.00052
Ga32 0.00038 0.00110 0.00170

Zn7 moved by -0.00065 -0.01499 0.00013
Co1 -0.00045 0.00003 0.00110
Co2 0.00252 -0.00062 -0.00177
Co3 0.00056 0.00095 0.00095
Co4 0.00013 -0.00196 0.00010
Zn1 -0.00014 0.00076 -0.00187
Zn2 -0.00097 -0.00181 0.00148
Zn3 -0.00099 0.00059 0.00068
Zn4 -0.00023 -0.00121 -0.00677
Zn5 0.00013 0.00070 0.00116
Zn6 -0.00143 -0.00190 0.00312
Zn7 0.02078 0.07264 0.00926
Zn8 0.00050 0.00209 -0.00220
Zn9 -0.00099 -0.00001 0.00009
Zn10 0.00301 0.00478 0.00050
Zn11 -0.00112 0.00034 0.00079
Zn12 0.00189 -0.00056 0.00017
Ga1 0.00082 -0.00082 -0.00059
Ga2 0.00361 -0.00011 0.00177
Ga3 0.00201 -0.00167 0.00133
Ga4 -0.00031 0.00068 -0.00065
Ga5 -0.01612 -0.03965 -0.00388
Ga6 -0.00056 -0.00084 -0.00156
Ga7 0.00104 -0.00068 -0.00032
Ga8 -0.00071 -0.00044 -0.00041
Ga9 -0.00180 0.00045 0.00042
Ga10 0.00050 -0.00117 -0.00127
Ga11 0.00007 0.00031 -0.00070
Ga12 -0.00123 0.00188 -0.00101
Ga13 -0.00058 -0.00136 -0.00013
Ga14 -0.00015 -0.00002 0.00066
Ga15 0.00103 0.00113 0.00234
Ga16 -0.00092 0.00096 -0.00048
Ga17 -0.00126 -0.00146 -0.00094
Ga18 0.00376 -0.00306 0.01058
Ga19 -0.00445 0.00079 0.00807
Ga20 -0.00030 0.00106 -0.00023
Ga21 -0.00104 -0.00333 0.00123
Ga22 0.00059 -0.00168 -0.00076
Ga23 0.00207 -0.00101 0.00059
Ga24 0.00607 0.00617 0.00344
Ga25 -0.01440 -0.03098 -0.02406
Ga26 0.00046 0.00031 0.00040
Ga27 -0.00163 -0.00044 -0.00234
Ga28 -0.00070 -0.00234 -0.00017
Ga29 0.00024 0.00029 0.00003
Ga30 0.00088 0.00125 0.00159
Ga31 -0.00027 0.00010 -0.00027
Ga32 0.00006 0.00087 0.00056

Zn7 moved by 0.00145 0.00513 0.01402
Co1 -0.00017 -0.00112 0.00008
Co2 0.00273 0.00000 -0.00062
Co3 -0.00115 0.00109 0.00245
Co4 -0.00040 -0.00047 -0.00017
Zn1 -0.00161 0.00104 -0.00073
Zn2 -0.00178 -0.00156 0.00122
Zn3 -0.00050 0.00133 0.00005
Zn4 -0.00583 0.01099 0.01449
Zn5 0.00012 0.00188 0.00121
Zn6 -0.00143 -0.00009 0.00089
Zn7 -0.03462 -0.03650 -0.07033
Zn8 -0.00329 0.00470 -0.00142
Zn9 -0.00153 -0.00004 0.00370
Zn10 0.00424 -0.00018 -0.00236
Zn11 -0.00091 0.00029 -0.00041
Zn12 0.00173 -0.00090 -0.00048
Ga1 0.00054 -0.00174 -0.00090
Ga2 0.00250 -0.00028 0.00052
Ga3 0.00068 0.00077 -0.00062
Ga4 0.00053 -0.00089 -0.00054
Ga5 0.00526 0.01623 -0.00439
Ga6 -0.00021 -0.00083 -0.00074
Ga7 0.00160 -0.00146 -0.00083
Ga8 -0.00039 -0.00018 -0.00059
Ga9 -0.00209 0.00078 -0.00008
Ga10 -0.00011 -0.00138 -0.00030
Ga11 0.00068 0.00019 -0.00059
Ga12 -0.00172 0.00096 -0.00213
Ga13 -0.00035 -0.00082 0.00112
Ga14 -0.00021 0.00003 0.00037
Ga15 0.00114 0.00170 0.00249
Ga16 -0.00130 0.00130 -0.00002
Ga17 0.00176 0.00004 -0.00057
Ga18 0.01032 -0.01362 0.02061
Ga19 -0.00733 -0.00558 0.01226
Ga20 -0.00033 0.00108 -0.00050
Ga21 0.00036 0.00022 0.00005
Ga22 -0.00128 -0.00222 -0.00218
Ga23 0.00168 -0.00117 0.00122
Ga24 0.01909 -0.00521 0.01002
Ga25 0.01623 0.03158 0.01840
Ga26 0.00035 0.00033 0.00098
Ga27 -0.00224 0.00000 -0.00214
Ga28 -0.00074 -0.00219 -0.00078
Ga29 0.00007 0.00001 -0.00012
Ga30 0.00149 0.00078 0.00110
Ga31 -0.00111 -0.00060 -0.00039
Ga32 -0.00049 0.00169 0.00168

Zn7 moved by -0.00145 -0.00513 -0.01402
Co1 -0.00054 0.00012 0.00127
Co2 0.00248 -0.00048 -0.00237
Co3 0.00138 0.00143 0.00063
Co4 0.00034 -0.00156 -0.00120
Zn1 -0.00112 0.00076 -0.00159
Zn2 -0.00105 -0.00154 0.00153
Zn3 -0.00134 0.00096 0.00035
Zn4 0.00213 -0.01005 -0.01314
Zn5 0.00025 0.00077 0.00092
Zn6 -0.00092 -0.00050 0.00236
Zn7 0.03490 0.03259 0.07217
Zn8 -0.00071 0.00161 -0.00072
Zn9 -0.00060 -0.00009 -0.00115
Zn10 -0.00537 0.00320 0.00346
Zn11 -0.00116 0.00128 0.00208
Zn12 0.00275 0.00079 -0.00077
Ga1 0.00061 -0.00069 -0.00078
Ga2 0.00307 -0.00085 0.00107
Ga3 0.00068 0.00119 0.00072
Ga4 0.00002 0.00105 -0.00050
Ga5 -0.00657 -0.01434 0.00268
Ga6 -0.00063 -0.00193 -0.00101
Ga7 0.00097 -0.00088 0.00021
Ga8 -0.00063 -0.00033 -0.00036
Ga9 -0.00165 0.00075 0.00064
Ga10 0.00048 -0.00171 -0.00031
Ga11 -0.00018 -0.00018 -0.00079
Ga12 -0.00124 0.00217 -0.00145
Ga13 0.00040 -0.00133 -0.00074
Ga14 -0.00008 -0.00015 0.00047
Ga15 0.00137 0.00116 0.00168
Ga16 -0.00093 0.00108 0.00000
Ga17 -0.00122 -0.00138 -0.00061
Ga18 -0.00881 0.01254 -0.02500
Ga19 0.00993 0.00387 -0.01091
Ga20 0.00009 0.00084 -0.00033
Ga21 -0.00036 -0.00189 0.00108
Ga22 0.00077 -0.00178 -0.00070
Ga23 0.00101 -0.00085 -0.00115
Ga24 -0.01613 0.00949 -0.00867
Ga25 -0.01364 -0.03577 -0.02004
Ga26 0.00085 0.00021 -0.00021
Ga27 -0.00059 -0.00015 -0.00142
Ga28 -0.00100 -0.00179 0.00002
Ga29 0.00028 0.00037 0.00068
Ga30 0.00100 0.00144 0.00172
Ga31 -0.00025 0.00026 -0.00041
Ga32 0.00093 0.00027 0.00057

Zn8 moved by 0.01500 0.00000 0.00004
Co1 0.00024 -0.00087 -0.00001
Co2 0.00251 -0.00018 -0.00163
Co3 0.00058 0.00113 0.00175
Co4 0.00000 -0.00112 -0.00040
Zn1 -0.00119 0.00109 -0.00096
Zn2 -0.00178 -0.00196 0.00173
Zn3 -0.00110 0.00093 0.00022
Zn4 -0.00189 0.00079 0.00133
Zn5 0.00012 0.00122 0.00113
Zn6 0.00149 0.00297 -0.00680
Zn7 0.00173 -0.00402 0.00009
Zn8 -0.08293 -0.00612 -0.02770
Zn9 -0.00138 -0.00234 0.00799
Zn10 0.00071 0.01501 0.00952
Zn11 -0.00051 0.00061 0.00081
Zn12 0.00156 -0.00021 -0.00188
Ga1 0.00054 -0.00124 -0.00099
Ga2 0.00450 -0.00054 0.00000
Ga3 0.00049 0.00046 -0.00048
Ga4 -0.00039 -0.00043 0.00019
Ga5 -0.00066 0.00113 -0.00107
Ga6 -0.00022 -0.00099 -0.00099
Ga7 0.00080 -0.00281 -0.00282
Ga8 0.00028 0.01294 0.00041
Ga9 -0.00105 0.00115 0.00057
Ga10 0.00057 -0.00160 -0.00072
Ga11 0.00074 0.00007 -0.00022
Ga12 -0.00130 0.00148 -0.00190
Ga13 0.00004 -0.00124 -0.00004
Ga14 -0.00013 -0.00007 0.00050
Ga15 0.00147 0.00122 0.00203
Ga16 -0.00122 0.00139 -0.00011
Ga17 -0.00003 -0.00060 -0.00036
Ga18 0.00105 -0.00070 -0.00247
Ga19 -0.00075 -0.00102 0.00076
Ga20 0.00000 0.00136 -0.00014
Ga21 0.02729 -0.00916 0.02135
Ga22 0.00246 -0.00217 -0.00155
Ga23 0.00140 -0.00061 -0.00017
Ga24 0.00213 0.00469 -0.00007
Ga25 0.04493 -0.01026 0.00229
Ga26 0.00067 0.00060 0.00009
Ga27 -0.00151 0.00029 -0.00152
Ga28 -0.00070 -0.00174 -0.00039
Ga29 -0.00010 -0.00003 0.00069
Ga30 0.00099 0.00116 0.00091
Ga31 -0.00063 -0.00038 -0.00024
Ga32 0.00013 0.00072 0.00127

Zn8 moved by -0.01500 0.00000 -0.00004
Co1 -0.00100 -0.00017 0.00131
Co2 0.00267 -0.00031 -0.00139
Co3 -0.00034 0.00142 0.00125
Co4 -0.00007 -0.00089 -0.00099
Zn1 -0.00154 0.00071 -0.00138
Zn2 -0.00104 -0.00114 0.00099
Zn3 -0.00073 0.00137 0.00018
Zn4 -0.00207 0.00085 0.00101
Zn5 0.00024 0.00143 0.00099
Zn6 -0.00375 -0.00340 0.00978
Zn7 -0.00054 0.00113 0.00120
Zn8 0.07752 0.01240 0.02705
Zn9 -0.00085 0.00222 -0.00541
Zn10 -0.00189 -0.01216 -0.00861
Zn11 -0.00158 0.00096 0.00084
Zn12 0.00291 0.00009 0.00061
Ga1 0.00063 -0.00118 -0.00066
Ga2 0.00111 -0.00048 0.00161
Ga3 0.00087 0.00151 0.00059
Ga4 0.00094 0.00059 -0.00124
Ga5 -0.00060 0.00094 -0.00085
Ga6 -0.00062 -0.00179 -0.00076
Ga7 0.00186 0.00043 0.00214
Ga8 -0.00142 -0.01332 -0.00139
Ga9 -0.00271 0.00041 0.00000
Ga10 -0.00023 -0.00150 0.00012
Ga11 -0.00026 -0.00007 -0.00114
Ga12 -0.00166 0.00163 -0.00167
Ga13 0.00005 -0.00088 0.00049
Ga14 -0.00015 -0.00005 0.00034
Ga15 0.00103 0.00165 0.00214
Ga16 -0.00100 0.00100 0.00010
Ga17 0.00060 -0.00072 -0.00080
Ga18 0.00087 -0.00107 -0.00095
Ga19 0.00369 -0.00047 0.00033
Ga20 -0.00021 0.00054 -0.00068
Ga21 -0.02855 0.00788 -0.02150
Ga22 -0.00294 -0.00187 -0.00130
Ga23 0.00129 -0.00141 0.00023
Ga24 0.00034 -0.00028 0.00129
Ga25 -0.04058 0.00401 -0.00447
Ga26 0.00051 -0.00007 0.00068
Ga27 -0.00135 -0.00043 -0.00203
Ga28 -0.00104 -0.00225 -0.00037
Ga29 0.00046 0.00042 -0.00008
Ga30 0.00151 0.00105 0.00192
Ga31 -0.00071 0.00005 -0.00053
Ga32 0.00031 0.00124 0.00098

Zn8 moved by 0.00065 0.01499 -0.00013
Co1 -0.00044 0.00009 0.00094
Co2 0.00306 0.00006 -0.00138
Co3 -0.00019 0.00290 0.00087
Co4 -0.00048 -0.00069 -0.00041
Zn1 -0.00194 -0.00016 -0.00143
Zn2 -0.00250 0.00061 0.00075
Zn3 -0.00119 0.00092 0.00002
Zn4 -0.00186 0.00062 0.00094
Zn5 0.00037 0.00110 0.00187
Zn6 0.00307 0.00001 -0.00344
Zn7 -0.00094 -0.00042 0.00201
Zn8 -0.01467 -0.06066 -0.01390
Zn9 -0.00274 0.00136 -0.00623
Zn10 0.01201 0.02348 0.01971
Zn11 -0.00097 0.00120 0.00030
Zn12 0.00241 0.00054 -0.00013
Ga1 0.00050 -0.00130 -0.00075
Ga2 0.00158 -0.00028 0.00182
Ga3 0.00008 0.00138 -0.00002
Ga4 0.00013 -0.00022 -0.00046
Ga5 -0.00043 0.00084 -0.00123
Ga6 -0.00026 -0.00051 -0.00104
Ga7 -0.00164 0.00135 0.01103
Ga8 0.01359 0.03475 0.00076
Ga9 -0.00136 0.00160 -0.00036
Ga10 0.00085 -0.00212 -0.00026
Ga11 0.00034 0.00006 -0.00103
Ga12 -0.00130 0.00163 -0.00182
Ga13 0.00030 -0.00102 0.00017
Ga14 -0.00004 -0.00017 0.00017
Ga15 0.00116 0.00116 0.00106
Ga16 -0.00149 0.00112 -0.00007
Ga17 0.00016 -0.00026 -0.00056
Ga18 0.00074 -0.00092 -0.00047
Ga19 0.00220 0.00007 -0.00055
Ga20 -0.00098 0.00109 -0.00146
Ga21 -0.00643 -0.00395 -0.00233
Ga22 -0.00012 -0.00199 -0.00109
Ga23 0.00160 -0.00101 0.00001
Ga24 0.00238 0.00409 0.00020
Ga25 -0.00337 -0.00723 -0.00176
Ga26 0.00035 0.00070 0.00025
Ga27 -0.00109 -0.00029 -0.00183
Ga28 -0.00073 -0.00200 -0.00066
Ga29 0.00007 0.00011 0.00024
Ga30 0.00156 0.00113 0.00142
Ga31 -0.00092 -0.00019 0.00004
Ga32 -0.00043 0.00142 0.00011

Zn8 moved by -0.00065 -0.01499 0.00013
Co1 -0.00030 -0.00112 0.00039
Co2 0.00212 -0.00055 -0.00164
Co3 0.00043 -0.00039 0.00218
Co4 0.00041 -0.00133 -0.00096
Zn1 -0.00078 0.00196 -0.00092
Zn2 -0.00033 -0.00371 0.00199
Zn3 -0.00063 0.00137 0.00038
Zn4 -0.00210 0.00102 0.00141
Zn5 0.00000 0.00155 0.00026
Zn6 -0.00534 -0.00063 0.00661
Zn7 0.00220 -0.00250 -0.00074
Zn8 0.01037 0.06602 0.01230
Zn9 0.00067 -0.00139 0.00888
Zn10 -0.01395 -0.02139 -0.01972
Zn11 -0.00112 0.00039 0.00136
Zn12 0.00205 -0.00066 -0.00113
Ga1 0.00068 -0.00113 -0.00090
Ga2 0.00401 -0.00080 -0.00025
Ga3 0.00126 0.00059 0.00011
Ga4 0.00042 0.00040 -0.00058
Ga5 -0.00081 0.00121 -0.00069
Ga6 -0.00060 -0.00224 -0.00072
Ga7 0.00415 -0.00366 -0.01134
Ga8 -0.01374 -0.03327 -0.00161
Ga9 -0.00235 -0.00004 0.00093
Ga10 -0.00049 -0.00096 -0.00037
Ga11 0.00015 -0.00006 -0.00034
Ga12 -0.00167 0.00148 -0.00174
Ga13 -0.00020 -0.00109 0.00028
Ga14 -0.00024 0.00006 0.00068
Ga15 0.00134 0.00170 0.00310
Ga16 -0.00074 0.00127 0.00005
Ga17 0.00042 -0.00107 -0.00059
Ga18 0.00120 -0.00085 -0.00294
Ga19 0.00076 -0.00173 0.00170
Ga20 0.00075 0.00082 0.00063
Ga21 0.00654 0.00217 0.00355
Ga22 -0.00041 -0.00207 -0.00179
Ga23 0.00108 -0.00101 0.00006
Ga24 0.00005 0.00032 0.00102
Ga25 0.00501 0.00157 -0.00067
Ga26 0.00084 -0.00017 0.00051
Ga27 -0.00176 0.00015 -0.00173
Ga28 -0.00102 -0.00199 -0.00010
Ga29 0.00029 0.00028 0.00036
Ga30 0.00092 0.00109 0.00140
Ga31 -0.00043 -0.00015 -0.00082
Ga32 0.00086 0.00053 0.00214

Zn8 moved by 0.00145 0.00513 0.01402
Co1 0.00019 -0.00067 0.00113
Co2 0.00292 -0.00024 -0.00136
Co3 0.00003 0.00086 0.00255
Co4 -0.00080 -0.00092 -0.00005
Zn1 -0.00186 0.00029 -0.00130
Zn2 -0.00104 -0.00167 0.00072
Zn3 -0.00081 0.00095 0.00018
Zn4 -0.00180 0.00059 0.00062
Zn5 0.00019 0.00140 0.00113
Zn6 -0.00587 -0.00389 0.00785
Zn7 0.00010 -0.00021 0.00035
Zn8 -0.03761 -0.03072 -0.07043
Zn9 0.00584 -0.00961 0.01699
Zn10 0.01180 0.02828 0.01832
Zn11 -0.00148 -0.00014 0.00147
Zn12 0.00168 -0.00051 -0.00164
Ga1 0.00065 -0.00133 -0.00112
Ga2 0.00242 -0.00049 0.00184
Ga3 0.00014 0.00120 0.00008
Ga4 0.00002 -0.00029 -0.00026
Ga5 -0.00053 0.00097 -0.00096
Ga6 -0.00066 -0.00073 -0.00090
Ga7 -0.00414 0.01168 0.01968
Ga8 0.00589 0.01491 -0.00361
Ga9 -0.00118 0.00115 -0.00053
Ga10 0.00045 -0.00230 0.00000
Ga11 -0.00043 -0.00013 -0.00031
Ga12 -0.00113 0.00187 -0.00157
Ga13 0.00045 -0.00035 0.00045
Ga14 -0.00035 -0.00002 0.00027
Ga15 0.00073 0.00118 0.00166
Ga16 -0.00163 0.00079 -0.00013
Ga17 0.00006 -0.00057 -0.00063
Ga18 0.00002 -0.00120 0.00050
Ga19 0.00124 -0.00012 0.00056
Ga20 0.00008 0.00081 0.00070
Ga21 0.01949 -0.00753 0.01280
Ga22 -0.00061 -0.00163 -0.00074
Ga23 0.00118 -0.00080 -0.00004
Ga24 0.00192 0.00373 0.00050
Ga25 0.00622 -0.00483 -0.00361
Ga26 0.00076 0.00041 0.00018
Ga27 -0.00110 -0.00040 -0.00187
Ga28 -0.00078 -0.00201 -0.00001
Ga29 0.00003 -0.00001 -0.00019
Ga30 0.00055 0.00104 0.00105
Ga31 -0.00081 -0.00012 -0.00075
Ga32 -0.00040 0.00130 0.00042

Zn8 moved by -0.00145 -0.00513 -0.01402
Co1 -0.00094 -0.00038 0.00020
Co2 0.00225 -0.00026 -0.00167
Co3 0.00020 0.00168 0.00046
Co4 0.00073 -0.00109 -0.00135
Zn1 -0.00086 0.00150 -0.00105
Zn2 -0.00180 -0.00144 0.00203
Zn3 -0.00101 0.00134 0.00022
Zn4 -0.00215 0.00104 0.00174
Zn5 0.00018 0.00125 0.00099
Zn6 0.00374 0.00346 -0.00474
Zn7 0.00112 -0.00268 0.00097
Zn8 0.03502 0.03758 0.06765
Zn9 -0.00765 0.00900 -0.01369
Zn10 -0.01383 -0.02671 -0.01806
Zn11 -0.00062 0.00171 0.00017
Zn12 0.00278 0.00039 0.00036
Ga1 0.00052 -0.00109 -0.00053
Ga2 0.00319 -0.00059 -0.00029
Ga3 0.00122 0.00075 0.00001
Ga4 0.00051 0.00043 -0.00078
Ga5 -0.00073 0.00109 -0.00097
Ga6 -0.00020 -0.00204 -0.00087
Ga7 0.00637 -0.01316 -0.01900
Ga8 -0.00685 -0.01526 0.00248
Ga9 -0.00253 0.00041 0.00112
Ga10 -0.00010 -0.00080 -0.00060
Ga11 0.00095 0.00016 -0.00101
Ga12 -0.00182 0.00125 -0.00201
Ga13 -0.00037 -0.00178 0.00002
Ga14 0.00008 -0.00009 0.00057
Ga15 0.00178 0.00166 0.00250
Ga16 -0.00060 0.00160 0.00011
Ga17 0.00052 -0.00074 -0.00053
Ga18 0.00194 -0.00056 -0.00392
Ga19 0.00171 -0.00137 0.00054
Ga20 -0.00032 0.00110 -0.00153
Ga21 -0.02015 0.00609 -0.01188
Ga22 0.00009 -0.00243 -0.00212
Ga23 0.00151 -0.00123 0.00011
Ga24 0.00053 0.00071 0.00072
Ga25 -0.00464 -0.00095 0.00111
Ga26 0.00042 0.00012 0.00059
Ga27 -0.00175 0.00027 -0.00169
Ga28 -0.00097 -0.00198 -0.00076
Ga29 0.00034 0.00039 0.00080
Ga30 0.00193 0.00119 0.00178
Ga31 -0.00054 -0.00020 -0.00003
Ga32 0.00082 0.00063 0.00181

Zn9 moved by 0.01500 0.00000 0.00004
Co1 0.00017 -0.00135 0.00134
Co2 0.00283 -0.00003 -0.00110
Co3 0.00020 0.00379 -0.00099
Co4 -0.00010 -0.00119 -0.00036
Zn1 -0.00121 0.00108 -0.00114
Zn2 -0.00157 -0.00118 0.00199
Zn3 -0.00104 0.00064 0.00010
Zn4 -0.00194 0.00064 0.00116
Zn5 0.00050 0.00144 0.00090
Zn6 -0.00131 -0.00005 0.00179
Zn7 0.00060 -0.00149 0.00019
Zn8 -0.00220 0.00149 0.00680
Zn9 -0.04607 0.01148 -0.01947
Zn10 -0.00011 0.00148 0.00092
Zn11 0.01005 0.00635 0.00025
Zn12 0.00225 0.00006 -0.00085
Ga1 0.00008 -0.00108 -0.00068
Ga2 0.00279 -0.00042 -0.00001
Ga3 0.00062 0.00102 0.00045
Ga4 0.00049 0.00011 -0.00081
Ga5 -0.00053 0.00087 -0.00106
Ga6 0.00027 -0.00079 -0.00095
Ga7 0.00869 -0.02016 -0.00139
Ga8 -0.00036 0.00020 -0.00101
Ga9 -0.00189 0.00124 0.00073
Ga10 0.00039 -0.00156 -0.00026
Ga11 0.00138 0.00754 0.00239
Ga12 -0.00189 0.00163 -0.00273
Ga13 0.00004 -0.00138 0.00018
Ga14 -0.00020 0.00034 0.00016
Ga15 0.00156 0.00133 0.00223
Ga16 -0.00069 0.00139 -0.00016
Ga17 0.00049 -0.00077 -0.00042
Ga18 0.00120 -0.00083 -0.00174
Ga19 0.00047 0.00386 0.00529
Ga20 0.00033 0.00113 -0.00113
Ga21 -0.00069 -0.00139 0.00217
Ga22 0.00851 -0.00182 -0.00123
Ga23 0.00155 -0.00295 -0.00012
Ga24 0.00206 0.00297 0.00083
Ga25 0.00271 -0.00241 -0.00605
Ga26 0.00092 0.00017 0.00029
Ga27 -0.00172 -0.00003 -0.00184
Ga28 -0.00077 -0.00202 -0.00036
Ga29 -0.00028 -0.00030 -0.00002
Ga30 0.01442 -0.00980 0.01840
Ga31 -0.00121 -0.00028 -0.00373
Ga32 0.00020 0.00103 0.00106

Zn9 moved by -0.01500 0.00000 -0.00004
Co1 -0.00089 0.00034 -0.00003
Co2 0.00236 -0.00044 -0.00188
Co3 0.00008 -0.00115 0.00396
Co4 0.00003 -0.00084 -0.00099
Zn1 -0.00151 0.00071 -0.00120
Zn2 -0.00126 -0.00192 0.00076
Zn3 -0.00080 0.00165 0.00030
Zn4 -0.00201 0.00099 0.00119
Zn5 -0.00013 0.00121 0.00123
Zn6 -0.00104 -0.00053 0.00146
Zn7 0.00058 -0.00134 0.00113
Zn8 -0.00167 0.00480 -0.00898
Zn9 0.04325 -0.01184 0.02149
Zn10 -0.00120 0.00154 0.00013
Zn11 -0.01267 -0.00518 0.00148
Zn12 0.00223 -0.00018 -0.00041
Ga1 0.00108 -0.00134 -0.00097
Ga2 0.00281 -0.00062 0.00159
Ga3 0.00073 0.00092 -0.00035
Ga4 0.00007 0.00006 -0.00024
Ga5 -0.00072 0.00119 -0.00087
Ga6 -0.00112 -0.00196 -0.00081
Ga7 -0.00607 0.01828 0.00078
Ga8 -0.00065 -0.00072 0.00005
Ga9 -0.00185 0.00030 -0.00017
Ga10 -0.00004 -0.00154 -0.00035
Ga11 -0.00095 -0.00737 -0.00367
Ga12 -0.00106 0.00147 -0.00086
Ga13 0.00006 -0.00075 0.00027
Ga14 -0.00008 -0.00044 0.00066
Ga15 0.00093 0.00154 0.00194
Ga16 -0.00155 0.00100 0.00013
Ga17 0.00009 -0.00054 -0.00073
Ga18 0.00074 -0.00095 -0.00169
Ga19 0.00259 -0.00533 -0.00413
Ga20 -0.00057 0.00078 0.00030
Ga21 0.00067 -0.00026 -0.00104
Ga22 -0.00849 -0.00206 -0.00159
Ga23 0.00113 0.00095 0.00018
Ga24 0.00036 0.00142 0.00038
Ga25 -0.00079 -0.00331 0.00335
Ga26 0.00026 0.00038 0.00048
Ga27 -0.00113 -0.00010 -0.00173
Ga28 -0.00097 -0.00197 -0.00041
Ga29 0.00064 0.00069 0.00062
Ga30 -0.01160 0.01156 -0.01491
Ga31 -0.00010 -0.00005 0.00292
Ga32 0.00024 0.00094 0.00119

Zn9 moved by 0.00065 0.01499 -0.00013
Co1 0.00204 0.00031 0.00046
Co2 0.00290 0.00081 -0.00056
Co3 0.00132 0.02600 -0.00825
Co4 -0.00013 -0.00159 -0.00070
Zn1 -0.00144 0.00092 -0.00126
Zn2 -0.00151 -0.00162 0.00180
Zn3 -0.00153 0.00124 0.00018
Zn4 -0.00194 0.00092 0.00132
Zn5 0.00029 0.00111 0.00092
Zn6 -0.00149 -0.00002 0.00182
Zn7 0.00042 -0.00147 0.00069
Zn8 -0.00432 0.00447 -0.01116
Zn9 0.00952 -0.10318 0.01661
Zn10 0.00011 0.00153 0.00089
Zn11 0.00750 0.00343 0.00010
Zn12 0.00220 0.00017 -0.00063
Ga1 0.00031 -0.00078 -0.00093
Ga2 0.00365 -0.00004 0.00038
Ga3 0.00063 0.00114 -0.00002
Ga4 0.00037 0.00029 -0.00054
Ga5 -0.00041 0.00074 -0.00138
Ga6 0.00066 -0.00003 -0.00025
Ga7 -0.02095 0.03539 -0.00039
Ga8 -0.00018 0.00183 -0.00182
Ga9 -0.00236 0.00168 0.00048
Ga10 0.00042 -0.00173 -0.00108
Ga11 0.00768 0.00991 0.00951
Ga12 -0.00047 0.00182 -0.00130
Ga13 0.00035 -0.00088 -0.00005
Ga14 -0.00115 0.00131 -0.00114
Ga15 0.00199 0.00096 0.00141
Ga16 -0.00064 0.00132 -0.00011
Ga17 0.00010 -0.00074 -0.00048
Ga18 0.00108 -0.00107 -0.00165
Ga19 0.00734 0.01305 0.01450
Ga20 0.00002 0.00103 -0.00074
Ga21 -0.00018 -0.00069 0.00126
Ga22 -0.00019 -0.00124 -0.00073
Ga23 -0.00177 0.00189 0.00022
Ga24 -0.00007 0.00304 0.00052
Ga25 0.00097 -0.00364 -0.00228
Ga26 0.00170 0.00108 0.00008
Ga27 -0.00165 0.00044 -0.00182
Ga28 -0.00100 -0.00181 -0.00056
Ga29 -0.00039 -0.00013 0.00044
Ga30 -0.01162 0.00267 -0.00984
Ga31 0.00160 -0.00059 -0.00547
Ga32 0.00020 0.00076 0.00156

Zn9 moved by -0.00065 -0.01499 0.00013
Co1 -0.00271 -0.00128 0.00086
Co2 0.00229 -0.00130 -0.00246
Co3 -0.00132 -0.02548 0.01229
Co4 0.00008 -0.00043 -0.00065
Zn1 -0.00128 0.00087 -0.00108
Zn2 -0.00132 -0.00149 0.00094
Zn3 -0.00031 0.00104 0.00023
Zn4 -0.00202 0.00071 0.00103
Zn5 0.00008 0.00155 0.00121
Zn6 -0.00086 -0.00056 0.00143
Zn7 0.00076 -0.00136 0.00065
Zn8 0.00032 0.00171 0.00891
Zn9 -0.01009 0.10339 -0.01510
Zn10 -0.00142 0.00150 0.00015
Zn11 -0.00984 -0.00189 0.00157
Zn12 0.00227 -0.00030 -0.00063
Ga1 0.00085 -0.00164 -0.00072
Ga2 0.00194 -0.00101 0.00121
Ga3 0.00072 0.00081 0.00012
Ga4 0.00019 -0.00012 -0.00050
Ga5 -0.00086 0.00133 -0.00054
Ga6 -0.00151 -0.00275 -0.00150
Ga7 0.02218 -0.03583 -0.00024
Ga8 -0.00081 -0.00231 0.00084
Ga9 -0.00137 -0.00010 0.00007
Ga10 -0.00007 -0.00133 0.00048
Ga11 -0.00684 -0.00947 -0.01036
Ga12 -0.00248 0.00128 -0.00228
Ga13 -0.00025 -0.00122 0.00050
Ga14 0.00087 -0.00147 0.00202
Ga15 0.00050 0.00192 0.00275
Ga16 -0.00160 0.00106 0.00008
Ga17 0.00048 -0.00057 -0.00066
Ga18 0.00086 -0.00072 -0.00178
Ga19 -0.00467 -0.01523 -0.01404
Ga20 -0.00026 0.00088 -0.00007
Ga21 0.00019 -0.00095 -0.00014
Ga22 -0.00033 -0.00283 -0.00215
Ga23 0.00449 -0.00394 -0.00016
Ga24 0.00250 0.00138 0.00071
Ga25 0.00082 -0.00215 -0.00009
Ga26 -0.00053 -0.00058 0.00071
Ga27 -0.00120 -0.00058 -0.00174
Ga28 -0.00073 -0.00218 -0.00021
Ga29 0.00074 0.00052 0.00015
Ga30 0.01428 -0.00035 0.01283
Ga31 -0.00296 0.00029 0.00471
Ga32 0.00024 0.00120 0.00069

Zn9 moved by 0.00145 0.00513 0.01402
Co1 -0.00152 -0.00133 0.00137
Co2 0.00315 -0.00018 -0.00050
Co3 -0.00176 0.00146 0.00111
Co4 -0.00027 -0.00168 -0.00133
Zn1 -0.00119 0.00088 -0.00105
Zn2 -0.00121 -0.00175 0.00132
Zn3 -0.00113 0.00120 0.00029
Zn4 -0.00213 0.00120 0.00155
Zn5 0.00018 0.00115 0.00107
Zn6 -0.00052 0.00035 0.00074
Zn7 -0.00040 -0.00029 0.00272
Zn8 0.00328 -0.00350 0.01314
Zn9 -0.02058 -0.01938 -0.04905
Zn10 0.00022 0.00204 0.00213
Zn11 0.00175 0.00190 -0.00096
Zn12 0.00194 0.00004 -0.00058
Ga1 0.00056 -0.00113 -0.00082
Ga2 0.00282 -0.00050 0.00044
Ga3 0.00066 0.00095 0.00018
Ga4 0.00035 0.00006 -0.00096
Ga5 -0.00049 0.00040 -0.00132
Ga6 -0.00012 -0.00197 -0.00062
Ga7 -0.00486 0.00651 -0.00507
Ga8 -0.00060 -0.00109 0.00038
Ga9 -0.00251 0.00120 0.00043
Ga10 0.00010 -0.00119 -0.00026
Ga11 0.00684 0.01279 0.01038
Ga12 -0.00181 0.00143 -0.00272
Ga13 0.00059 0.00001 0.00116
Ga14 0.00020 0.00027 0.00096
Ga15 0.00180 0.00077 0.00173
Ga16 -0.00049 0.00176 0.00035
Ga17 0.00046 -0.00078 -0.00059
Ga18 0.00108 -0.00095 -0.00161
Ga19 0.00672 0.01245 0.01029
Ga20 -0.00002 0.00043 0.00005
Ga21 -0.00034 -0.00035 0.00046
Ga22 0.00141 -0.00120 -0.00351
Ga23 0.00047 -0.00038 -0.00029
Ga24 0.00050 0.00298 0.00089
Ga25 -0.00329 -0.00347 0.00231
Ga26 0.00056 0.00028 0.00086
Ga27 -0.00136 0.00026 -0.00194
Ga28 -0.00107 -0.00223 -0.00037
Ga29 -0.00017 0.00001 0.00023
Ga30 0.01621 -0.00886 0.01148
Ga31 -0.00437 -0.00144 0.00469
Ga32 0.00037 0.00089 0.00085

Zn9 moved by -0.00145 -0.00513 -0.01402
Co1 0.00080 0.00032 -0.00004
Co2 0.00203 -0.00029 -0.00246
Co3 0.00200 0.00125 0.00188
Co4 0.00021 -0.00035 -0.00004
Zn1 -0.00153 0.00089 -0.00129
Zn2 -0.00162 -0.00136 0.00143
Zn3 -0.00070 0.00108 0.00012
Zn4 -0.00181 0.00042 0.00080
Zn5 0.00018 0.00150 0.00106
Zn6 -0.00183 -0.00093 0.00250
Zn7 0.00160 -0.00256 -0.00142
Zn8 -0.00755 0.01027 -0.01604
Zn9 0.01810 0.01892 0.05229
Zn10 -0.00154 0.00099 -0.00111
Zn11 -0.00380 -0.00029 0.00265
Zn12 0.00253 -0.00016 -0.00068
Ga1 0.00061 -0.00129 -0.00085
Ga2 0.00277 -0.00057 0.00115
Ga3 0.00070 0.00100 -0.00008
Ga4 0.00020 0.00011 -0.00008
Ga5 -0.00078 0.00168 -0.00059
Ga6 -0.00072 -0.00078 -0.00113
Ga7 0.00743 -0.00896 0.00433
Ga8 -0.00041 0.00058 -0.00134
Ga9 -0.00123 0.00034 0.00013
Ga10 0.00026 -0.00190 -0.00035
Ga11 -0.00594 -0.01203 -0.01130
Ga12 -0.00112 0.00167 -0.00086
Ga13 -0.00050 -0.00210 -0.00065
Ga14 -0.00048 -0.00038 -0.00012
Ga15 0.00070 0.00210 0.00243
Ga16 -0.00175 0.00062 -0.00038
Ga17 0.00012 -0.00053 -0.00055
Ga18 0.00086 -0.00081 -0.00180
Ga19 -0.00400 -0.01478 -0.00956
Ga20 -0.00022 0.00148 -0.00087
Ga21 0.00034 -0.00130 0.00065
Ga22 -0.00194 -0.00285 0.00060
Ga23 0.00219 -0.00162 0.00036
Ga24 0.00193 0.00143 0.00033
Ga25 0.00533 -0.00219 -0.00486
Ga26 0.00063 0.00026 -0.00009
Ga27 -0.00148 -0.00039 -0.00162
Ga28 -0.00066 -0.00176 -0.00040
Ga29 0.00053 0.00036 0.00036
Ga30 -0.01338 0.01078 -0.00851
Ga31 0.00291 0.00105 -0.00534
Ga32 0.00006 0.00107 0.00139

Zn10 moved by 0.01500 0.00000 0.00004
Co1 -0.00018 -0.00042 0.00088
Co2 0.00365 -0.00001 -0.00174
Co3 0.00029 0.00178 0.00054
Co4 -0.00025 -0.00146 -0.00056
Zn1 0.00091 0.00742 0.00067
Zn2 -0.00098 -0.00084 0.00145
Zn3 -0.00055 0.00096 0.00038
Zn4 -0.00001 -0.00001 0.00010
Zn5 0.00034 0.00156 0.00105
Zn6 -0.00105 0.00142 0.00125
Zn7 0.03326 -0.00657 0.00446
Zn8 -0.00076 0.01627 0.00783
Zn9 -0.00052 0.00069 0.00189
Zn10 -0.07415 -0.01152 -0.01073
Zn11 -0.00091 0.00065 0.00020
Zn12 0.00217 -0.00117 0.00097
Ga1 0.00042 -0.00096 -0.00109
Ga2 0.00293 -0.00019 0.00085
Ga3 -0.00015 0.00106 -0.00047
Ga4 0.00052 -0.00038 -0.00017
Ga5 -0.00093 -0.00200 -0.00247
Ga6 -0.00072 -0.00126 -0.00056
Ga7 0.00151 -0.00111 -0.00015
Ga8 -0.00012 -0.00045 -0.00027
Ga9 -0.00199 0.00079 -0.00016
Ga10 0.00082 -0.00089 -0.00045
Ga11 0.00039 -0.00017 -0.00018
Ga12 -0.00132 0.00161 -0.00199
Ga13 0.00061 -0.00082 -0.00080
Ga14 -0.00013 0.00006 0.00026
Ga15 0.00148 0.00109 0.00209
Ga16 -0.00113 0.00157 -0.00062
Ga17 0.00014 -0.00108 -0.00075
Ga18 0.00586 0.00040 -0.01074
Ga19 -0.00036 -0.00326 0.00763
Ga20 -0.00025 0.00116 -0.00038
Ga21 0.00487 -0.01427 0.00165
Ga22 -0.00063 -0.00170 -0.00155
Ga23 0.00038 -0.00179 0.00101
Ga24 0.01620 0.01233 -0.01906
Ga25 0.00449 -0.00211 -0.00040
Ga26 0.00051 0.00019 0.00030
Ga27 -0.00158 -0.00016 -0.00173
Ga28 -0.00077 -0.00217 -0.00018
Ga29 0.00019 -0.00020 -0.00030
Ga30 0.00148 0.00130 0.00150
Ga31 -0.00069 -0.00035 -0.00040
Ga32 0.00672 0.00500 0.02093

Zn10 moved by -0.01500 0.00000 -0.00004
Co1 -0.00054 -0.00063 0.00042
Co2 0.00154 -0.00050 -0.00127
Co3 -0.00006 0.00073 0.00251
Co4 0.00021 -0.00057 -0.00079
Zn1 -0.00362 -0.00577 -0.00304
Zn2 -0.00186 -0.00226 0.00128
Zn3 -0.00129 0.00133 0.00002
Zn4 -0.00396 0.00159 0.00219
Zn5 0.00003 0.00110 0.00108
Zn6 -0.00131 -0.00198 0.00199
Zn7 -0.03015 0.00333 -0.00288
Zn8 -0.00336 -0.00983 -0.00984
Zn9 -0.00161 -0.00081 0.00066
Zn10 0.07133 0.01518 0.01145
Zn11 -0.00118 0.00092 0.00144
Zn12 0.00232 0.00105 -0.00224
Ga1 0.00074 -0.00147 -0.00056
Ga2 0.00267 -0.00086 0.00073
Ga3 0.00149 0.00089 0.00058
Ga4 0.00003 0.00054 -0.00087
Ga5 -0.00033 0.00402 0.00054
Ga6 -0.00011 -0.00151 -0.00121
Ga7 0.00108 -0.00122 -0.00046
Ga8 -0.00089 -0.00004 -0.00069
Ga9 -0.00175 0.00075 0.00071
Ga10 -0.00047 -0.00219 -0.00016
Ga11 0.00009 0.00017 -0.00119
Ga12 -0.00163 0.00150 -0.00160
Ga13 -0.00052 -0.00129 0.00127
Ga14 -0.00016 -0.00017 0.00059
Ga15 0.00103 0.00178 0.00208
Ga16 -0.00111 0.00080 0.00062
Ga17 0.00044 -0.00023 -0.00040
Ga18 -0.00368 -0.00205 0.00684
Ga19 0.00324 0.00172 -0.00641
Ga20 0.00000 0.00075 -0.00044
Ga21 -0.00481 0.01293 -0.00055
Ga22 0.00011 -0.00237 -0.00131
Ga23 0.00231 -0.00021 -0.00098
Ga24 -0.01425 -0.00841 0.02118
Ga25 -0.00266 -0.00364 -0.00196
Ga26 0.00067 0.00035 0.00047
Ga27 -0.00129 0.00003 -0.00181
Ga28 -0.00096 -0.00182 -0.00059
Ga29 0.00016 0.00059 0.00091
Ga30 0.00100 0.00092 0.00132
Ga31 -0.00067 0.00001 -0.00040
Ga32 -0.00629 -0.00313 -0.01921

Zn10 moved by 0.00065 0.01499 -0.00013
Co1 0.00044 -0.00052 0.00074
Co2 0.00388 0.00186 0.00125
Co3 -0.00005 0.00158 0.00299
Co4 0.00118 0.00045 -0.00140
Zn1 0.00249 0.01109 0.00217
Zn2 -0.00181 -0.00211 0.00073
Zn3 -0.00076 0.00126 0.00016
Zn4 -0.00303 0.00165 0.00164
Zn5 0.00013 0.00129 0.00109
Zn6 -0.00097 0.00049 0.00108
Zn7 -0.00395 -0.00465 0.00075
Zn8 0.01184 0.02605 0.01967
Zn9 -0.00108 -0.00001 0.00184
Zn10 -0.01665 -0.06388 -0.01335
Zn11 -0.00074 0.00056 -0.00002
Zn12 0.00167 -0.00002 -0.00182
Ga1 0.00060 -0.00196 -0.00086
Ga2 0.00275 -0.00093 0.00084
Ga3 0.00104 0.00183 0.00010
Ga4 -0.00017 0.00213 -0.00099
Ga5 -0.00020 0.00252 0.00051
Ga6 -0.00019 -0.00136 -0.00087
Ga7 0.00149 -0.00131 -0.00041
Ga8 -0.00057 -0.00100 -0.00061
Ga9 -0.00222 0.00065 0.00039
Ga10 0.00073 -0.00081 -0.00039
Ga11 0.00034 0.00028 -0.00062
Ga12 -0.00158 0.00194 -0.00164
Ga13 0.00046 -0.00067 0.00035
Ga14 -0.00041 -0.00013 0.00041
Ga15 0.00158 0.00175 0.00193
Ga16 -0.00138 0.00116 0.00023
Ga17 0.00026 -0.00003 0.00020
Ga18 0.00263 -0.00175 -0.00355
Ga19 -0.00077 -0.00030 -0.00791
Ga20 -0.00062 0.00151 -0.00043
Ga21 -0.01337 0.02203 -0.00165
Ga22 -0.00043 -0.00188 -0.00142
Ga23 0.00053 -0.00084 0.00045
Ga24 0.01260 0.00464 -0.00981
Ga25 0.00083 -0.00264 -0.00018
Ga26 0.00073 0.00028 0.00053
Ga27 -0.00174 -0.00008 -0.00229
Ga28 -0.00069 -0.00161 -0.00024
Ga29 0.00005 0.00037 0.00025
Ga30 0.00145 0.00085 0.00155
Ga31 -0.00064 -0.00036 -0.00073
Ga32 0.00432 0.00063 0.00933

Zn10 moved by -0.00065 -0.01499 0.00013
Co1 -0.00116 -0.00053 0.00058
Co2 0.00130 -0.00233 -0.00425
Co3 0.00028 0.00095 0.00004
Co4 -0.00123 -0.00246 0.00001
Zn1 -0.00561 -0.01008 -0.00472
Zn2 -0.00102 -0.00097 0.00201
Zn3 -0.00108 0.00102 0.00025
Zn4 -0.00093 0.00000 0.00071
Zn5 0.00023 0.00136 0.00103
Zn6 -0.00139 -0.00108 0.00217
Zn7 0.00500 0.00191 0.00053
Zn8 -0.01518 -0.01877 -0.02076
Zn9 -0.00105 -0.00011 0.00069
Zn10 0.01614 0.06523 0.01316
Zn11 -0.00135 0.00102 0.00168
Zn12 0.00281 -0.00011 0.00055
Ga1 0.00056 -0.00044 -0.00080
Ga2 0.00284 -0.00012 0.00074
Ga3 0.00029 0.00010 0.00002
Ga4 0.00069 -0.00197 -0.00005
Ga5 -0.00106 -0.00050 -0.00245
Ga6 -0.00065 -0.00139 -0.00089
Ga7 0.00110 -0.00103 -0.00020
Ga8 -0.00044 0.00051 -0.00034
Ga9 -0.00152 0.00090 0.00015
Ga10 -0.00035 -0.00234 -0.00020
Ga11 0.00014 -0.00028 -0.00075
Ga12 -0.00136 0.00118 -0.00194
Ga13 -0.00036 -0.00144 0.00009
Ga14 0.00013 0.00002 0.00043
Ga15 0.00092 0.00111 0.00224
Ga16 -0.00085 0.00122 -0.00024
Ga17 0.00032 -0.00131 -0.00137
Ga18 -0.00070 -0.00008 0.00014
Ga19 0.00376 -0.00117 0.00919
Ga20 0.00037 0.00043 -0.00041
Ga21 0.01260 -0.02247 0.00278
Ga22 -0.00010 -0.00218 -0.00145
Ga23 0.00216 -0.00118 -0.00040
Ga24 -0.01036 -0.00015 0.01124
Ga25 0.00100 -0.00317 -0.00222
Ga26 0.00045 0.00026 0.00024
Ga27 -0.00111 -0.00005 -0.00128
Ga28 -0.00104 -0.00238 -0.00052
Ga29 0.00031 0.00001 0.00034
Ga30 0.00103 0.00137 0.00126
Ga31 -0.00071 0.00003 -0.00005
Ga32 -0.00382 0.00149 -0.00700

Zn10 moved by 0.00145 0.00513 0.01402
Co1 -0.00040 -0.00010 0.00021
Co2 0.00428 0.00183 0.00154
Co3 -0.00092 0.00209 -0.00082
Co4 -0.00031 -0.00088 -0.00005
Zn1 0.00150 0.00785 0.00014
Zn2 -0.00159 -0.00171 0.00139
Zn3 -0.00119 0.00104 -0.00008
Zn4 -0.00293 0.00137 0.00246
Zn5 0.00039 0.00147 0.00141
Zn6 -0.00144 -0.00017 0.00146
Zn7 0.00451 -0.00307 -0.00221
Zn8 0.01156 0.03083 0.01766
Zn9 -0.00066 0.00036 0.00299
Zn10 -0.02209 -0.03454 -0.07918
Zn11 -0.00177 0.00085 0.00311
Zn12 0.00329 -0.00086 -0.00049
Ga1 0.00020 -0.00225 -0.00048
Ga2 0.00298 -0.00020 0.00103
Ga3 0.00084 0.00083 0.00014
Ga4 0.00041 0.00037 -0.00067
Ga5 0.00011 -0.00013 -0.00177
Ga6 -0.00053 -0.00149 -0.00083
Ga7 0.00134 -0.00113 -0.00036
Ga8 -0.00059 -0.00113 -0.00011
Ga9 -0.00204 0.00052 0.00015
Ga10 0.00036 -0.00145 -0.00044
Ga11 0.00076 0.00032 -0.00053
Ga12 -0.00156 0.00148 -0.00175
Ga13 -0.00033 -0.00042 0.00177
Ga14 -0.00014 -0.00028 0.00059
Ga15 0.00084 0.00114 0.00242
Ga16 -0.00091 0.00063 -0.00003
Ga17 0.00074 -0.00014 -0.00022
Ga18 -0.00489 -0.00256 0.00432
Ga19 0.00649 -0.00599 0.01048
Ga20 -0.00058 0.00051 -0.00048
Ga21 -0.00454 0.00450 -0.00283
Ga22 -0.00018 -0.00186 -0.00070
Ga23 0.00252 -0.00017 -0.00049
Ga24 -0.01271 -0.00450 0.00669
Ga25 0.00171 -0.00174 -0.00084
Ga26 0.00026 -0.00003 0.00098
Ga27 -0.00148 -0.00033 -0.00006
Ga28 -0.00027 -0.00245 -0.00016
Ga29 -0.00034 0.00094 -0.00062
Ga30 0.00164 0.00137 0.00173
Ga31 -0.00056 -0.00015 -0.00015
Ga32 0.01825 0.00939 0.03368

Zn10 moved by -0.00145 -0.00513 -0.01402
Co1 -0.00033 -0.00096 0.00110
Co2 0.00089 -0.00233 -0.00457
Co3 0.00115 0.00045 0.00387
Co4 0.00026 -0.00115 -0.00132
Zn1 -0.00435 -0.00634 -0.00242
Zn2 -0.00124 -0.00138 0.00136
Zn3 -0.00066 0.00124 0.00048
Zn4 -0.00104 0.00026 -0.00012
Zn5 -0.00002 0.00118 0.00072
Zn6 -0.00092 -0.00042 0.00179
Zn7 -0.00347 0.00023 0.00347
Zn8 -0.01486 -0.02309 -0.01903
Zn9 -0.00147 -0.00048 -0.00043
Zn10 0.02144 0.03708 0.08144
Zn11 -0.00031 0.00073 -0.00142
Zn12 0.00119 0.00075 -0.00076
Ga1 0.00096 -0.00017 -0.00118
Ga2 0.00262 -0.00085 0.00056
Ga3 0.00053 0.00112 -0.00003
Ga4 0.00014 -0.00020 -0.00038
Ga5 -0.00137 0.00221 -0.00013
Ga6 -0.00030 -0.00127 -0.00094
Ga7 0.00124 -0.00119 -0.00023
Ga8 -0.00042 0.00062 -0.00084
Ga9 -0.00170 0.00102 0.00041
Ga10 -0.00001 -0.00165 -0.00017
Ga11 -0.00026 -0.00031 -0.00085
Ga12 -0.00138 0.00163 -0.00183
Ga13 0.00045 -0.00173 -0.00136
Ga14 -0.00014 0.00017 0.00025
Ga15 0.00166 0.00171 0.00174
Ga16 -0.00133 0.00175 0.00003
Ga17 -0.00015 -0.00119 -0.00092
Ga18 0.00716 0.00094 -0.00795
Ga19 -0.00334 0.00418 -0.00902
Ga20 0.00035 0.00140 -0.00034
Ga21 0.00455 -0.00620 0.00390
Ga22 -0.00036 -0.00218 -0.00217
Ga23 0.00015 -0.00186 0.00054
Ga24 0.01490 0.00873 -0.00548
Ga25 0.00014 -0.00405 -0.00158
Ga26 0.00092 0.00057 -0.00022
Ga27 -0.00135 0.00025 -0.00352
Ga28 -0.00146 -0.00155 -0.00060
Ga29 0.00070 -0.00054 0.00123
Ga30 0.00083 0.00085 0.00109
Ga31 -0.00078 -0.00020 -0.00064
Ga32 -0.01920 -0.00780 -0.03352

Zn11 moved by 0.01500 0.00000 0.00004
Co1 -0.00039 -0.00038 0.00092
Co2 0.00282 -0.00049 -0.00194
Co3 0.03076 -0.00992 0.01098
Co4 0.00031 -0.00096 -0.00143
Zn1 -0.00128 0.00071 -0.00109
Zn2 -0.00169 -0.00140 0.00126
Zn3 -0.00059 0.00095 -0.00022
Zn4 -0.00198 0.00098 0.00134
Zn5 0.00019 0.00165 0.00105
Zn6 -0.00113 -0.00031 0.00170
Zn7 -0.00038 -0.00129 0.00083
Zn8 -0.00144 0.00317 -0.00159
Zn9 0.01058 0.00833 0.00003
Zn10 -0.00053 0.00180 -0.00037
Zn11 -0.09575 0.03880 -0.00657
Zn12 0.00267 -0.00016 -0.00066
Ga1 0.00073 -0.00140 -0.00076
Ga2 0.00282 -0.00064 0.00045
Ga3 0.00163 0.00177 0.00045
Ga4 -0.00007 -0.00061 -0.00067
Ga5 -0.00041 0.00128 -0.00003
Ga6 0.00030 -0.00352 -0.00165
Ga7 0.00164 -0.00069 -0.00035
Ga8 -0.00061 0.00000 -0.00018
Ga9 -0.00122 0.00095 0.00014
Ga10 -0.00003 -0.00109 -0.00029
Ga11 -0.00012 0.00041 0.00003
Ga12 -0.00077 0.00112 -0.00240
Ga13 0.00007 -0.00108 0.00040
Ga14 -0.00028 -0.00157 0.00250
Ga15 0.00178 0.00211 0.00261
Ga16 -0.00107 0.00134 0.00005
Ga17 0.00004 -0.00109 -0.00088
Ga18 0.00106 -0.00092 -0.00169
Ga19 0.01385 -0.01095 -0.01999
Ga20 -0.00039 0.00110 -0.00044
Ga21 0.00037 -0.00066 0.00069
Ga22 0.00988 -0.03138 0.00015
Ga23 0.00992 0.00431 -0.00032
Ga24 0.00432 0.00413 0.01349
Ga25 0.00145 -0.00386 0.00034
Ga26 -0.00457 -0.00256 0.00149
Ga27 -0.00154 0.00006 -0.00174
Ga28 0.00013 -0.00175 -0.00019
Ga29 -0.00001 -0.00036 -0.00003
Ga30 0.01724 0.00096 -0.00681
Ga31 0.00164 0.00269 0.01031
Ga32 0.00001 0.00040 0.00104

Zn11 moved by -0.01500 0.00000 -0.00004
Co1 -0.00033 -0.00068 0.00039
Co2 0.00237 0.00001 -0.00107
Co3 -0.02881 0.01144 -0.00723
Co4 -0.00038 -0.00107 0.00006
Zn1 -0.00145 0.00108 -0.00126
Zn2 -0.00115 -0.00170 0.00149
Zn3 -0.00125 0.00135 0.00062
Zn4 -0.00197 0.00065 0.00101
Zn5 0.00018 0.00100 0.00107
Zn6 -0.00122 -0.00026 0.00154
Zn7 0.00155 -0.00154 0.00047
Zn8 -0.00252 0.00309 -0.00054
Zn9 -0.01215 -0.00802 0.00243
Zn10 -0.00080 0.00122 0.00142
Zn11 0.09194 -0.03678 0.00782
Zn12 0.00180 0.00003 -0.00059
Ga1 0.00043 -0.00102 -0.00090
Ga2 0.00277 -0.00043 0.00113
Ga3 -0.00027 0.00015 -0.00036
Ga4 0.00062 0.00077 -0.00037
Ga5 -0.00084 0.00080 -0.00187
Ga6 -0.00113 0.00076 -0.00011
Ga7 0.00093 -0.00164 -0.00026
Ga8 -0.00041 -0.00052 -0.00079
Ga9 -0.00252 0.00058 0.00041
Ga10 0.00038 -0.00201 -0.00031
Ga11 0.00060 -0.00039 -0.00139
Ga12 -0.00219 0.00198 -0.00116
Ga13 0.00002 -0.00104 0.00005
Ga14 0.00002 0.00144 -0.00164
Ga15 0.00073 0.00076 0.00157
Ga16 -0.00117 0.00104 -0.00008
Ga17 0.00054 -0.00023 -0.00028
Ga18 0.00088 -0.00085 -0.00173
Ga19 -0.01049 0.00909 0.02036
Ga20 0.00016 0.00082 -0.00039
Ga21 -0.00037 -0.00100 0.00044
Ga22 -0.01043 0.02804 -0.00306
Ga23 -0.00755 -0.00676 0.00033
Ga24 -0.00179 0.00027 -0.01242
Ga25 0.00037 -0.00193 -0.00274
Ga26 0.00574 0.00327 -0.00085
Ga27 -0.00131 -0.00020 -0.00182
Ga28 -0.00187 -0.00223 -0.00057
Ga29 0.00037 0.00074 0.00062
Ga30 -0.01548 0.00135 0.01024
Ga31 -0.00297 -0.00299 -0.01089
Ga32 0.00043 0.00157 0.00122

Zn11 moved by 0.00065 0.01499 -0.00013
Co1 -0.00040 -0.00014 0.00004
Co2 0.00293 0.00049 -0.00052
Co3 -0.01398 0.00719 -0.00224
Co4 -0.00046 -0.00121 -0.00105
Zn1 -0.00158 0.00087 -0.00146
Zn2 -0.00120 -0.00166 0.00118
Zn3 -0.00060 0.00219 0.00011
Zn4 -0.00154 0.00092 0.00116
Zn5 0.00025 0.00108 0.00097
Zn6 -0.00102 -0.00018 0.00135
Zn7 0.00060 -0.00097 -0.00002
Zn8 -0.00213 0.00354 -0.00222
Zn9 0.00530 0.00272 0.00092
Zn10 -0.00078 0.00130 0.00062
Zn11 0.03337 -0.08608 0.01092
Zn12 0.00223 0.00000 -0.00047
Ga1 0.00058 -0.00124 -0.00099
Ga2 0.00296 -0.00115 0.00160
Ga3 0.00127 0.00172 0.00025
Ga4 0.00013 -0.00016 -0.00080
Ga5 -0.00026 0.00109 -0.00077
Ga6 -0.00122 0.00194 -0.00110
Ga7 0.00166 0.00071 -0.00004
Ga8 -0.00029 -0.00017 -0.00096
Ga9 -0.00157 0.00187 0.00022
Ga10 -0.00030 -0.00144 -0.00022
Ga11 0.00092 -0.00072 -0.00196
Ga12 -0.00112 0.00137 -0.00192
Ga13 -0.00023 -0.00142 0.00024
Ga14 -0.00033 0.00078 -0.00026
Ga15 0.00138 0.00140 0.00226
Ga16 -0.00082 0.00156 0.00031
Ga17 -0.00006 -0.00073 -0.00079
Ga18 0.00120 -0.00056 -0.00178
Ga19 -0.00560 -0.00123 0.00813
Ga20 -0.00002 0.00092 -0.00039
Ga21 -0.00028 -0.00122 0.00052
Ga22 -0.02481 0.04110 -0.00358
Ga23 0.00794 0.00470 0.00210
Ga24 0.00310 0.00120 0.00693
Ga25 -0.00077 -0.00239 -0.00228
Ga26 0.00047 0.02712 -0.01964
Ga27 -0.00174 0.00026 -0.00179
Ga28 -0.00126 -0.00203 0.00040
Ga29 0.00041 0.00060 0.00068
Ga30 -0.00176 -0.00320 0.00395
Ga31 -0.00072 -0.00177 0.00112
Ga32 0.00013 0.00101 0.00128

Zn11 moved by -0.00065 -0.01499 0.00013
Co1 -0.00036 -0.00083 0.00129
Co2 0.00225 -0.00097 -0.00246
Co3 0.01441 -0.00458 0.00531
Co4 0.00040 -0.00081 -0.00032
Zn1 -0.00114 0.00092 -0.00089
Zn2 -0.00164 -0.00145 0.00157
Zn3 -0.00124 0.00004 0.00027
Zn4 -0.00242 0.00071 0.00118
Zn5 0.00012 0.00157 0.00116
Zn6 -0.00133 -0.00038 0.00190
Zn7 0.00057 -0.00187 0.00133
Zn8 -0.00183 0.00272 0.00007
Zn9 -0.00721 -0.00281 0.00161
Zn10 -0.00054 0.00172 0.00043
Zn11 -0.03397 0.08660 -0.01014
Zn12 0.00224 -0.00013 -0.00078
Ga1 0.00058 -0.00118 -0.00068
Ga2 0.00263 0.00008 -0.00001
Ga3 0.00008 0.00021 -0.00016
Ga4 0.00042 0.00031 -0.00025
Ga5 -0.00099 0.00097 -0.00116
Ga6 0.00039 -0.00474 -0.00068
Ga7 0.00091 -0.00305 -0.00057
Ga8 -0.00074 -0.00034 0.00000
Ga9 -0.00215 -0.00034 0.00033
Ga10 0.00066 -0.00168 -0.00038
Ga11 -0.00042 0.00075 0.00059
Ga12 -0.00183 0.00174 -0.00166
Ga13 0.00033 -0.00070 0.00020
Ga14 0.00004 -0.00090 0.00111
Ga15 0.00111 0.00149 0.00193
Ga16 -0.00141 0.00083 -0.00034
Ga17 0.00063 -0.00058 -0.00036
Ga18 0.00073 -0.00123 -0.00164
Ga19 0.00855 -0.00013 -0.00704
Ga20 -0.00022 0.00099 -0.00042
Ga21 0.00029 -0.00042 0.00060
Ga22 0.02261 -0.04290 0.00055
Ga23 -0.00563 -0.00688 -0.00210
Ga24 -0.00062 0.00331 -0.00566
Ga25 0.00261 -0.00341 -0.00010
Ga26 0.00077 -0.02785 0.02156
Ga27 -0.00111 -0.00040 -0.00178
Ga28 -0.00046 -0.00197 -0.00118
Ga29 -0.00006 -0.00022 -0.00008
Ga30 0.00430 0.00542 -0.00117
Ga31 -0.00064 0.00142 -0.00195
Ga32 0.00032 0.00095 0.00098

Zn11 moved by 0.00145 0.00513 0.01402
Co1 -0.00044 0.00110 0.00076
Co2 0.00392 -0.00053 -0.00108
Co3 0.00532 -0.00061 0.00210
Co4 -0.00008 -0.00142 -0.00069
Zn1 -0.00181 -0.00014 -0.00239
Zn2 -0.00102 -0.00171 0.00120
Zn3 -0.00052 0.00169 0.00006
Zn4 -0.00148 0.00081 0.00107
Zn5 0.00008 0.00088 0.00094
Zn6 -0.00105 -0.00029 0.00188
Zn7 -0.00002 -0.00120 -0.00077
Zn8 -0.00200 0.00278 -0.00066
Zn9 0.00141 0.00086 -0.00047
Zn10 -0.00127 0.00072 0.00306
Zn11 -0.00373 -0.01567 -0.05503
Zn12 0.00224 0.00003 -0.00070
Ga1 0.00076 -0.00107 -0.00105
Ga2 0.00292 -0.00049 0.00126
Ga3 0.00144 0.00054 -0.00057
Ga4 -0.00023 0.00018 -0.00072
Ga5 0.00039 0.00146 -0.00057
Ga6 -0.00136 -0.00068 -0.00140
Ga7 0.00138 -0.00128 -0.00044
Ga8 -0.00035 -0.00021 -0.00078
Ga9 -0.00179 0.00101 0.00023
Ga10 -0.00041 -0.00112 0.00014
Ga11 0.00065 -0.00045 -0.00069
Ga12 -0.00202 0.00215 -0.00044
Ga13 -0.00035 -0.00099 0.00001
Ga14 -0.00010 -0.00045 0.00154
Ga15 0.00136 0.00096 0.00222
Ga16 -0.00115 0.00133 0.00001
Ga17 0.00007 -0.00086 -0.00071
Ga18 0.00087 -0.00073 -0.00180
Ga19 -0.01551 0.00560 0.01183
Ga20 -0.00036 0.00104 -0.00029
Ga21 0.00012 -0.00076 0.00048
Ga22 -0.00540 0.00687 -0.00568
Ga23 0.00611 0.00322 -0.00098
Ga24 0.01364 0.00818 0.02751
Ga25 0.00204 -0.00445 -0.00039
Ga26 -0.00108 -0.00995 0.00270
Ga27 -0.00141 0.00014 -0.00148
Ga28 -0.00056 -0.00257 -0.00048
Ga29 0.00041 0.00010 0.00039
Ga30 -0.00553 0.00070 0.00584
Ga31 0.00589 0.00446 0.01315
Ga32 -0.00001 0.00082 0.00187

Zn11 moved by -0.00145 -0.00513 -0.01402
Co1 -0.00029 -0.00211 0.00056
Co2 0.00128 0.00007 -0.00185
Co3 -0.00518 0.00314 0.00084
Co4 0.00003 -0.00060 -0.00069
Zn1 -0.00092 0.00195 0.00004
Zn2 -0.00181 -0.00139 0.00154
Zn3 -0.00132 0.00060 0.00033
Zn4 -0.00248 0.00081 0.00128
Zn5 0.00028 0.00177 0.00119
Zn6 -0.00130 -0.00027 0.00136
Zn7 0.00120 -0.00164 0.00208
Zn8 -0.00196 0.00348 -0.00146
Zn9 -0.00358 -0.00101 0.00298
Zn10 -0.00003 0.00232 -0.00207
Zn11 0.00173 0.01797 0.05853
Zn12 0.00223 -0.00015 -0.00056
Ga1 0.00041 -0.00133 -0.00062
Ga2 0.00268 -0.00058 0.00031
Ga3 -0.00009 0.00138 0.00065
Ga4 0.00076 -0.00002 -0.00033
Ga5 -0.00165 0.00062 -0.00134
Ga6 0.00052 -0.00206 -0.00036
Ga7 0.00120 -0.00106 -0.00017
Ga8 -0.00067 -0.00029 -0.00019
Ga9 -0.00196 0.00052 0.00033
Ga10 0.00077 -0.00201 -0.00076
Ga11 -0.00017 0.00046 -0.00068
Ga12 -0.00093 0.00096 -0.00310
Ga13 0.00044 -0.00114 0.00043
Ga14 -0.00018 0.00033 -0.00070
Ga15 0.00114 0.00189 0.00194
Ga16 -0.00108 0.00106 -0.00003
Ga17 0.00050 -0.00046 -0.00045
Ga18 0.00107 -0.00105 -0.00163
Ga19 0.01915 -0.00732 -0.01109
Ga20 0.00012 0.00087 -0.00052
Ga21 -0.00012 -0.00088 0.00064
Ga22 0.00492 -0.01109 0.00270
Ga23 -0.00351 -0.00530 0.00109
Ga24 -0.01207 -0.00414 -0.02812
Ga25 -0.00019 -0.00136 -0.00199
Ga26 0.00225 0.01053 -0.00209
Ga27 -0.00144 -0.00027 -0.00207
Ga28 -0.00118 -0.00143 -0.00027
Ga29 -0.00004 0.00029 0.00020
Ga30 0.00782 0.00150 -0.00305
Ga31 -0.00679 -0.00465 -0.01323
Ga32 0.00044 0.00113 0.00039

Zn12 moved by 0.01500 0.00000 0.00004
Co1 0.00002 -0.00080 -0.00002
Co2 0.00222 -0.00031 -0.00149
Co3 0.00056 0.00131 0.00094
Co4 0.03098 -0.01188 0.00952
Zn1 -0.00126 0.00071 -0.00133
Zn2 -0.00079 -0.00112 0.00211
Zn3 -0.00088 0.00096 0.00030
Zn4 -0.00175 0.00169 0.00102
Zn5 0.00028 -0.00090 0.00069
Zn6 0.00693 -0.00911 -0.01221
Zn7 0.00111 -0.00110 -0.00006
Zn8 -0.00265 0.00333 -0.00165
Zn9 -0.00105 -0.00010 0.00096
Zn10 -0.00074 0.00096 0.00185
Zn11 -0.00061 0.00076 0.00080
Zn12 -0.09015 0.03027 -0.01153
Ga1 0.00106 -0.00134 -0.00140
Ga2 0.00252 -0.00081 0.00092
Ga3 0.00036 0.00125 0.00006
Ga4 -0.00001 0.00021 -0.00033
Ga5 -0.00090 0.00088 -0.00085
Ga6 -0.00049 -0.00099 -0.00092
Ga7 0.00150 -0.00087 -0.00028
Ga8 -0.00003 -0.00015 0.00034
Ga9 -0.00192 0.00031 -0.00006
Ga10 -0.00001 -0.00160 -0.00037
Ga11 0.00031 0.00005 -0.00063
Ga12 -0.00120 0.00242 -0.00121
Ga13 -0.00024 -0.00071 0.00114
Ga14 -0.00011 -0.00194 0.00229
Ga15 0.00198 0.00088 0.00156
Ga16 0.00016 0.00317 0.00834
Ga17 0.00092 -0.00053 -0.00065
Ga18 0.01773 0.01143 -0.00460
Ga19 0.00153 -0.00081 0.00091
Ga20 0.00899 0.00533 -0.00136
Ga21 0.00428 0.00143 0.01693
Ga22 -0.00043 -0.00237 -0.00196
Ga23 0.00125 -0.00086 -0.00009
Ga24 0.00141 0.00220 0.00114
Ga25 0.00114 -0.00270 -0.00144
Ga26 0.00159 0.00058 0.00048
Ga27 0.01556 -0.00060 -0.01214
Ga28 -0.00653 -0.00560 0.00118
Ga29 0.00002 0.00008 0.00018
Ga30 0.00096 0.00094 0.00119
Ga31 -0.00059 -0.00010 -0.00046
Ga32 0.00698 -0.02384 0.00222

Zn12 moved by -0.01500 0.00000 -0.00004
Co1 -0.00075 -0.00023 0.00135
Co2 0.00297 -0.00016 -0.00152
Co3 -0.00032 0.00124 0.00207
Co4 -0.03292 0.01086 -0.01179
Zn1 -0.00145 0.00108 -0.00100
Zn2 -0.00204 -0.00196 0.00064
Zn3 -0.00095 0.00133 0.00010
Zn4 -0.00220 -0.00007 0.00133
Zn5 0.00008 0.00353 0.00145
Zn6 -0.00960 0.00887 0.01598
Zn7 0.00006 -0.00173 0.00137
Zn8 -0.00130 0.00293 -0.00046
Zn9 -0.00107 -0.00002 0.00157
Zn10 -0.00058 0.00207 -0.00082
Zn11 -0.00148 0.00081 0.00086
Zn12 0.09663 -0.03079 0.01089
Ga1 0.00010 -0.00109 -0.00025
Ga2 0.00307 -0.00025 0.00067
Ga3 0.00100 0.00070 0.00004
Ga4 0.00056 -0.00005 -0.00072
Ga5 -0.00036 0.00119 -0.00107
Ga6 -0.00036 -0.00178 -0.00084
Ga7 0.00108 -0.00147 -0.00032
Ga8 -0.00100 -0.00036 -0.00130
Ga9 -0.00183 0.00124 0.00063
Ga10 0.00037 -0.00150 -0.00023
Ga11 0.00018 -0.00005 -0.00074
Ga12 -0.00177 0.00070 -0.00237
Ga13 0.00036 -0.00142 -0.00069
Ga14 -0.00020 0.00185 -0.00147
Ga15 0.00053 0.00199 0.00260
Ga16 -0.00238 -0.00080 -0.00849
Ga17 -0.00033 -0.00078 -0.00050
Ga18 -0.01657 -0.01383 0.00130
Ga19 0.00141 -0.00069 0.00019
Ga20 -0.00892 -0.00303 0.00057
Ga21 -0.00433 -0.00303 -0.01555
Ga22 -0.00010 -0.00168 -0.00092
Ga23 0.00144 -0.00117 0.00015
Ga24 0.00104 0.00222 0.00008
Ga25 0.00067 -0.00307 -0.00097
Ga26 -0.00040 -0.00005 0.00029
Ga27 -0.01766 0.00032 0.00793
Ga28 0.00481 0.00143 -0.00181
Ga29 0.00034 0.00031 0.00041
Ga30 0.00153 0.00128 0.00163
Ga31 -0.00077 -0.00023 -0.00033
Ga32 -0.00661 0.02535 0.00007

Zn12 moved by 0.00065 0.01499 -0.00013
Co1 -0.00012 0.00008 0.00104
Co2 0.00256 -0.00109 -0.00228
Co3 -0.00038 0.00119 0.00112
Co4 -0.01402 0.00308 -0.00451
Zn1 -0.00124 0.00019 -0.00061
Zn2 -0.00080 -0.00085 0.00184
Zn3 -0.00089 0.00102 0.00019
Zn4 -0.00151 0.00297 0.00118
Zn5 -0.00077 0.00346 0.00082
Zn6 -0.00689 0.00047 0.00852
Zn7 0.00069 -0.00091 -0.00046
Zn8 -0.00214 0.00374 -0.00177
Zn9 -0.00094 0.00018 0.00127
Zn10 -0.00179 0.00159 -0.00021
Zn11 -0.00112 0.00085 0.00091
Zn12 0.02811 -0.08687 0.01445
Ga1 0.00100 0.00000 -0.00141
Ga2 0.00265 -0.00048 0.00036
Ga3 0.00053 0.00099 -0.00021
Ga4 -0.00001 0.00060 -0.00023
Ga5 -0.00066 0.00118 -0.00116
Ga6 -0.00031 -0.00158 -0.00089
Ga7 0.00178 -0.00099 -0.00022
Ga8 -0.00047 -0.00024 -0.00004
Ga9 -0.00226 0.00067 -0.00007
Ga10 0.00056 -0.00173 -0.00044
Ga11 0.00000 -0.00029 -0.00052
Ga12 -0.00137 0.00132 -0.00158
Ga13 0.00027 -0.00177 -0.00083
Ga14 -0.00025 0.00059 -0.00018
Ga15 0.00141 0.00128 0.00211
Ga16 -0.00148 -0.00024 0.00136
Ga17 0.00057 0.00080 -0.00061
Ga18 0.01126 0.00302 -0.00317
Ga19 0.00145 -0.00043 -0.00005
Ga20 0.00526 0.00603 0.00052
Ga21 0.00169 -0.00257 0.00727
Ga22 -0.00043 -0.00203 -0.00141
Ga23 0.00133 -0.00113 0.00023
Ga24 0.00086 0.00189 0.00033
Ga25 0.00066 -0.00319 -0.00088
Ga26 0.00005 0.00039 0.00120
Ga27 -0.00474 -0.00401 0.00106
Ga28 -0.00030 0.02836 -0.02363
Ga29 0.00037 0.00065 0.00070
Ga30 0.00102 0.00129 0.00133
Ga31 -0.00038 0.00022 0.00002
Ga32 -0.01882 0.04226 -0.00044

Zn12 moved by -0.00065 -0.01499 0.00013
Co1 -0.00060 -0.00113 0.00026
Co2 0.00268 0.00054 -0.00073
Co3 0.00062 0.00134 0.00191
Co4 0.01386 -0.00521 0.00310
Zn1 -0.00148 0.00158 -0.00173
Zn2 -0.00202 -0.00223 0.00092
Zn3 -0.00095 0.00126 0.00021
Zn4 -0.00243 -0.00135 0.00117
Zn5 0.00112 -0.00080 0.00132
Zn6 0.00446 -0.00112 -0.00519
Zn7 0.00049 -0.00191 0.00179
Zn8 -0.00181 0.00253 -0.00037
Zn9 -0.00118 -0.00028 0.00127
Zn10 0.00046 0.00145 0.00123
Zn11 -0.00097 0.00072 0.00075
Zn12 -0.02483 0.08788 -0.01477
Ga1 0.00017 -0.00236 -0.00022
Ga2 0.00294 -0.00059 0.00123
Ga3 0.00084 0.00096 0.00032
Ga4 0.00056 -0.00044 -0.00082
Ga5 -0.00060 0.00090 -0.00076
Ga6 -0.00054 -0.00119 -0.00087
Ga7 0.00079 -0.00135 -0.00039
Ga8 -0.00056 -0.00027 -0.00092
Ga9 -0.00147 0.00088 0.00062
Ga10 -0.00021 -0.00137 -0.00016
Ga11 0.00048 0.00030 -0.00085
Ga12 -0.00157 0.00178 -0.00200
Ga13 -0.00018 -0.00038 0.00129
Ga14 -0.00004 -0.00070 0.00102
Ga15 0.00108 0.00159 0.00206
Ga16 -0.00075 0.00265 -0.00134
Ga17 0.00000 -0.00211 -0.00053
Ga18 -0.00962 -0.00482 -0.00025
Ga19 0.00149 -0.00108 0.00115
Ga20 -0.00519 -0.00399 -0.00130
Ga21 -0.00172 0.00081 -0.00620
Ga22 -0.00010 -0.00202 -0.00147
Ga23 0.00136 -0.00090 -0.00018
Ga24 0.00158 0.00252 0.00090
Ga25 0.00115 -0.00259 -0.00152
Ga26 0.00113 0.00016 -0.00042
Ga27 0.00184 0.00388 -0.00457
Ga28 -0.00150 -0.03097 0.02162
Ga29 -0.00001 -0.00027 -0.00010
Ga30 0.00146 0.00093 0.00149
Ga31 -0.00097 -0.00056 -0.00080
Ga32 0.02074 -0.04270 0.00282

Zn12 moved by 0.00145 0.00513 0.01402
Co1 0.00065 -0.00100 0.00016
Co2 0.00262 0.00075 -0.00119
Co3 -0.00001 0.00072 0.00148
Co4 0.00798 -0.00395 0.00203
Zn1 -0.00100 0.00071 -0.00056
Zn2 -0.00063 -0.00152 0.00159
Zn3 -0.00077 0.00121 -0.00008
Zn4 -0.00175 0.00116 0.00108
Zn5 -0.00043 0.00166 0.00081
Zn6 -0.01238 0.00596 0.00995
Zn7 0.00019 -0.00195 0.00067
Zn8 -0.00326 0.00387 -0.00242
Zn9 -0.00123 0.00003 0.00131
Zn10 0.00043 0.00032 0.00078
Zn11 -0.00107 0.00096 0.00073
Zn12 -0.00698 -0.01419 -0.05354
Ga1 0.00085 -0.00073 -0.00105
Ga2 0.00223 -0.00091 -0.00068
Ga3 0.00090 0.00076 -0.00013
Ga4 -0.00026 0.00094 -0.00007
Ga5 -0.00063 0.00106 -0.00115
Ga6 -0.00043 -0.00184 -0.00089
Ga7 0.00189 -0.00132 -0.00068
Ga8 0.00019 0.00003 0.00012
Ga9 -0.00228 0.00063 -0.00010
Ga10 0.00019 -0.00156 -0.00052
Ga11 -0.00011 0.00016 -0.00068
Ga12 -0.00143 0.00101 -0.00153
Ga13 0.00038 -0.00160 0.00012
Ga14 0.00004 -0.00054 0.00152
Ga15 0.00055 0.00206 0.00336
Ga16 0.00264 0.00444 0.00980
Ga17 0.00049 -0.00025 -0.00052
Ga18 0.00453 0.00017 -0.00445
Ga19 0.00155 -0.00073 0.00114
Ga20 0.00416 0.00459 -0.00229
Ga21 0.01441 0.00517 0.02936
Ga22 -0.00045 -0.00240 -0.00087
Ga23 0.00100 -0.00100 0.00007
Ga24 0.00158 0.00237 0.00015
Ga25 -0.00051 -0.00437 0.00257
Ga26 0.00097 -0.00008 0.00035
Ga27 -0.00859 -0.00002 0.00296
Ga28 -0.00229 -0.01304 0.00205
Ga29 0.00020 0.00010 0.00034
Ga30 0.00113 0.00117 0.00172
Ga31 -0.00065 -0.00001 -0.00046
Ga32 -0.00459 0.01099 -0.00238

Zn12 moved by -0.00145 -0.00513 -0.01402
Co1 -0.00138 -0.00008 0.00109
Co2 0.00257 -0.00127 -0.00183
Co3 0.00024 0.00182 0.00154
Co4 -0.00801 0.00198 -0.00331
Zn1 -0.00172 0.00108 -0.00178
Zn2 -0.00218 -0.00156 0.00116
Zn3 -0.00107 0.00107 0.00049
Zn4 -0.00220 0.00048 0.00127
Zn5 0.00080 0.00097 0.00131
Zn6 0.00950 -0.00630 -0.00643
Zn7 0.00099 -0.00088 0.00064
Zn8 -0.00070 0.00240 0.00029
Zn9 -0.00090 -0.00014 0.00123
Zn10 -0.00179 0.00272 0.00024
Zn11 -0.00102 0.00062 0.00092
Zn12 0.01089 0.01329 0.05030
Ga1 0.00031 -0.00169 -0.00060
Ga2 0.00337 -0.00016 0.00227
Ga3 0.00046 0.00120 0.00024
Ga4 0.00081 -0.00077 -0.00097
Ga5 -0.00063 0.00100 -0.00077
Ga6 -0.00041 -0.00093 -0.00087
Ga7 0.00069 -0.00103 0.00007
Ga8 -0.00121 -0.00054 -0.00108
Ga9 -0.00144 0.00092 0.00067
Ga10 0.00017 -0.00154 -0.00009
Ga11 0.00060 -0.00015 -0.00069
Ga12 -0.00152 0.00211 -0.00204
Ga13 -0.00029 -0.00052 0.00033
Ga14 -0.00033 0.00043 -0.00068
Ga15 0.00195 0.00080 0.00078
Ga16 -0.00514 -0.00216 -0.01031
Ga17 0.00009 -0.00105 -0.00063
Ga18 -0.00252 -0.00189 0.00107
Ga19 0.00139 -0.00077 -0.00004
Ga20 -0.00432 -0.00263 0.00142
Ga21 -0.01338 -0.00642 -0.02641
Ga22 -0.00007 -0.00165 -0.00200
Ga23 0.00169 -0.00102 -0.00001
Ga24 0.00087 0.00204 0.00108
Ga25 0.00229 -0.00144 -0.00492
Ga26 0.00021 0.00063 0.00041
Ga27 0.00595 -0.00010 -0.00649
Ga28 0.00057 0.00902 -0.00264
Ga29 0.00015 0.00027 0.00025
Ga30 0.00135 0.00105 0.00110
Ga31 -0.00070 -0.00032 -0.00032
Ga32 0.00503 -0.00889 0.00475

Ga1 moved by 0.01500 0.00000 0.00004
Co1 -0.00076 -0.00084 0.00074
Co2 0.00287 0.00299 -0.00558
Co3 0.00043 0.00156 0.00254
Co4 0.00117 -0.00181 0.00032
Zn1 -0.00258 0.00350 0.00138
Zn2 -0.00327 -0.00320 0.01022
Zn3 -0.00083 0.00109 0.00008
Zn4 -0.00157 -0.00047 0.00118
Zn5 0.00485 0.00075 0.00156
Zn6 -0.00144 -0.00017 0.00094
Zn7 0.00032 -0.00165 0.00074
Zn8 -0.00203 0.00303 -0.00097
Zn9 -0.00156 -0.00031 0.00139
Zn10 -0.00082 0.00154 0.00012
Zn11 -0.00090 0.00078 0.00100
Zn12 0.00271 0.00032 -0.00053
Ga1 -0.05323 0.00938 -0.01285
Ga2 0.00297 -0.00041 0.00112
Ga3 0.00104 0.00148 -0.00026
Ga4 0.00906 0.00085 -0.01337
Ga5 -0.00057 0.00154 -0.00087
Ga6 -0.00048 -0.00144 -0.00113
Ga7 0.00190 -0.00081 -0.00090
Ga8 -0.00257 -0.00164 0.00178
Ga9 -0.00182 0.00098 0.00037
Ga10 0.00083 -0.00130 0.00036
Ga11 0.00034 -0.00045 -0.00071
Ga12 0.01380 -0.00985 0.01818
Ga13 0.00021 -0.00135 0.00055
Ga14 -0.00049 -0.00058 0.00012
Ga15 0.00103 0.00153 0.00218
Ga16 -0.00060 0.00153 0.00010
Ga17 0.01967 0.00928 -0.00065
Ga18 0.00076 -0.00198 -0.00169
Ga19 0.00124 -0.00081 0.00062
Ga20 0.00587 -0.01670 -0.00300
Ga21 -0.00003 -0.00014 -0.00011
Ga22 0.00016 -0.00176 -0.00183
Ga23 0.00148 -0.00110 0.00040
Ga24 0.00137 0.00207 0.00075
Ga25 0.00139 -0.00282 -0.00209
Ga26 0.00058 0.00000 0.00030
Ga27 -0.00092 -0.00019 -0.00209
Ga28 -0.00033 0.00367 0.00212
Ga29 -0.00001 0.00086 0.00018
Ga30 0.00089 0.00092 0.00012
Ga31 -0.00117 -0.00009 -0.00411
Ga32 0.00101 0.00222 0.00126

Ga1 moved by -0.01500 0.00000 -0.00004
Co1 0.00004 -0.00020 0.00057
Co2 0.00214 -0.00352 0.00259
Co3 -0.00020 0.00096 0.00047
Co4 -0.00121 -0.00023 -0.00170
Zn1 -0.00019 -0.00174 -0.00375
Zn2 0.00034 0.00008 -0.00743
Zn3 -0.00100 0.00120 0.00032
Zn4 -0.00239 0.00207 0.00118
Zn5 -0.00479 0.00181 0.00054
Zn6 -0.00090 -0.00043 0.00232
Zn7 0.00087 -0.00118 0.00059
Zn8 -0.00193 0.00321 -0.00118
Zn9 -0.00056 0.00019 0.00115
Zn10 -0.00050 0.00149 0.00092
Zn11 -0.00119 0.00079 0.00066
Zn12 0.00176 -0.00046 -0.00072
Ga1 0.05509 -0.01182 0.01139
Ga2 0.00261 -0.00066 0.00046
Ga3 0.00032 0.00045 0.00035
Ga4 -0.00880 -0.00082 0.01296
Ga5 -0.00068 0.00055 -0.00102
Ga6 -0.00036 -0.00134 -0.00063
Ga7 0.00069 -0.00152 0.00029
Ga8 0.00157 0.00114 -0.00274
Ga9 -0.00193 0.00056 0.00018
Ga10 -0.00047 -0.00181 -0.00098
Ga11 0.00015 0.00045 -0.00066
Ga12 -0.01713 0.01349 -0.02251
Ga13 -0.00012 -0.00080 -0.00009
Ga14 0.00019 0.00047 0.00069
Ga15 0.00147 0.00134 0.00199
Ga16 -0.00162 0.00086 -0.00012
Ga17 -0.01844 -0.01004 -0.00056
Ga18 0.00117 0.00018 -0.00173
Ga19 0.00171 -0.00069 0.00049
Ga20 -0.00622 0.01827 0.00216
Ga21 0.00004 -0.00151 0.00123
Ga22 -0.00069 -0.00229 -0.00106
Ga23 0.00121 -0.00092 -0.00034
Ga24 0.00106 0.00235 0.00048
Ga25 0.00041 -0.00298 -0.00029
Ga26 0.00060 0.00054 0.00046
Ga27 -0.00194 0.00005 -0.00147
Ga28 -0.00135 -0.00782 -0.00297
Ga29 0.00037 -0.00050 0.00044
Ga30 0.00159 0.00131 0.00273
Ga31 -0.00022 -0.00025 0.00335
Ga32 -0.00055 -0.00030 0.00099

Ga1 moved by 0.00065 0.01499 -0.00013
Co1 -0.00068 -0.00111 0.00067
Co2 0.00531 0.03143 -0.01493
Co3 0.00037 0.00268 0.00292
Co4 0.00224 0.00002 -0.00065
Zn1 0.00073 0.00823 0.00547
Zn2 -0.00460 0.00123 -0.01280
Zn3 -0.00089 0.00113 0.00027
Zn4 -0.00506 0.00408 0.00181
Zn5 -0.00069 0.00255 0.00148
Zn6 -0.00029 0.00053 0.00126
Zn7 0.00022 -0.00181 0.00028
Zn8 -0.00202 0.00304 -0.00116
Zn9 -0.00096 0.00036 0.00119
Zn10 -0.00041 0.00072 -0.00035
Zn11 -0.00123 0.00077 0.00101
Zn12 0.00213 0.00113 -0.00054
Ga1 0.00802 -0.10406 0.03217
Ga2 0.00246 -0.00058 0.00043
Ga3 0.00018 0.00113 -0.00015
Ga4 0.00285 -0.00053 -0.00352
Ga5 -0.00148 0.00211 -0.00081
Ga6 -0.00029 -0.00166 -0.00060
Ga7 0.00135 -0.00099 -0.00060
Ga8 -0.00136 -0.00052 0.00074
Ga9 -0.00184 0.00140 0.00043
Ga10 0.00123 -0.00188 0.00010
Ga11 0.00013 -0.00013 -0.00076
Ga12 -0.01804 0.00181 -0.01620
Ga13 0.00173 0.00009 -0.00026
Ga14 -0.00058 -0.00027 0.00061
Ga15 0.00092 0.00222 0.00219
Ga16 -0.00016 0.00159 -0.00019
Ga17 0.01417 0.00294 -0.00102
Ga18 0.00042 -0.00073 -0.00121
Ga19 0.00135 -0.00088 0.00018
Ga20 -0.01921 0.03242 0.00066
Ga21 -0.00004 0.00178 0.00044
Ga22 -0.00045 -0.00229 -0.00143
Ga23 0.00143 -0.00059 0.00028
Ga24 0.00117 0.00192 0.00083
Ga25 0.00110 -0.00252 -0.00130
Ga26 0.00068 0.00021 0.00007
Ga27 -0.00086 -0.00089 -0.00217
Ga28 0.00697 0.00671 0.00893
Ga29 -0.00155 0.00239 -0.00189
Ga30 0.00286 0.00181 0.00191
Ga31 0.00093 -0.00103 -0.00497
Ga32 0.00174 0.00404 0.00120

Ga1 moved by -0.00065 -0.01499 0.00013
Co1 -0.00005 0.00008 0.00063
Co2 0.00028 -0.02963 0.01054
Co3 -0.00014 -0.00014 0.00011
Co4 -0.00234 -0.00209 -0.00072
Zn1 -0.00336 -0.00610 -0.00755
Zn2 0.00185 -0.00428 0.01575
Zn3 -0.00094 0.00116 0.00014
Zn4 0.00105 -0.00242 0.00055
Zn5 0.00104 0.00010 0.00066
Zn6 -0.00206 -0.00112 0.00198
Zn7 0.00096 -0.00102 0.00104
Zn8 -0.00195 0.00323 -0.00098
Zn9 -0.00116 -0.00047 0.00135
Zn10 -0.00090 0.00227 0.00139
Zn11 -0.00087 0.00081 0.00065
Zn12 0.00232 -0.00129 -0.00072
Ga1 -0.00841 0.10136 -0.03202
Ga2 0.00314 -0.00050 0.00115
Ga3 0.00121 0.00080 0.00021
Ga4 -0.00223 0.00073 0.00238
Ga5 0.00021 -0.00003 -0.00112
Ga6 -0.00056 -0.00112 -0.00115
Ga7 0.00123 -0.00134 -0.00001
Ga8 0.00032 -0.00001 -0.00168
Ga9 -0.00190 0.00015 0.00012
Ga10 -0.00087 -0.00122 -0.00070
Ga11 0.00035 0.00013 -0.00060
Ga12 0.01491 0.00118 0.01244
Ga13 -0.00158 -0.00216 0.00069
Ga14 0.00031 0.00015 0.00024
Ga15 0.00158 0.00065 0.00199
Ga16 -0.00206 0.00081 0.00018
Ga17 -0.01327 -0.00425 -0.00012
Ga18 0.00152 -0.00106 -0.00221
Ga19 0.00159 -0.00060 0.00092
Ga20 0.02019 -0.03230 -0.00157
Ga21 0.00001 -0.00350 0.00072
Ga22 -0.00007 -0.00177 -0.00144
Ga23 0.00125 -0.00143 -0.00021
Ga24 0.00128 0.00251 0.00039
Ga25 0.00070 -0.00327 -0.00109
Ga26 0.00050 0.00032 0.00070
Ga27 -0.00199 0.00073 -0.00139
Ga28 -0.00908 -0.01113 -0.01017
Ga29 0.00188 -0.00194 0.00243
Ga30 -0.00036 0.00043 0.00092
Ga31 -0.00229 0.00067 0.00418
Ga32 -0.00127 -0.00205 0.00103

Ga1 moved by 0.00145 0.00513 0.01402
Co1 -0.00049 -0.00116 0.00004
Co2 -0.00110 -0.00042 0.00310
Co3 0.00078 0.00172 0.00161
Co4 -0.00187 -0.00172 0.00008
Zn1 -0.00020 0.00677 0.00226
Zn2 0.00598 -0.01117 0.01702
Zn3 -0.00100 0.00116 0.00036
Zn4 -0.00252 0.00141 0.00078
Zn5 0.00075 0.00105 -0.00028
Zn6 -0.00097 0.00015 0.00115
Zn7 0.00041 -0.00180 0.00057
Zn8 -0.00215 0.00317 -0.00140
Zn9 -0.00093 -0.00004 0.00129
Zn10 -0.00084 0.00122 0.00057
Zn11 -0.00103 0.00063 0.00074
Zn12 0.00170 -0.00015 -0.00056
Ga1 -0.01178 -0.00493 -0.05857
Ga2 0.00311 -0.00017 -0.00013
Ga3 0.00036 0.00255 0.00255
Ga4 -0.01137 -0.00167 0.00935
Ga5 -0.00090 0.00171 -0.00044
Ga6 0.00006 -0.00118 -0.00123
Ga7 0.00110 -0.00171 0.00025
Ga8 -0.00004 0.00022 -0.00102
Ga9 -0.00181 0.00103 0.00007
Ga10 0.00086 -0.00090 0.00145
Ga11 0.00040 -0.00028 -0.00077
Ga12 0.01632 -0.00986 0.00962
Ga13 -0.00064 -0.00104 0.00081
Ga14 -0.00023 -0.00006 0.00066
Ga15 0.00080 0.00190 0.00176
Ga16 -0.00010 0.00214 0.00036
Ga17 0.00432 0.00036 -0.00335
Ga18 0.00075 -0.00068 -0.00169
Ga19 0.00156 -0.00149 0.00064
Ga20 -0.00715 0.00896 -0.00451
Ga21 -0.00020 -0.00153 0.00165
Ga22 -0.00041 -0.00210 -0.00111
Ga23 0.00117 -0.00065 0.00029
Ga24 0.00124 0.00204 0.00074
Ga25 0.00155 -0.00255 -0.00151
Ga26 0.00085 0.00150 0.00146
Ga27 -0.00090 -0.00057 -0.00180
Ga28 0.00617 0.00819 0.01055
Ga29 0.00050 0.00055 0.00099
Ga30 0.00106 0.00034 0.00048
Ga31 -0.00386 -0.00188 0.00465
Ga32 0.00067 0.00094 0.00048

Ga1 moved by -0.00145 -0.00513 -0.01402
Co1 -0.00023 0.00012 0.00129
Co2 0.00626 -0.00024 -0.00602
Co3 -0.00055 0.00080 0.00136
Co4 0.00181 -0.00030 -0.00145
Zn1 -0.00247 -0.00471 -0.00450
Zn2 -0.00850 0.00750 -0.01365
Zn3 -0.00084 0.00112 0.00002
Zn4 -0.00143 0.00021 0.00156
Zn5 -0.00037 0.00162 0.00247
Zn6 -0.00137 -0.00072 0.00209
Zn7 0.00078 -0.00103 0.00076
Zn8 -0.00181 0.00310 -0.00075
Zn9 -0.00119 -0.00007 0.00125
Zn10 -0.00048 0.00178 0.00047
Zn11 -0.00106 0.00094 0.00093
Zn12 0.00277 0.00003 -0.00069
Ga1 0.01379 0.00359 0.05626
Ga2 0.00248 -0.00090 0.00172
Ga3 0.00098 -0.00059 -0.00244
Ga4 0.01143 0.00162 -0.01012
Ga5 -0.00035 0.00037 -0.00146
Ga6 -0.00088 -0.00159 -0.00051
Ga7 0.00149 -0.00062 -0.00085
Ga8 -0.00096 -0.00073 0.00010
Ga9 -0.00193 0.00051 0.00048
Ga10 -0.00048 -0.00222 -0.00207
Ga11 0.00007 0.00028 -0.00059
Ga12 -0.01967 0.01333 -0.01331
Ga13 0.00074 -0.00107 -0.00035
Ga14 -0.00005 -0.00004 0.00017
Ga15 0.00169 0.00097 0.00240
Ga16 -0.00212 0.00026 -0.00038
Ga17 -0.00378 -0.00175 0.00217
Ga18 0.00119 -0.00112 -0.00174
Ga19 0.00139 0.00000 0.00047
Ga20 0.00695 -0.00702 0.00385
Ga21 0.00018 -0.00014 -0.00053
Ga22 -0.00012 -0.00194 -0.00177
Ga23 0.00150 -0.00135 -0.00021
Ga24 0.00118 0.00238 0.00048
Ga25 0.00025 -0.00323 -0.00087
Ga26 0.00034 -0.00099 -0.00076
Ga27 -0.00195 0.00043 -0.00174
Ga28 -0.00831 -0.01286 -0.01173
Ga29 -0.00013 -0.00017 -0.00039
Ga30 0.00141 0.00189 0.00235
Ga31 0.00259 0.00157 -0.00550
Ga32 -0.00023 0.00101 0.00177

Ga2 moved by 0.01500 0.00000 0.00004
Co1 0.00004 0.00096 -0.00017
Co2 0.00311 -0.00017 -0.00173
Co3 -0.00002 0.00118 0.00149
Co4 0.00064 -0.00111 0.00012
Zn1 -0.00137 0.00097 -0.00136
Zn2 0.00710 0.00556 -0.01398
Zn3 -0.00214 0.00440 0.00154
Zn4 -0.00182 0.00073 0.00097
Zn5 0.00031 0.00145 0.00088
Zn6 -0.00115 0.00088 0.00360
Zn7 0.00109 -0.00227 0.00061
Zn8 -0.00031 0.00183 -0.00118
Zn9 -0.00107 0.00079 0.00099
Zn10 -0.00053 0.00146 0.00071
Zn11 -0.00103 0.00095 0.00089
Zn12 0.00197 -0.00020 -0.00116
Ga1 0.00076 -0.00156 -0.00040
Ga2 -0.03697 -0.00126 0.01602
Ga3 -0.00056 0.00184 0.00004
Ga4 -0.00189 -0.00130 0.00397
Ga5 -0.00041 0.00101 -0.00099
Ga6 -0.00051 -0.00142 -0.00034
Ga7 0.01287 -0.00586 0.00535
Ga8 0.01115 0.00422 0.00206
Ga9 0.00854 -0.00777 -0.01610
Ga10 -0.00010 -0.00159 -0.00109
Ga11 0.00038 -0.00023 -0.00171
Ga12 -0.00158 0.00160 -0.00160
Ga13 0.00002 -0.00108 0.00005
Ga14 -0.00030 -0.00001 0.00040
Ga15 0.00281 0.00277 0.00503
Ga16 -0.00101 0.00138 -0.00030
Ga17 0.00045 -0.00072 -0.00033
Ga18 0.00098 -0.00119 -0.00174
Ga19 0.00154 -0.00056 0.00063
Ga20 -0.00032 0.00115 0.00013
Ga21 -0.00053 -0.00408 -0.00113
Ga22 -0.00544 -0.00391 -0.00250
Ga23 0.00117 -0.00141 -0.00033
Ga24 0.00085 0.00220 0.00038
Ga25 0.00379 0.00039 0.00114
Ga26 0.00046 0.00020 0.00056
Ga27 -0.00179 0.00000 -0.00194
Ga28 -0.00046 -0.00169 -0.00038
Ga29 0.00072 -0.00041 0.00059
Ga30 0.00103 0.00139 0.00156
Ga31 -0.00078 -0.00006 -0.00045
Ga32 0.00028 0.00055 0.00119

Ga2 moved by -0.01500 0.00000 -0.00004
Co1 -0.00094 -0.00201 0.00139
Co2 0.00208 -0.00031 -0.00128
Co3 0.00024 0.00136 0.00154
Co4 -0.00071 -0.00092 -0.00148
Zn1 -0.00136 0.00081 -0.00098
Zn2 -0.00986 -0.00845 0.01620
Zn3 0.00023 -0.00218 -0.00117
Zn4 -0.00214 0.00091 0.00137
Zn5 0.00007 0.00122 0.00128
Zn6 -0.00120 -0.00147 -0.00038
Zn7 0.00010 -0.00058 0.00071
Zn8 -0.00370 0.00440 -0.00095
Zn9 -0.00105 -0.00091 0.00155
Zn10 -0.00079 0.00156 0.00032
Zn11 -0.00107 0.00062 0.00077
Zn12 0.00252 0.00008 -0.00010
Ga1 0.00040 -0.00086 -0.00128
Ga2 0.04362 -0.00029 -0.01416
Ga3 0.00190 0.00008 0.00005
Ga4 0.00252 0.00151 -0.00513
Ga5 -0.00085 0.00104 -0.00094
Ga6 -0.00035 -0.00134 -0.00141
Ga7 -0.01002 0.00335 -0.00565
Ga8 -0.01290 -0.00462 -0.00320
Ga9 -0.01266 0.00970 0.01727
Ga10 0.00044 -0.00147 0.00049
Ga11 0.00010 0.00024 0.00031
Ga12 -0.00138 0.00151 -0.00198
Ga13 0.00008 -0.00102 0.00040
Ga14 0.00003 -0.00010 0.00044
Ga15 -0.00031 0.00008 -0.00088
Ga16 -0.00121 0.00100 0.00027
Ga17 0.00013 -0.00060 -0.00082
Ga18 0.00094 -0.00061 -0.00169
Ga19 0.00140 -0.00094 0.00049
Ga20 0.00007 0.00076 -0.00095
Ga21 0.00044 0.00244 0.00222
Ga22 0.00495 -0.00001 -0.00045
Ga23 0.00152 -0.00061 0.00039
Ga24 0.00159 0.00223 0.00084
Ga25 -0.00193 -0.00628 -0.00356
Ga26 0.00072 0.00034 0.00021
Ga27 -0.00107 -0.00014 -0.00163
Ga28 -0.00127 -0.00230 -0.00039
Ga29 -0.00037 0.00082 -0.00004
Ga30 0.00145 0.00082 0.00125
Ga31 -0.00057 -0.00028 -0.00034
Ga32 0.00016 0.00142 0.00106

Ga2 moved by 0.00065 0.01499 -0.00013
Co1 0.00188 0.00175 -0.00031
Co2 0.00232 0.00002 -0.00165
Co3 -0.00041 0.00093 0.00169
Co4 0.00011 -0.00079 -0.00025
Zn1 -0.00131 -0.00036 -0.00131
Zn2 0.00491 -0.00161 -0.00777
Zn3 0.00217 0.01010 0.00433
Zn4 -0.00221 0.00096 0.00153
Zn5 0.00035 0.00138 0.00148
Zn6 0.00029 -0.00041 0.00283
Zn7 0.00124 -0.00191 0.00107
Zn8 -0.00193 0.00332 -0.00111
Zn9 -0.00096 0.00045 0.00111
Zn10 -0.00032 0.00109 0.00099
Zn11 -0.00115 0.00018 0.00112
Zn12 0.00195 0.00000 -0.00103
Ga1 0.00070 -0.00126 -0.00042
Ga2 0.00060 -0.03909 0.00464
Ga3 -0.00026 0.00230 0.00065
Ga4 -0.00270 0.00197 -0.00601
Ga5 -0.00031 0.00155 -0.00089
Ga6 0.00023 -0.00130 -0.00099
Ga7 -0.00170 -0.00303 -0.00204
Ga8 -0.00252 -0.00248 0.00005
Ga9 -0.01359 0.00187 0.00876
Ga10 0.00290 -0.00015 -0.00025
Ga11 0.00027 0.00027 -0.00205
Ga12 -0.00169 0.00116 -0.00135
Ga13 0.00028 -0.00113 0.00031
Ga14 0.00019 0.00004 0.00020
Ga15 0.00195 0.00154 0.00386
Ga16 -0.00162 0.00171 0.00039
Ga17 0.00028 -0.00074 -0.00077
Ga18 0.00089 -0.00081 -0.00186
Ga19 0.00201 -0.00069 0.00035
Ga20 -0.00026 0.00096 0.00051
Ga21 -0.00366 -0.00003 0.00779
Ga22 0.00047 0.01198 -0.01649
Ga23 0.00125 -0.00110 0.00023
Ga24 -0.00021 0.00322 0.00012
Ga25 0.01025 0.00776 0.00250
Ga26 0.00012 -0.00013 0.00032
Ga27 -0.00097 -0.00009 -0.00187
Ga28 -0.00102 -0.00186 -0.00052
Ga29 -0.00039 0.00012 -0.00025
Ga30 0.00176 0.00084 0.00157
Ga31 -0.00050 -0.00009 -0.00025
Ga32 0.00034 0.00159 0.00102

Ga2 moved by -0.00065 -0.01499 0.00013
Co1 -0.00263 -0.00286 0.00153
Co2 0.00286 -0.00050 -0.00137
Co3 0.00063 0.00159 0.00135
Co4 -0.00017 -0.00123 -0.00113
Zn1 -0.00140 0.00214 -0.00104
Zn2 -0.00770 -0.00165 0.01043
Zn3 -0.00391 -0.00746 -0.00365
Zn4 -0.00174 0.00068 0.00082
Zn5 0.00002 0.00128 0.00065
Zn6 -0.00266 -0.00015 0.00042
Zn7 -0.00005 -0.00092 0.00026
Zn8 -0.00203 0.00294 -0.00101
Zn9 -0.00117 -0.00058 0.00144
Zn10 -0.00100 0.00193 0.00005
Zn11 -0.00095 0.00139 0.00056
Zn12 0.00254 -0.00013 -0.00022
Ga1 0.00044 -0.00116 -0.00125
Ga2 0.00539 0.03935 -0.00315
Ga3 0.00157 -0.00035 -0.00054
Ga4 0.00317 -0.00184 0.00484
Ga5 -0.00095 0.00052 -0.00104
Ga6 -0.00107 -0.00145 -0.00076
Ga7 0.00422 0.00075 0.00140
Ga8 0.00158 0.00199 -0.00101
Ga9 0.00979 -0.00043 -0.00816
Ga10 -0.00249 -0.00297 -0.00036
Ga11 0.00023 -0.00026 0.00065
Ga12 -0.00126 0.00196 -0.00223
Ga13 -0.00018 -0.00098 0.00015
Ga14 -0.00047 -0.00016 0.00063
Ga15 0.00053 0.00131 0.00028
Ga16 -0.00060 0.00066 -0.00044
Ga17 0.00029 -0.00057 -0.00037
Ga18 0.00105 -0.00098 -0.00156
Ga19 0.00093 -0.00080 0.00077
Ga20 0.00001 0.00094 -0.00134
Ga21 0.00377 -0.00161 -0.00690
Ga22 -0.00099 -0.01661 0.01426
Ga23 0.00143 -0.00091 -0.00015
Ga24 0.00264 0.00121 0.00112
Ga25 -0.00886 -0.01434 -0.00515
Ga26 0.00104 0.00066 0.00043
Ga27 -0.00188 -0.00004 -0.00169
Ga28 -0.00071 -0.00213 -0.00025
Ga29 0.00074 0.00027 0.00082
Ga30 0.00074 0.00139 0.00121
Ga31 -0.00086 -0.00024 -0.00054
Ga32 0.00010 0.00036 0.00123

Ga2 moved by 0.00145 0.00513 0.01402
Co1 0.00382 0.00234 0.03524
Co2 0.00308 0.00039 -0.00076
Co3 -0.00049 0.00104 0.00204
Co4 0.00029 -0.00100 0.00020
Zn1 -0.00171 0.00045 -0.00116
Zn2 -0.01459 -0.00872 0.01731
Zn3 0.00277 0.01260 0.00355
Zn4 -0.00220 0.00085 0.00112
Zn5 -0.00037 0.00122 -0.00016
Zn6 0.00096 0.00047 0.00406
Zn7 0.00096 -0.00258 0.00085
Zn8 -0.00259 0.00410 -0.00032
Zn9 -0.00177 -0.00016 0.00104
Zn10 -0.00048 0.00142 0.00091
Zn11 -0.00140 0.00136 0.00116
Zn12 0.00225 -0.00048 -0.00214
Ga1 0.00094 -0.00161 -0.00148
Ga2 0.01291 -0.01199 -0.10037
Ga3 0.00058 0.00020 0.00057
Ga4 0.00390 -0.00662 0.00627
Ga5 -0.00049 0.00180 -0.00046
Ga6 0.00065 -0.00202 -0.00077
Ga7 0.00991 -0.00547 0.00101
Ga8 0.00195 0.00042 0.00061
Ga9 -0.02265 0.00967 0.00907
Ga10 0.00027 -0.00240 -0.00003
Ga11 -0.00221 -0.00125 0.00190
Ga12 -0.00192 0.00129 -0.00182
Ga13 0.00049 -0.00088 0.00099
Ga14 -0.00010 -0.00024 0.00012
Ga15 0.00497 0.00308 0.00548
Ga16 -0.00288 0.00337 0.00256
Ga17 0.00090 -0.00144 -0.00015
Ga18 0.00118 -0.00119 -0.00170
Ga19 0.00174 -0.00031 0.00074
Ga20 -0.00010 0.00148 -0.00053
Ga21 -0.00540 0.00707 0.01200
Ga22 -0.00192 -0.01189 -0.00073
Ga23 0.00142 -0.00124 0.00021
Ga24 0.00032 0.00202 0.00052
Ga25 0.00711 0.00494 -0.00014
Ga26 0.00032 0.00003 0.00059
Ga27 -0.00159 -0.00014 -0.00176
Ga28 -0.00117 -0.00181 -0.00020
Ga29 0.00110 -0.00211 0.00196
Ga30 0.00181 0.00135 0.00177
Ga31 -0.00065 -0.00006 -0.00044
Ga32 0.00006 0.00266 0.00126

Ga2 moved by -0.00145 -0.00513 -0.01402
Co1 -0.00428 -0.00342 -0.03099
Co2 0.00210 -0.00089 -0.00226
Co3 0.00071 0.00150 0.00099
Co4 -0.00033 -0.00100 -0.00154
Zn1 -0.00100 0.00134 -0.00118
Zn2 0.01213 0.00592 -0.01488
Zn3 -0.00449 -0.00988 -0.00300
Zn4 -0.00175 0.00078 0.00123
Zn5 0.00074 0.00145 0.00231
Zn6 -0.00333 -0.00104 -0.00083
Zn7 0.00024 -0.00025 0.00047
Zn8 -0.00138 0.00216 -0.00182
Zn9 -0.00034 0.00006 0.00150
Zn10 -0.00085 0.00163 0.00013
Zn11 -0.00069 0.00021 0.00051
Zn12 0.00226 0.00035 0.00089
Ga1 0.00020 -0.00079 -0.00019
Ga2 -0.00774 0.01064 0.09943
Ga3 0.00079 0.00176 -0.00046
Ga4 -0.00341 0.00695 -0.00746
Ga5 -0.00077 0.00024 -0.00147
Ga6 -0.00149 -0.00075 -0.00097
Ga7 -0.00720 0.00306 -0.00164
Ga8 -0.00298 -0.00091 -0.00150
Ga9 0.01829 -0.00790 -0.00826
Ga10 0.00006 -0.00072 -0.00060
Ga11 0.00267 0.00125 -0.00326
Ga12 -0.00104 0.00183 -0.00175
Ga13 -0.00040 -0.00124 -0.00053
Ga14 -0.00018 0.00013 0.00073
Ga15 -0.00240 -0.00018 -0.00128
Ga16 0.00063 -0.00095 -0.00250
Ga17 -0.00033 0.00013 -0.00100
Ga18 0.00076 -0.00060 -0.00172
Ga19 0.00119 -0.00120 0.00036
Ga20 -0.00013 0.00040 -0.00032
Ga21 0.00571 -0.00915 -0.01147
Ga22 0.00138 0.00780 -0.00223
Ga23 0.00127 -0.00077 -0.00015
Ga24 0.00212 0.00240 0.00069
Ga25 -0.00540 -0.01100 -0.00218
Ga26 0.00085 0.00049 0.00017
Ga27 -0.00127 0.00000 -0.00179
Ga28 -0.00056 -0.00218 -0.00057
Ga29 -0.00071 0.00246 -0.00130
Ga30 0.00068 0.00087 0.00105
Ga31 -0.00070 -0.00027 -0.00034
Ga32 0.00038 -0.00070 0.00098

Ga3 moved by 0.01500 0.00000 0.00004
Co1 0.00043 -0.00035 0.00072
Co2 0.00199 -0.00038 -0.00146
Co3 0.00152 0.00106 0.00074
Co4 0.00034 -0.00113 -0.00055
Zn1 0.00512 0.00805 -0.01629
Zn2 -0.00116 -0.00342 0.00012
Zn3 -0.00159 -0.00150 0.00836
Zn4 -0.00198 0.00095 0.00179
Zn5 0.00012 0.00119 0.00114
Zn6 -0.00076 0.00007 0.00151
Zn7 0.00029 -0.00274 0.00117
Zn8 -0.00218 0.00255 -0.00141
Zn9 -0.00111 -0.00009 0.00127
Zn10 -0.00146 0.00191 0.00061
Zn11 -0.00010 0.00136 0.00136
Zn12 0.00191 -0.00020 -0.00031
Ga1 0.00094 -0.00174 -0.00100
Ga2 0.00156 -0.00139 0.00111
Ga3 -0.08847 -0.00886 -0.01641
Ga4 0.00187 0.01824 0.00913
Ga5 0.02783 -0.00906 0.01587
Ga6 0.00321 -0.00110 -0.00137
Ga7 0.00150 -0.00117 -0.00039
Ga8 -0.00100 0.00258 -0.00087
Ga9 -0.00097 0.00101 0.00021
Ga10 0.04467 -0.01402 0.00164
Ga11 0.00057 0.00026 -0.00116
Ga12 -0.00162 0.00204 -0.00161
Ga13 0.00023 -0.00083 0.00029
Ga14 -0.00051 -0.00033 0.00091
Ga15 0.00107 0.00165 0.00143
Ga16 -0.00122 0.00099 0.00020
Ga17 -0.00034 -0.00087 -0.00152
Ga18 0.00062 -0.00120 -0.00120
Ga19 0.00326 -0.00121 -0.00037
Ga20 0.00034 0.00114 -0.00006
Ga21 0.00035 -0.00082 0.00021
Ga22 -0.00016 -0.00141 -0.00144
Ga23 0.00106 -0.00295 -0.00320
Ga24 0.00178 0.01507 0.00171
Ga25 0.00167 -0.00344 -0.00153
Ga26 0.00103 0.00062 0.00079
Ga27 -0.00129 0.00012 -0.00165
Ga28 -0.00063 -0.00202 -0.00086
Ga29 0.00004 0.00005 0.00048
Ga30 0.00189 0.00055 0.00103
Ga31 -0.00099 0.00006 -0.00031
Ga32 0.00034 0.00069 0.00115

Ga3 moved by -0.01500 0.00000 -0.00004
Co1 -0.00113 -0.00066 0.00058
Co2 0.00318 -0.00010 -0.00159
Co3 -0.00134 0.00146 0.00226
Co4 -0.00038 -0.00091 -0.00084
Zn1 -0.00771 -0.00604 0.01352
Zn2 -0.00165 0.00029 0.00261
Zn3 -0.00038 0.00378 -0.00788
Zn4 -0.00195 0.00067 0.00056
Zn5 0.00025 0.00145 0.00100
Zn6 -0.00159 -0.00062 0.00173
Zn7 0.00090 -0.00008 0.00013
Zn8 -0.00180 0.00372 -0.00072
Zn9 -0.00100 0.00000 0.00127
Zn10 0.00018 0.00110 0.00041
Zn11 -0.00201 0.00024 0.00033
Zn12 0.00256 0.00008 -0.00096
Ga1 0.00023 -0.00066 -0.00067
Ga2 0.00402 0.00033 0.00045
Ga3 0.08849 0.01105 0.01806
Ga4 -0.00114 -0.01819 -0.01028
Ga5 -0.03037 0.01153 -0.01891
Ga6 -0.00400 -0.00166 -0.00035
Ga7 0.00108 -0.00117 -0.00021
Ga8 0.00000 -0.00308 -0.00008
Ga9 -0.00277 0.00050 0.00034
Ga10 -0.04192 0.01014 -0.00214
Ga11 -0.00009 -0.00027 -0.00021
Ga12 -0.00135 0.00108 -0.00195
Ga13 -0.00013 -0.00130 0.00016
Ga14 0.00024 0.00022 -0.00005
Ga15 0.00145 0.00120 0.00276
Ga16 -0.00102 0.00140 -0.00021
Ga17 0.00090 -0.00042 0.00039
Ga18 0.00131 -0.00058 -0.00221
Ga19 -0.00029 -0.00023 0.00149
Ga20 -0.00057 0.00076 -0.00079
Ga21 -0.00034 -0.00084 0.00091
Ga22 -0.00037 -0.00265 -0.00143
Ga23 0.00173 0.00085 0.00313
Ga24 0.00051 -0.01062 -0.00051
Ga25 0.00013 -0.00234 -0.00086
Ga26 0.00016 -0.00008 -0.00001
Ga27 -0.00157 -0.00026 -0.00191
Ga28 -0.00111 -0.00197 0.00009
Ga29 0.00032 0.00032 0.00011
Ga30 0.00060 0.00169 0.00179
Ga31 -0.00036 -0.00038 -0.00046
Ga32 0.00010 0.00127 0.00110

Ga3 moved by 0.00065 0.01499 -0.00013
Co1 -0.00069 0.00094 0.00020
Co2 0.00228 -0.00041 -0.00086
Co3 0.00050 0.00197 0.00178
Co4 0.00043 -0.00048 -0.00074
Zn1 0.00691 0.00328 -0.01127
Zn2 -0.00297 -0.00003 0.00233
Zn3 -0.00252 0.00373 -0.00949
Zn4 -0.00270 0.00076 0.00031
Zn5 -0.00157 0.00093 -0.00112
Zn6 -0.00203 -0.00123 0.00107
Zn7 -0.00067 0.00123 -0.00039
Zn8 -0.00250 0.00352 -0.00094
Zn9 -0.00101 0.00011 0.00118
Zn10 -0.00059 0.00240 0.00004
Zn11 -0.00019 0.00153 0.00008
Zn12 0.00251 -0.00007 -0.00088
Ga1 0.00111 -0.00106 0.00070
Ga2 0.00363 0.00067 -0.00058
Ga3 -0.01318 -0.07230 -0.01065
Ga4 0.01285 0.02417 0.01862
Ga5 -0.00594 -0.00510 -0.00350
Ga6 -0.00054 -0.00136 -0.00057
Ga7 0.00121 -0.00131 -0.00028
Ga8 0.00085 0.00192 -0.00125
Ga9 -0.00153 0.00155 -0.00017
Ga10 -0.00921 -0.00426 -0.00011
Ga11 0.00011 0.00043 -0.00066
Ga12 -0.00093 0.00144 -0.00167
Ga13 0.00010 -0.00120 0.00011
Ga14 -0.00046 -0.00011 0.00065
Ga15 0.00181 0.00183 0.00213
Ga16 -0.00106 0.00090 0.00078
Ga17 0.00064 0.00018 0.00005
Ga18 0.00156 -0.00099 -0.00205
Ga19 -0.00168 0.00005 0.00172
Ga20 -0.00032 0.00105 -0.00034
Ga21 0.00095 -0.00111 0.00012
Ga22 -0.00052 -0.00117 -0.00140
Ga23 -0.00227 0.00106 0.01576
Ga24 0.01614 0.03990 0.00219
Ga25 0.00201 -0.00358 -0.00087
Ga26 0.00098 0.00044 -0.00021
Ga27 -0.00167 -0.00016 -0.00152
Ga28 -0.00052 -0.00186 -0.00021
Ga29 0.00028 0.00007 0.00018
Ga30 0.00099 0.00094 0.00014
Ga31 -0.00097 0.00008 -0.00069
Ga32 0.00040 0.00070 0.00231

Ga3 moved by -0.00065 -0.01499 0.00013
Co1 -0.00001 -0.00202 0.00116
Co2 0.00289 -0.00008 -0.00215
Co3 -0.00030 0.00055 0.00124
Co4 -0.00049 -0.00155 -0.00063
Zn1 -0.00948 -0.00160 0.00875
Zn2 0.00019 -0.00307 0.00042
Zn3 0.00076 -0.00136 0.01005
Zn4 -0.00125 0.00087 0.00203
Zn5 0.00194 0.00172 0.00326
Zn6 -0.00030 0.00069 0.00218
Zn7 0.00184 -0.00405 0.00171
Zn8 -0.00145 0.00273 -0.00119
Zn9 -0.00110 -0.00021 0.00136
Zn10 -0.00070 0.00065 0.00099
Zn11 -0.00189 0.00006 0.00160
Zn12 0.00198 -0.00006 -0.00038
Ga1 0.00006 -0.00134 -0.00237
Ga2 0.00198 -0.00180 0.00217
Ga3 0.01417 0.07312 0.01111
Ga4 -0.01301 -0.02501 -0.02074
Ga5 0.00478 0.00701 0.00168
Ga6 -0.00030 -0.00143 -0.00121
Ga7 0.00136 -0.00103 -0.00033
Ga8 -0.00187 -0.00248 0.00028
Ga9 -0.00222 -0.00001 0.00074
Ga10 0.00952 0.00136 -0.00052
Ga11 0.00038 -0.00043 -0.00071
Ga12 -0.00203 0.00167 -0.00190
Ga13 -0.00001 -0.00091 0.00034
Ga14 0.00019 0.00000 0.00020
Ga15 0.00067 0.00103 0.00205
Ga16 -0.00116 0.00149 -0.00080
Ga17 -0.00007 -0.00149 -0.00120
Ga18 0.00039 -0.00080 -0.00136
Ga19 0.00460 -0.00156 -0.00063
Ga20 0.00009 0.00086 -0.00047
Ga21 -0.00094 -0.00053 0.00102
Ga22 -0.00003 -0.00289 -0.00147
Ga23 0.00487 -0.00309 -0.01531
Ga24 -0.01288 -0.03333 -0.00078
Ga25 -0.00020 -0.00216 -0.00155
Ga26 0.00021 0.00010 0.00099
Ga27 -0.00120 0.00001 -0.00203
Ga28 -0.00122 -0.00213 -0.00055
Ga29 0.00009 0.00032 0.00041
Ga30 0.00150 0.00128 0.00269
Ga31 -0.00037 -0.00040 -0.00010
Ga32 0.00005 0.00127 -0.00007

Ga3 moved by 0.00145 0.00513 0.01402
Co1 -0.00064 -0.00046 0.00152
Co2 0.00179 -0.00049 -0.00015
Co3 0.00100 0.00112 0.00255
Co4 0.00018 -0.00092 -0.00071
Zn1 -0.00854 -0.00571 0.00977
Zn2 -0.00261 -0.00010 0.00034
Zn3 0.00772 -0.01157 0.01766
Zn4 -0.00218 0.00046 0.00230
Zn5 -0.00141 0.00087 -0.00065
Zn6 -0.00150 -0.00065 0.00126
Zn7 0.00085 -0.00186 0.00006
Zn8 -0.00267 0.00318 -0.00095
Zn9 -0.00067 -0.00009 0.00136
Zn10 -0.00120 0.00189 0.00049
Zn11 -0.00028 0.00127 -0.00008
Zn12 0.00231 -0.00032 -0.00079
Ga1 0.00051 -0.00132 0.00225
Ga2 0.00298 0.00037 0.00066
Ga3 -0.02657 -0.03481 -0.08384
Ga4 0.01325 0.03073 0.01770
Ga5 0.01869 -0.00779 0.00872
Ga6 -0.00074 -0.00133 -0.00018
Ga7 0.00130 -0.00120 -0.00035
Ga8 -0.00078 0.00125 -0.00019
Ga9 -0.00235 -0.00024 0.00117
Ga10 0.00000 -0.00188 -0.00327
Ga11 0.00036 -0.00006 -0.00101
Ga12 -0.00109 0.00141 -0.00171
Ga13 0.00045 -0.00133 0.00080
Ga14 -0.00042 -0.00030 0.00014
Ga15 0.00044 0.00170 0.00148
Ga16 -0.00118 0.00086 -0.00007
Ga17 0.00002 -0.00120 -0.00121
Ga18 0.00138 -0.00087 -0.00215
Ga19 -0.00004 -0.00007 0.00164
Ga20 -0.00030 0.00115 -0.00017
Ga21 0.00078 -0.00084 0.00012
Ga22 -0.00080 -0.00158 -0.00137
Ga23 -0.00605 0.01622 0.02962
Ga24 0.00838 0.01732 -0.00275
Ga25 0.00177 -0.00438 -0.00084
Ga26 0.00064 0.00018 0.00085
Ga27 -0.00122 0.00059 -0.00132
Ga28 -0.00066 -0.00150 0.00003
Ga29 -0.00028 0.00032 0.00022
Ga30 0.00051 0.00098 0.00069
Ga31 -0.00110 -0.00036 -0.00076
Ga32 -0.00001 0.00132 0.00111

Ga3 moved by -0.00145 -0.00513 -0.01402
Co1 -0.00008 -0.00058 -0.00021
Co2 0.00338 0.00002 -0.00295
Co3 -0.00082 0.00141 0.00048
Co4 -0.00025 -0.00112 -0.00067
Zn1 0.00617 0.00773 -0.01236
Zn2 -0.00019 -0.00302 0.00242
Zn3 -0.00924 0.01330 -0.01657
Zn4 -0.00177 0.00116 0.00003
Zn5 0.00178 0.00175 0.00280
Zn6 -0.00083 0.00011 0.00197
Zn7 0.00033 -0.00097 0.00128
Zn8 -0.00128 0.00308 -0.00118
Zn9 -0.00144 -0.00002 0.00118
Zn10 -0.00013 0.00110 0.00057
Zn11 -0.00178 0.00033 0.00178
Zn12 0.00217 0.00020 -0.00048
Ga1 0.00068 -0.00105 -0.00395
Ga2 0.00262 -0.00145 0.00092
Ga3 0.02909 0.03695 0.08262
Ga4 -0.01349 -0.03200 -0.01948
Ga5 -0.02040 0.01000 -0.01066
Ga6 -0.00009 -0.00145 -0.00156
Ga7 0.00128 -0.00115 -0.00026
Ga8 -0.00020 -0.00178 -0.00077
Ga9 -0.00140 0.00178 -0.00062
Ga10 0.00006 -0.00113 0.00266
Ga11 0.00013 0.00006 -0.00037
Ga12 -0.00187 0.00170 -0.00187
Ga13 -0.00037 -0.00080 -0.00034
Ga14 0.00015 0.00019 0.00071
Ga15 0.00204 0.00117 0.00269
Ga16 -0.00105 0.00154 0.00005
Ga17 0.00053 -0.00009 0.00005
Ga18 0.00056 -0.00091 -0.00126
Ga19 0.00300 -0.00142 -0.00057
Ga20 0.00005 0.00076 -0.00063
Ga21 -0.00078 -0.00079 0.00099
Ga22 0.00025 -0.00248 -0.00151
Ga23 0.00828 -0.01718 -0.02782
Ga24 -0.00586 -0.01268 0.00383
Ga25 0.00003 -0.00137 -0.00156
Ga26 0.00060 0.00039 0.00000
Ga27 -0.00162 -0.00072 -0.00223
Ga28 -0.00109 -0.00250 -0.00078
Ga29 0.00064 0.00007 0.00037
Ga30 0.00199 0.00120 0.00213
Ga31 -0.00023 0.00003 0.00000
Ga32 0.00045 0.00064 0.00112

Ga4 moved by 0.01500 0.00000 0.00004
Co1 -0.00031 0.00008 -0.00015
Co2 0.00216 -0.00051 -0.00150
Co3 0.00080 0.00140 0.00143
Co4 0.00029 -0.00094 -0.00117
Zn1 -0.00131 0.00271 -0.00165
Zn2 0.03136 -0.00996 0.00452
Zn3 -0.00017 0.00206 0.00102
Zn4 -0.00183 0.00111 0.00125
Zn5 0.00403 0.00401 0.01619
Zn6 0.00047 0.00584 0.00395
Zn7 0.00072 -0.00083 0.00070
Zn8 -0.00265 0.00301 -0.00121
Zn9 -0.00086 0.00003 0.00129
Zn10 -0.00041 0.00107 0.00080
Zn11 -0.00139 0.00066 0.00038
Zn12 0.00195 -0.00034 -0.00108
Ga1 0.00967 0.00089 -0.01499
Ga2 0.00056 -0.00338 0.00602
Ga3 0.00209 0.01407 0.00952
Ga4 -0.07089 -0.01920 0.00144
Ga5 0.00171 -0.00518 -0.00096
Ga6 -0.00047 -0.00102 -0.00062
Ga7 -0.00003 -0.00167 0.00039
Ga8 0.01543 0.01240 -0.02092
Ga9 -0.00168 0.00063 -0.00106
Ga10 0.00370 -0.00082 0.00011
Ga11 0.00021 0.00015 -0.00078
Ga12 -0.00133 0.00174 -0.00118
Ga13 -0.00012 -0.00163 0.00073
Ga14 -0.00007 -0.00063 -0.00003
Ga15 0.00130 0.00168 0.00209
Ga16 -0.00104 0.00099 -0.00016
Ga17 -0.00060 -0.00192 0.00040
Ga18 0.00088 -0.00049 -0.00190
Ga19 0.00162 -0.00021 0.00062
Ga20 0.00244 0.00036 -0.00170
Ga21 0.00024 -0.00357 -0.00053
Ga22 -0.00055 -0.00188 -0.00072
Ga23 0.00173 -0.00149 -0.00046
Ga24 0.00154 0.00163 0.00097
Ga25 0.00129 -0.00195 -0.00111
Ga26 0.00077 0.00026 0.00083
Ga27 -0.00161 0.00065 -0.00176
Ga28 -0.00069 -0.00215 -0.00045
Ga29 0.00046 0.00058 -0.00003
Ga30 0.00118 0.00058 0.00127
Ga31 -0.00075 0.00014 -0.00097
Ga32 0.00017 0.00104 0.00115

Ga4 moved by -0.01500 0.00000 -0.00004
Co1 -0.00042 -0.00113 0.00149
Co2 0.00307 0.00003 -0.00150
Co3 -0.00057 0.00111 0.00157
Co4 -0.00033 -0.00112 -0.00021
Zn1 -0.00142 -0.00090 -0.00070
Zn2 -0.03250 0.00626 -0.00158
Zn3 -0.00167 0.00022 -0.00060
Zn4 -0.00214 0.00051 0.00110
Zn5 -0.00362 -0.00142 -0.01441
Zn6 -0.00277 -0.00646 -0.00072
Zn7 0.00046 -0.00199 0.00061
Zn8 -0.00133 0.00325 -0.00091
Zn9 -0.00128 -0.00014 0.00125
Zn10 -0.00090 0.00195 0.00024
Zn11 -0.00070 0.00092 0.00127
Zn12 0.00252 0.00022 -0.00019
Ga1 -0.00819 -0.00316 0.01268
Ga2 0.00498 0.00225 -0.00436
Ga3 -0.00091 -0.01192 -0.00934
Ga4 0.06987 0.02030 -0.00264
Ga5 -0.00294 0.00737 -0.00096
Ga6 -0.00036 -0.00177 -0.00111
Ga7 0.00262 -0.00065 -0.00103
Ga8 -0.01690 -0.01353 0.02082
Ga9 -0.00206 0.00091 0.00158
Ga10 -0.00329 -0.00226 -0.00069
Ga11 0.00027 -0.00014 -0.00060
Ga12 -0.00165 0.00137 -0.00238
Ga13 0.00023 -0.00047 -0.00029
Ga14 -0.00021 0.00052 0.00090
Ga15 0.00119 0.00118 0.00208
Ga16 -0.00119 0.00140 0.00014
Ga17 0.00120 0.00060 -0.00158
Ga18 0.00107 -0.00131 -0.00153
Ga19 0.00132 -0.00125 0.00049
Ga20 -0.00267 0.00150 0.00081
Ga21 -0.00022 0.00189 0.00163
Ga22 0.00003 -0.00218 -0.00215
Ga23 0.00097 -0.00052 0.00051
Ga24 0.00091 0.00281 0.00026
Ga25 0.00053 -0.00383 -0.00128
Ga26 0.00042 0.00028 -0.00007
Ga27 -0.00123 -0.00079 -0.00181
Ga28 -0.00107 -0.00184 -0.00029
Ga29 -0.00010 -0.00020 0.00062
Ga30 0.00132 0.00166 0.00156
Ga31 -0.00061 -0.00048 0.00020
Ga32 0.00027 0.00093 0.00110

Ga4 moved by 0.00065 0.01499 -0.00013
Co1 -0.00080 -0.00027 0.00239
Co2 0.00398 0.00155 -0.00261
Co3 0.00063 0.00103 0.00118
Co4 0.00102 0.00181 0.00202
Zn1 -0.00097 0.00234 -0.00183
Zn2 -0.00710 -0.00402 0.00206
Zn3 -0.00117 0.00100 0.00138
Zn4 -0.00212 0.00135 0.00097
Zn5 0.00388 0.00118 0.00957
Zn6 -0.00011 0.00587 0.00495
Zn7 0.00045 -0.00198 -0.00014
Zn8 -0.00253 0.00282 -0.00129
Zn9 -0.00102 0.00015 0.00117
Zn10 -0.00111 0.00355 0.00012
Zn11 -0.00176 0.00058 0.00106
Zn12 0.00235 0.00043 0.00005
Ga1 0.00189 -0.00179 -0.00310
Ga2 0.00131 0.00128 -0.00677
Ga3 0.01914 0.02592 0.02378
Ga4 -0.02236 -0.06010 -0.01173
Ga5 -0.01186 0.01613 -0.00378
Ga6 -0.00033 -0.00113 -0.00029
Ga7 0.00045 -0.00068 -0.00008
Ga8 0.01513 0.00631 -0.01486
Ga9 -0.00166 0.00030 -0.00167
Ga10 0.00107 -0.00210 0.00053
Ga11 0.00027 0.00007 -0.00058
Ga12 -0.00147 0.00141 -0.00262
Ga13 0.00016 -0.00059 0.00056
Ga14 -0.00032 -0.00036 0.00014
Ga15 0.00158 0.00099 0.00215
Ga16 -0.00097 0.00082 -0.00011
Ga17 -0.00054 -0.00039 -0.00261
Ga18 0.00066 -0.00183 -0.00189
Ga19 0.00167 -0.00132 0.00089
Ga20 -0.00204 0.00160 0.00061
Ga21 0.00073 0.00075 0.00213
Ga22 0.00026 -0.00203 -0.00139
Ga23 0.00157 -0.00189 -0.00029
Ga24 0.00087 0.00088 0.00001
Ga25 0.00191 -0.00221 -0.00135
Ga26 0.00053 0.00049 0.00046
Ga27 -0.00160 0.00055 -0.00174
Ga28 -0.00029 -0.00160 0.00014
Ga29 0.00011 0.00017 0.00000
Ga30 0.00174 0.00185 0.00156
Ga31 -0.00105 0.00003 -0.00030
Ga32 -0.00020 0.00105 0.00114

Ga4 moved by -0.00065 -0.01499 0.00013
Co1 0.00008 -0.00076 -0.00107
Co2 0.00121 -0.00200 -0.00043
Co3 -0.00041 0.00149 0.00183
Co4 -0.00110 -0.00380 -0.00340
Zn1 -0.00173 -0.00056 -0.00050
Zn2 0.00421 0.00102 0.00064
Zn3 -0.00067 0.00128 -0.00097
Zn4 -0.00184 0.00030 0.00136
Zn5 -0.00348 0.00163 -0.00742
Zn6 -0.00242 -0.00693 -0.00186
Zn7 0.00072 -0.00082 0.00146
Zn8 -0.00145 0.00341 -0.00082
Zn9 -0.00110 -0.00026 0.00137
Zn10 -0.00021 -0.00055 0.00091
Zn11 -0.00034 0.00100 0.00059
Zn12 0.00213 -0.00058 -0.00133
Ga1 -0.00079 -0.00065 0.00151
Ga2 0.00434 -0.00237 0.00854
Ga3 -0.01712 -0.02286 -0.02257
Ga4 0.02327 0.05881 0.00914
Ga5 0.01018 -0.01343 0.00191
Ga6 -0.00050 -0.00167 -0.00145
Ga7 0.00214 -0.00166 -0.00054
Ga8 -0.01650 -0.00681 0.01429
Ga9 -0.00209 0.00125 0.00224
Ga10 -0.00068 -0.00103 -0.00115
Ga11 0.00020 -0.00007 -0.00080
Ga12 -0.00149 0.00170 -0.00096
Ga13 -0.00005 -0.00154 -0.00010
Ga14 0.00003 0.00024 0.00069
Ga15 0.00092 0.00187 0.00202
Ga16 -0.00127 0.00156 0.00009
Ga17 0.00111 -0.00094 0.00142
Ga18 0.00128 0.00006 -0.00153
Ga19 0.00127 -0.00014 0.00021
Ga20 0.00179 0.00031 -0.00141
Ga21 -0.00076 -0.00237 -0.00103
Ga22 -0.00079 -0.00202 -0.00150
Ga23 0.00114 -0.00013 0.00035
Ga24 0.00156 0.00352 0.00123
Ga25 -0.00007 -0.00364 -0.00101
Ga26 0.00064 0.00006 0.00030
Ga27 -0.00124 -0.00069 -0.00182
Ga28 -0.00145 -0.00238 -0.00090
Ga29 0.00024 0.00021 0.00059
Ga30 0.00075 0.00037 0.00126
Ga31 -0.00031 -0.00036 -0.00048
Ga32 0.00063 0.00091 0.00111

Ga4 moved by 0.00145 0.00513 0.01402
Co1 -0.00109 0.00063 -0.00193
Co2 0.00185 0.00042 -0.00119
Co3 0.00001 0.00140 0.00144
Co4 0.00220 0.00209 0.00249
Zn1 -0.00215 0.00110 -0.00128
Zn2 0.00073 -0.00348 -0.00248
Zn3 -0.00045 0.00159 0.00251
Zn4 -0.00231 0.00056 0.00155
Zn5 0.01550 0.00922 0.02774
Zn6 0.00006 0.00223 0.00277
Zn7 0.00017 -0.00142 0.00036
Zn8 -0.00155 0.00305 -0.00097
Zn9 -0.00130 0.00001 0.00083
Zn10 -0.00047 0.00172 0.00040
Zn11 -0.00145 0.00046 0.00078
Zn12 0.00244 0.00035 -0.00009
Ga1 -0.01038 -0.00327 0.00896
Ga2 0.00642 -0.00546 0.00704
Ga3 0.01641 0.02930 0.02018
Ga4 -0.01108 -0.03280 -0.07399
Ga5 -0.00679 0.00839 -0.00432
Ga6 -0.00036 -0.00086 0.00010
Ga7 0.00243 -0.00039 -0.00065
Ga8 -0.01110 -0.00714 0.00268
Ga9 -0.00288 0.00064 0.00325
Ga10 0.00167 -0.00032 -0.00027
Ga11 -0.00019 -0.00020 0.00030
Ga12 -0.00150 0.00047 0.00027
Ga13 0.00061 -0.00146 0.00038
Ga14 -0.00079 0.00008 -0.00071
Ga15 0.00201 0.00166 0.00257
Ga16 -0.00099 0.00112 0.00049
Ga17 0.00062 -0.00199 -0.00101
Ga18 0.00046 -0.00225 -0.00156
Ga19 0.00195 -0.00045 0.00041
Ga20 -0.00067 0.00125 0.00159
Ga21 0.00036 -0.00198 0.00001
Ga22 -0.00050 -0.00236 -0.00123
Ga23 0.00156 -0.00155 -0.00042
Ga24 0.00075 0.00090 0.00071
Ga25 0.00104 -0.00261 -0.00127
Ga26 0.00074 0.00070 0.00057
Ga27 -0.00153 -0.00040 -0.00175
Ga28 -0.00128 -0.00094 0.00137
Ga29 0.00021 -0.00013 0.00052
Ga30 0.00102 0.00118 0.00185
Ga31 -0.00078 -0.00053 -0.00037
Ga32 0.00038 0.00144 0.00138

Ga4 moved by -0.00145 -0.00513 -0.01402
Co1 0.00038 -0.00166 0.00333
Co2 0.00335 -0.00091 -0.00184
Co3 0.00021 0.00111 0.00158
Co4 -0.00226 -0.00410 -0.00389
Zn1 -0.00057 0.00066 -0.00105
Zn2 -0.00377 0.00041 0.00514
Zn3 -0.00138 0.00068 -0.00208
Zn4 -0.00165 0.00106 0.00080
Zn5 -0.01631 -0.00695 -0.02742
Zn6 -0.00247 -0.00297 0.00053
Zn7 0.00101 -0.00140 0.00096
Zn8 -0.00241 0.00322 -0.00115
Zn9 -0.00083 -0.00012 0.00171
Zn10 -0.00085 0.00130 0.00065
Zn11 -0.00063 0.00112 0.00088
Zn12 0.00205 -0.00049 -0.00116
Ga1 0.01199 0.00105 -0.01084
Ga2 -0.00067 0.00417 -0.00527
Ga3 -0.01441 -0.02586 -0.01934
Ga4 0.01186 0.03211 0.07418
Ga5 0.00551 -0.00634 0.00235
Ga6 -0.00050 -0.00191 -0.00186
Ga7 0.00013 -0.00195 0.00003
Ga8 0.00997 0.00652 -0.00375
Ga9 -0.00083 0.00089 -0.00267
Ga10 -0.00127 -0.00278 -0.00036
Ga11 0.00067 0.00020 -0.00168
Ga12 -0.00141 0.00270 -0.00385
Ga13 -0.00051 -0.00066 0.00007
Ga14 0.00050 -0.00018 0.00155
Ga15 0.00046 0.00120 0.00160
Ga16 -0.00124 0.00125 -0.00052
Ga17 -0.00006 0.00072 -0.00011
Ga18 0.00148 0.00046 -0.00187
Ga19 0.00098 -0.00104 0.00070
Ga20 0.00042 0.00064 -0.00243
Ga21 -0.00037 0.00036 0.00113
Ga22 -0.00001 -0.00167 -0.00164
Ga23 0.00113 -0.00044 0.00048
Ga24 0.00169 0.00351 0.00054
Ga25 0.00078 -0.00316 -0.00113
Ga26 0.00046 -0.00015 0.00020
Ga27 -0.00130 0.00026 -0.00181
Ga28 -0.00042 -0.00309 -0.00216
Ga29 0.00016 0.00051 0.00006
Ga30 0.00147 0.00102 0.00094
Ga31 -0.00059 0.00020 -0.00040
Ga32 0.00006 0.00051 0.00087

Ga5 moved by 0.01500 0.00000 0.00004
Co1 -0.00067 -0.00104 0.00108
Co2 0.00629 0.00029 0.00060
Co3 0.00126 0.00193 0.00140
Co4 -0.00014 -0.00108 -0.00074
Zn1 0.00678 -0.00089 0.00098
Zn2 -0.00159 -0.00045 0.00101
Zn3 -0.00238 0.00108 0.00076
Zn4 -0.00005 0.00382 -0.00462
Zn5 -0.00015 0.00143 -0.00013
Zn6 -0.00130 -0.00105 0.00147
Zn7 0.00184 0.01358 0.00137
Zn8 -0.00201 0.00332 -0.00103
Zn9 -0.00096 0.00017 0.00133
Zn10 -0.00095 0.00194 0.00117
Zn11 -0.00083 0.00116 0.00178
Zn12 0.00197 -0.00008 -0.00060
Ga1 0.00063 -0.00207 -0.00084
Ga2 0.00302 -0.00023 0.00081
Ga3 0.03043 -0.00578 0.02092
Ga4 0.00258 -0.01115 -0.00328
Ga5 -0.07524 -0.01938 -0.00635
Ga6 -0.00057 -0.00108 -0.00317
Ga7 0.00158 -0.00101 0.00000
Ga8 -0.00053 0.00088 -0.00098
Ga9 -0.00160 0.00075 0.00066
Ga10 0.01900 0.01590 -0.02114
Ga11 0.00015 0.00016 -0.00062
Ga12 -0.00142 0.00120 -0.00255
Ga13 0.00088 -0.00071 0.00043
Ga14 -0.00036 0.00017 0.00033
Ga15 0.00142 0.00176 0.00171
Ga16 -0.00110 0.00133 -0.00010
Ga17 0.00435 0.00155 0.01365
Ga18 0.00056 0.00010 -0.00256
Ga19 0.00224 -0.00475 -0.00546
Ga20 -0.00005 0.00097 -0.00035
Ga21 0.00019 -0.00062 0.00061
Ga22 -0.00032 -0.00219 -0.00133
Ga23 0.00213 -0.00054 0.00154
Ga24 0.00464 0.00386 0.00167
Ga25 0.00105 -0.00297 -0.00118
Ga26 0.00052 0.00017 0.00036
Ga27 -0.00138 -0.00034 -0.00171
Ga28 -0.00095 -0.00216 -0.00042
Ga29 0.00009 -0.00012 0.00061
Ga30 0.00161 0.00144 0.00207
Ga31 -0.00077 -0.00020 -0.00072
Ga32 0.00012 0.00092 0.00155

Ga5 moved by -0.01500 0.00000 -0.00004
Co1 -0.00004 0.00000 0.00024
Co2 -0.00111 -0.00077 -0.00365
Co3 -0.00106 0.00061 0.00158
Co4 0.00009 -0.00096 -0.00063
Zn1 -0.01003 0.00279 -0.00354
Zn2 -0.00121 -0.00267 0.00174
Zn3 0.00056 0.00122 -0.00039
Zn4 -0.00386 -0.00211 0.00677
Zn5 0.00051 0.00123 0.00225
Zn6 -0.00106 0.00048 0.00177
Zn7 -0.00083 -0.01624 -0.00007
Zn8 -0.00195 0.00293 -0.00110
Zn9 -0.00116 -0.00027 0.00121
Zn10 -0.00034 0.00104 -0.00014
Zn11 -0.00127 0.00043 -0.00009
Zn12 0.00251 -0.00004 -0.00067
Ga1 0.00052 -0.00038 -0.00086
Ga2 0.00258 -0.00085 0.00078
Ga3 -0.02775 0.00715 -0.01970
Ga4 -0.00208 0.01119 0.00222
Ga5 0.07382 0.02263 0.00306
Ga6 -0.00026 -0.00171 0.00139
Ga7 0.00099 -0.00133 -0.00060
Ga8 -0.00047 -0.00137 0.00003
Ga9 -0.00213 0.00079 -0.00009
Ga10 -0.01935 -0.01978 0.02148
Ga11 0.00034 -0.00016 -0.00076
Ga12 -0.00154 0.00191 -0.00104
Ga13 -0.00078 -0.00142 0.00003
Ga14 0.00008 -0.00029 0.00052
Ga15 0.00108 0.00111 0.00245
Ga16 -0.00113 0.00106 0.00008
Ga17 -0.00363 -0.00294 -0.01501
Ga18 0.00136 -0.00190 -0.00083
Ga19 0.00085 0.00324 0.00655
Ga20 -0.00018 0.00094 -0.00048
Ga21 -0.00020 -0.00105 0.00050
Ga22 -0.00020 -0.00185 -0.00154
Ga23 0.00054 -0.00149 -0.00143
Ga24 -0.00226 0.00065 -0.00043
Ga25 0.00075 -0.00279 -0.00119
Ga26 0.00067 0.00035 0.00042
Ga27 -0.00147 0.00020 -0.00184
Ga28 -0.00080 -0.00182 -0.00035
Ga29 0.00026 0.00050 0.00000
Ga30 0.00088 0.00079 0.00076
Ga31 -0.00059 -0.00012 -0.00005
Ga32 0.00032 0.00107 0.00066

Ga5 moved by 0.00065 0.01499 -0.00013
Co1 -0.00038 -0.00139 0.00101
Co2 0.00076 0.00011 -0.00269
Co3 0.00105 0.00220 0.00061
Co4 -0.00034 0.00016 -0.00149
Zn1 0.00319 -0.00112 -0.00023
Zn2 0.00123 -0.00016 0.00124
Zn3 -0.00165 0.00139 0.00059
Zn4 0.00230 0.00282 -0.00534
Zn5 -0.00028 0.00241 0.00273
Zn6 -0.00111 -0.00035 0.00116
Zn7 0.01776 0.03920 0.00127
Zn8 -0.00189 0.00296 -0.00106
Zn9 -0.00122 -0.00033 0.00071
Zn10 -0.00367 0.00317 -0.00098
Zn11 -0.00080 0.00086 0.00127
Zn12 0.00207 0.00009 -0.00063
Ga1 0.00107 -0.00021 -0.00055
Ga2 0.00278 0.00000 0.00143
Ga3 -0.00849 -0.00488 -0.00555
Ga4 -0.00568 0.01440 0.00239
Ga5 -0.02531 -0.07526 0.00454
Ga6 -0.00014 -0.00138 -0.00223
Ga7 0.00126 -0.00095 -0.00063
Ga8 0.00124 0.00187 -0.00071
Ga9 -0.00154 0.00043 0.00050
Ga10 0.01674 0.00847 -0.01468
Ga11 0.00045 0.00032 -0.00046
Ga12 -0.00052 0.00195 -0.00128
Ga13 -0.00044 -0.00109 0.00011
Ga14 -0.00032 0.00003 0.00020
Ga15 0.00106 0.00193 0.00167
Ga16 -0.00114 0.00139 -0.00017
Ga17 0.00247 0.00005 0.01183
Ga18 0.00060 0.00231 -0.00435
Ga19 -0.00357 0.00194 0.01314
Ga20 0.00005 0.00050 -0.00112
Ga21 -0.00053 0.00012 0.00006
Ga22 -0.00004 -0.00172 -0.00143
Ga23 0.00198 -0.00083 0.00035
Ga24 0.00242 0.00227 0.00161
Ga25 0.00053 -0.00380 -0.00191
Ga26 0.00043 0.00005 0.00009
Ga27 -0.00124 0.00006 -0.00199
Ga28 -0.00101 -0.00190 -0.00045
Ga29 0.00015 0.00031 0.00021
Ga30 0.00054 0.00086 0.00166
Ga31 -0.00055 -0.00015 -0.00056
Ga32 -0.00028 0.00091 0.00013

Ga5 moved by -0.00065 -0.01499 0.00013
Co1 -0.00034 0.00036 0.00033
Co2 0.00443 -0.00057 -0.00030
Co3 -0.00084 0.00034 0.00243
Co4 0.00029 -0.00216 0.00012
Zn1 -0.00582 0.00291 -0.00208
Zn2 -0.00410 -0.00298 0.00150
Zn3 -0.00019 0.00090 -0.00020
Zn4 -0.00615 -0.00124 0.00749
Zn5 0.00065 0.00024 -0.00060
Zn6 -0.00123 -0.00022 0.00210
Zn7 -0.01556 -0.03963 0.00024
Zn8 -0.00208 0.00331 -0.00106
Zn9 -0.00090 0.00023 0.00182
Zn10 0.00232 -0.00011 0.00202
Zn11 -0.00129 0.00073 0.00038
Zn12 0.00240 -0.00021 -0.00063
Ga1 0.00008 -0.00223 -0.00110
Ga2 0.00280 -0.00108 0.00014
Ga3 0.00981 0.00694 0.00559
Ga4 0.00667 -0.01483 -0.00343
Ga5 0.02317 0.07507 -0.00719
Ga6 -0.00068 -0.00137 0.00045
Ga7 0.00131 -0.00139 0.00004
Ga8 -0.00224 -0.00241 -0.00024
Ga9 -0.00221 0.00111 0.00005
Ga10 -0.01690 -0.01158 0.01454
Ga11 0.00004 -0.00033 -0.00092
Ga12 -0.00244 0.00116 -0.00229
Ga13 0.00052 -0.00102 0.00037
Ga14 0.00003 -0.00013 0.00064
Ga15 0.00144 0.00092 0.00249
Ga16 -0.00110 0.00100 0.00014
Ga17 -0.00190 -0.00117 -0.01304
Ga18 0.00132 -0.00405 0.00087
Ga19 0.00642 -0.00331 -0.01166
Ga20 -0.00028 0.00142 0.00030
Ga21 0.00053 -0.00181 0.00106
Ga22 -0.00050 -0.00232 -0.00144
Ga23 0.00070 -0.00119 -0.00028
Ga24 -0.00002 0.00217 -0.00039
Ga25 0.00129 -0.00197 -0.00048
Ga26 0.00075 0.00048 0.00069
Ga27 -0.00161 -0.00018 -0.00157
Ga28 -0.00071 -0.00209 -0.00032
Ga29 0.00021 0.00007 0.00037
Ga30 0.00196 0.00136 0.00115
Ga31 -0.00080 -0.00018 -0.00022
Ga32 0.00073 0.00106 0.00212

Ga5 moved by 0.00145 0.00513 0.01402
Co1 -0.00004 -0.00074 0.00086
Co2 0.00263 0.00040 0.00160
Co3 0.00049 0.00068 0.00035
Co4 0.00013 -0.00102 -0.00056
Zn1 0.00240 0.00028 -0.00101
Zn2 -0.00060 -0.00128 0.00161
Zn3 -0.00007 0.00210 -0.00103
Zn4 -0.00909 -0.00479 0.00909
Zn5 -0.00050 0.00272 0.00236
Zn6 -0.00130 -0.00039 0.00155
Zn7 0.00775 0.01597 -0.00385
Zn8 -0.00204 0.00284 -0.00096
Zn9 -0.00120 -0.00053 0.00086
Zn10 -0.00311 0.00354 -0.00115
Zn11 -0.00007 0.00099 0.00129
Zn12 0.00227 -0.00021 -0.00076
Ga1 0.00082 -0.00079 -0.00029
Ga2 0.00279 -0.00025 0.00149
Ga3 0.01636 -0.00475 0.00897
Ga4 -0.00163 0.00149 -0.00206
Ga5 -0.01887 -0.02154 -0.07804
Ga6 -0.00077 -0.00225 0.00259
Ga7 0.00094 -0.00139 -0.00054
Ga8 -0.00010 0.00041 -0.00006
Ga9 -0.00160 0.00047 0.00018
Ga10 -0.01278 -0.01095 0.00375
Ga11 0.00078 -0.00004 -0.00057
Ga12 -0.00126 0.00193 0.00038
Ga13 0.00011 -0.00146 0.00198
Ga14 -0.00010 0.00026 0.00063
Ga15 0.00068 0.00125 0.00210
Ga16 -0.00093 0.00102 -0.00016
Ga17 0.01544 0.00956 0.03303
Ga18 0.00047 -0.00117 -0.00116
Ga19 -0.00323 0.00941 0.01715
Ga20 -0.00003 0.00086 -0.00067
Ga21 -0.00067 -0.00034 0.00045
Ga22 0.00004 -0.00173 -0.00145
Ga23 0.00220 -0.00125 0.00169
Ga24 0.00361 0.00289 0.00061
Ga25 0.00090 -0.00334 -0.00115
Ga26 0.00013 0.00002 0.00105
Ga27 -0.00125 -0.00007 -0.00162
Ga28 -0.00097 -0.00174 -0.00041
Ga29 0.00006 0.00068 -0.00040
Ga30 0.00058 0.00128 0.00175
Ga31 -0.00008 -0.00035 -0.00079
Ga32 0.00070 0.00134 0.00131

Ga5 moved by -0.00145 -0.00513 -0.01402
Co1 -0.00068 -0.00028 0.00048
Co2 0.00258 -0.00088 -0.00464
Co3 -0.00028 0.00186 0.00278
Co4 -0.00018 -0.00098 -0.00081
Zn1 -0.00510 0.00153 -0.00127
Zn2 -0.00222 -0.00183 0.00113
Zn3 -0.00176 0.00018 0.00144
Zn4 0.00541 0.00669 -0.00699
Zn5 0.00089 -0.00009 -0.00022
Zn6 -0.00104 -0.00018 0.00171
Zn7 -0.00650 -0.01862 0.00494
Zn8 -0.00190 0.00343 -0.00117
Zn9 -0.00093 0.00040 0.00166
Zn10 0.00181 -0.00054 0.00218
Zn11 -0.00199 0.00059 0.00035
Zn12 0.00221 0.00008 -0.00050
Ga1 0.00033 -0.00164 -0.00139
Ga2 0.00281 -0.00083 0.00009
Ga3 -0.01466 0.00649 -0.00885
Ga4 0.00220 -0.00130 0.00111
Ga5 0.01828 0.02334 0.07803
Ga6 -0.00004 -0.00050 -0.00433
Ga7 0.00163 -0.00095 -0.00006
Ga8 -0.00091 -0.00092 -0.00090
Ga9 -0.00214 0.00106 0.00037
Ga10 0.01309 0.00777 -0.00457
Ga11 -0.00028 0.00004 -0.00082
Ga12 -0.00164 0.00118 -0.00398
Ga13 -0.00004 -0.00062 -0.00155
Ga14 -0.00019 -0.00035 0.00022
Ga15 0.00180 0.00159 0.00205
Ga16 -0.00131 0.00137 0.00014
Ga17 -0.01603 -0.01159 -0.03643
Ga18 0.00147 -0.00063 -0.00227
Ga19 0.00584 -0.01021 -0.01524
Ga20 -0.00021 0.00106 -0.00016
Ga21 0.00067 -0.00132 0.00067
Ga22 -0.00056 -0.00231 -0.00141
Ga23 0.00046 -0.00077 -0.00161
Ga24 -0.00116 0.00155 0.00059
Ga25 0.00090 -0.00243 -0.00124
Ga26 0.00108 0.00054 -0.00028
Ga27 -0.00160 -0.00005 -0.00193
Ga28 -0.00077 -0.00225 -0.00033
Ga29 0.00028 -0.00031 0.00100
Ga30 0.00189 0.00094 0.00105
Ga31 -0.00126 0.00003 0.00002
Ga32 -0.00027 0.00063 0.00095

Ga6 moved by 0.01500 0.00000 0.00004
Co1 0.00016 -0.00230 -0.00011
Co2 0.00298 -0.00022 -0.00214
Co3 0.00117 0.00592 0.00494
Co4 0.00013 -0.00084 -0.00115
Zn1 -0.00114 0.00071 -0.00138
Zn2 -0.00132 -0.00279 0.00042
Zn3 0.00866 0.00200 0.00063
Zn4 -0.00174 0.00107 0.00110
Zn5 0.00046 0.00156 0.00123
Zn6 -0.00114 -0.00020 0.00178
Zn7 0.00064 -0.00128 0.00083
Zn8 -0.00178 0.00329 -0.00139
Zn9 -0.00035 0.00099 0.00112
Zn10 -0.00097 0.00175 0.00035
Zn11 -0.00034 -0.00007 0.00005
Zn12 0.00217 0.00005 -0.00068
Ga1 0.00052 -0.00107 -0.00037
Ga2 0.00272 0.00011 0.00170
Ga3 0.00426 0.00070 -0.00061
Ga4 0.00023 0.00018 -0.00047
Ga5 -0.00081 0.00130 -0.00142
Ga6 -0.06000 0.01402 -0.00551
Ga7 0.00168 0.00050 0.00002
Ga8 -0.00104 -0.00096 -0.00127
Ga9 0.00892 -0.02568 0.00163
Ga10 0.00513 0.00299 0.01999
Ga11 0.00087 0.00019 -0.00108
Ga12 -0.00117 0.00130 -0.00200
Ga13 -0.00029 -0.00067 0.00071
Ga14 -0.00073 0.00040 0.00605
Ga15 0.00085 0.00791 -0.00164
Ga16 -0.00095 0.00069 0.00024
Ga17 -0.00008 -0.00101 -0.00049
Ga18 0.00145 -0.00084 -0.00179
Ga19 -0.00319 0.00027 -0.00031
Ga20 -0.00021 0.00070 -0.00059
Ga21 -0.00029 -0.00088 0.00069
Ga22 -0.00087 -0.00283 -0.00094
Ga23 0.01686 0.00580 -0.00179
Ga24 0.00116 0.00160 0.00123
Ga25 0.00084 -0.00295 -0.00108
Ga26 0.01793 -0.01288 -0.01872
Ga27 -0.00138 0.00023 -0.00134
Ga28 -0.00112 -0.00186 0.00064
Ga29 0.00057 0.00054 -0.00003
Ga30 0.00163 0.00156 0.00155
Ga31 -0.00110 0.00032 0.00013
Ga32 0.00001 0.00064 0.00125

Ga6 moved by -0.01500 0.00000 -0.00004
Co1 -0.00085 0.00124 0.00142
Co2 0.00220 -0.00026 -0.00088
Co3 -0.00116 -0.00355 -0.00199
Co4 -0.00018 -0.00119 -0.00019
Zn1 -0.00157 0.00109 -0.00097
Zn2 -0.00153 -0.00033 0.00231
Zn3 -0.01106 0.00006 -0.00025
Zn4 -0.00221 0.00056 0.00124
Zn5 -0.00011 0.00109 0.00089
Zn6 -0.00121 -0.00038 0.00146
Zn7 0.00053 -0.00156 0.00050
Zn8 -0.00218 0.00298 -0.00075
Zn9 -0.00175 -0.00112 0.00140
Zn10 -0.00036 0.00127 0.00070
Zn11 -0.00177 0.00163 0.00160
Zn12 0.00230 -0.00018 -0.00058
Ga1 0.00065 -0.00135 -0.00128
Ga2 0.00288 -0.00120 -0.00013
Ga3 -0.00296 0.00126 0.00062
Ga4 0.00034 0.00000 -0.00057
Ga5 -0.00048 0.00075 -0.00049
Ga6 0.06001 -0.01618 0.00331
Ga7 0.00089 -0.00286 -0.00064
Ga8 0.00002 0.00047 0.00033
Ga9 -0.01274 0.02649 -0.00104
Ga10 -0.00468 -0.00619 -0.02099
Ga11 -0.00038 -0.00020 -0.00029
Ga12 -0.00178 0.00182 -0.00157
Ga13 0.00039 -0.00145 -0.00025
Ga14 0.00041 -0.00053 -0.00521
Ga15 0.00173 -0.00524 0.00590
Ga16 -0.00130 0.00170 -0.00025
Ga17 0.00065 -0.00030 -0.00065
Ga18 0.00049 -0.00094 -0.00162
Ga19 0.00613 -0.00188 0.00148
Ga20 -0.00003 0.00121 -0.00024
Ga21 0.00030 -0.00078 0.00043
Ga22 0.00033 -0.00124 -0.00194
Ga23 -0.01369 -0.00737 0.00184
Ga24 0.00128 0.00282 0.00001
Ga25 0.00097 -0.00283 -0.00132
Ga26 -0.01726 0.01401 0.02030
Ga27 -0.00147 -0.00036 -0.00222
Ga28 -0.00063 -0.00213 -0.00143
Ga29 -0.00021 -0.00015 0.00062
Ga30 0.00085 0.00064 0.00126
Ga31 -0.00025 -0.00066 -0.00093
Ga32 0.00043 0.00134 0.00100

Ga6 moved by 0.00065 0.01499 -0.00013
Co1 0.00378 0.00206 0.00014
Co2 0.00252 -0.00044 -0.00173
Co3 0.00660 0.04530 0.01953
Co4 0.00020 -0.00005 -0.00214
Zn1 -0.00107 0.00081 -0.00114
Zn2 -0.00192 -0.00208 0.00102
Zn3 -0.00063 0.00236 0.00036
Zn4 -0.00166 0.00089 0.00097
Zn5 0.00055 0.00203 0.00156
Zn6 -0.00121 0.00012 0.00243
Zn7 0.00030 -0.00194 0.00148
Zn8 -0.00157 0.00398 -0.00073
Zn9 -0.00044 0.00132 0.00007
Zn10 -0.00055 0.00153 0.00039
Zn11 -0.00316 0.00421 0.00050
Zn12 0.00263 -0.00027 -0.00108
Ga1 0.00054 -0.00147 -0.00048
Ga2 0.00275 -0.00044 0.00013
Ga3 0.00113 0.00099 0.00006
Ga4 0.00064 0.00034 -0.00009
Ga5 -0.00031 0.00103 -0.00197
Ga6 0.01109 -0.13535 -0.02819
Ga7 0.00132 -0.00022 -0.00022
Ga8 0.00024 0.00152 0.00122
Ga9 -0.03216 0.04564 -0.00201
Ga10 0.00367 -0.00068 0.01089
Ga11 0.00050 -0.00105 0.00007
Ga12 -0.00136 0.00180 -0.00147
Ga13 0.00011 -0.00082 0.00006
Ga14 0.00246 -0.00049 0.00739
Ga15 0.01077 0.01032 -0.00741
Ga16 -0.00230 0.00084 0.00001
Ga17 -0.00075 -0.00063 -0.00074
Ga18 0.00115 -0.00124 -0.00151
Ga19 -0.00163 0.01249 -0.01247
Ga20 -0.00069 0.00118 -0.00027
Ga21 -0.00011 -0.00111 0.00073
Ga22 -0.00073 -0.00196 -0.00159
Ga23 0.01234 0.00245 -0.00075
Ga24 0.00123 0.00189 0.00115
Ga25 0.00139 -0.00271 -0.00104
Ga26 -0.01628 0.00216 0.01405
Ga27 -0.00138 0.00066 -0.00185
Ga28 0.00043 -0.00110 -0.00072
Ga29 0.00057 -0.00009 0.00058
Ga30 0.00367 0.00308 0.00219
Ga31 -0.00259 0.00217 0.00187
Ga32 -0.00010 0.00097 0.00077

Ga6 moved by -0.00065 -0.01499 0.00013
Co1 -0.00454 -0.00318 0.00119
Co2 0.00267 -0.00004 -0.00127
Co3 -0.00580 -0.03970 -0.01500
Co4 -0.00025 -0.00195 0.00075
Zn1 -0.00166 0.00100 -0.00121
Zn2 -0.00092 -0.00106 0.00170
Zn3 -0.00123 -0.00007 0.00004
Zn4 -0.00229 0.00075 0.00137
Zn5 -0.00019 0.00064 0.00057
Zn6 -0.00113 -0.00073 0.00081
Zn7 0.00087 -0.00089 -0.00015
Zn8 -0.00239 0.00227 -0.00140
Zn9 -0.00168 -0.00141 0.00245
Zn10 -0.00076 0.00149 0.00067
Zn11 0.00103 -0.00259 0.00115
Zn12 0.00185 0.00015 -0.00018
Ga1 0.00064 -0.00095 -0.00117
Ga2 0.00284 -0.00065 0.00145
Ga3 0.00024 0.00097 0.00007
Ga4 -0.00009 -0.00018 -0.00093
Ga5 -0.00097 0.00103 0.00007
Ga6 -0.01400 0.13166 0.02443
Ga7 0.00123 -0.00217 -0.00039
Ga8 -0.00127 -0.00202 -0.00218
Ga9 0.03015 -0.04649 0.00273
Ga10 -0.00320 -0.00225 -0.01129
Ga11 0.00000 0.00103 -0.00145
Ga12 -0.00159 0.00130 -0.00212
Ga13 -0.00002 -0.00129 0.00039
Ga14 -0.00275 0.00032 -0.00654
Ga15 -0.00860 -0.00784 0.01199
Ga16 0.00008 0.00155 -0.00006
Ga17 0.00132 -0.00069 -0.00041
Ga18 0.00078 -0.00055 -0.00191
Ga19 0.00451 -0.01341 0.01300
Ga20 0.00044 0.00073 -0.00054
Ga21 0.00012 -0.00054 0.00040
Ga22 0.00020 -0.00210 -0.00128
Ga23 -0.00937 -0.00448 0.00080
Ga24 0.00121 0.00254 0.00009
Ga25 0.00044 -0.00308 -0.00135
Ga26 0.01726 -0.00170 -0.01309
Ga27 -0.00148 -0.00080 -0.00170
Ga28 -0.00216 -0.00289 -0.00004
Ga29 -0.00021 0.00049 0.00000
Ga30 -0.00111 -0.00080 0.00066
Ga31 0.00122 -0.00243 -0.00260
Ga32 0.00054 0.00099 0.00148

Ga6 moved by 0.00145 0.00513 0.01402
Co1 0.00244 0.00086 0.00088
Co2 0.00201 0.00017 -0.00257
Co3 0.00709 0.03176 0.01556
Co4 -0.00018 0.00006 -0.00094
Zn1 -0.00171 0.00099 -0.00206
Zn2 -0.00196 -0.00304 0.00040
Zn3 0.00079 0.00262 -0.00229
Zn4 -0.00176 0.00055 0.00109
Zn5 0.00055 0.00190 0.00047
Zn6 -0.00129 -0.00012 0.00194
Zn7 0.00060 -0.00095 0.00084
Zn8 -0.00193 0.00329 -0.00093
Zn9 -0.00086 0.00110 0.00089
Zn10 -0.00034 0.00153 0.00048
Zn11 -0.00243 0.00171 0.00027
Zn12 0.00233 -0.00013 -0.00080
Ga1 0.00032 -0.00102 -0.00111
Ga2 0.00328 -0.00058 0.00072
Ga3 0.00065 0.00128 0.00062
Ga4 0.00064 0.00072 0.00039
Ga5 -0.00268 -0.00007 0.00275
Ga6 -0.00399 -0.07196 -0.08768
Ga7 0.00171 -0.00033 -0.00033
Ga8 -0.00094 0.00274 0.00133
Ga9 -0.01073 0.01374 -0.00403
Ga10 0.02069 0.00951 0.04244
Ga11 0.00004 0.00013 -0.00021
Ga12 -0.00125 0.00162 -0.00157
Ga13 0.00018 -0.00135 0.00043
Ga14 0.00611 0.00200 0.01288
Ga15 -0.00025 -0.00222 0.00484
Ga16 -0.00135 0.00116 0.00014
Ga17 -0.00071 -0.00054 0.00015
Ga18 0.00093 -0.00080 -0.00177
Ga19 -0.00015 -0.00681 -0.00062
Ga20 -0.00025 0.00126 -0.00034
Ga21 0.00025 -0.00128 0.00040
Ga22 -0.00016 -0.00222 -0.00159
Ga23 0.00742 0.00113 -0.00299
Ga24 0.00206 0.00175 0.00105
Ga25 0.00124 -0.00268 -0.00095
Ga26 -0.02579 0.01087 0.01676
Ga27 -0.00161 -0.00110 -0.00033
Ga28 0.00009 -0.00104 -0.00121
Ga29 0.00019 -0.00041 0.00085
Ga30 0.00269 0.00257 0.00244
Ga31 -0.00211 0.00107 0.00200
Ga32 0.00012 0.00055 0.00131

Ga6 moved by -0.00145 -0.00513 -0.01402
Co1 -0.00318 -0.00187 0.00045
Co2 0.00317 -0.00065 -0.00044
Co3 -0.00664 -0.02756 -0.01226
Co4 0.00014 -0.00207 -0.00039
Zn1 -0.00100 0.00079 -0.00028
Zn2 -0.00087 -0.00007 0.00231
Zn3 -0.00263 -0.00031 0.00269
Zn4 -0.00218 0.00109 0.00124
Zn5 -0.00019 0.00075 0.00163
Zn6 -0.00106 -0.00048 0.00130
Zn7 0.00057 -0.00188 0.00048
Zn8 -0.00203 0.00297 -0.00121
Zn9 -0.00126 -0.00119 0.00163
Zn10 -0.00097 0.00148 0.00056
Zn11 0.00034 -0.00014 0.00139
Zn12 0.00215 0.00000 -0.00047
Ga1 0.00084 -0.00140 -0.00055
Ga2 0.00232 -0.00050 0.00083
Ga3 0.00072 0.00067 -0.00051
Ga4 -0.00006 -0.00056 -0.00143
Ga5 0.00142 0.00214 -0.00468
Ga6 0.00512 0.06733 0.08760
Ga7 0.00087 -0.00201 -0.00029
Ga8 -0.00009 -0.00323 -0.00228
Ga9 0.00692 -0.01199 0.00474
Ga10 -0.02187 -0.01317 -0.04584
Ga11 0.00043 -0.00013 -0.00116
Ga12 -0.00170 0.00150 -0.00200
Ga13 -0.00008 -0.00076 0.00003
Ga14 -0.00614 -0.00203 -0.01153
Ga15 0.00278 0.00510 -0.00078
Ga16 -0.00088 0.00124 -0.00015
Ga17 0.00126 -0.00078 -0.00129
Ga18 0.00101 -0.00099 -0.00165
Ga19 0.00312 0.00532 0.00179
Ga20 0.00002 0.00065 -0.00049
Ga21 -0.00025 -0.00037 0.00071
Ga22 -0.00037 -0.00183 -0.00129
Ga23 -0.00475 -0.00318 0.00299
Ga24 0.00038 0.00268 0.00017
Ga25 0.00056 -0.00311 -0.00145
Ga26 0.02610 -0.00998 -0.01566
Ga27 -0.00123 0.00095 -0.00321
Ga28 -0.00185 -0.00293 0.00044
Ga29 0.00017 0.00078 -0.00025
Ga30 -0.00018 -0.00034 0.00040
Ga31 0.00075 -0.00137 -0.00276
Ga32 0.00032 0.00141 0.00095

Ga7 moved by 0.01500 0.00000 0.00004
Co1 0.02355 -0.01028 -0.00891
Co2 0.00284 -0.00064 -0.00116
Co3 0.00050 0.00103 0.00067
Co4 0.00047 -0.00067 0.00012
Zn1 -0.00141 0.00065 -0.00133
Zn2 -0.00178 -0.00257 0.00177
Zn3 -0.00020 -0.00153 0.00013
Zn4 -0.00233 0.00096 0.00103
Zn5 0.00052 0.00164 0.00103
Zn6 -0.00108 -0.00074 0.00185
Zn7 0.00069 -0.00118 0.00089
Zn8 -0.00254 0.00028 -0.00546
Zn9 0.00632 -0.02222 0.00191
Zn10 -0.00044 0.00170 0.00049
Zn11 -0.00069 0.00114 0.00075
Zn12 0.00245 0.00042 -0.00019
Ga1 0.00118 -0.00118 -0.00110
Ga2 0.01406 -0.00382 0.00982
Ga3 0.00089 0.00089 0.00006
Ga4 -0.00105 -0.00070 0.00113
Ga5 -0.00033 0.00098 -0.00134
Ga6 -0.00003 -0.00135 -0.00049
Ga7 -0.08482 0.02717 0.00831
Ga8 0.00127 0.00323 -0.00887
Ga9 0.00677 0.00669 0.00249
Ga10 0.00041 -0.00163 -0.00041
Ga11 0.01664 -0.00225 0.01154
Ga12 -0.00132 0.00105 -0.00198
Ga13 0.00028 -0.00090 -0.00022
Ga14 0.00001 0.00046 0.00094
Ga15 -0.00506 -0.00162 -0.00018
Ga16 -0.00084 -0.00067 -0.00192
Ga17 0.00044 -0.00069 -0.00074
Ga18 0.00112 -0.00072 -0.00219
Ga19 0.00128 -0.00110 0.00073
Ga20 -0.00005 0.00039 -0.00027
Ga21 0.00059 0.00039 0.00067
Ga22 0.01492 0.00870 -0.00110
Ga23 0.00178 -0.00108 0.00001
Ga24 0.00122 0.00235 0.00082
Ga25 0.00333 -0.00501 -0.00272
Ga26 0.00064 0.00072 0.00025
Ga27 -0.00088 0.00064 -0.00189
Ga28 -0.00081 -0.00218 -0.00065
Ga29 0.00129 0.00194 -0.00619
Ga30 0.00102 0.00181 0.00078
Ga31 -0.00120 -0.00095 -0.00012
Ga32 0.00037 0.00042 0.00127

Ga7 moved by -0.01500 0.00000 -0.00004
Co1 -0.02593 0.01020 0.01130
Co2 0.00235 0.00016 -0.00184
Co3 -0.00027 0.00153 0.00234
Co4 -0.00053 -0.00135 -0.00147
Zn1 -0.00132 0.00114 -0.00101
Zn2 -0.00104 -0.00053 0.00099
Zn3 -0.00165 0.00382 0.00028
Zn4 -0.00162 0.00067 0.00131
Zn5 -0.00015 0.00101 0.00112
Zn6 -0.00127 0.00017 0.00139
Zn7 0.00049 -0.00166 0.00043
Zn8 -0.00149 0.00605 0.00345
Zn9 -0.00843 0.02159 0.00059
Zn10 -0.00087 0.00133 0.00056
Zn11 -0.00141 0.00042 0.00091
Zn12 0.00203 -0.00056 -0.00107
Ga1 -0.00002 -0.00124 -0.00055
Ga2 -0.00882 0.00296 -0.00861
Ga3 0.00047 0.00105 0.00003
Ga4 0.00162 0.00085 -0.00217
Ga5 -0.00093 0.00107 -0.00058
Ga6 -0.00082 -0.00142 -0.00128
Ga7 0.08892 -0.02990 -0.01027
Ga8 -0.00220 -0.00366 0.00767
Ga9 -0.01019 -0.00481 -0.00187
Ga10 -0.00005 -0.00149 -0.00018
Ga11 -0.01541 0.00217 -0.01220
Ga12 -0.00164 0.00207 -0.00160
Ga13 -0.00018 -0.00122 0.00067
Ga14 -0.00029 -0.00057 -0.00010
Ga15 0.00757 0.00432 0.00422
Ga16 -0.00142 0.00309 0.00193
Ga17 0.00014 -0.00063 -0.00040
Ga18 0.00082 -0.00106 -0.00123
Ga19 0.00166 -0.00040 0.00038
Ga20 -0.00019 0.00154 -0.00055
Ga21 -0.00058 -0.00204 0.00045
Ga22 -0.01605 -0.01326 -0.00171
Ga23 0.00091 -0.00093 0.00005
Ga24 0.00122 0.00206 0.00041
Ga25 -0.00152 -0.00079 0.00031
Ga26 0.00053 -0.00019 0.00053
Ga27 -0.00197 -0.00078 -0.00167
Ga28 -0.00093 -0.00181 -0.00012
Ga29 -0.00093 -0.00156 0.00681
Ga30 0.00149 0.00041 0.00205
Ga31 -0.00016 0.00061 -0.00066
Ga32 0.00007 0.00156 0.00098

Ga7 moved by 0.00065 0.01499 -0.00013
Co1 -0.01155 0.00541 0.00265
Co2 0.00278 0.00022 -0.00167
Co3 -0.00005 0.00149 0.00211
Co4 -0.00032 -0.00094 -0.00007
Zn1 -0.00153 0.00047 -0.00093
Zn2 -0.00162 -0.00123 0.00100
Zn3 -0.00169 0.00474 -0.00007
Zn4 -0.00190 0.00082 0.00145
Zn5 0.00047 0.00161 0.00097
Zn6 -0.00092 -0.00018 0.00160
Zn7 0.00085 -0.00191 0.00052
Zn8 -0.00360 0.00555 0.01088
Zn9 -0.01928 0.03446 -0.00169
Zn10 -0.00060 0.00138 0.00059
Zn11 -0.00054 0.00266 -0.00002
Zn12 0.00255 0.00012 -0.00085
Ga1 0.00097 -0.00105 -0.00152
Ga2 -0.00133 -0.00242 -0.00227
Ga3 0.00069 0.00083 0.00008
Ga4 -0.00030 0.00057 0.00025
Ga5 -0.00046 0.00124 -0.00131
Ga6 0.00128 -0.00044 -0.00047
Ga7 0.02528 -0.08435 -0.02066
Ga8 0.00157 0.00208 -0.00788
Ga9 0.00301 0.00919 0.00170
Ga10 0.00053 -0.00090 -0.00100
Ga11 -0.00133 -0.00349 -0.00255
Ga12 -0.00166 0.00133 -0.00188
Ga13 -0.00028 -0.00071 0.00046
Ga14 0.00005 0.00031 0.00003
Ga15 0.00166 0.02376 0.02258
Ga16 -0.00125 0.00203 0.00083
Ga17 0.00041 -0.00090 -0.00070
Ga18 0.00073 -0.00062 -0.00095
Ga19 0.00100 -0.00011 0.00078
Ga20 -0.00045 0.00082 -0.00065
Ga21 -0.00008 -0.00083 0.00051
Ga22 0.00836 0.00113 -0.00123
Ga23 0.00150 -0.00010 0.00002
Ga24 0.00110 0.00169 0.00083
Ga25 -0.00036 -0.00245 -0.00007
Ga26 0.00050 0.00009 0.00029
Ga27 -0.00217 -0.00029 -0.00270
Ga28 -0.00116 -0.00158 -0.00051
Ga29 -0.00047 -0.00182 -0.00069
Ga30 0.00030 0.00094 0.00177
Ga31 -0.00059 0.00004 -0.00065
Ga32 -0.00006 0.00132 0.00114

Ga7 moved by -0.00065 -0.01499 0.00013
Co1 0.01063 -0.00649 -0.00126
Co2 0.00240 -0.00071 -0.00133
Co3 0.00032 0.00101 0.00093
Co4 0.00027 -0.00108 -0.00129
Zn1 -0.00118 0.00132 -0.00141
Zn2 -0.00121 -0.00188 0.00174
Zn3 -0.00016 -0.00243 0.00045
Zn4 -0.00207 0.00081 0.00090
Zn5 -0.00011 0.00104 0.00117
Zn6 -0.00142 -0.00040 0.00163
Zn7 0.00032 -0.00092 0.00080
Zn8 -0.00029 0.00064 -0.01335
Zn9 0.01844 -0.03646 0.00430
Zn10 -0.00072 0.00164 0.00044
Zn11 -0.00153 -0.00108 0.00167
Zn12 0.00193 -0.00025 -0.00040
Ga1 0.00020 -0.00137 -0.00014
Ga2 0.00695 0.00128 0.00386
Ga3 0.00067 0.00111 0.00002
Ga4 0.00085 -0.00039 -0.00129
Ga5 -0.00080 0.00082 -0.00062
Ga6 -0.00211 -0.00226 -0.00130
Ga7 -0.02408 0.08305 0.01958
Ga8 -0.00251 -0.00263 0.00677
Ga9 -0.00642 -0.00745 -0.00111
Ga10 -0.00017 -0.00218 0.00039
Ga11 0.00175 0.00349 0.00111
Ga12 -0.00129 0.00178 -0.00169
Ga13 0.00037 -0.00141 0.00000
Ga14 -0.00033 -0.00043 0.00081
Ga15 0.00077 -0.02007 -0.01747
Ga16 -0.00098 0.00036 -0.00085
Ga17 0.00017 -0.00042 -0.00044
Ga18 0.00120 -0.00116 -0.00248
Ga19 0.00195 -0.00140 0.00032
Ga20 0.00021 0.00109 -0.00018
Ga21 0.00011 -0.00081 0.00060
Ga22 -0.00906 -0.00518 -0.00165
Ga23 0.00117 -0.00192 0.00004
Ga24 0.00134 0.00271 0.00038
Ga25 0.00217 -0.00333 -0.00234
Ga26 0.00069 0.00043 0.00049
Ga27 -0.00070 0.00017 -0.00087
Ga28 -0.00058 -0.00241 -0.00026
Ga29 0.00086 0.00223 0.00124
Ga30 0.00219 0.00125 0.00106
Ga31 -0.00074 -0.00037 -0.00013
Ga32 0.00051 0.00064 0.00112

Ga7 moved by 0.00145 0.00513 0.01402
Co1 -0.01313 0.00211 0.00743
Co2 0.00226 0.00045 -0.00174
Co3 -0.00043 0.00103 0.00229
Co4 0.00055 -0.00114 -0.00107
Zn1 -0.00167 0.00100 -0.00124
Zn2 -0.00077 -0.00270 0.00314
Zn3 -0.00134 0.00249 -0.00038
Zn4 -0.00218 0.00110 0.00173
Zn5 0.00018 0.00123 0.00101
Zn6 -0.00053 -0.00016 0.00081
Zn7 0.00099 -0.00157 0.00009
Zn8 -0.00479 0.01405 0.01778
Zn9 -0.00792 0.01027 -0.00424
Zn10 -0.00048 0.00137 0.00049
Zn11 -0.00089 0.00171 0.00031
Zn12 0.00237 0.00011 -0.00108
Ga1 0.00020 -0.00139 -0.00039
Ga2 0.00742 -0.00324 0.00196
Ga3 0.00061 0.00095 0.00001
Ga4 0.00064 0.00036 -0.00059
Ga5 -0.00027 0.00077 -0.00126
Ga6 0.00050 -0.00100 -0.00078
Ga7 0.01129 -0.04762 -0.06606
Ga8 -0.00568 -0.00679 0.00789
Ga9 -0.00079 0.00619 -0.00243
Ga10 0.00044 -0.00143 -0.00005
Ga11 0.01149 -0.00443 0.01027
Ga12 -0.00168 0.00131 -0.00194
Ga13 0.00112 -0.00133 0.00160
Ga14 0.00011 0.00011 0.00067
Ga15 0.00165 0.02923 0.01994
Ga16 -0.00114 0.00272 0.00171
Ga17 0.00032 -0.00057 -0.00080
Ga18 0.00089 -0.00057 -0.00088
Ga19 0.00116 0.00006 0.00100
Ga20 -0.00019 0.00066 -0.00108
Ga21 0.00120 -0.00011 0.00152
Ga22 0.00181 -0.00112 -0.00418
Ga23 0.00126 -0.00081 -0.00011
Ga24 0.00120 0.00140 0.00078
Ga25 -0.00086 -0.00263 0.00097
Ga26 0.00036 0.00030 0.00078
Ga27 -0.00236 0.00027 -0.00247
Ga28 -0.00083 -0.00178 -0.00027
Ga29 -0.00239 -0.00331 0.00657
Ga30 0.00100 0.00168 0.00149
Ga31 -0.00057 -0.00030 -0.00033
Ga32 -0.00012 0.00107 0.00117

Ga7 moved by -0.00145 -0.00513 -0.01402
Co1 0.01200 -0.00307 -0.00603
Co2 0.00291 -0.00095 -0.00126
Co3 0.00065 0.00152 0.00074
Co4 -0.00059 -0.00088 -0.00032
Zn1 -0.00105 0.00080 -0.00110
Zn2 -0.00208 -0.00039 -0.00041
Zn3 -0.00049 -0.00021 0.00078
Zn4 -0.00178 0.00054 0.00063
Zn5 0.00018 0.00142 0.00111
Zn6 -0.00182 -0.00042 0.00241
Zn7 0.00018 -0.00126 0.00124
Zn8 0.00117 -0.00864 -0.02122
Zn9 0.00579 -0.01029 0.00688
Zn10 -0.00084 0.00164 0.00053
Zn11 -0.00121 -0.00013 0.00135
Zn12 0.00209 -0.00025 -0.00019
Ga1 0.00095 -0.00102 -0.00126
Ga2 -0.00191 0.00222 -0.00037
Ga3 0.00074 0.00100 0.00009
Ga4 -0.00009 -0.00021 -0.00043
Ga5 -0.00100 0.00129 -0.00067
Ga6 -0.00135 -0.00176 -0.00098
Ga7 -0.00916 0.04458 0.06592
Ga8 0.00497 0.00653 -0.00909
Ga9 -0.00290 -0.00463 0.00288
Ga10 -0.00008 -0.00167 -0.00056
Ga11 -0.01054 0.00427 -0.01147
Ga12 -0.00128 0.00181 -0.00163
Ga13 -0.00102 -0.00080 -0.00110
Ga14 -0.00040 -0.00023 0.00017
Ga15 0.00072 -0.02509 -0.01506
Ga16 -0.00108 -0.00031 -0.00173
Ga17 0.00026 -0.00075 -0.00034
Ga18 0.00105 -0.00120 -0.00254
Ga19 0.00178 -0.00158 0.00010
Ga20 -0.00003 0.00126 0.00028
Ga21 -0.00119 -0.00154 -0.00041
Ga22 -0.00226 -0.00287 0.00130
Ga23 0.00143 -0.00122 0.00018
Ga24 0.00124 0.00302 0.00044
Ga25 0.00265 -0.00316 -0.00339
Ga26 0.00082 0.00022 0.00000
Ga27 -0.00050 -0.00036 -0.00107
Ga28 -0.00091 -0.00221 -0.00050
Ga29 0.00268 0.00360 -0.00584
Ga30 0.00148 0.00054 0.00134
Ga31 -0.00078 -0.00004 -0.00046
Ga32 0.00056 0.00089 0.00108

Ga8 moved by 0.01500 0.00000 0.00004
Co1 0.00345 0.00019 0.00275
Co2 0.00212 -0.00082 -0.00075
Co3 0.00004 0.00126 0.00194
Co4 0.00071 -0.00027 -0.00074
Zn1 -0.00119 0.00125 -0.00105
Zn2 0.02505 -0.00787 0.02048
Zn3 -0.00082 -0.00010 -0.00003
Zn4 -0.00154 0.00104 0.00140
Zn5 0.00007 0.00120 -0.00139
Zn6 -0.00136 -0.00478 -0.00457
Zn7 0.00064 -0.00123 0.00071
Zn8 -0.00106 0.01669 0.00067
Zn9 -0.00091 0.00025 0.00104
Zn10 -0.00027 0.00142 0.00041
Zn11 -0.00115 0.00101 0.00093
Zn12 0.00272 -0.00003 0.00004
Ga1 -0.00150 -0.00195 0.00016
Ga2 0.01517 -0.00315 0.00325
Ga3 0.00015 0.00237 -0.00072
Ga4 0.01668 0.01531 -0.01932
Ga5 -0.00066 0.00275 -0.00116
Ga6 -0.00095 -0.00061 -0.00155
Ga7 0.00299 0.00069 -0.00676
Ga8 -0.07443 -0.01434 -0.00680
Ga9 0.00234 0.00317 0.01421
Ga10 0.00430 -0.01234 -0.00219
Ga11 0.00129 -0.00004 -0.00112
Ga12 -0.00115 0.00170 -0.00247
Ga13 -0.00009 -0.00081 0.00065
Ga14 -0.00031 0.00013 -0.00001
Ga15 0.00123 0.00104 0.00088
Ga16 -0.00111 0.00111 -0.00020
Ga17 0.00051 -0.00093 0.00013
Ga18 0.00111 -0.00063 -0.00160
Ga19 0.00141 -0.00217 0.00031
Ga20 0.00045 0.00126 0.00106
Ga21 0.00264 0.00069 0.00210
Ga22 -0.00066 -0.00226 -0.00062
Ga23 0.00129 -0.00072 0.00019
Ga24 0.00189 0.00138 0.00028
Ga25 0.00132 -0.00100 -0.00083
Ga26 0.00063 0.00020 0.00019
Ga27 -0.00122 0.00006 -0.00098
Ga28 -0.00083 -0.00211 -0.00034
Ga29 0.00021 -0.00033 -0.00023
Ga30 0.00131 0.00097 0.00139
Ga31 -0.00068 -0.00001 -0.00079
Ga32 0.00013 0.00132 0.00110

Ga8 moved by -0.01500 0.00000 -0.00004
Co1 -0.00420 -0.00123 -0.00136
Co2 0.00305 0.00032 -0.00225
Co3 0.00018 0.00129 0.00108
Co4 -0.00074 -0.00174 -0.00060
Zn1 -0.00154 0.00054 -0.00130
Zn2 -0.02916 0.00520 -0.01883
Zn3 -0.00100 0.00240 0.00046
Zn4 -0.00241 0.00058 0.00094
Zn5 0.00030 0.00146 0.00353
Zn6 -0.00109 0.00423 0.00782
Zn7 0.00055 -0.00161 0.00060
Zn8 -0.00276 -0.01058 -0.00278
Zn9 -0.00120 -0.00035 0.00148
Zn10 -0.00104 0.00159 0.00061
Zn11 -0.00095 0.00056 0.00073
Zn12 0.00176 -0.00010 -0.00133
Ga1 0.00264 -0.00048 -0.00179
Ga2 -0.00887 0.00195 -0.00143
Ga3 0.00115 -0.00038 0.00081
Ga4 -0.01564 -0.01454 0.01746
Ga5 -0.00060 -0.00072 -0.00076
Ga6 0.00011 -0.00217 -0.00020
Ga7 -0.00047 -0.00309 0.00632
Ga8 0.07360 0.01276 0.00703
Ga9 -0.00622 -0.00153 -0.01339
Ga10 -0.00396 0.00947 0.00157
Ga11 -0.00079 0.00006 -0.00027
Ga12 -0.00181 0.00141 -0.00110
Ga13 0.00018 -0.00130 -0.00020
Ga14 0.00003 -0.00024 0.00085
Ga15 0.00126 0.00183 0.00330
Ga16 -0.00112 0.00127 0.00016
Ga17 0.00006 -0.00038 -0.00129
Ga18 0.00082 -0.00116 -0.00182
Ga19 0.00153 0.00067 0.00081
Ga20 -0.00067 0.00067 -0.00192
Ga21 -0.00256 -0.00238 -0.00098
Ga22 0.00015 -0.00181 -0.00224
Ga23 0.00140 -0.00129 -0.00013
Ga24 0.00057 0.00303 0.00096
Ga25 0.00049 -0.00474 -0.00152
Ga26 0.00055 0.00034 0.00058
Ga27 -0.00163 -0.00020 -0.00258
Ga28 -0.00091 -0.00187 -0.00043
Ga29 0.00015 0.00071 0.00081
Ga30 0.00118 0.00124 0.00143
Ga31 -0.00068 -0.00032 0.00000
Ga32 0.00032 0.00065 0.00116

Ga8 moved by 0.00065 0.01499 -0.00013
Co1 -0.00302 0.00015 -0.00006
Co2 0.00239 -0.00069 -0.00046
Co3 0.00015 0.00181 0.00099
Co4 0.00042 0.00015 -0.00146
Zn1 -0.00096 0.00097 -0.00086
Zn2 -0.00854 -0.00707 -0.00323
Zn3 -0.00047 0.00165 0.00043
Zn4 -0.00188 0.00090 0.00091
Zn5 0.00041 0.00125 -0.00011
Zn6 -0.00488 0.00234 0.01335
Zn7 0.00065 -0.00122 0.00066
Zn8 0.01074 0.03614 0.00150
Zn9 -0.00057 0.00198 -0.00041
Zn10 -0.00085 0.00075 -0.00013
Zn11 -0.00079 0.00088 0.00083
Zn12 0.00236 -0.00006 -0.00031
Ga1 -0.00092 -0.00144 -0.00005
Ga2 0.00768 -0.00308 0.00200
Ga3 0.00350 0.00315 0.00058
Ga4 0.01430 0.00672 -0.01238
Ga5 0.00048 0.00321 -0.00116
Ga6 -0.00116 0.00046 0.00169
Ga7 0.00484 0.00113 -0.00885
Ga8 -0.01677 -0.07031 0.00140
Ga9 0.00087 0.00173 0.01094
Ga10 -0.00821 0.01590 0.00151
Ga11 0.00002 -0.00029 -0.00068
Ga12 -0.00144 0.00184 -0.00231
Ga13 0.00009 -0.00096 0.00034
Ga14 -0.00031 0.00004 0.00047
Ga15 0.00185 0.00154 0.00211
Ga16 -0.00106 0.00107 -0.00004
Ga17 0.00048 -0.00097 -0.00046
Ga18 0.00058 -0.00084 -0.00167
Ga19 0.00177 -0.00070 -0.00018
Ga20 0.00084 0.00111 0.00053
Ga21 0.00145 -0.00034 0.00107
Ga22 -0.00127 -0.00198 -0.00195
Ga23 0.00147 -0.00161 -0.00064
Ga24 0.00013 0.00395 -0.00005
Ga25 -0.00339 -0.00101 -0.00298
Ga26 0.00063 0.00046 0.00062
Ga27 -0.00154 -0.00009 -0.00192
Ga28 -0.00133 -0.00207 -0.00062
Ga29 0.00042 0.00034 -0.00026
Ga30 0.00108 0.00156 0.00120
Ga31 -0.00065 0.00030 -0.00086
Ga32 0.00039 0.00121 0.00096

Ga8 moved by -0.00065 -0.01499 0.00013
Co1 0.00228 -0.00121 0.00135
Co2 0.00279 0.00020 -0.00256
Co3 0.00008 0.00070 0.00204
Co4 -0.00047 -0.00217 0.00008
Zn1 -0.00174 0.00083 -0.00148
Zn2 0.00579 0.00385 0.00603
Zn3 -0.00135 0.00065 -0.00003
Zn4 -0.00207 0.00073 0.00143
Zn5 -0.00005 0.00139 0.00226
Zn6 0.00264 -0.00301 -0.01050
Zn7 0.00052 -0.00162 0.00064
Zn8 -0.01558 -0.03194 -0.00379
Zn9 -0.00153 -0.00214 0.00301
Zn10 -0.00047 0.00226 0.00116
Zn11 -0.00129 0.00070 0.00083
Zn12 0.00213 -0.00008 -0.00096
Ga1 0.00208 -0.00098 -0.00160
Ga2 -0.00215 0.00199 -0.00046
Ga3 -0.00211 -0.00114 -0.00047
Ga4 -0.01343 -0.00661 0.01100
Ga5 -0.00177 -0.00111 -0.00079
Ga6 0.00031 -0.00323 -0.00342
Ga7 -0.00238 -0.00343 0.00845
Ga8 0.01671 0.07154 -0.00172
Ga9 -0.00460 -0.00036 -0.01032
Ga10 0.00798 -0.01818 -0.00217
Ga11 0.00048 0.00029 -0.00070
Ga12 -0.00152 0.00129 -0.00126
Ga13 0.00001 -0.00116 0.00013
Ga14 0.00003 -0.00015 0.00038
Ga15 0.00066 0.00133 0.00205
Ga16 -0.00117 0.00132 0.00002
Ga17 0.00010 -0.00034 -0.00068
Ga18 0.00135 -0.00096 -0.00175
Ga19 0.00116 -0.00080 0.00125
Ga20 -0.00107 0.00080 -0.00135
Ga21 -0.00141 -0.00131 0.00005
Ga22 0.00075 -0.00210 -0.00093
Ga23 0.00121 -0.00042 0.00070
Ga24 0.00232 0.00049 0.00128
Ga25 0.00526 -0.00481 0.00060
Ga26 0.00054 0.00008 0.00016
Ga27 -0.00133 -0.00005 -0.00165
Ga28 -0.00041 -0.00192 -0.00015
Ga29 -0.00005 0.00005 0.00086
Ga30 0.00141 0.00066 0.00163
Ga31 -0.00070 -0.00063 0.00008
Ga32 0.00005 0.00074 0.00128

Ga8 moved by 0.00145 0.00513 0.01402
Co1 0.00005 -0.00066 0.00268
Co2 0.00341 0.00014 -0.00154
Co3 0.00038 0.00150 0.00192
Co4 -0.00031 -0.00142 -0.00145
Zn1 -0.00139 0.00052 -0.00104
Zn2 0.01559 -0.00715 0.00887
Zn3 -0.00083 0.00119 0.00059
Zn4 -0.00236 0.00062 0.00096
Zn5 0.00039 0.00108 0.00379
Zn6 -0.00517 0.01073 0.01829
Zn7 0.00024 -0.00139 0.00061
Zn8 0.00341 0.01683 -0.00345
Zn9 -0.00139 -0.00053 0.00203
Zn10 -0.00049 0.00111 0.00068
Zn11 -0.00068 0.00037 0.00068
Zn12 0.00308 0.00032 -0.00008
Ga1 0.00203 -0.00031 -0.00165
Ga2 0.00794 -0.00122 0.00202
Ga3 0.00123 0.00112 0.00075
Ga4 -0.01320 -0.00911 0.00396
Ga5 -0.00073 0.00172 -0.00050
Ga6 -0.00148 0.00097 0.00123
Ga7 -0.00525 -0.00680 0.00797
Ga8 -0.01894 -0.02438 -0.08099
Ga9 0.01331 0.01126 0.03443
Ga10 -0.00203 0.00171 -0.00108
Ga11 -0.00013 -0.00007 0.00073
Ga12 -0.00207 0.00124 -0.00178
Ga13 0.00091 -0.00096 -0.00002
Ga14 -0.00021 0.00040 0.00071
Ga15 0.00157 0.00174 0.00370
Ga16 -0.00072 0.00082 -0.00051
Ga17 0.00090 -0.00125 -0.00067
Ga18 0.00084 -0.00122 -0.00158
Ga19 0.00150 -0.00083 0.00035
Ga20 0.00052 0.00057 0.00147
Ga21 0.00218 0.00019 0.00052
Ga22 -0.00018 -0.00176 -0.00171
Ga23 0.00116 -0.00107 -0.00003
Ga24 0.00074 0.00272 0.00033
Ga25 -0.00223 0.00003 -0.00294
Ga26 0.00062 0.00064 0.00081
Ga27 -0.00151 -0.00008 -0.00174
Ga28 -0.00138 -0.00190 -0.00005
Ga29 -0.00048 0.00077 0.00022
Ga30 0.00138 0.00127 0.00181
Ga31 -0.00057 -0.00057 -0.00019
Ga32 0.00035 0.00111 0.00087

Ga8 moved by -0.00145 -0.00513 -0.01402
Co1 -0.00079 -0.00038 -0.00133
Co2 0.00179 -0.00064 -0.00148
Co3 -0.00015 0.00102 0.00110
Co4 0.00026 -0.00062 0.00002
Zn1 -0.00133 0.00128 -0.00130
Zn2 -0.01886 0.00424 -0.00617
Zn3 -0.00100 0.00110 -0.00018
Zn4 -0.00160 0.00101 0.00138
Zn5 -0.00004 0.00156 -0.00166
Zn6 0.00324 -0.01207 -0.01603
Zn7 0.00093 -0.00146 0.00071
Zn8 -0.00743 -0.01077 0.00150
Zn9 -0.00073 0.00043 0.00052
Zn10 -0.00082 0.00191 0.00035
Zn11 -0.00141 0.00120 0.00098
Zn12 0.00139 -0.00046 -0.00117
Ga1 -0.00085 -0.00209 -0.00002
Ga2 -0.00232 0.00013 -0.00052
Ga3 0.00013 0.00081 -0.00065
Ga4 0.01385 0.00936 -0.00485
Ga5 -0.00054 0.00034 -0.00143
Ga6 0.00061 -0.00370 -0.00298
Ga7 0.00757 0.00421 -0.00839
Ga8 0.01713 0.02429 0.07850
Ga9 -0.01598 -0.00908 -0.03172
Ga10 0.00239 -0.00486 0.00040
Ga11 0.00062 0.00004 -0.00207
Ga12 -0.00088 0.00189 -0.00178
Ga13 -0.00080 -0.00115 0.00049
Ga14 -0.00006 -0.00052 0.00014
Ga15 0.00090 0.00114 0.00050
Ga16 -0.00153 0.00157 0.00046
Ga17 -0.00032 -0.00006 -0.00049
Ga18 0.00111 -0.00056 -0.00184
Ga19 0.00144 -0.00067 0.00074
Ga20 -0.00075 0.00135 -0.00230
Ga21 -0.00217 -0.00184 0.00063
Ga22 -0.00035 -0.00229 -0.00117
Ga23 0.00153 -0.00095 0.00010
Ga24 0.00170 0.00170 0.00089
Ga25 0.00402 -0.00580 0.00055
Ga26 0.00056 -0.00009 -0.00005
Ga27 -0.00133 -0.00007 -0.00180
Ga28 -0.00038 -0.00210 -0.00071
Ga29 0.00084 -0.00038 0.00036
Ga30 0.00111 0.00093 0.00101
Ga31 -0.00077 0.00023 -0.00059
Ga32 0.00008 0.00085 0.00136

Ga9 moved by 0.01500 0.00000 0.00004
Co1 0.03202 -0.01079 0.01327
Co2 0.00297 -0.00022 -0.00229
Co3 0.00009 0.00114 0.00182
Co4 -0.00003 -0.00133 -0.00143
Zn1 -0.00118 0.00091 -0.00099
Zn2 -0.00272 -0.00124 0.00173
Zn3 0.01239 0.01077 -0.00071
Zn4 -0.00197 0.00085 0.00119
Zn5 -0.00015 0.00065 0.00087
Zn6 -0.00114 -0.00038 0.00186
Zn7 0.00025 -0.00148 0.00049
Zn8 -0.00115 0.00358 -0.00060
Zn9 -0.00107 -0.00055 0.00077
Zn10 -0.00078 0.00117 0.00048
Zn11 -0.00039 0.00105 0.00076
Zn12 0.00219 -0.00046 -0.00094
Ga1 0.00064 -0.00118 -0.00078
Ga2 0.01359 -0.01305 -0.01801
Ga3 0.00159 0.00128 -0.00066
Ga4 0.00046 0.00027 -0.00169
Ga5 -0.00038 0.00136 -0.00082
Ga6 0.01042 -0.03271 0.00010
Ga7 0.00963 0.00299 -0.00166
Ga8 0.00382 0.00244 0.01377
Ga9 -0.09980 0.04134 -0.00946
Ga10 0.00082 -0.00271 0.00139
Ga11 -0.00615 -0.00086 -0.00052
Ga12 -0.00143 0.00168 -0.00163
Ga13 0.00125 -0.00100 0.00050
Ga14 -0.00037 -0.00067 -0.00002
Ga15 0.01764 0.00097 -0.00622
Ga16 0.00025 0.00333 0.00917
Ga17 0.00060 -0.00054 -0.00046
Ga18 0.00108 -0.00123 -0.00135
Ga19 0.00153 -0.00078 0.00020
Ga20 0.00005 0.00151 -0.00015
Ga21 0.00007 -0.00086 0.00113
Ga22 0.00159 -0.00428 -0.00276
Ga23 0.00155 -0.00039 0.00005
Ga24 0.00118 0.00229 0.00049
Ga25 0.00066 -0.00251 -0.00128
Ga26 0.00034 0.00071 0.00146
Ga27 -0.00068 -0.00057 -0.00237
Ga28 -0.00082 -0.00193 -0.00014
Ga29 0.00032 -0.00180 0.00295
Ga30 0.00167 0.00155 0.00203
Ga31 -0.00051 0.00016 -0.00037
Ga32 0.00005 0.00152 0.00081

Ga9 moved by -0.01500 0.00000 -0.00004
Co1 -0.03092 0.00864 -0.01099
Co2 0.00220 -0.00027 -0.00072
Co3 0.00014 0.00136 0.00118
Co4 -0.00002 -0.00069 0.00006
Zn1 -0.00153 0.00089 -0.00136
Zn2 -0.00014 -0.00186 0.00099
Zn3 -0.01365 -0.00803 0.00105
Zn4 -0.00199 0.00078 0.00117
Zn5 0.00051 0.00201 0.00127
Zn6 -0.00121 -0.00021 0.00137
Zn7 0.00093 -0.00135 0.00084
Zn8 -0.00280 0.00265 -0.00154
Zn9 -0.00104 0.00045 0.00176
Zn10 -0.00053 0.00186 0.00056
Zn11 -0.00169 0.00052 0.00090
Zn12 0.00228 0.00033 -0.00033
Ga1 0.00053 -0.00124 -0.00088
Ga2 -0.00761 0.01156 0.01894
Ga3 -0.00021 0.00067 0.00076
Ga4 0.00008 -0.00011 0.00066
Ga5 -0.00090 0.00070 -0.00109
Ga6 -0.01124 0.03061 -0.00190
Ga7 -0.00735 -0.00569 0.00103
Ga8 -0.00474 -0.00297 -0.01487
Ga9 0.09409 -0.03916 0.00937
Ga10 -0.00045 -0.00040 -0.00202
Ga11 0.00667 0.00101 -0.00098
Ga12 -0.00153 0.00144 -0.00194
Ga13 -0.00116 -0.00111 -0.00004
Ga14 0.00009 0.00056 0.00086
Ga15 -0.01579 0.00196 0.01096
Ga16 -0.00250 -0.00095 -0.00911
Ga17 -0.00003 -0.00078 -0.00068
Ga18 0.00085 -0.00056 -0.00207
Ga19 0.00140 -0.00071 0.00090
Ga20 -0.00029 0.00040 -0.00067
Ga21 -0.00004 -0.00076 0.00001
Ga22 -0.00210 0.00024 -0.00012
Ga23 0.00112 -0.00162 0.00001
Ga24 0.00126 0.00211 0.00073
Ga25 0.00114 -0.00327 -0.00111
Ga26 0.00083 -0.00015 -0.00068
Ga27 -0.00219 0.00042 -0.00119
Ga28 -0.00091 -0.00205 -0.00063
Ga29 0.00007 0.00216 -0.00232
Ga30 0.00082 0.00068 0.00080
Ga31 -0.00084 -0.00050 -0.00041
Ga32 0.00040 0.00044 0.00145

Ga9 moved by 0.00065 0.01499 -0.00013
Co1 -0.01724 0.00769 -0.00390
Co2 0.00207 -0.00054 -0.00194
Co3 0.00024 0.00164 0.00058
Co4 0.00040 -0.00026 -0.00005
Zn1 -0.00131 0.00098 -0.00151
Zn2 -0.00142 -0.00130 0.00050
Zn3 0.00681 0.00378 -0.00015
Zn4 -0.00189 0.00081 0.00129
Zn5 0.00004 0.00139 0.00129
Zn6 -0.00140 -0.00020 0.00129
Zn7 0.00088 -0.00112 0.00052
Zn8 -0.00158 0.00395 -0.00099
Zn9 -0.00059 0.00075 0.00133
Zn10 -0.00064 0.00136 0.00030
Zn11 -0.00082 0.00189 0.00067
Zn12 0.00177 -0.00016 -0.00071
Ga1 0.00080 -0.00059 -0.00079
Ga2 -0.00531 0.00053 0.00959
Ga3 0.00098 0.00175 -0.00138
Ga4 0.00015 -0.00037 -0.00054
Ga5 -0.00064 0.00071 -0.00115
Ga6 -0.02689 0.04566 -0.00166
Ga7 0.00720 0.00701 0.00187
Ga8 0.00189 0.00088 0.01012
Ga9 0.03492 -0.09895 0.00876
Ga10 -0.00193 -0.00143 -0.00172
Ga11 0.00162 0.02678 -0.02166
Ga12 -0.00179 0.00190 -0.00185
Ga13 -0.00037 -0.00137 0.00125
Ga14 -0.00004 0.00043 0.00082
Ga15 -0.00154 -0.00465 0.00386
Ga16 -0.00119 -0.00139 0.00020
Ga17 0.00046 -0.00036 -0.00059
Ga18 0.00097 -0.00100 -0.00201
Ga19 0.00150 -0.00118 0.00143
Ga20 0.00042 0.00092 -0.00060
Ga21 0.00030 -0.00094 0.00063
Ga22 -0.00117 0.00263 -0.00173
Ga23 0.00240 0.00134 0.00040
Ga24 0.00129 0.00249 0.00030
Ga25 0.00048 -0.00262 -0.00113
Ga26 0.00127 0.00005 -0.00100
Ga27 -0.00127 -0.00029 -0.00200
Ga28 -0.00112 -0.00244 0.00007
Ga29 -0.00011 0.00171 -0.00084
Ga30 0.00118 0.00112 0.00160
Ga31 -0.00014 0.00028 0.00000
Ga32 0.00037 0.00074 0.00126

Ga9 moved by -0.00065 -0.01499 0.00013
Co1 0.01680 -0.00867 0.00529
Co2 0.00311 0.00006 -0.00108
Co3 -0.00006 0.00096 0.00244
Co4 -0.00046 -0.00175 -0.00130
Zn1 -0.00141 0.00083 -0.00084
Zn2 -0.00144 -0.00181 0.00225
Zn3 -0.00849 -0.00150 0.00055
Zn4 -0.00207 0.00082 0.00107
Zn5 0.00033 0.00126 0.00086
Zn6 -0.00095 -0.00039 0.00195
Zn7 0.00031 -0.00173 0.00079
Zn8 -0.00239 0.00230 -0.00117
Zn9 -0.00152 -0.00093 0.00118
Zn10 -0.00067 0.00165 0.00074
Zn11 -0.00125 -0.00033 0.00099
Zn12 0.00270 0.00004 -0.00055
Ga1 0.00037 -0.00183 -0.00087
Ga2 0.01097 -0.00146 -0.00808
Ga3 0.00037 0.00020 0.00146
Ga4 0.00039 0.00053 -0.00048
Ga5 -0.00063 0.00136 -0.00079
Ga6 0.02430 -0.04601 -0.00019
Ga7 -0.00497 -0.00952 -0.00254
Ga8 -0.00289 -0.00124 -0.01110
Ga9 -0.03712 0.09912 -0.00897
Ga10 0.00234 -0.00169 0.00113
Ga11 -0.00112 -0.02793 0.02141
Ga12 -0.00116 0.00122 -0.00172
Ga13 0.00047 -0.00076 -0.00080
Ga14 -0.00025 -0.00054 0.00003
Ga15 0.00416 0.00759 0.00022
Ga16 -0.00109 0.00377 -0.00030
Ga17 0.00011 -0.00094 -0.00055
Ga18 0.00096 -0.00077 -0.00141
Ga19 0.00143 -0.00033 -0.00032
Ga20 -0.00065 0.00099 -0.00022
Ga21 -0.00029 -0.00072 0.00050
Ga22 0.00065 -0.00674 -0.00117
Ga23 0.00027 -0.00334 -0.00033
Ga24 0.00115 0.00192 0.00093
Ga25 0.00133 -0.00319 -0.00127
Ga26 -0.00007 0.00051 0.00178
Ga27 -0.00159 0.00015 -0.00156
Ga28 -0.00062 -0.00156 -0.00085
Ga29 0.00047 -0.00132 0.00144
Ga30 0.00128 0.00112 0.00124
Ga31 -0.00121 -0.00061 -0.00079
Ga32 0.00008 0.00122 0.00100

Ga9 moved by 0.00145 0.00513 0.01402
Co1 0.00704 -0.00151 0.00446
Co2 0.00225 -0.00078 -0.00163
Co3 0.00032 0.00369 0.00172
Co4 0.00093 -0.00159 -0.00149
Zn1 -0.00119 0.00110 -0.00087
Zn2 -0.00181 -0.00162 0.00030
Zn3 0.00315 0.00261 -0.00169
Zn4 -0.00204 0.00080 0.00128
Zn5 0.00005 0.00112 0.00198
Zn6 -0.00189 -0.00108 0.00026
Zn7 0.00090 -0.00147 0.00026
Zn8 -0.00150 0.00282 -0.00163
Zn9 -0.00048 0.00037 0.00129
Zn10 -0.00107 0.00156 0.00030
Zn11 -0.00105 0.00114 0.00075
Zn12 0.00174 -0.00045 -0.00093
Ga1 0.00076 -0.00085 -0.00108
Ga2 -0.01447 0.00737 0.00931
Ga3 0.00079 0.00085 0.00057
Ga4 -0.00100 -0.00180 0.00309
Ga5 -0.00027 0.00114 -0.00122
Ga6 -0.00700 0.00930 -0.00481
Ga7 0.00608 0.00319 -0.00296
Ga8 0.01302 0.00965 0.03155
Ga9 -0.00588 -0.02107 -0.06126
Ga10 0.00172 -0.00354 0.00123
Ga11 -0.00193 -0.01217 0.00346
Ga12 -0.00161 0.00175 -0.00158
Ga13 0.00037 -0.00155 0.00018
Ga14 -0.00011 0.00002 0.00047
Ga15 -0.00478 0.00121 0.00756
Ga16 0.00370 0.00440 0.01102
Ga17 0.00047 -0.00041 -0.00093
Ga18 0.00099 -0.00082 -0.00174
Ga19 0.00153 -0.00028 0.00084
Ga20 0.00043 0.00076 -0.00080
Ga21 0.00118 -0.00017 0.00130
Ga22 -0.00095 -0.00172 -0.00218
Ga23 0.00159 -0.00122 -0.00025
Ga24 0.00117 0.00223 0.00035
Ga25 0.00021 -0.00197 -0.00067
Ga26 0.00123 -0.00035 0.00016
Ga27 -0.00229 0.00046 -0.00023
Ga28 -0.00128 -0.00171 -0.00045
Ga29 0.00018 -0.00020 0.00192
Ga30 0.00127 0.00038 0.00179
Ga31 -0.00058 -0.00011 -0.00024
Ga32 0.00014 0.00053 0.00129

Ga9 moved by -0.00145 -0.00513 -0.01402
Co1 -0.00778 0.00038 -0.00328
Co2 0.00293 0.00029 -0.00139
Co3 -0.00009 -0.00115 0.00129
Co4 -0.00098 -0.00040 0.00019
Zn1 -0.00153 0.00070 -0.00147
Zn2 -0.00104 -0.00151 0.00244
Zn3 -0.00503 -0.00037 0.00204
Zn4 -0.00192 0.00083 0.00107
Zn5 0.00031 0.00153 0.00016
Zn6 -0.00048 0.00051 0.00298
Zn7 0.00029 -0.00138 0.00105
Zn8 -0.00246 0.00342 -0.00051
Zn9 -0.00164 -0.00048 0.00124
Zn10 -0.00025 0.00146 0.00073
Zn11 -0.00105 0.00043 0.00091
Zn12 0.00271 0.00031 -0.00035
Ga1 0.00042 -0.00156 -0.00058
Ga2 0.02069 -0.00867 -0.00799
Ga3 0.00056 0.00110 -0.00046
Ga4 0.00155 0.00197 -0.00417
Ga5 -0.00101 0.00092 -0.00071
Ga6 0.00623 -0.01227 0.00289
Ga7 -0.00357 -0.00557 0.00238
Ga8 -0.01506 -0.01084 -0.03467
Ga9 0.00260 0.02388 0.06436
Ga10 -0.00132 0.00042 -0.00182
Ga11 0.00240 0.01215 -0.00501
Ga12 -0.00135 0.00138 -0.00199
Ga13 -0.00029 -0.00058 0.00029
Ga14 -0.00015 -0.00013 0.00038
Ga15 0.00707 0.00162 -0.00342
Ga16 -0.00569 -0.00191 -0.01057
Ga17 0.00010 -0.00090 -0.00022
Ga18 0.00096 -0.00096 -0.00169
Ga19 0.00142 -0.00122 0.00025
Ga20 -0.00065 0.00115 -0.00003
Ga21 -0.00117 -0.00145 -0.00016
Ga22 0.00042 -0.00232 -0.00070
Ga23 0.00110 -0.00079 0.00031
Ga24 0.00127 0.00219 0.00086
Ga25 0.00160 -0.00385 -0.00173
Ga26 -0.00005 0.00090 0.00061
Ga27 -0.00055 -0.00060 -0.00329
Ga28 -0.00046 -0.00228 -0.00032
Ga29 0.00018 0.00060 -0.00132
Ga30 0.00122 0.00184 0.00103
Ga31 -0.00077 -0.00022 -0.00055
Ga32 0.00030 0.00142 0.00095

Ga10 moved by 0.01500 0.00000 0.00004
Co1 -0.00008 -0.00117 0.00075
Co2 0.00271 0.00040 -0.00137
Co3 0.00084 0.00159 0.00100
Co4 0.00026 -0.00104 -0.00100
Zn1 -0.00286 -0.00187 0.00359
Zn2 -0.00061 0.01329 0.01102
Zn3 0.00149 0.00113 -0.00674
Zn4 -0.00354 -0.00008 0.00220
Zn5 0.00022 0.00161 0.00113
Zn6 -0.00097 0.00026 0.00200
Zn7 -0.00009 -0.00170 0.00051
Zn8 -0.00158 0.00378 -0.00105
Zn9 -0.00084 0.00018 0.00107
Zn10 -0.00002 0.00202 0.00046
Zn11 -0.00125 0.00031 0.00040
Zn12 0.00205 0.00032 -0.00074
Ga1 0.00124 -0.00017 -0.00057
Ga2 0.00254 0.00214 -0.00006
Ga3 0.04274 -0.00989 -0.00043
Ga4 0.00376 0.00081 0.00041
Ga5 0.01887 0.01718 -0.02299
Ga6 0.00443 0.00210 0.02042
Ga7 0.00153 -0.00083 -0.00017
Ga8 0.00363 -0.00862 -0.00023
Ga9 -0.00125 -0.00139 0.00264
Ga10 -0.08245 -0.01839 -0.00727
Ga11 0.00028 -0.00042 0.00010
Ga12 -0.00136 0.00154 -0.00162
Ga13 0.00009 -0.00127 -0.00036
Ga14 -0.00024 -0.00024 0.00003
Ga15 0.00226 0.00193 0.00172
Ga16 -0.00140 0.00108 -0.00030
Ga17 0.00061 -0.00023 -0.00207
Ga18 0.00145 -0.00037 -0.00175
Ga19 0.00265 0.00423 0.00247
Ga20 0.00022 0.00068 -0.00082
Ga21 -0.00012 -0.00112 0.00088
Ga22 -0.00063 -0.00173 -0.00120
Ga23 0.00286 -0.00129 -0.00047
Ga24 0.00160 -0.00149 -0.00073
Ga25 0.00117 -0.00369 -0.00124
Ga26 0.00111 0.00034 -0.00070
Ga27 -0.00158 -0.00060 -0.00235
Ga28 -0.00080 -0.00214 0.00028
Ga29 0.00027 0.00027 0.00005
Ga30 0.00110 0.00172 0.00159
Ga31 -0.00030 -0.00046 -0.00016
Ga32 0.00001 0.00125 0.00165

Ga10 moved by -0.01500 0.00000 -0.00004
Co1 -0.00067 0.00013 0.00056
Co2 0.00247 -0.00087 -0.00166
Co3 -0.00064 0.00098 0.00205
Co4 -0.00032 -0.00098 -0.00035
Zn1 0.00017 0.00371 -0.00601
Zn2 -0.00206 -0.01657 -0.00839
Zn3 -0.00348 0.00109 0.00748
Zn4 -0.00041 0.00170 0.00016
Zn5 0.00014 0.00105 0.00097
Zn6 -0.00139 -0.00086 0.00124
Zn7 0.00131 -0.00114 0.00079
Zn8 -0.00237 0.00247 -0.00108
Zn9 -0.00128 -0.00028 0.00146
Zn10 -0.00131 0.00100 0.00058
Zn11 -0.00085 0.00126 0.00127
Zn12 0.00243 -0.00045 -0.00052
Ga1 -0.00007 -0.00223 -0.00112
Ga2 0.00307 -0.00326 0.00164
Ga3 -0.04386 0.01266 0.00036
Ga4 -0.00324 -0.00066 -0.00148
Ga5 -0.01948 -0.01436 0.02016
Ga6 -0.00538 -0.00478 -0.02181
Ga7 0.00107 -0.00150 -0.00043
Ga8 -0.00463 0.00792 -0.00070
Ga9 -0.00252 0.00291 -0.00206
Ga10 0.08481 0.01392 0.00713
Ga11 0.00020 0.00041 -0.00147
Ga12 -0.00160 0.00158 -0.00196
Ga13 0.00002 -0.00086 0.00082
Ga14 -0.00004 0.00013 0.00080
Ga15 0.00026 0.00094 0.00243
Ga16 -0.00083 0.00131 0.00027
Ga17 -0.00004 -0.00107 0.00095
Ga18 0.00049 -0.00141 -0.00168
Ga19 0.00026 -0.00573 -0.00134
Ga20 -0.00047 0.00123 0.00000
Ga21 0.00012 -0.00054 0.00024
Ga22 0.00010 -0.00233 -0.00168
Ga23 -0.00019 -0.00066 0.00059
Ga24 0.00081 0.00594 0.00198
Ga25 0.00064 -0.00209 -0.00115
Ga26 0.00008 0.00020 0.00144
Ga27 -0.00127 0.00046 -0.00121
Ga28 -0.00093 -0.00186 -0.00105
Ga29 0.00009 0.00011 0.00054
Ga30 0.00138 0.00051 0.00124
Ga31 -0.00105 0.00013 -0.00062
Ga32 0.00043 0.00071 0.00061

Ga10 moved by 0.00065 0.01499 -0.00013
Co1 0.00054 0.00107 -0.00017
Co2 0.00221 0.00015 -0.00056
Co3 0.00188 0.00421 0.00517
Co4 0.00043 -0.00117 -0.00065
Zn1 -0.00290 0.00412 -0.00831
Zn2 0.01508 0.02657 0.02371
Zn3 -0.00070 0.00056 -0.00012
Zn4 -0.00279 0.00076 0.00142
Zn5 0.00022 0.00153 0.00157
Zn6 -0.00086 -0.00107 0.00123
Zn7 -0.00021 -0.00179 0.00104
Zn8 -0.00200 0.00255 -0.00166
Zn9 -0.00107 -0.00025 0.00171
Zn10 0.00002 0.00229 0.00028
Zn11 -0.00060 0.00088 0.00121
Zn12 0.00218 -0.00023 -0.00058
Ga1 0.00087 -0.00150 -0.00003
Ga2 0.00272 0.00099 -0.00066
Ga3 -0.00948 -0.00188 0.00175
Ga4 0.00113 -0.00043 0.00097
Ga5 0.01851 0.01097 -0.01743
Ga6 0.00414 -0.00075 0.01103
Ga7 0.00124 -0.00052 -0.00039
Ga8 -0.01090 0.01643 -0.00222
Ga9 -0.00301 0.00085 -0.00169
Ga10 -0.01973 -0.07149 -0.01297
Ga11 0.00023 0.00035 -0.00078
Ga12 -0.00116 0.00157 -0.00179
Ga13 0.00019 -0.00104 0.00036
Ga14 -0.00024 -0.00003 0.00013
Ga15 0.00120 0.00143 0.00151
Ga16 -0.00147 0.00109 0.00016
Ga17 0.00066 -0.00090 -0.00305
Ga18 0.00122 -0.00055 -0.00180
Ga19 0.00097 0.00255 0.00248
Ga20 0.00013 0.00064 -0.00060
Ga21 0.00007 -0.00155 0.00019
Ga22 -0.00052 -0.00199 -0.00160
Ga23 -0.00043 -0.00049 -0.00002
Ga24 0.00241 0.00461 0.00253
Ga25 -0.00023 0.00074 -0.00185
Ga26 0.00147 0.00046 0.00030
Ga27 -0.00113 0.00028 -0.00180
Ga28 -0.00083 -0.00202 -0.00024
Ga29 -0.00001 0.00014 0.00015
Ga30 0.00107 0.00133 0.00126
Ga31 -0.00052 -0.00036 -0.00041
Ga32 0.00004 0.00086 0.00122

Ga10 moved by -0.00065 -0.01499 0.00013
Co1 -0.00127 -0.00214 0.00151
Co2 0.00297 -0.00065 -0.00244
Co3 -0.00161 -0.00169 -0.00211
Co4 -0.00048 -0.00083 -0.00071
Zn1 0.00011 -0.00227 0.00575
Zn2 -0.01872 -0.03100 -0.02218
Zn3 -0.00109 0.00173 0.00048
Zn4 -0.00116 0.00088 0.00093
Zn5 0.00014 0.00113 0.00054
Zn6 -0.00149 0.00046 0.00201
Zn7 0.00140 -0.00103 0.00027
Zn8 -0.00195 0.00367 -0.00049
Zn9 -0.00106 0.00011 0.00082
Zn10 -0.00134 0.00077 0.00074
Zn11 -0.00150 0.00072 0.00047
Zn12 0.00230 0.00009 -0.00069
Ga1 0.00031 -0.00092 -0.00163
Ga2 0.00285 -0.00204 0.00223
Ga3 0.01091 0.00364 -0.00163
Ga4 -0.00060 0.00063 -0.00200
Ga5 -0.01926 -0.00887 0.01502
Ga6 -0.00504 -0.00223 -0.01288
Ga7 0.00135 -0.00184 -0.00020
Ga8 0.01048 -0.01781 0.00126
Ga9 -0.00074 0.00070 0.00225
Ga10 0.01970 0.07061 0.01423
Ga11 0.00026 -0.00035 -0.00060
Ga12 -0.00180 0.00155 -0.00178
Ga13 -0.00009 -0.00106 0.00010
Ga14 -0.00004 -0.00008 0.00073
Ga15 0.00130 0.00143 0.00265
Ga16 -0.00076 0.00130 -0.00017
Ga17 -0.00009 -0.00042 0.00191
Ga18 0.00073 -0.00123 -0.00163
Ga19 0.00201 -0.00382 -0.00131
Ga20 -0.00038 0.00128 -0.00022
Ga21 -0.00006 -0.00011 0.00093
Ga22 -0.00001 -0.00207 -0.00127
Ga23 0.00314 -0.00152 0.00008
Ga24 0.00008 -0.00022 -0.00127
Ga25 0.00206 -0.00645 -0.00055
Ga26 -0.00028 0.00007 0.00045
Ga27 -0.00173 -0.00042 -0.00176
Ga28 -0.00090 -0.00198 -0.00053
Ga29 0.00037 0.00024 0.00045
Ga30 0.00142 0.00090 0.00157
Ga31 -0.00083 0.00003 -0.00038
Ga32 0.00039 0.00111 0.00103

Ga10 moved by 0.00145 0.00513 0.01402
Co1 -0.00067 -0.00080 0.00115
Co2 0.00189 0.00030 -0.00244
Co3 0.00127 0.00354 0.00464
Co4 -0.00014 -0.00094 -0.00127
Zn1 0.00151 -0.00285 0.00321
Zn2 0.01238 0.02829 0.01940
Zn3 -0.00745 -0.00008 0.00610
Zn4 -0.00115 0.00164 0.00040
Zn5 0.00043 0.00180 0.00212
Zn6 -0.00084 -0.00027 0.00136
Zn7 0.00089 -0.00070 0.00039
Zn8 -0.00235 0.00306 -0.00096
Zn9 -0.00100 -0.00083 0.00171
Zn10 -0.00051 0.00172 0.00035
Zn11 -0.00091 0.00086 0.00134
Zn12 0.00213 -0.00022 -0.00079
Ga1 0.00137 -0.00085 0.00104
Ga2 0.00202 0.00031 0.00055
Ga3 0.00266 -0.00083 -0.00255
Ga4 0.00123 0.00073 -0.00019
Ga5 -0.01260 -0.00700 0.00273
Ga6 0.02143 0.00933 0.04498
Ga7 0.00118 -0.00156 0.00017
Ga8 -0.00558 0.00673 -0.00224
Ga9 -0.00061 -0.00079 0.00166
Ga10 -0.02033 -0.03995 -0.08803
Ga11 0.00075 -0.00041 -0.00058
Ga12 -0.00207 0.00187 -0.00127
Ga13 -0.00010 -0.00144 0.00108
Ga14 -0.00034 0.00050 -0.00011
Ga15 0.00158 0.00138 0.00338
Ga16 -0.00093 0.00089 -0.00032
Ga17 0.00026 -0.00036 0.00250
Ga18 0.00044 -0.00087 -0.00179
Ga19 0.00231 0.00111 0.00115
Ga20 0.00021 0.00092 -0.00029
Ga21 -0.00007 -0.00160 0.00051
Ga22 -0.00010 -0.00152 -0.00126
Ga23 -0.00028 -0.00054 0.00098
Ga24 0.00147 0.00097 -0.00004
Ga25 0.00069 -0.00225 -0.00121
Ga26 0.00052 0.00086 0.00201
Ga27 -0.00147 -0.00049 -0.00155
Ga28 -0.00062 -0.00160 -0.00042
Ga29 -0.00007 0.00019 0.00019
Ga30 0.00142 0.00059 0.00147
Ga31 -0.00043 -0.00026 -0.00021
Ga32 0.00057 0.00141 0.00092

Ga10 moved by -0.00145 -0.00513 -0.01402
Co1 -0.00007 -0.00025 0.00018
Co2 0.00328 -0.00078 -0.00063
Co3 -0.00103 -0.00099 -0.00156
Co4 0.00010 -0.00106 -0.00008
Zn1 -0.00435 0.00482 -0.00566
Zn2 -0.01588 -0.03291 -0.01728
Zn3 0.00535 0.00227 -0.00553
Zn4 -0.00278 0.00000 0.00195
Zn5 -0.00005 0.00085 0.00000
Zn6 -0.00151 -0.00033 0.00189
Zn7 0.00028 -0.00214 0.00092
Zn8 -0.00161 0.00319 -0.00119
Zn9 -0.00112 0.00071 0.00082
Zn10 -0.00081 0.00129 0.00069
Zn11 -0.00120 0.00072 0.00032
Zn12 0.00234 0.00008 -0.00048
Ga1 -0.00018 -0.00155 -0.00269
Ga2 0.00359 -0.00134 0.00102
Ga3 -0.00099 0.00273 0.00273
Ga4 -0.00069 -0.00056 -0.00082
Ga5 0.01135 0.00912 -0.00444
Ga6 -0.02076 -0.01156 -0.04399
Ga7 0.00140 -0.00077 -0.00079
Ga8 0.00457 -0.00722 0.00135
Ga9 -0.00312 0.00229 -0.00112
Ga10 0.01994 0.03768 0.08489
Ga11 -0.00026 0.00041 -0.00080
Ga12 -0.00087 0.00125 -0.00231
Ga13 0.00019 -0.00067 -0.00062
Ga14 0.00006 -0.00061 0.00093
Ga15 0.00091 0.00145 0.00080
Ga16 -0.00130 0.00150 0.00028
Ga17 0.00028 -0.00096 -0.00366
Ga18 0.00149 -0.00092 -0.00163
Ga19 0.00063 -0.00253 -0.00009
Ga20 -0.00045 0.00096 -0.00055
Ga21 0.00008 -0.00006 0.00060
Ga22 -0.00044 -0.00254 -0.00160
Ga23 0.00296 -0.00146 -0.00089
Ga24 0.00098 0.00341 0.00125
Ga25 0.00113 -0.00352 -0.00119
Ga26 0.00065 -0.00028 -0.00121
Ga27 -0.00138 0.00036 -0.00198
Ga28 -0.00113 -0.00240 -0.00034
Ga29 0.00043 0.00019 0.00040
Ga30 0.00106 0.00164 0.00136
Ga31 -0.00092 -0.00006 -0.00057
Ga32 -0.00014 0.00054 0.00133

Ga11 moved by 0.01500 0.00000 0.00004
Co1 0.02038 0.00904 -0.00238
Co2 0.00486 0.00207 -0.00524
Co3 0.00138 0.00354 0.00231
Co4 0.00045 -0.00105 -0.00167
Zn1 -0.00132 0.00100 -0.00097
Zn2 -0.00148 -0.00132 0.00142
Zn3 -0.00075 0.00228 -0.00033
Zn4 -0.00174 0.00046 0.00222
Zn5 -0.00007 0.00145 0.00134
Zn6 -0.00076 -0.00033 0.00127
Zn7 0.00046 -0.00124 0.00107
Zn8 -0.00148 0.00319 -0.00189
Zn9 0.00011 0.00715 0.00530
Zn10 -0.00051 0.00161 0.00102
Zn11 -0.00140 0.00147 0.00104
Zn12 0.00231 -0.00031 -0.00093
Ga1 0.00068 -0.00132 -0.00063
Ga2 0.00295 -0.00055 -0.00182
Ga3 0.00101 0.00082 0.00019
Ga4 0.00025 0.00012 -0.00099
Ga5 -0.00073 0.00124 -0.00046
Ga6 0.00021 -0.00116 -0.00124
Ga7 0.01695 -0.00327 0.01030
Ga8 0.00053 -0.00053 -0.00087
Ga9 -0.00827 0.00225 -0.00187
Ga10 0.00022 -0.00157 0.00024
Ga11 -0.07920 -0.00817 0.03672
Ga12 -0.00178 0.00150 -0.00159
Ga13 0.00500 0.00182 -0.02537
Ga14 -0.00026 -0.00043 0.00059
Ga15 0.00528 0.00107 0.00173
Ga16 -0.00056 0.00645 0.00270
Ga17 0.00157 -0.00116 -0.00016
Ga18 0.00092 -0.00060 -0.00103
Ga19 0.00150 -0.00138 0.00001
Ga20 -0.00018 0.00062 -0.00031
Ga21 -0.00021 -0.00094 0.00054
Ga22 0.01933 -0.02109 -0.02440
Ga23 0.00148 -0.00109 -0.00024
Ga24 0.00131 0.00195 0.00037
Ga25 0.00127 -0.00207 -0.00167
Ga26 0.00045 -0.00005 0.00061
Ga27 -0.00108 -0.00119 -0.00232
Ga28 -0.00063 -0.00193 -0.00028
Ga29 0.01016 -0.00143 0.00558
Ga30 0.00200 0.00022 0.00241
Ga31 -0.00050 0.00054 -0.00112
Ga32 -0.00009 0.00231 0.00081

Ga11 moved by -0.01500 0.00000 -0.00004
Co1 -0.01974 -0.00910 0.00311
Co2 0.00033 -0.00258 0.00226
Co3 -0.00114 -0.00102 0.00072
Co4 -0.00050 -0.00099 0.00029
Zn1 -0.00140 0.00079 -0.00139
Zn2 -0.00136 -0.00178 0.00132
Zn3 -0.00108 0.00002 0.00072
Zn4 -0.00221 0.00116 0.00013
Zn5 0.00044 0.00120 0.00080
Zn6 -0.00159 -0.00024 0.00197
Zn7 0.00073 -0.00160 0.00025
Zn8 -0.00249 0.00306 -0.00026
Zn9 -0.00221 -0.00739 -0.00286
Zn10 -0.00081 0.00142 0.00002
Zn11 -0.00069 0.00010 0.00059
Zn12 0.00217 0.00018 -0.00033
Ga1 0.00049 -0.00109 -0.00104
Ga2 0.00266 -0.00053 0.00341
Ga3 0.00035 0.00112 -0.00010
Ga4 0.00031 0.00005 -0.00006
Ga5 -0.00054 0.00082 -0.00146
Ga6 -0.00104 -0.00161 -0.00053
Ga7 -0.01511 0.00104 -0.01161
Ga8 -0.00155 0.00003 -0.00008
Ga9 0.00453 -0.00088 0.00255
Ga10 0.00014 -0.00154 -0.00085
Ga11 0.07771 0.00802 -0.03605
Ga12 -0.00117 0.00162 -0.00199
Ga13 -0.00454 -0.00391 0.02577
Ga14 -0.00003 0.00032 0.00026
Ga15 -0.00275 0.00186 0.00245
Ga16 -0.00169 -0.00399 -0.00272
Ga17 -0.00100 -0.00016 -0.00098
Ga18 0.00101 -0.00118 -0.00240
Ga19 0.00144 -0.00012 0.00109
Ga20 -0.00006 0.00130 -0.00051
Ga21 0.00022 -0.00072 0.00057
Ga22 -0.01924 0.01636 0.02060
Ga23 0.00121 -0.00094 0.00030
Ga24 0.00114 0.00247 0.00087
Ga25 0.00055 -0.00371 -0.00070
Ga26 0.00072 0.00060 0.00016
Ga27 -0.00178 0.00105 -0.00124
Ga28 -0.00110 -0.00205 -0.00048
Ga29 -0.00953 0.00174 -0.00475
Ga30 0.00049 0.00203 0.00041
Ga31 -0.00085 -0.00087 0.00033
Ga32 0.00051 -0.00034 0.00146

Ga11 moved by 0.00065 0.01499 -0.00013
Co1 0.01122 0.00631 -0.00103
Co2 0.00469 0.00101 -0.00368
Co3 0.00103 0.00323 0.00203
Co4 0.00028 -0.00160 -0.00167
Zn1 -0.00131 0.00071 -0.00082
Zn2 -0.00139 -0.00160 0.00122
Zn3 -0.00115 0.00204 0.00023
Zn4 -0.00186 0.00106 0.00090
Zn5 0.00045 0.00148 0.00062
Zn6 -0.00098 -0.00020 0.00147
Zn7 0.00057 -0.00172 0.00099
Zn8 -0.00190 0.00319 -0.00131
Zn9 0.00620 0.00940 0.01016
Zn10 -0.00083 0.00181 0.00078
Zn11 -0.00066 0.00006 0.00058
Zn12 0.00229 -0.00037 -0.00037
Ga1 0.00014 -0.00133 -0.00103
Ga2 0.00258 -0.00027 -0.00075
Ga3 0.00096 0.00139 -0.00019
Ga4 0.00041 0.00014 -0.00080
Ga5 -0.00047 0.00136 -0.00112
Ga6 -0.00018 -0.00242 -0.00040
Ga7 -0.00027 -0.00471 -0.00306
Ga8 -0.00051 -0.00055 -0.00046
Ga9 -0.00302 0.02882 -0.02336
Ga10 -0.00024 -0.00119 -0.00081
Ga11 -0.01206 -0.06166 0.01934
Ga12 -0.00200 0.00207 -0.00300
Ga13 0.00304 -0.00149 -0.01266
Ga14 -0.00012 0.00006 0.00028
Ga15 0.00078 0.00454 0.00390
Ga16 0.00212 0.00769 0.00522
Ga17 0.00042 -0.00100 -0.00079
Ga18 0.00061 -0.00077 -0.00034
Ga19 0.00153 -0.00118 0.00008
Ga20 -0.00019 0.00153 -0.00023
Ga21 0.00006 -0.00132 -0.00008
Ga22 -0.01459 0.00113 0.00987
Ga23 0.00224 -0.00109 -0.00004
Ga24 0.00115 0.00244 0.00125
Ga25 0.00105 -0.00238 -0.00041
Ga26 0.00024 0.00094 0.00040
Ga27 -0.00162 0.00038 -0.00060
Ga28 -0.00090 -0.00122 -0.00047
Ga29 0.00081 -0.00251 0.00008
Ga30 0.00075 0.00512 -0.00072
Ga31 0.00025 0.00053 -0.00086
Ga32 0.00036 0.00214 0.00167

Ga11 moved by -0.00065 -0.01499 0.00013
Co1 -0.01133 -0.00720 0.00217
Co2 0.00046 -0.00149 0.00069
Co3 -0.00082 -0.00076 0.00097
Co4 -0.00032 -0.00039 0.00031
Zn1 -0.00141 0.00108 -0.00153
Zn2 -0.00144 -0.00149 0.00152
Zn3 -0.00067 0.00026 0.00016
Zn4 -0.00209 0.00057 0.00145
Zn5 -0.00009 0.00117 0.00151
Zn6 -0.00137 -0.00038 0.00176
Zn7 0.00062 -0.00112 0.00033
Zn8 -0.00207 0.00307 -0.00086
Zn9 -0.00870 -0.00995 -0.00815
Zn10 -0.00049 0.00122 0.00025
Zn11 -0.00142 0.00150 0.00107
Zn12 0.00218 0.00024 -0.00089
Ga1 0.00103 -0.00109 -0.00062
Ga2 0.00300 -0.00081 0.00235
Ga3 0.00040 0.00057 0.00027
Ga4 0.00013 0.00002 -0.00025
Ga5 -0.00079 0.00071 -0.00080
Ga6 -0.00063 -0.00034 -0.00137
Ga7 0.00295 0.00228 0.00251
Ga8 -0.00051 0.00004 -0.00050
Ga9 -0.00074 -0.02609 0.02278
Ga10 0.00059 -0.00192 0.00020
Ga11 0.01172 0.06066 -0.01848
Ga12 -0.00094 0.00103 -0.00055
Ga13 -0.00282 -0.00040 0.01269
Ga14 -0.00017 -0.00016 0.00054
Ga15 0.00169 -0.00162 0.00027
Ga16 -0.00425 -0.00513 -0.00507
Ga17 0.00016 -0.00034 -0.00033
Ga18 0.00132 -0.00100 -0.00308
Ga19 0.00141 -0.00032 0.00103
Ga20 -0.00004 0.00039 -0.00059
Ga21 -0.00004 -0.00034 0.00120
Ga22 0.01432 -0.00506 -0.01291
Ga23 0.00043 -0.00091 0.00013
Ga24 0.00129 0.00199 -0.00002
Ga25 0.00075 -0.00341 -0.00199
Ga26 0.00096 -0.00041 0.00037
Ga27 -0.00122 -0.00052 -0.00295
Ga28 -0.00084 -0.00277 -0.00030
Ga29 -0.00050 0.00288 0.00048
Ga30 0.00182 -0.00322 0.00356
Ga31 -0.00162 -0.00087 0.00008
Ga32 0.00008 -0.00018 0.00059

Ga11 moved by 0.00145 0.00513 0.01402
Co1 -0.00565 -0.00040 0.00659
Co2 0.00506 0.00104 -0.00213
Co3 0.00063 0.00029 0.00127
Co4 0.00051 -0.00054 0.00024
Zn1 -0.00143 0.00093 -0.00059
Zn2 -0.00139 -0.00153 0.00172
Zn3 -0.00068 0.00121 0.00083
Zn4 -0.00222 0.00101 0.00210
Zn5 0.00047 0.00139 0.00106
Zn6 -0.00113 -0.00034 0.00166
Zn7 0.00019 -0.00148 0.00094
Zn8 -0.00149 0.00281 -0.00081
Zn9 0.00421 0.01271 0.01169
Zn10 -0.00024 0.00166 0.00074
Zn11 -0.00029 -0.00062 0.00113
Zn12 0.00231 -0.00004 -0.00062
Ga1 0.00042 -0.00133 -0.00094
Ga2 0.00179 -0.00163 0.00317
Ga3 0.00036 0.00114 -0.00031
Ga4 0.00023 0.00022 0.00031
Ga5 -0.00052 0.00138 -0.00093
Ga6 -0.00067 -0.00099 -0.00049
Ga7 0.01288 -0.00457 0.01006
Ga8 -0.00083 -0.00033 0.00091
Ga9 -0.00261 -0.00982 0.00386
Ga10 0.00078 -0.00155 -0.00035
Ga11 0.02509 -0.00557 -0.12915
Ga12 -0.00121 0.00063 -0.00266
Ga13 -0.02315 -0.01228 0.07534
Ga14 -0.00023 -0.00006 -0.00023
Ga15 0.00210 0.00065 0.00210
Ga16 0.00079 0.00655 0.00090
Ga17 0.00044 0.00023 -0.00090
Ga18 0.00071 -0.00128 0.00011
Ga19 0.00188 -0.00132 0.00044
Ga20 -0.00018 0.00118 -0.00031
Ga21 0.00000 -0.00101 0.00148
Ga22 -0.02121 0.01114 0.01269
Ga23 0.00135 -0.00087 0.00038
Ga24 0.00101 0.00225 0.00082
Ga25 -0.00027 -0.00287 0.00062
Ga26 0.00091 0.00037 0.00042
Ga27 -0.00189 0.00153 -0.00183
Ga28 -0.00079 -0.00181 -0.00052
Ga29 0.00290 -0.00203 -0.00045
Ga30 0.00107 0.00368 0.00040
Ga31 -0.00116 -0.00062 -0.00156
Ga32 0.00116 0.00088 0.00080

Ga11 moved by -0.00145 -0.00513 -0.01402
Co1 0.00473 -0.00077 -0.00515
Co2 0.00014 -0.00153 -0.00086
Co3 -0.00041 0.00226 0.00176
Co4 -0.00055 -0.00144 -0.00161
Zn1 -0.00128 0.00085 -0.00175
Zn2 -0.00145 -0.00157 0.00102
Zn3 -0.00117 0.00109 -0.00043
Zn4 -0.00171 0.00060 0.00026
Zn5 -0.00011 0.00127 0.00107
Zn6 -0.00121 -0.00022 0.00158
Zn7 0.00099 -0.00136 0.00039
Zn8 -0.00249 0.00344 -0.00138
Zn9 -0.00674 -0.01363 -0.00963
Zn10 -0.00109 0.00136 0.00029
Zn11 -0.00183 0.00220 0.00052
Zn12 0.00217 -0.00009 -0.00064
Ga1 0.00076 -0.00108 -0.00072
Ga2 0.00382 0.00058 -0.00160
Ga3 0.00101 0.00081 0.00041
Ga4 0.00031 -0.00006 -0.00135
Ga5 -0.00075 0.00069 -0.00099
Ga6 -0.00018 -0.00178 -0.00127
Ga7 -0.01083 0.00240 -0.01087
Ga8 -0.00019 -0.00016 -0.00190
Ga9 -0.00114 0.01136 -0.00316
Ga10 -0.00042 -0.00156 -0.00025
Ga11 -0.02296 0.00747 0.12512
Ga12 -0.00175 0.00250 -0.00092
Ga13 0.02187 0.00925 -0.07153
Ga14 -0.00005 -0.00006 0.00107
Ga15 0.00040 0.00221 0.00206
Ga16 -0.00300 -0.00404 -0.00089
Ga17 0.00014 -0.00155 -0.00022
Ga18 0.00122 -0.00045 -0.00348
Ga19 0.00106 -0.00018 0.00065
Ga20 -0.00005 0.00075 -0.00050
Ga21 0.00002 -0.00065 -0.00037
Ga22 0.02147 -0.01557 -0.01585
Ga23 0.00135 -0.00116 -0.00032
Ga24 0.00142 0.00219 0.00042
Ga25 0.00211 -0.00293 -0.00309
Ga26 0.00026 0.00016 0.00034
Ga27 -0.00095 -0.00168 -0.00174
Ga28 -0.00095 -0.00218 -0.00024
Ga29 -0.00251 0.00236 0.00104
Ga30 0.00142 -0.00148 0.00245
Ga31 -0.00016 0.00032 0.00078
Ga32 -0.00073 0.00108 0.00148

Ga12 moved by 0.01500 0.00000 0.00004
Co1 0.00030 -0.00096 0.00155
Co2 0.03842 0.01783 0.00602
Co3 0.00294 0.00336 0.00583
Co4 0.00146 0.00119 -0.00105
Zn1 -0.00024 0.00174 0.00120
Zn2 -0.00181 -0.00159 0.00063
Zn3 -0.00125 0.00090 0.00036
Zn4 -0.00730 0.00180 0.00196
Zn5 0.00092 0.01038 -0.00254
Zn6 -0.00114 -0.00021 0.00203
Zn7 0.00082 -0.00167 0.00047
Zn8 -0.00180 0.00331 -0.00079
Zn9 -0.00149 0.00096 0.00056
Zn10 -0.00051 0.00139 0.00046
Zn11 -0.00034 0.00111 0.00006
Zn12 0.00254 0.00002 -0.00064
Ga1 0.01624 -0.01846 0.02350
Ga2 0.00270 -0.00075 0.00041
Ga3 0.00055 0.00153 0.00027
Ga4 0.00044 0.00009 -0.00060
Ga5 -0.00057 0.00199 -0.00111
Ga6 -0.00011 -0.00128 -0.00071
Ga7 0.00145 -0.00137 -0.00047
Ga8 -0.00018 -0.00023 -0.00116
Ga9 -0.00183 0.00045 0.00025
Ga10 0.00030 -0.00124 -0.00107
Ga11 -0.00007 -0.00051 -0.00018
Ga12 -0.10296 -0.02090 -0.05037
Ga13 0.00376 -0.00087 0.00115
Ga14 0.00002 -0.00004 0.00117
Ga15 0.00177 0.00156 0.00218
Ga16 -0.00150 0.00069 -0.00027
Ga17 0.01871 -0.00556 -0.00919
Ga18 0.00123 -0.00044 -0.00117
Ga19 0.00137 -0.00044 0.00019
Ga20 -0.00067 0.00010 -0.00057
Ga21 0.00014 -0.00060 0.00050
Ga22 -0.00017 -0.00197 -0.00144
Ga23 0.00201 -0.00191 -0.00110
Ga24 0.00129 0.00197 0.00082
Ga25 0.00094 -0.00278 -0.00151
Ga26 0.00073 -0.00004 0.00002
Ga27 -0.00174 -0.00084 -0.00241
Ga28 -0.00003 -0.00280 -0.00043
Ga29 0.00075 0.00744 -0.00243
Ga30 0.01167 0.00620 0.03568
Ga31 0.01154 -0.00194 -0.00757
Ga32 0.00071 0.00338 0.00151

Ga12 moved by -0.01500 0.00000 -0.00004
Co1 -0.00102 -0.00009 -0.00023
Co2 -0.03093 -0.01672 -0.00818
Co3 -0.00273 -0.00085 -0.00284
Co4 -0.00151 -0.00321 -0.00032
Zn1 -0.00246 0.00005 -0.00354
Zn2 -0.00102 -0.00149 0.00209
Zn3 -0.00059 0.00139 0.00003
Zn4 0.00338 -0.00032 0.00027
Zn5 -0.00060 -0.00790 0.00480
Zn6 -0.00121 -0.00038 0.00122
Zn7 0.00036 -0.00116 0.00085
Zn8 -0.00216 0.00295 -0.00135
Zn9 -0.00065 -0.00108 0.00197
Zn10 -0.00081 0.00163 0.00058
Zn11 -0.00176 0.00047 0.00161
Zn12 0.00196 -0.00015 -0.00061
Ga1 -0.01467 0.01555 -0.02433
Ga2 0.00290 -0.00032 0.00116
Ga3 0.00082 0.00042 -0.00018
Ga4 0.00011 0.00009 -0.00048
Ga5 -0.00069 0.00007 -0.00082
Ga6 -0.00072 -0.00149 -0.00105
Ga7 0.00113 -0.00098 -0.00015
Ga8 -0.00083 -0.00027 0.00020
Ga9 -0.00192 0.00109 0.00030
Ga10 0.00006 -0.00185 0.00046
Ga11 0.00054 0.00051 -0.00119
Ga12 0.09749 0.02310 0.04519
Ga13 -0.00366 -0.00117 -0.00070
Ga14 -0.00030 -0.00008 -0.00033
Ga15 0.00073 0.00131 0.00199
Ga16 -0.00073 0.00169 0.00024
Ga17 -0.01896 0.00438 0.00876
Ga18 0.00072 -0.00136 -0.00225
Ga19 0.00157 -0.00105 0.00092
Ga20 0.00042 0.00179 -0.00024
Ga21 -0.00015 -0.00105 0.00063
Ga22 -0.00036 -0.00210 -0.00141
Ga23 0.00066 -0.00011 0.00117
Ga24 0.00115 0.00245 0.00041
Ga25 0.00088 -0.00302 -0.00089
Ga26 0.00045 0.00057 0.00075
Ga27 -0.00114 0.00073 -0.00115
Ga28 -0.00168 -0.00119 -0.00035
Ga29 -0.00042 -0.00698 0.00301
Ga30 -0.00888 -0.00402 -0.03328
Ga31 -0.01253 0.00153 0.00648
Ga32 -0.00025 -0.00140 0.00075

Ga12 moved by 0.00065 0.01499 -0.00013
Co1 -0.00010 -0.00174 0.00176
Co2 0.02114 0.01320 0.00319
Co3 0.00217 0.00319 0.00325
Co4 0.00075 0.00093 -0.00054
Zn1 -0.00027 0.00102 0.00020
Zn2 -0.00125 -0.00121 0.00116
Zn3 -0.00084 0.00170 0.00038
Zn4 -0.00425 0.02136 0.02089
Zn5 0.00559 0.01049 -0.00474
Zn6 -0.00090 -0.00132 0.00191
Zn7 0.00035 -0.00174 0.00015
Zn8 -0.00204 0.00322 -0.00076
Zn9 -0.00099 0.00025 0.00102
Zn10 -0.00060 0.00188 0.00030
Zn11 -0.00144 0.00065 0.00153
Zn12 0.00310 -0.00033 -0.00122
Ga1 -0.01046 -0.00103 -0.01130
Ga2 0.00283 -0.00095 0.00063
Ga3 0.00116 0.00086 -0.00010
Ga4 0.00047 -0.00008 -0.00170
Ga5 -0.00098 0.00148 -0.00070
Ga6 -0.00066 -0.00112 -0.00089
Ga7 0.00079 -0.00139 -0.00045
Ga8 -0.00034 0.00001 -0.00097
Ga9 -0.00175 0.00109 0.00033
Ga10 0.00016 -0.00153 -0.00002
Ga11 0.00018 0.00050 -0.00185
Ga12 -0.02789 -0.05405 -0.02217
Ga13 -0.00018 0.00117 -0.00134
Ga14 0.00104 0.00072 0.00102
Ga15 0.00132 0.00216 0.00252
Ga16 -0.00049 0.00170 0.00033
Ga17 0.00036 -0.00651 0.00178
Ga18 0.00078 -0.00035 -0.00178
Ga19 0.00168 -0.00084 0.00026
Ga20 0.00053 0.00030 0.00003
Ga21 -0.00070 -0.00065 0.00070
Ga22 -0.00022 -0.00152 -0.00285
Ga23 0.00197 -0.00136 0.00043
Ga24 0.00157 0.00222 0.00065
Ga25 0.00083 -0.00251 -0.00166
Ga26 -0.00050 0.00074 0.00155
Ga27 -0.00244 0.00142 -0.00224
Ga28 -0.00097 0.00034 0.00057
Ga29 0.00408 0.00938 -0.00575
Ga30 0.00645 -0.00101 0.01507
Ga31 0.00000 -0.00346 -0.00066
Ga32 0.00097 0.00271 0.00208

Ga12 moved by -0.00065 -0.01499 0.00013
Co1 -0.00060 0.00073 -0.00045
Co2 -0.01507 -0.01347 -0.00594
Co3 -0.00197 -0.00067 -0.00025
Co4 -0.00085 -0.00301 -0.00082
Zn1 -0.00245 0.00077 -0.00252
Zn2 -0.00158 -0.00189 0.00158
Zn3 -0.00100 0.00059 0.00002
Zn4 0.00023 -0.01890 -0.01759
Zn5 -0.00563 -0.00826 0.00730
Zn6 -0.00145 0.00074 0.00134
Zn7 0.00085 -0.00109 0.00117
Zn8 -0.00191 0.00304 -0.00139
Zn9 -0.00113 -0.00036 0.00153
Zn10 -0.00073 0.00114 0.00075
Zn11 -0.00065 0.00093 0.00014
Zn12 0.00137 0.00022 -0.00005
Ga1 0.01180 -0.00126 0.00979
Ga2 0.00275 -0.00012 0.00095
Ga3 0.00021 0.00109 0.00020
Ga4 0.00010 0.00023 0.00066
Ga5 -0.00028 0.00059 -0.00122
Ga6 -0.00017 -0.00165 -0.00089
Ga7 0.00179 -0.00096 -0.00016
Ga8 -0.00067 -0.00052 0.00001
Ga9 -0.00199 0.00045 0.00022
Ga10 0.00019 -0.00157 -0.00060
Ga11 0.00031 -0.00050 0.00047
Ga12 0.02389 0.05625 0.01672
Ga13 0.00026 -0.00321 0.00178
Ga14 -0.00134 -0.00085 -0.00019
Ga15 0.00117 0.00070 0.00165
Ga16 -0.00174 0.00069 -0.00034
Ga17 0.00035 0.00510 -0.00297
Ga18 0.00115 -0.00138 -0.00164
Ga19 0.00127 -0.00065 0.00085
Ga20 -0.00076 0.00161 -0.00085
Ga21 0.00071 -0.00100 0.00042
Ga22 -0.00032 -0.00254 -0.00002
Ga23 0.00072 -0.00068 -0.00039
Ga24 0.00086 0.00220 0.00058
Ga25 0.00099 -0.00329 -0.00074
Ga26 0.00168 -0.00020 -0.00081
Ga27 -0.00038 -0.00157 -0.00133
Ga28 -0.00071 -0.00466 -0.00132
Ga29 -0.00360 -0.00872 0.00610
Ga30 -0.00376 0.00349 -0.01185
Ga31 -0.00141 0.00312 -0.00009
Ga32 -0.00048 -0.00071 0.00020

Ga12 moved by 0.00145 0.00513 0.01402
Co1 -0.00087 -0.00161 0.00159
Co2 0.02712 0.01276 0.00941
Co3 0.00001 0.00171 0.00276
Co4 0.00041 0.00209 -0.00079
Zn1 0.00109 0.00211 0.00120
Zn2 -0.00256 -0.00092 0.00062
Zn3 -0.00111 0.00139 0.00020
Zn4 -0.00459 0.02625 0.01850
Zn5 -0.00042 -0.00289 0.00232
Zn6 -0.00088 -0.00040 0.00184
Zn7 0.00045 -0.00227 0.00041
Zn8 -0.00209 0.00314 -0.00069
Zn9 -0.00195 0.00062 0.00010
Zn10 -0.00081 0.00177 0.00044
Zn11 -0.00169 0.00068 0.00242
Zn12 0.00310 0.00002 -0.00070
Ga1 0.01726 -0.01691 0.01229
Ga2 0.00298 -0.00029 0.00049
Ga3 0.00100 0.00109 0.00005
Ga4 0.00091 -0.00077 0.00137
Ga5 -0.00146 0.00179 0.00120
Ga6 -0.00067 -0.00097 -0.00075
Ga7 0.00096 -0.00135 -0.00047
Ga8 -0.00107 -0.00062 -0.00047
Ga9 -0.00168 0.00080 0.00050
Ga10 0.00034 -0.00153 0.00024
Ga11 0.00039 -0.00104 -0.00151
Ga12 -0.06225 -0.03680 -0.13094
Ga13 -0.00016 0.00136 -0.00051
Ga14 0.00074 0.00041 -0.00023
Ga15 0.00132 0.00198 0.00235
Ga16 -0.00087 0.00108 -0.00027
Ga17 -0.00927 0.00053 0.00607
Ga18 0.00112 -0.00121 -0.00166
Ga19 0.00137 -0.00108 0.00048
Ga20 -0.00090 0.00106 -0.00040
Ga21 0.00010 -0.00088 0.00066
Ga22 -0.00011 -0.00229 0.00001
Ga23 0.00154 -0.00197 -0.00030
Ga24 0.00186 0.00233 0.00099
Ga25 0.00079 -0.00293 -0.00110
Ga26 -0.00044 0.00145 0.00039
Ga27 -0.00256 0.00015 -0.00212
Ga28 -0.00032 -0.00269 -0.00062
Ga29 0.00095 -0.00009 -0.00256
Ga30 0.03513 0.01174 0.07629
Ga31 -0.00334 0.00033 -0.00128
Ga32 0.00115 0.00285 0.00217

Ga12 moved by -0.00145 -0.00513 -0.01402
Co1 0.00015 0.00056 -0.00028
Co2 -0.02126 -0.01297 -0.01249
Co3 0.00019 0.00080 0.00021
Co4 -0.00047 -0.00411 -0.00055
Zn1 -0.00377 -0.00030 -0.00350
Zn2 -0.00029 -0.00218 0.00213
Zn3 -0.00074 0.00090 0.00020
Zn4 0.00054 -0.02335 -0.01543
Zn5 0.00080 0.00560 -0.00028
Zn6 -0.00146 -0.00019 0.00141
Zn7 0.00074 -0.00057 0.00093
Zn8 -0.00186 0.00312 -0.00145
Zn9 -0.00018 -0.00073 0.00243
Zn10 -0.00051 0.00124 0.00060
Zn11 -0.00037 0.00090 -0.00077
Zn12 0.00137 -0.00015 -0.00056
Ga1 -0.01569 0.01406 -0.01380
Ga2 0.00261 -0.00078 0.00107
Ga3 0.00038 0.00088 0.00005
Ga4 -0.00035 0.00091 -0.00242
Ga5 0.00019 0.00028 -0.00309
Ga6 -0.00014 -0.00180 -0.00103
Ga7 0.00163 -0.00100 -0.00013
Ga8 0.00006 0.00011 -0.00050
Ga9 -0.00206 0.00076 0.00004
Ga10 0.00001 -0.00157 -0.00086
Ga11 0.00010 0.00102 0.00014
Ga12 0.06080 0.03924 0.13124
Ga13 0.00026 -0.00345 0.00095
Ga14 -0.00102 -0.00052 0.00107
Ga15 0.00119 0.00087 0.00182
Ga16 -0.00135 0.00132 0.00025
Ga17 0.00961 -0.00192 -0.00722
Ga18 0.00083 -0.00057 -0.00177
Ga19 0.00157 -0.00041 0.00064
Ga20 0.00064 0.00088 -0.00044
Ga21 -0.00011 -0.00077 0.00046
Ga22 -0.00042 -0.00174 -0.00290
Ga23 0.00112 -0.00008 0.00032
Ga24 0.00058 0.00209 0.00025
Ga25 0.00101 -0.00286 -0.00131
Ga26 0.00163 -0.00091 0.00037
Ga27 -0.00031 -0.00029 -0.00144
Ga28 -0.00141 -0.00130 -0.00015
Ga29 -0.00064 0.00041 0.00316
Ga30 -0.03487 -0.00994 -0.07800
Ga31 0.00197 -0.00066 0.00052
Ga32 -0.00069 -0.00086 0.00009

Ga13 moved by 0.01500 0.00000 0.00004
Co1 0.00181 0.00166 -0.00332
Co2 0.02345 0.00927 -0.00377
Co3 0.00047 0.00121 0.00020
Co4 0.00172 0.00165 -0.00026
Zn1 -0.00152 0.00110 -0.00343
Zn2 -0.00115 -0.00171 0.00152
Zn3 -0.00085 0.00091 0.00010
Zn4 0.01165 -0.00082 0.01009
Zn5 0.00039 0.00156 0.00077
Zn6 -0.00110 -0.00052 0.00155
Zn7 0.00125 -0.00082 -0.00001
Zn8 -0.00198 0.00339 -0.00072
Zn9 -0.00107 0.00025 0.00175
Zn10 -0.00009 0.00189 -0.00011
Zn11 -0.00102 0.00050 0.00051
Zn12 0.00193 0.00018 -0.00031
Ga1 0.00074 0.00041 -0.00217
Ga2 0.00276 -0.00030 0.00119
Ga3 0.00086 0.00102 0.00045
Ga4 0.00010 0.00020 0.00005
Ga5 0.00020 0.00051 -0.00079
Ga6 -0.00076 -0.00131 -0.00074
Ga7 0.00150 -0.00149 0.00094
Ga8 -0.00064 -0.00020 0.00043
Ga9 -0.00066 0.00030 0.00068
Ga10 0.00021 -0.00142 -0.00051
Ga11 0.00484 0.00247 -0.02589
Ga12 0.00222 0.00114 -0.00226
Ga13 -0.07627 -0.01244 0.03363
Ga14 -0.00029 -0.00037 0.00071
Ga15 0.00100 0.00110 0.00250
Ga16 -0.00100 0.00175 -0.00067
Ga17 -0.00605 0.00067 -0.00220
Ga18 0.00264 0.00563 0.00274
Ga19 0.00198 -0.00065 0.00051
Ga20 0.00004 0.00094 -0.00088
Ga21 -0.00013 -0.00114 0.00044
Ga22 -0.00051 -0.00075 -0.00163
Ga23 0.00113 -0.00136 0.00012
Ga24 0.00148 0.00239 -0.00009
Ga25 0.00111 -0.00286 -0.00072
Ga26 0.00089 0.00029 0.00060
Ga27 -0.00084 -0.00083 -0.00070
Ga28 -0.00090 -0.00234 -0.00030
Ga29 0.00925 -0.00014 0.00476
Ga30 0.00151 0.00020 0.00111
Ga31 -0.00041 0.00405 0.00232
Ga32 0.02011 -0.01521 -0.01819

Ga13 moved by -0.01500 0.00000 -0.00004
Co1 -0.00251 -0.00269 0.00462
Co2 -0.01966 -0.01083 0.00125
Co3 -0.00024 0.00134 0.00284
Co4 -0.00180 -0.00366 -0.00113
Zn1 -0.00120 0.00069 0.00109
Zn2 -0.00168 -0.00139 0.00123
Zn3 -0.00098 0.00137 0.00030
Zn4 -0.01495 0.00234 -0.00711
Zn5 -0.00002 0.00110 0.00137
Zn6 -0.00124 -0.00005 0.00170
Zn7 -0.00005 -0.00201 0.00135
Zn8 -0.00197 0.00288 -0.00141
Zn9 -0.00105 -0.00036 0.00080
Zn10 -0.00122 0.00113 0.00112
Zn11 -0.00107 0.00107 0.00115
Zn12 0.00253 -0.00030 -0.00092
Ga1 0.00040 -0.00285 0.00053
Ga2 0.00283 -0.00077 0.00040
Ga3 0.00051 0.00092 -0.00035
Ga4 0.00045 -0.00004 -0.00110
Ga5 -0.00146 0.00154 -0.00116
Ga6 -0.00008 -0.00146 -0.00103
Ga7 0.00106 -0.00084 -0.00155
Ga8 -0.00037 -0.00031 -0.00139
Ga9 -0.00308 0.00125 -0.00013
Ga10 0.00014 -0.00169 -0.00010
Ga11 -0.00471 -0.00248 0.02459
Ga12 -0.00521 0.00192 -0.00132
Ga13 0.07845 0.01061 -0.03500
Ga14 0.00001 0.00026 0.00013
Ga15 0.00150 0.00175 0.00167
Ga16 -0.00123 0.00064 0.00065
Ga17 0.00661 -0.00179 0.00091
Ga18 -0.00070 -0.00726 -0.00604
Ga19 0.00096 -0.00084 0.00060
Ga20 -0.00029 0.00098 0.00006
Ga21 0.00014 -0.00051 0.00068
Ga22 0.00000 -0.00331 -0.00126
Ga23 0.00155 -0.00067 -0.00005
Ga24 0.00095 0.00203 0.00132
Ga25 0.00070 -0.00293 -0.00167
Ga26 0.00030 0.00025 0.00016
Ga27 -0.00201 0.00067 -0.00286
Ga28 -0.00082 -0.00166 -0.00046
Ga29 -0.00914 0.00057 -0.00438
Ga30 0.00099 0.00201 0.00170
Ga31 -0.00093 -0.00444 -0.00311
Ga32 -0.02038 0.01781 0.02132

Ga13 moved by 0.00065 0.01499 -0.00013
Co1 0.00156 0.00057 -0.00102
Co2 0.01460 0.00817 -0.00274
Co3 0.00033 0.00035 0.00045
Co4 0.00078 0.00146 0.00017
Zn1 -0.00128 0.00108 -0.00242
Zn2 -0.00128 -0.00107 0.00116
Zn3 -0.00118 0.00116 -0.00002
Zn4 -0.00311 -0.00150 -0.00106
Zn5 0.00080 -0.00001 0.00142
Zn6 -0.00121 -0.00018 0.00141
Zn7 0.00041 -0.00109 0.00082
Zn8 -0.00216 0.00320 -0.00029
Zn9 -0.00138 0.00015 0.00237
Zn10 -0.00039 0.00191 0.00102
Zn11 -0.00107 0.00042 0.00103
Zn12 0.00256 -0.00075 -0.00096
Ga1 0.00031 -0.00001 -0.00126
Ga2 0.00277 -0.00060 0.00103
Ga3 0.00093 0.00082 -0.00019
Ga4 -0.00032 0.00058 -0.00105
Ga5 -0.00025 0.00095 -0.00144
Ga6 -0.00004 -0.00117 -0.00131
Ga7 0.00146 -0.00085 -0.00068
Ga8 -0.00027 -0.00016 -0.00040
Ga9 -0.00176 0.00044 -0.00012
Ga10 -0.00002 -0.00153 -0.00071
Ga11 0.00350 -0.00068 -0.01381
Ga12 -0.00117 0.00372 -0.00006
Ga13 -0.01486 -0.06726 0.02234
Ga14 -0.00013 -0.00004 0.00053
Ga15 0.00034 0.00230 0.00076
Ga16 -0.00022 0.00193 -0.00031
Ga17 -0.00286 0.02928 -0.02499
Ga18 0.00969 0.00976 0.00866
Ga19 0.00165 -0.00057 0.00072
Ga20 0.00069 0.00084 -0.00063
Ga21 0.00001 -0.00084 0.00084
Ga22 -0.00004 -0.00106 -0.00059
Ga23 0.00119 -0.00053 0.00016
Ga24 0.00127 0.00182 0.00024
Ga25 0.00069 -0.00262 -0.00081
Ga26 0.00065 0.00111 0.00027
Ga27 -0.00288 0.00571 -0.00399
Ga28 -0.00118 -0.00151 -0.00038
Ga29 0.00087 -0.00221 0.00018
Ga30 0.00117 0.00122 0.00249
Ga31 0.00193 0.00460 0.00402
Ga32 -0.01113 0.00268 0.00916

Ga13 moved by -0.00065 -0.01499 0.00013
Co1 -0.00225 -0.00161 0.00234
Co2 -0.01014 -0.00890 -0.00007
Co3 -0.00011 0.00216 0.00257
Co4 -0.00079 -0.00338 -0.00153
Zn1 -0.00142 0.00071 0.00008
Zn2 -0.00156 -0.00203 0.00159
Zn3 -0.00066 0.00112 0.00041
Zn4 -0.00092 0.00320 0.00339
Zn5 -0.00045 0.00264 0.00073
Zn6 -0.00114 -0.00042 0.00182
Zn7 0.00079 -0.00175 0.00052
Zn8 -0.00181 0.00307 -0.00185
Zn9 -0.00075 -0.00026 0.00017
Zn10 -0.00093 0.00112 0.00002
Zn11 -0.00102 0.00116 0.00063
Zn12 0.00189 0.00064 -0.00028
Ga1 0.00084 -0.00243 -0.00039
Ga2 0.00283 -0.00047 0.00057
Ga3 0.00044 0.00113 0.00028
Ga4 0.00086 -0.00042 -0.00001
Ga5 -0.00102 0.00111 -0.00049
Ga6 -0.00079 -0.00160 -0.00045
Ga7 0.00111 -0.00149 0.00008
Ga8 -0.00074 -0.00035 -0.00057
Ga9 -0.00198 0.00112 0.00066
Ga10 0.00038 -0.00157 0.00010
Ga11 -0.00315 0.00046 0.01288
Ga12 -0.00177 -0.00068 -0.00353
Ga13 0.01567 0.06624 -0.02428
Ga14 -0.00015 -0.00007 0.00033
Ga15 0.00215 0.00058 0.00338
Ga16 -0.00200 0.00046 0.00028
Ga17 0.00347 -0.03193 0.02513
Ga18 -0.00731 -0.01103 -0.01150
Ga19 0.00129 -0.00093 0.00039
Ga20 -0.00091 0.00105 -0.00021
Ga21 0.00000 -0.00081 0.00028
Ga22 -0.00048 -0.00300 -0.00228
Ga23 0.00149 -0.00150 -0.00010
Ga24 0.00116 0.00261 0.00099
Ga25 0.00111 -0.00317 -0.00158
Ga26 0.00054 -0.00057 0.00049
Ga27 -0.00010 -0.00545 0.00040
Ga28 -0.00058 -0.00247 -0.00039
Ga29 -0.00048 0.00260 0.00045
Ga30 0.00130 0.00101 0.00033
Ga31 -0.00333 -0.00505 -0.00496
Ga32 0.01143 -0.00083 -0.00683

Ga13 moved by 0.00145 0.00513 0.01402
Co1 0.00240 0.00065 -0.00035
Co2 -0.00053 0.00065 0.00437
Co3 0.00041 0.00125 0.00223
Co4 0.00034 -0.00263 -0.00046
Zn1 -0.00304 0.00030 0.00063
Zn2 -0.00173 -0.00161 0.00107
Zn3 -0.00113 0.00111 0.00010
Zn4 0.00843 -0.00258 0.00835
Zn5 -0.00015 0.00178 0.00128
Zn6 -0.00101 -0.00018 0.00170
Zn7 0.00068 -0.00091 0.00148
Zn8 -0.00229 0.00313 -0.00052
Zn9 -0.00122 -0.00022 0.00266
Zn10 -0.00150 0.00186 0.00227
Zn11 -0.00088 0.00065 0.00064
Zn12 0.00319 -0.00132 -0.00053
Ga1 0.00080 -0.00112 -0.00037
Ga2 0.00262 -0.00044 0.00165
Ga3 0.00084 0.00082 0.00061
Ga4 0.00053 0.00055 -0.00065
Ga5 -0.00024 0.00084 0.00070
Ga6 0.00013 -0.00148 -0.00080
Ga7 0.00093 -0.00082 0.00097
Ga8 -0.00003 -0.00014 -0.00070
Ga9 -0.00149 0.00157 -0.00026
Ga10 -0.00044 -0.00138 0.00039
Ga11 -0.02176 -0.00970 0.07087
Ga12 -0.00021 0.00078 -0.00150
Ga13 0.02013 -0.00648 -0.11911
Ga14 -0.00039 -0.00021 -0.00015
Ga15 0.00129 0.00071 0.00132
Ga16 -0.00194 0.00037 -0.00099
Ga17 0.00018 -0.01296 0.00254
Ga18 0.00872 0.01383 0.01131
Ga19 0.00165 -0.00088 0.00111
Ga20 -0.00051 0.00105 -0.00017
Ga21 -0.00002 -0.00132 0.00010
Ga22 0.00069 -0.00179 -0.00185
Ga23 0.00098 -0.00108 0.00045
Ga24 0.00135 0.00204 0.00103
Ga25 0.00147 -0.00262 -0.00109
Ga26 0.00071 0.00059 0.00031
Ga27 -0.00209 0.00297 -0.00342
Ga28 -0.00059 -0.00169 -0.00024
Ga29 0.00244 -0.00169 -0.00046
Ga30 0.00082 0.00240 0.00124
Ga31 0.00083 0.00423 0.00076
Ga32 -0.01939 0.01110 0.01151

Ga13 moved by -0.00145 -0.00513 -0.01402
Co1 -0.00314 -0.00169 0.00165
Co2 0.00592 -0.00098 -0.00747
Co3 -0.00019 0.00125 0.00079
Co4 -0.00038 0.00059 -0.00091
Zn1 0.00031 0.00147 -0.00295
Zn2 -0.00110 -0.00150 0.00167
Zn3 -0.00071 0.00117 0.00029
Zn4 -0.01195 0.00407 -0.00584
Zn5 0.00052 0.00087 0.00085
Zn6 -0.00134 -0.00041 0.00154
Zn7 0.00054 -0.00191 -0.00011
Zn8 -0.00167 0.00313 -0.00163
Zn9 -0.00091 0.00008 -0.00017
Zn10 0.00017 0.00118 -0.00118
Zn11 -0.00121 0.00093 0.00102
Zn12 0.00130 0.00118 -0.00072
Ga1 0.00036 -0.00132 -0.00128
Ga2 0.00297 -0.00062 -0.00007
Ga3 0.00052 0.00113 -0.00051
Ga4 0.00001 -0.00038 -0.00039
Ga5 -0.00101 0.00121 -0.00259
Ga6 -0.00096 -0.00129 -0.00096
Ga7 0.00162 -0.00148 -0.00159
Ga8 -0.00097 -0.00037 -0.00026
Ga9 -0.00226 -0.00002 0.00080
Ga10 0.00080 -0.00173 -0.00100
Ga11 0.02360 0.01061 -0.07559
Ga12 -0.00275 0.00234 -0.00207
Ga13 -0.02188 0.00243 0.12242
Ga14 0.00011 0.00010 0.00099
Ga15 0.00122 0.00214 0.00285
Ga16 -0.00032 0.00199 0.00098
Ga17 0.00040 0.01164 -0.00384
Ga18 -0.00627 -0.01468 -0.01420
Ga19 0.00129 -0.00063 0.00000
Ga20 0.00026 0.00088 -0.00065
Ga21 0.00004 -0.00034 0.00101
Ga22 -0.00121 -0.00226 -0.00106
Ga23 0.00170 -0.00096 -0.00041
Ga24 0.00108 0.00239 0.00019
Ga25 0.00035 -0.00316 -0.00130
Ga26 0.00048 -0.00005 0.00045
Ga27 -0.00077 -0.00308 -0.00019
Ga28 -0.00113 -0.00229 -0.00052
Ga29 -0.00214 0.00212 0.00105
Ga30 0.00165 -0.00017 0.00159
Ga31 -0.00219 -0.00467 -0.00160
Ga32 0.01921 -0.00890 -0.00910

Ga14 moved by 0.01500 0.00000 0.00004
Co1 -0.00090 -0.00102 0.00108
Co2 0.00235 -0.00054 -0.00129
Co3 0.01069 -0.01191 0.01721
Co4 0.01073 -0.01560 0.01634
Zn1 -0.00145 0.00093 -0.00120
Zn2 -0.00173 -0.00151 0.00126
Zn3 -0.00136 0.00074 -0.00003
Zn4 -0.00181 0.00103 0.00129
Zn5 -0.00018 0.00341 0.00636
Zn6 -0.00078 -0.00044 0.00225
Zn7 0.00069 -0.00142 0.00059
Zn8 -0.00197 0.00323 -0.00134
Zn9 -0.00113 -0.00107 0.00201
Zn10 -0.00064 0.00124 0.00062
Zn11 -0.00117 0.00061 0.00096
Zn12 0.00227 -0.00017 -0.00040
Ga1 0.00024 -0.00163 -0.00072
Ga2 0.00263 -0.00020 0.00072
Ga3 0.00031 0.00066 -0.00011
Ga4 0.00034 -0.00010 -0.00115
Ga5 -0.00085 0.00087 -0.00083
Ga6 -0.00095 0.00132 0.00476
Ga7 0.00145 -0.00099 -0.00011
Ga8 -0.00068 -0.00042 -0.00049
Ga9 -0.00211 0.00088 0.00028
Ga10 0.00007 -0.00166 -0.00047
Ga11 0.00012 0.00003 -0.00078
Ga12 -0.00133 0.00276 -0.00130
Ga13 -0.00010 -0.00104 -0.00003
Ga14 -0.04582 0.02826 -0.03988
Ga15 0.00134 0.00247 0.00263
Ga16 -0.00021 -0.00449 -0.00081
Ga17 0.00005 -0.00049 -0.00061
Ga18 0.00097 -0.00231 -0.00070
Ga19 0.00190 -0.00113 0.00175
Ga20 0.00113 0.00050 -0.00405
Ga21 -0.00003 -0.00065 -0.00003
Ga22 0.00018 -0.00177 -0.00156
Ga23 0.00274 -0.00160 -0.00323
Ga24 0.00132 0.00257 -0.00007
Ga25 0.00101 -0.00307 -0.00153
Ga26 0.01085 0.00048 0.00273
Ga27 -0.00106 0.00369 -0.00286
Ga28 0.01034 -0.00184 0.00180
Ga29 0.00076 0.00070 0.00014
Ga30 0.00134 0.00494 0.00047
Ga31 -0.00003 -0.00559 -0.00053
Ga32 0.00047 0.00132 0.00091

Ga14 moved by -0.01500 0.00000 -0.00004
Co1 0.00019 -0.00003 0.00024
Co2 0.00282 0.00006 -0.00171
Co3 -0.01035 0.01483 -0.01469
Co4 -0.01091 0.01317 -0.01719
Zn1 -0.00127 0.00086 -0.00114
Zn2 -0.00111 -0.00158 0.00149
Zn3 -0.00048 0.00153 0.00041
Zn4 -0.00214 0.00061 0.00106
Zn5 0.00048 -0.00076 -0.00420
Zn6 -0.00157 -0.00014 0.00099
Zn7 0.00050 -0.00142 0.00074
Zn8 -0.00199 0.00304 -0.00081
Zn9 -0.00101 0.00095 0.00053
Zn10 -0.00067 0.00178 0.00042
Zn11 -0.00088 0.00096 0.00070
Zn12 0.00217 0.00005 -0.00087
Ga1 0.00092 -0.00077 -0.00092
Ga2 0.00296 -0.00087 0.00085
Ga3 0.00106 0.00128 0.00020
Ga4 0.00021 0.00026 0.00012
Ga5 -0.00041 0.00120 -0.00109
Ga6 0.00018 -0.00407 -0.00656
Ga7 0.00114 -0.00135 -0.00050
Ga8 -0.00034 -0.00010 -0.00048
Ga9 -0.00165 0.00065 0.00027
Ga10 0.00027 -0.00145 -0.00014
Ga11 0.00035 -0.00002 -0.00059
Ga12 -0.00164 0.00038 -0.00227
Ga13 0.00020 -0.00108 0.00049
Ga14 0.04553 -0.02834 0.04069
Ga15 0.00119 0.00037 0.00153
Ga16 -0.00206 0.00680 0.00079
Ga17 0.00055 -0.00082 -0.00053
Ga18 0.00098 0.00055 -0.00273
Ga19 0.00104 -0.00035 -0.00062
Ga20 -0.00127 0.00141 0.00318
Ga21 0.00003 -0.00101 0.00115
Ga22 -0.00072 -0.00228 -0.00132
Ga23 -0.00014 -0.00042 0.00334
Ga24 0.00112 0.00186 0.00129
Ga25 0.00079 -0.00272 -0.00086
Ga26 -0.00993 0.00006 -0.00219
Ga27 -0.00172 -0.00380 -0.00071
Ga28 -0.01181 -0.00215 -0.00232
Ga29 -0.00039 -0.00033 0.00046
Ga30 0.00108 -0.00275 0.00237
Ga31 -0.00127 0.00534 -0.00026
Ga32 -0.00002 0.00063 0.00136

Ga14 moved by 0.00065 0.01499 -0.00013
Co1 -0.00042 -0.00206 -0.00030
Co2 0.00241 -0.00144 -0.00220
Co3 -0.01161 0.03032 -0.02739
Co4 -0.01232 0.02967 -0.02961
Zn1 -0.00141 0.00107 -0.00129
Zn2 -0.00163 -0.00167 0.00126
Zn3 -0.00131 0.00089 0.00031
Zn4 -0.00165 0.00111 0.00109
Zn5 0.00052 0.00145 0.00332
Zn6 -0.00176 -0.00014 0.00010
Zn7 0.00051 -0.00145 0.00077
Zn8 -0.00199 0.00302 -0.00100
Zn9 -0.00067 0.00128 0.00110
Zn10 -0.00055 0.00142 0.00030
Zn11 -0.00257 0.00169 0.00023
Zn12 0.00033 0.00065 -0.00121
Ga1 0.00004 -0.00142 -0.00072
Ga2 0.00284 -0.00041 0.00056
Ga3 0.00039 0.00092 -0.00017
Ga4 -0.00030 -0.00019 -0.00023
Ga5 -0.00042 0.00110 -0.00068
Ga6 0.00001 -0.00169 0.00160
Ga7 0.00181 -0.00081 -0.00030
Ga8 -0.00033 -0.00017 -0.00004
Ga9 -0.00249 0.00128 0.00023
Ga10 -0.00001 -0.00152 0.00027
Ga11 -0.00014 0.00013 -0.00068
Ga12 -0.00145 0.00239 -0.00154
Ga13 -0.00027 -0.00102 0.00007
Ga14 0.02620 -0.08969 0.07549
Ga15 0.00157 0.00214 0.00236
Ga16 -0.00800 0.00936 0.00106
Ga17 0.00010 -0.00036 -0.00081
Ga18 0.00157 0.00152 -0.00255
Ga19 0.00086 -0.00052 -0.00204
Ga20 0.00222 -0.00106 -0.00367
Ga21 -0.00041 -0.00053 0.00114
Ga22 0.00008 -0.00233 -0.00205
Ga23 0.00356 -0.00282 -0.00328
Ga24 0.00079 0.00266 0.00120
Ga25 0.00108 -0.00298 -0.00141
Ga26 -0.00066 -0.00247 -0.00083
Ga27 0.00519 0.00764 -0.00518
Ga28 -0.00175 -0.00469 -0.00171
Ga29 0.00064 0.00099 0.00029
Ga30 0.00813 0.00992 -0.00224
Ga31 -0.00729 0.00801 -0.00008
Ga32 0.00054 0.00080 0.00047

Ga14 moved by -0.00065 -0.01499 0.00013
Co1 -0.00029 0.00096 0.00162
Co2 0.00275 0.00100 -0.00081
Co3 0.01112 -0.02705 0.02863
Co4 0.01306 -0.03260 0.03018
Zn1 -0.00131 0.00071 -0.00106
Zn2 -0.00121 -0.00143 0.00148
Zn3 -0.00053 0.00140 0.00010
Zn4 -0.00231 0.00052 0.00127
Zn5 -0.00021 0.00113 -0.00129
Zn6 -0.00059 -0.00044 0.00315
Zn7 0.00068 -0.00139 0.00055
Zn8 -0.00197 0.00324 -0.00114
Zn9 -0.00146 -0.00140 0.00144
Zn10 -0.00078 0.00161 0.00073
Zn11 0.00049 -0.00010 0.00142
Zn12 0.00414 -0.00079 -0.00004
Ga1 0.00112 -0.00101 -0.00095
Ga2 0.00276 -0.00065 0.00103
Ga3 0.00097 0.00103 0.00027
Ga4 0.00085 0.00036 -0.00079
Ga5 -0.00085 0.00096 -0.00124
Ga6 -0.00077 -0.00099 -0.00323
Ga7 0.00077 -0.00153 -0.00032
Ga8 -0.00069 -0.00033 -0.00091
Ga9 -0.00125 0.00026 0.00032
Ga10 0.00036 -0.00159 -0.00091
Ga11 0.00062 -0.00013 -0.00067
Ga12 -0.00149 0.00072 -0.00201
Ga13 0.00037 -0.00109 0.00037
Ga14 -0.02660 0.08975 -0.07480
Ga15 0.00091 0.00072 0.00179
Ga16 0.00598 -0.00720 -0.00112
Ga17 0.00047 -0.00095 -0.00033
Ga18 0.00038 -0.00330 -0.00088
Ga19 0.00209 -0.00097 0.00315
Ga20 -0.00241 0.00300 0.00281
Ga21 0.00042 -0.00112 -0.00001
Ga22 -0.00062 -0.00174 -0.00082
Ga23 -0.00092 0.00077 0.00337
Ga24 0.00164 0.00176 0.00002
Ga25 0.00074 -0.00281 -0.00098
Ga26 0.00194 0.00299 0.00164
Ga27 -0.00822 -0.00798 0.00179
Ga28 -0.00008 0.00072 0.00090
Ga29 -0.00028 -0.00061 0.00030
Ga30 -0.00547 -0.00748 0.00489
Ga31 0.00574 -0.00812 -0.00069
Ga32 -0.00009 0.00117 0.00178

Ga14 moved by 0.00145 0.00513 0.01402
Co1 0.00005 -0.00001 0.00103
Co2 0.00298 0.00071 -0.00074
Co3 0.01029 -0.02017 0.03742
Co4 0.01164 -0.02503 0.03688
Zn1 -0.00137 0.00066 -0.00118
Zn2 -0.00125 -0.00103 0.00109
Zn3 -0.00121 0.00105 0.00008
Zn4 -0.00166 0.00077 0.00126
Zn5 0.00528 0.00761 0.01156
Zn6 -0.00076 -0.00059 0.00277
Zn7 0.00059 -0.00165 0.00072
Zn8 -0.00191 0.00286 -0.00114
Zn9 -0.00117 -0.00115 0.00237
Zn10 -0.00077 0.00146 0.00064
Zn11 0.00037 0.00036 0.00183
Zn12 0.00334 -0.00046 0.00034
Ga1 0.00011 -0.00113 -0.00058
Ga2 0.00278 -0.00068 0.00048
Ga3 0.00100 0.00112 -0.00044
Ga4 -0.00036 -0.00028 -0.00149
Ga5 -0.00066 0.00084 -0.00057
Ga6 0.00482 0.00501 0.00956
Ga7 0.00196 -0.00141 0.00006
Ga8 -0.00087 -0.00018 -0.00002
Ga9 -0.00251 0.00133 0.00021
Ga10 -0.00023 -0.00181 -0.00049
Ga11 0.00026 -0.00008 -0.00132
Ga12 -0.00074 0.00247 -0.00260
Ga13 0.00019 -0.00098 -0.00047
Ga14 -0.03222 0.04259 -0.10304
Ga15 0.00208 0.00243 0.00138
Ga16 -0.00296 0.00232 -0.00110
Ga17 0.00000 -0.00034 -0.00081
Ga18 0.00113 -0.00286 -0.00024
Ga19 0.00197 -0.00123 0.00227
Ga20 -0.00685 -0.00077 0.00627
Ga21 -0.00012 -0.00120 0.00048
Ga22 -0.00046 -0.00183 -0.00152
Ga23 -0.00504 -0.00273 0.00565
Ga24 0.00087 0.00198 0.00072
Ga25 0.00060 -0.00300 -0.00101
Ga26 0.00673 -0.00095 -0.00059
Ga27 -0.00111 -0.00171 -0.00389
Ga28 0.00563 -0.00313 -0.00140
Ga29 0.00029 0.00029 0.00018
Ga30 0.00123 -0.00076 -0.00039
Ga31 -0.00193 0.00015 -0.00150
Ga32 -0.00004 0.00113 0.00128

Ga14 moved by -0.00145 -0.00513 -0.01402
Co1 -0.00077 -0.00103 0.00026
Co2 0.00219 -0.00118 -0.00224
Co3 -0.01066 0.02423 -0.03570
Co4 -0.01112 0.02151 -0.03710
Zn1 -0.00136 0.00113 -0.00116
Zn2 -0.00159 -0.00207 0.00165
Zn3 -0.00063 0.00124 0.00032
Zn4 -0.00229 0.00086 0.00109
Zn5 -0.00469 -0.00475 -0.00894
Zn6 -0.00159 0.00000 0.00045
Zn7 0.00060 -0.00118 0.00060
Zn8 -0.00206 0.00340 -0.00100
Zn9 -0.00096 0.00103 0.00017
Zn10 -0.00054 0.00157 0.00040
Zn11 -0.00244 0.00121 -0.00016
Zn12 0.00111 0.00032 -0.00161
Ga1 0.00106 -0.00129 -0.00108
Ga2 0.00282 -0.00039 0.00110
Ga3 0.00036 0.00083 0.00054
Ga4 0.00088 0.00043 0.00042
Ga5 -0.00060 0.00122 -0.00136
Ga6 -0.00587 -0.00796 -0.01174
Ga7 0.00061 -0.00092 -0.00067
Ga8 -0.00016 -0.00034 -0.00093
Ga9 -0.00123 0.00019 0.00035
Ga10 0.00063 -0.00128 -0.00009
Ga11 0.00023 0.00010 -0.00006
Ga12 -0.00219 0.00065 -0.00100
Ga13 -0.00011 -0.00115 0.00093
Ga14 0.03198 -0.04274 0.10394
Ga15 0.00040 0.00042 0.00281
Ga16 0.00064 0.00021 0.00109
Ga17 0.00057 -0.00097 -0.00036
Ga18 0.00082 0.00110 -0.00318
Ga19 0.00098 -0.00026 -0.00112
Ga20 0.00649 0.00261 -0.00698
Ga21 0.00014 -0.00046 0.00064
Ga22 -0.00008 -0.00221 -0.00136
Ga23 0.00784 0.00077 -0.00568
Ga24 0.00157 0.00246 0.00050
Ga25 0.00121 -0.00280 -0.00138
Ga26 -0.00560 0.00153 0.00141
Ga27 -0.00167 0.00166 0.00031
Ga28 -0.00733 -0.00089 0.00058
Ga29 0.00007 0.00009 0.00042
Ga30 0.00118 0.00288 0.00325
Ga31 0.00067 -0.00063 0.00072
Ga32 0.00049 0.00082 0.00098

Ga15 moved by 0.01500 0.00000 0.00004
Co1 0.03248 0.01729 0.00908
Co2 0.00309 -0.00084 -0.00051
Co3 0.00163 0.00331 0.00093
Co4 0.00319 0.00166 0.00325
Zn1 -0.00154 0.00098 -0.00134
Zn2 -0.00114 -0.00126 0.00146
Zn3 0.01230 -0.01393 0.02159
Zn4 -0.00183 0.00061 0.00123
Zn5 0.00021 0.00120 0.00101
Zn6 -0.00127 -0.00048 0.00131
Zn7 0.00084 -0.00120 0.00043
Zn8 -0.00176 0.00302 -0.00162
Zn9 -0.00075 0.00069 0.00155
Zn10 -0.00044 0.00183 -0.00005
Zn11 -0.00053 0.00091 0.00085
Zn12 0.00297 0.00006 -0.00150
Ga1 0.00036 -0.00153 -0.00116
Ga2 0.00434 0.00015 0.00434
Ga3 0.00049 0.00154 -0.00099
Ga4 0.00033 0.00042 0.00017
Ga5 -0.00047 0.00083 -0.00150
Ga6 -0.00086 0.00834 -0.00602
Ga7 -0.00506 -0.00031 0.00067
Ga8 -0.00053 0.00034 -0.00033
Ga9 0.01519 -0.00294 -0.00672
Ga10 0.00118 -0.00165 0.00000
Ga11 0.00425 -0.00064 0.00004
Ga12 -0.00096 0.00161 -0.00179
Ga13 -0.00020 -0.00195 0.00062
Ga14 -0.00007 0.00028 0.00119
Ga15 -0.09559 -0.02177 -0.04839
Ga16 0.01493 -0.00127 -0.00768
Ga17 0.00027 -0.00083 -0.00041
Ga18 0.00055 0.00069 -0.00262
Ga19 0.00138 -0.00029 0.00099
Ga20 0.00075 0.00002 -0.00127
Ga21 0.00024 -0.00136 0.00062
Ga22 -0.00030 0.00014 -0.00087
Ga23 0.00092 -0.00220 -0.00006
Ga24 0.00100 0.00194 0.00061
Ga25 0.00083 -0.00315 -0.00100
Ga26 0.00142 -0.00026 0.00039
Ga27 0.00825 0.00455 0.03515
Ga28 -0.00075 -0.00248 -0.00071
Ga29 0.00026 0.00667 -0.00211
Ga30 0.00117 0.00074 0.00090
Ga31 -0.00113 -0.00060 -0.00063
Ga32 0.00032 0.00112 0.00091

Ga15 moved by -0.01500 0.00000 -0.00004
Co1 -0.03527 -0.01999 -0.00870
Co2 0.00209 0.00037 -0.00251
Co3 -0.00140 -0.00077 0.00210
Co4 -0.00324 -0.00365 -0.00460
Zn1 -0.00118 0.00081 -0.00100
Zn2 -0.00171 -0.00185 0.00130
Zn3 -0.01448 0.01668 -0.02195
Zn4 -0.00213 0.00102 0.00112
Zn5 0.00016 0.00145 0.00112
Zn6 -0.00108 -0.00010 0.00194
Zn7 0.00033 -0.00163 0.00089
Zn8 -0.00220 0.00323 -0.00052
Zn9 -0.00137 -0.00079 0.00098
Zn10 -0.00089 0.00120 0.00110
Zn11 -0.00158 0.00068 0.00080
Zn12 0.00152 -0.00019 0.00023
Ga1 0.00080 -0.00089 -0.00049
Ga2 0.00123 -0.00121 -0.00275
Ga3 0.00086 0.00040 0.00110
Ga4 0.00022 -0.00026 -0.00122
Ga5 -0.00080 0.00124 -0.00041
Ga6 0.00000 -0.01094 0.00416
Ga7 0.00758 -0.00186 -0.00115
Ga8 -0.00050 -0.00085 -0.00062
Ga9 -0.01823 0.00433 0.00674
Ga10 -0.00082 -0.00147 -0.00059
Ga11 -0.00377 0.00060 -0.00141
Ga12 -0.00201 0.00150 -0.00179
Ga13 0.00030 -0.00015 -0.00016
Ga14 -0.00022 -0.00038 -0.00034
Ga15 0.10077 0.02559 0.05392
Ga16 -0.01772 0.00374 0.00803
Ga17 0.00033 -0.00050 -0.00073
Ga18 0.00140 -0.00247 -0.00079
Ga19 0.00156 -0.00119 0.00010
Ga20 -0.00099 0.00189 0.00045
Ga21 -0.00023 -0.00029 0.00050
Ga22 -0.00024 -0.00422 -0.00201
Ga23 0.00176 0.00019 0.00010
Ga24 0.00144 0.00247 0.00062
Ga25 0.00098 -0.00264 -0.00140
Ga26 -0.00025 0.00078 0.00038
Ga27 -0.01144 -0.00467 -0.03826
Ga28 -0.00099 -0.00149 -0.00006
Ga29 0.00013 -0.00635 0.00270
Ga30 0.00134 0.00146 0.00193
Ga31 -0.00021 0.00028 -0.00015
Ga32 0.00013 0.00087 0.00133

Ga15 moved by 0.00065 0.01499 -0.00013
Co1 0.02121 0.01485 0.00537
Co2 0.00260 -0.00189 -0.00058
Co3 -0.00009 0.00193 0.00069
Co4 0.00242 0.00114 0.00179
Zn1 -0.00145 0.00082 -0.00148
Zn2 -0.00139 -0.00191 0.00112
Zn3 -0.01310 0.00324 -0.01131
Zn4 -0.00236 0.00071 0.00132
Zn5 -0.00011 0.00136 0.00111
Zn6 -0.00118 -0.00047 0.00151
Zn7 0.00080 -0.00111 0.00081
Zn8 -0.00219 0.00288 -0.00122
Zn9 -0.00115 -0.00051 0.00075
Zn10 -0.00099 0.00187 0.00010
Zn11 -0.00035 0.00070 0.00030
Zn12 0.00172 -0.00019 0.00010
Ga1 0.00067 -0.00044 -0.00064
Ga2 0.00418 -0.00045 0.00249
Ga3 0.00090 0.00139 0.00013
Ga4 0.00052 -0.00035 -0.00011
Ga5 -0.00030 0.00151 -0.00138
Ga6 0.00638 0.00806 -0.00917
Ga7 -0.00193 0.02049 0.02035
Ga8 -0.00089 -0.00010 -0.00017
Ga9 -0.00161 -0.00546 0.00200
Ga10 0.00071 -0.00157 -0.00039
Ga11 0.00004 0.00301 -0.00256
Ga12 -0.00134 0.00229 -0.00148
Ga13 -0.00029 -0.00022 -0.00080
Ga14 0.00092 0.00064 0.00118
Ga15 -0.02562 -0.05755 -0.01501
Ga16 -0.00006 -0.00272 -0.00009
Ga17 0.00018 -0.00018 -0.00075
Ga18 0.00102 -0.00020 -0.00258
Ga19 0.00163 -0.00108 0.00055
Ga20 0.00063 0.00073 -0.00007
Ga21 0.00042 -0.00073 0.00075
Ga22 0.00022 -0.00031 -0.00063
Ga23 0.00163 -0.00138 0.00017
Ga24 0.00080 0.00230 0.00070
Ga25 0.00116 -0.00258 -0.00173
Ga26 0.00028 0.00392 0.00138
Ga27 0.00309 -0.00351 0.01007
Ga28 -0.00198 -0.00183 0.00127
Ga29 0.00328 0.00851 -0.00491
Ga30 0.00047 0.00262 0.00119
Ga31 -0.00017 0.00044 0.00011
Ga32 0.00065 0.00133 -0.00024

Ga15 moved by -0.00065 -0.01499 0.00013
Co1 -0.02300 -0.01622 -0.00440
Co2 0.00257 0.00137 -0.00242
Co3 0.00036 0.00066 0.00231
Co4 -0.00245 -0.00315 -0.00314
Zn1 -0.00127 0.00096 -0.00085
Zn2 -0.00144 -0.00120 0.00162
Zn3 0.01103 -0.00105 0.01151
Zn4 -0.00160 0.00093 0.00103
Zn5 0.00046 0.00129 0.00104
Zn6 -0.00117 -0.00011 0.00174
Zn7 0.00039 -0.00172 0.00052
Zn8 -0.00178 0.00339 -0.00090
Zn9 -0.00097 0.00037 0.00177
Zn10 -0.00033 0.00117 0.00094
Zn11 -0.00174 0.00086 0.00138
Zn12 0.00276 0.00006 -0.00136
Ga1 0.00050 -0.00198 -0.00102
Ga2 0.00142 -0.00062 -0.00093
Ga3 0.00046 0.00056 -0.00003
Ga4 0.00002 0.00051 -0.00093
Ga5 -0.00097 0.00055 -0.00054
Ga6 -0.00684 -0.01040 0.00696
Ga7 0.00461 -0.02368 -0.02194
Ga8 -0.00012 -0.00041 -0.00078
Ga9 -0.00221 0.00706 -0.00143
Ga10 -0.00037 -0.00153 -0.00023
Ga11 0.00046 -0.00307 0.00120
Ga12 -0.00162 0.00084 -0.00211
Ga13 0.00038 -0.00190 0.00126
Ga14 -0.00118 -0.00074 -0.00034
Ga15 0.02929 0.06138 0.02141
Ga16 -0.00207 0.00512 0.00001
Ga17 0.00040 -0.00114 -0.00040
Ga18 0.00092 -0.00158 -0.00085
Ga19 0.00131 -0.00043 0.00057
Ga20 -0.00087 0.00121 -0.00073
Ga21 -0.00040 -0.00092 0.00037
Ga22 -0.00078 -0.00376 -0.00227
Ga23 0.00103 -0.00063 -0.00011
Ga24 0.00164 0.00212 0.00052
Ga25 0.00066 -0.00321 -0.00067
Ga26 0.00084 -0.00303 -0.00063
Ga27 -0.00618 0.00313 -0.01409
Ga28 0.00024 -0.00217 -0.00200
Ga29 -0.00302 -0.00836 0.00570
Ga30 0.00199 -0.00039 0.00164
Ga31 -0.00118 -0.00078 -0.00091
Ga32 -0.00021 0.00066 0.00249

Ga15 moved by 0.00145 0.00513 0.01402
Co1 0.02645 0.01317 0.01206
Co2 0.00191 -0.00173 -0.00066
Co3 0.00089 0.00427 0.00095
Co4 -0.00022 -0.00019 0.00127
Zn1 -0.00127 0.00137 -0.00158
Zn2 -0.00135 -0.00165 0.00136
Zn3 0.01334 -0.01261 0.01280
Zn4 -0.00234 0.00068 0.00112
Zn5 -0.00018 0.00137 0.00112
Zn6 -0.00131 -0.00056 0.00132
Zn7 0.00064 -0.00152 0.00119
Zn8 -0.00209 0.00208 -0.00123
Zn9 -0.00093 -0.00078 0.00098
Zn10 -0.00074 0.00152 0.00073
Zn11 -0.00028 0.00091 0.00069
Zn12 0.00161 -0.00004 0.00087
Ga1 0.00069 -0.00089 -0.00115
Ga2 0.00614 0.00112 0.00417
Ga3 0.00012 0.00122 -0.00058
Ga4 0.00036 0.00002 0.00013
Ga5 -0.00086 0.00081 -0.00095
Ga6 -0.00174 -0.00634 0.00243
Ga7 -0.00236 0.02479 0.01747
Ga8 -0.00177 -0.00007 0.00130
Ga9 -0.00838 0.00048 0.00590
Ga10 0.00009 -0.00207 0.00120
Ga11 0.00016 0.00268 -0.00182
Ga12 -0.00131 0.00222 -0.00157
Ga13 0.00030 -0.00208 -0.00045
Ga14 0.00074 0.00045 -0.00011
Ga15 -0.06450 -0.03650 -0.13777
Ga16 -0.00422 0.00155 -0.00125
Ga17 0.00030 -0.00059 -0.00034
Ga18 0.00000 0.00006 -0.00313
Ga19 0.00173 -0.00076 0.00085
Ga20 0.00017 -0.00012 -0.00068
Ga21 0.00068 -0.00042 0.00127
Ga22 0.00015 -0.00058 -0.00029
Ga23 0.00059 -0.00102 0.00024
Ga24 0.00107 0.00216 0.00101
Ga25 0.00082 -0.00284 -0.00110
Ga26 0.00136 -0.00067 0.00014
Ga27 0.03617 0.01030 0.08181
Ga28 -0.00174 -0.00121 -0.00034
Ga29 0.00069 0.00028 -0.00227
Ga30 0.00045 0.00149 0.00101
Ga31 -0.00059 -0.00030 -0.00062
Ga32 0.00054 0.00054 0.00251

Ga15 moved by -0.00145 -0.00513 -0.01402
Co1 -0.02805 -0.01463 -0.01070
Co2 0.00329 0.00126 -0.00234
Co3 -0.00066 -0.00176 0.00206
Co4 0.00017 -0.00180 -0.00259
Zn1 -0.00145 0.00041 -0.00074
Zn2 -0.00149 -0.00147 0.00138
Zn3 -0.01555 0.01530 -0.01255
Zn4 -0.00162 0.00096 0.00121
Zn5 0.00053 0.00128 0.00102
Zn6 -0.00104 -0.00002 0.00191
Zn7 0.00052 -0.00130 0.00014
Zn8 -0.00188 0.00419 -0.00090
Zn9 -0.00120 0.00068 0.00155
Zn10 -0.00056 0.00152 0.00032
Zn11 -0.00181 0.00067 0.00097
Zn12 0.00284 -0.00009 -0.00212
Ga1 0.00049 -0.00154 -0.00050
Ga2 -0.00059 -0.00221 -0.00263
Ga3 0.00124 0.00073 0.00067
Ga4 0.00017 0.00013 -0.00119
Ga5 -0.00043 0.00125 -0.00096
Ga6 0.00092 0.00354 -0.00409
Ga7 0.00509 -0.02842 -0.01880
Ga8 0.00077 -0.00046 -0.00231
Ga9 0.00481 0.00114 -0.00531
Ga10 0.00023 -0.00103 -0.00182
Ga11 0.00032 -0.00271 0.00048
Ga12 -0.00167 0.00090 -0.00201
Ga13 -0.00021 -0.00001 0.00090
Ga14 -0.00102 -0.00055 0.00095
Ga15 0.06559 0.04028 0.13792
Ga16 0.00204 0.00083 0.00118
Ga17 0.00028 -0.00074 -0.00080
Ga18 0.00195 -0.00185 -0.00027
Ga19 0.00121 -0.00073 0.00023
Ga20 -0.00039 0.00206 -0.00009
Ga21 -0.00067 -0.00122 -0.00017
Ga22 -0.00068 -0.00348 -0.00260
Ga23 0.00212 -0.00103 -0.00015
Ga24 0.00139 0.00226 0.00021
Ga25 0.00100 -0.00294 -0.00130
Ga26 -0.00019 0.00120 0.00063
Ga27 -0.03673 -0.01013 -0.08062
Ga28 0.00000 -0.00278 -0.00042
Ga29 -0.00030 0.00017 0.00284
Ga30 0.00205 0.00075 0.00182
Ga31 -0.00076 -0.00004 -0.00017
Ga32 -0.00011 0.00140 -0.00024

Ga16 moved by 0.01500 0.00000 0.00004
Co1 0.00893 -0.01267 -0.01377
Co2 0.00156 -0.00122 -0.00202
Co3 -0.00076 0.00093 0.00103
Co4 0.01228 -0.01417 -0.01658
Zn1 -0.00161 0.00094 -0.00130
Zn2 -0.00164 -0.00195 0.00126
Zn3 -0.00116 0.00298 -0.00343
Zn4 -0.00221 0.00098 0.00149
Zn5 -0.00009 0.00000 0.00036
Zn6 -0.00127 -0.00062 0.00055
Zn7 0.00059 -0.00162 0.00054
Zn8 -0.00208 0.00275 -0.00147
Zn9 -0.00063 0.00041 0.00172
Zn10 -0.00067 0.00125 0.00083
Zn11 -0.00099 0.00108 0.00068
Zn12 0.00349 -0.00045 0.00357
Ga1 0.00109 -0.00027 -0.00014
Ga2 0.00292 -0.00106 -0.00089
Ga3 0.00059 0.00103 -0.00003
Ga4 0.00035 0.00022 -0.00044
Ga5 -0.00062 0.00102 -0.00075
Ga6 -0.00024 -0.00257 -0.00071
Ga7 0.00156 -0.00131 -0.00030
Ga8 -0.00051 -0.00020 -0.00008
Ga9 -0.00046 0.00072 0.00521
Ga10 -0.00011 -0.00189 0.00005
Ga11 0.00084 0.00319 0.00013
Ga12 -0.00187 0.00221 -0.00173
Ga13 0.00017 -0.00018 -0.00097
Ga14 0.00080 -0.00704 0.00097
Ga15 0.01780 0.00168 -0.00320
Ga16 -0.05594 0.03282 0.04092
Ga17 0.00037 -0.00025 -0.00066
Ga18 0.00035 0.00133 -0.00663
Ga19 0.00144 -0.00046 0.00052
Ga20 0.00103 0.00041 -0.00048
Ga21 -0.00029 -0.00068 0.00029
Ga22 -0.00053 -0.00373 -0.00214
Ga23 0.00113 -0.00074 0.00025
Ga24 0.00129 0.00224 0.00097
Ga25 0.00107 -0.00290 -0.00104
Ga26 0.00064 0.00119 -0.00065
Ga27 0.01230 -0.00001 -0.00528
Ga28 -0.00086 0.00105 0.00010
Ga29 0.00074 -0.00620 0.00126
Ga30 0.00083 0.00135 0.00130
Ga31 0.00015 0.00032 -0.00037
Ga32 0.00021 0.00011 0.00107

Ga16 moved by -0.01500 0.00000 -0.00004
Co1 -0.00975 0.01118 0.01454
Co2 0.00362 0.00073 -0.00098
Co3 0.00098 0.00162 0.00199
Co4 -0.01234 0.01269 0.01591
Zn1 -0.00111 0.00085 -0.00104
Zn2 -0.00119 -0.00116 0.00149
Zn3 -0.00072 -0.00071 0.00381
Zn4 -0.00175 0.00065 0.00086
Zn5 0.00044 0.00265 0.00178
Zn6 -0.00110 0.00004 0.00268
Zn7 0.00060 -0.00122 0.00079
Zn8 -0.00187 0.00351 -0.00068
Zn9 -0.00149 -0.00052 0.00080
Zn10 -0.00064 0.00177 0.00020
Zn11 -0.00109 0.00050 0.00097
Zn12 0.00094 0.00031 -0.00481
Ga1 0.00007 -0.00213 -0.00152
Ga2 0.00270 0.00000 0.00250
Ga3 0.00078 0.00092 0.00012
Ga4 0.00019 -0.00007 -0.00059
Ga5 -0.00064 0.00105 -0.00117
Ga6 -0.00059 -0.00018 -0.00105
Ga7 0.00098 -0.00101 -0.00029
Ga8 -0.00052 -0.00031 -0.00089
Ga9 -0.00323 0.00085 -0.00465
Ga10 0.00047 -0.00121 -0.00066
Ga11 -0.00030 -0.00317 -0.00149
Ga12 -0.00109 0.00092 -0.00184
Ga13 -0.00007 -0.00194 0.00143
Ga14 -0.00105 0.00702 -0.00013
Ga15 -0.01483 0.00118 0.00706
Ga16 0.05366 -0.03055 -0.04102
Ga17 0.00019 -0.00107 -0.00048
Ga18 0.00165 -0.00310 0.00324
Ga19 0.00150 -0.00103 0.00058
Ga20 -0.00122 0.00149 -0.00036
Ga21 0.00030 -0.00097 0.00084
Ga22 0.00002 -0.00031 -0.00073
Ga23 0.00155 -0.00128 -0.00019
Ga24 0.00114 0.00218 0.00026
Ga25 0.00074 -0.00289 -0.00136
Ga26 0.00053 -0.00064 0.00141
Ga27 -0.01551 -0.00014 0.00192
Ga28 -0.00095 -0.00507 -0.00089
Ga29 -0.00042 0.00653 -0.00066
Ga30 0.00166 0.00087 0.00151
Ga31 -0.00150 -0.00065 -0.00042
Ga32 0.00023 0.00183 0.00120

Ga16 moved by 0.00065 0.01499 -0.00013
Co1 -0.01150 0.02529 0.02351
Co2 0.00196 -0.00218 -0.00049
Co3 -0.00043 -0.00043 0.00265
Co4 -0.01483 0.02689 0.02655
Zn1 -0.00127 0.00114 -0.00122
Zn2 -0.00129 -0.00168 0.00105
Zn3 -0.00095 0.00080 -0.00096
Zn4 -0.00226 0.00124 0.00095
Zn5 0.00060 0.00280 0.00133
Zn6 -0.00104 -0.00004 0.00302
Zn7 0.00040 -0.00119 0.00071
Zn8 -0.00178 0.00302 -0.00151
Zn9 -0.00085 0.00009 0.00183
Zn10 -0.00027 0.00144 -0.00008
Zn11 -0.00089 0.00115 0.00082
Zn12 0.00417 -0.00160 0.00332
Ga1 0.00093 -0.00078 0.00002
Ga2 0.00299 -0.00002 0.00279
Ga3 0.00047 0.00068 -0.00019
Ga4 0.00007 -0.00027 -0.00044
Ga5 -0.00049 0.00122 -0.00122
Ga6 -0.00092 -0.00177 -0.00074
Ga7 -0.00056 -0.00026 0.00115
Ga8 -0.00059 -0.00038 -0.00081
Ga9 0.00027 -0.00186 0.00455
Ga10 0.00005 -0.00167 -0.00057
Ga11 0.00538 0.00623 0.00213
Ga12 -0.00199 0.00210 -0.00205
Ga13 0.00062 -0.00032 -0.00098
Ga14 -0.00583 0.00826 -0.00097
Ga15 -0.00055 -0.00233 0.00391
Ga16 0.02804 -0.07694 -0.06664
Ga17 0.00066 -0.00009 -0.00071
Ga18 0.00110 -0.00172 -0.00372
Ga19 0.00152 -0.00049 0.00062
Ga20 -0.00245 0.00168 0.00099
Ga21 0.00008 -0.00083 0.00010
Ga22 0.00028 -0.00022 -0.00125
Ga23 0.00058 -0.00066 0.00004
Ga24 0.00115 0.00280 0.00020
Ga25 0.00052 -0.00309 -0.00115
Ga26 0.00096 0.00086 -0.00049
Ga27 -0.00215 -0.00356 -0.00038
Ga28 0.00465 0.00488 0.00298
Ga29 -0.00508 0.00828 -0.00145
Ga30 0.00092 0.00192 0.00115
Ga31 -0.00013 0.00090 -0.00013
Ga32 -0.00029 0.00069 0.00175

Ga16 moved by -0.00065 -0.01499 0.00013
Co1 0.01147 -0.02714 -0.02381
Co2 0.00325 0.00166 -0.00253
Co3 0.00065 0.00300 0.00037
Co4 0.01395 -0.02822 -0.02631
Zn1 -0.00144 0.00065 -0.00112
Zn2 -0.00155 -0.00141 0.00169
Zn3 -0.00092 0.00143 0.00143
Zn4 -0.00170 0.00039 0.00140
Zn5 -0.00025 -0.00016 0.00081
Zn6 -0.00131 -0.00053 0.00022
Zn7 0.00078 -0.00165 0.00062
Zn8 -0.00217 0.00323 -0.00063
Zn9 -0.00127 -0.00020 0.00071
Zn10 -0.00105 0.00157 0.00114
Zn11 -0.00120 0.00042 0.00083
Zn12 0.00026 0.00145 -0.00463
Ga1 0.00022 -0.00164 -0.00169
Ga2 0.00261 -0.00104 -0.00120
Ga3 0.00088 0.00127 0.00028
Ga4 0.00047 0.00043 -0.00060
Ga5 -0.00076 0.00084 -0.00070
Ga6 0.00007 -0.00100 -0.00101
Ga7 0.00314 -0.00209 -0.00177
Ga8 -0.00043 -0.00014 -0.00016
Ga9 -0.00395 0.00342 -0.00392
Ga10 0.00030 -0.00144 -0.00006
Ga11 -0.00504 -0.00637 -0.00366
Ga12 -0.00096 0.00100 -0.00153
Ga13 -0.00053 -0.00180 0.00147
Ga14 0.00535 -0.00814 0.00177
Ga15 0.00291 0.00523 0.00029
Ga16 -0.03012 0.07938 0.06660
Ga17 -0.00008 -0.00122 -0.00043
Ga18 0.00087 0.00001 0.00018
Ga19 0.00142 -0.00101 0.00049
Ga20 0.00222 0.00025 -0.00181
Ga21 -0.00007 -0.00081 0.00102
Ga22 -0.00079 -0.00383 -0.00163
Ga23 0.00209 -0.00135 0.00002
Ga24 0.00129 0.00162 0.00103
Ga25 0.00128 -0.00271 -0.00125
Ga26 0.00023 -0.00031 0.00123
Ga27 -0.00059 0.00341 -0.00319
Ga28 -0.00624 -0.00869 -0.00358
Ga29 0.00563 -0.00813 0.00209
Ga30 0.00157 0.00031 0.00169
Ga31 -0.00122 -0.00122 -0.00065
Ga32 0.00074 0.00127 0.00049

Ga16 moved by 0.00145 0.00513 0.01402
Co1 -0.01713 0.03275 0.04375
Co2 0.00227 -0.00180 -0.00034
Co3 -0.00010 -0.00056 0.00295
Co4 -0.02350 0.03793 0.05063
Zn1 -0.00145 0.00105 -0.00123
Zn2 -0.00115 -0.00178 0.00125
Zn3 -0.00389 -0.00265 0.00461
Zn4 -0.00213 0.00060 0.00122
Zn5 0.00062 0.00330 0.00213
Zn6 -0.00124 -0.00005 0.00365
Zn7 0.00084 -0.00092 0.00046
Zn8 -0.00202 0.00302 -0.00134
Zn9 -0.00109 -0.00004 0.00191
Zn10 -0.00110 0.00172 0.00027
Zn11 -0.00093 0.00124 0.00072
Zn12 0.01104 0.00042 0.01024
Ga1 0.00085 -0.00117 -0.00006
Ga2 0.00260 0.00001 0.00373
Ga3 0.00079 0.00161 -0.00038
Ga4 0.00007 -0.00011 0.00006
Ga5 -0.00067 0.00095 -0.00112
Ga6 -0.00035 -0.00159 -0.00071
Ga7 -0.00111 -0.00001 0.00176
Ga8 -0.00070 -0.00031 -0.00100
Ga9 0.00736 -0.00022 0.01186
Ga10 -0.00016 -0.00146 -0.00070
Ga11 0.00457 0.00705 -0.00072
Ga12 -0.00193 0.00212 -0.00222
Ga13 -0.00035 -0.00099 -0.00113
Ga14 -0.00271 0.00318 -0.00141
Ga15 -0.00540 0.00043 0.00178
Ga16 0.04326 -0.08820 -0.13311
Ga17 0.00054 -0.00009 -0.00072
Ga18 -0.00269 -0.00601 0.00529
Ga19 0.00146 -0.00056 0.00057
Ga20 -0.00338 0.00214 0.00165
Ga21 -0.00064 -0.00092 -0.00072
Ga22 0.00024 0.00059 0.00003
Ga23 0.00130 -0.00122 0.00011
Ga24 0.00105 0.00204 0.00067
Ga25 0.00074 -0.00319 -0.00079
Ga26 -0.00015 0.00018 -0.00084
Ga27 -0.00561 -0.00091 -0.00288
Ga28 0.00381 0.00564 0.00018
Ga29 -0.00245 0.00390 -0.00172
Ga30 0.00088 0.00186 0.00084
Ga31 -0.00041 0.00038 -0.00046
Ga32 0.00018 0.00061 0.00130

Ga16 moved by -0.00145 -0.00513 -0.01402
Co1 0.01808 -0.03647 -0.04548
Co2 0.00290 0.00134 -0.00266
Co3 0.00035 0.00307 0.00006
Co4 0.02144 -0.03725 -0.04888
Zn1 -0.00127 0.00074 -0.00110
Zn2 -0.00168 -0.00132 0.00150
Zn3 0.00214 0.00500 -0.00431
Zn4 -0.00183 0.00103 0.00113
Zn5 -0.00026 -0.00062 0.00002
Zn6 -0.00112 -0.00052 -0.00038
Zn7 0.00035 -0.00190 0.00085
Zn8 -0.00194 0.00325 -0.00079
Zn9 -0.00103 -0.00006 0.00063
Zn10 -0.00021 0.00131 0.00076
Zn11 -0.00116 0.00033 0.00094
Zn12 -0.00624 -0.00047 -0.01098
Ga1 0.00031 -0.00127 -0.00160
Ga2 0.00300 -0.00110 -0.00218
Ga3 0.00057 0.00034 0.00049
Ga4 0.00048 0.00027 -0.00111
Ga5 -0.00060 0.00111 -0.00080
Ga6 -0.00050 -0.00117 -0.00106
Ga7 0.00373 -0.00237 -0.00241
Ga8 -0.00031 -0.00020 0.00007
Ga9 -0.01141 0.00170 -0.01178
Ga10 0.00051 -0.00165 0.00009
Ga11 -0.00417 -0.00720 -0.00066
Ga12 -0.00103 0.00099 -0.00134
Ga13 0.00046 -0.00112 0.00157
Ga14 0.00246 -0.00337 0.00225
Ga15 0.00784 0.00244 0.00249
Ga16 -0.04516 0.09055 0.13294
Ga17 0.00004 -0.00123 -0.00043
Ga18 0.00453 0.00414 -0.00857
Ga19 0.00148 -0.00093 0.00053
Ga20 0.00311 -0.00019 -0.00243
Ga21 0.00064 -0.00073 0.00182
Ga22 -0.00077 -0.00468 -0.00293
Ga23 0.00139 -0.00081 -0.00005
Ga24 0.00139 0.00239 0.00056
Ga25 0.00107 -0.00260 -0.00160
Ga26 0.00133 0.00034 0.00162
Ga27 0.00282 0.00078 -0.00075
Ga28 -0.00546 -0.00947 -0.00092
Ga29 0.00279 -0.00344 0.00230
Ga30 0.00161 0.00036 0.00198
Ga31 -0.00094 -0.00071 -0.00033
Ga32 0.00027 0.00135 0.00096

Ga17 moved by 0.01500 0.00000 0.00004
Co1 0.00019 -0.00071 -0.00008
Co2 0.03556 -0.01072 0.00963
Co3 0.00013 0.00096 -0.00004
Co4 -0.00040 -0.00149 -0.00041
Zn1 0.00528 -0.00834 -0.01365
Zn2 -0.00071 -0.00132 0.00080
Zn3 -0.00086 0.00122 -0.00024
Zn4 0.00732 0.00600 0.00041
Zn5 0.00762 -0.02422 0.00093
Zn6 -0.00131 -0.00075 0.00131
Zn7 0.00126 0.00011 0.00164
Zn8 -0.00229 0.00302 -0.00124
Zn9 -0.00086 -0.00025 0.00150
Zn10 -0.00080 0.00149 0.00101
Zn11 -0.00130 0.00045 0.00075
Zn12 0.00286 0.00020 -0.00058
Ga1 0.01928 0.01137 -0.00314
Ga2 0.00296 -0.00055 0.00143
Ga3 0.00007 0.00135 -0.00028
Ga4 -0.00063 -0.00070 0.00022
Ga5 0.00330 0.00321 0.01480
Ga6 -0.00078 -0.00241 -0.00152
Ga7 0.00144 -0.00106 -0.00033
Ga8 -0.00027 -0.00007 0.00008
Ga9 -0.00155 0.00094 0.00038
Ga10 0.00050 -0.00119 -0.00048
Ga11 0.00153 0.00007 -0.00069
Ga12 0.01776 0.00058 -0.01385
Ga13 -0.00630 -0.00410 0.00193
Ga14 -0.00039 -0.00023 0.00020
Ga15 0.00122 0.00132 0.00214
Ga16 -0.00103 0.00156 0.00011
Ga17 -0.09729 0.03080 -0.00962
Ga18 0.00192 -0.00040 -0.00290
Ga19 0.00128 -0.00068 0.00075
Ga20 0.00012 0.00251 -0.00044
Ga21 0.00000 -0.00125 0.00038
Ga22 -0.00041 -0.00178 -0.00157
Ga23 0.00176 -0.00051 0.00040
Ga24 0.00137 0.00239 0.00084
Ga25 0.00100 -0.00287 -0.00126
Ga26 0.00053 0.00011 0.00064
Ga27 -0.00120 0.00095 -0.00103
Ga28 -0.00080 -0.00184 0.00004
Ga29 0.00050 -0.00212 0.00264
Ga30 0.00192 0.00056 0.00088
Ga31 0.00031 0.00141 0.00687
Ga32 0.00022 -0.00305 0.00066

Ga17 moved by -0.01500 0.00000 -0.00004
Co1 -0.00091 -0.00032 0.00140
Co2 -0.03241 0.01130 -0.01374
Co3 0.00009 0.00157 0.00307
Co4 0.00036 -0.00049 -0.00095
Zn1 -0.00827 0.01046 0.01176
Zn2 -0.00214 -0.00178 0.00194
Zn3 -0.00098 0.00107 0.00063
Zn4 -0.01093 -0.00396 0.00197
Zn5 -0.00735 0.02644 0.00122
Zn6 -0.00103 0.00017 0.00195
Zn7 -0.00008 -0.00292 -0.00031
Zn8 -0.00166 0.00325 -0.00089
Zn9 -0.00126 0.00014 0.00103
Zn10 -0.00050 0.00153 0.00002
Zn11 -0.00080 0.00113 0.00092
Zn12 0.00161 -0.00032 -0.00068
Ga1 -0.01884 -0.01440 0.00157
Ga2 0.00264 -0.00054 0.00015
Ga3 0.00132 0.00059 0.00042
Ga4 0.00117 0.00088 -0.00127
Ga5 -0.00467 -0.00115 -0.01661
Ga6 -0.00005 -0.00036 -0.00025
Ga7 0.00113 -0.00129 -0.00028
Ga8 -0.00073 -0.00043 -0.00105
Ga9 -0.00218 0.00061 0.00017
Ga10 -0.00014 -0.00190 -0.00015
Ga11 -0.00104 -0.00007 -0.00069
Ga12 -0.01993 0.00240 0.00955
Ga13 0.00637 0.00182 -0.00133
Ga14 0.00011 0.00012 0.00064
Ga15 0.00128 0.00155 0.00203
Ga16 -0.00120 0.00082 -0.00013
Ga17 0.09996 -0.03269 0.00958
Ga18 0.00000 -0.00141 -0.00052
Ga19 0.00166 -0.00079 0.00038
Ga20 -0.00034 -0.00061 -0.00038
Ga21 0.00001 -0.00039 0.00076
Ga22 -0.00012 -0.00227 -0.00131
Ga23 0.00093 -0.00152 -0.00034
Ga24 0.00105 0.00202 0.00038
Ga25 0.00081 -0.00292 -0.00113
Ga26 0.00065 0.00043 0.00013
Ga27 -0.00167 -0.00109 -0.00254
Ga28 -0.00090 -0.00216 -0.00082
Ga29 -0.00017 0.00254 -0.00210
Ga30 0.00059 0.00167 0.00195
Ga31 -0.00164 -0.00173 -0.00772
Ga32 0.00023 0.00502 0.00160

Ga17 moved by 0.00065 0.01499 -0.00013
Co1 -0.00097 -0.00039 0.00030
Co2 -0.01233 0.00627 -0.00525
Co3 0.00020 0.00179 0.00142
Co4 -0.00009 -0.00038 -0.00130
Zn1 -0.00686 0.00203 0.00504
Zn2 -0.00124 -0.00091 -0.00001
Zn3 -0.00070 0.00143 0.00058
Zn4 0.00471 0.00654 0.00204
Zn5 -0.01893 0.04338 0.00223
Zn6 -0.00132 -0.00049 0.00202
Zn7 0.00104 -0.00057 0.00114
Zn8 -0.00194 0.00353 -0.00114
Zn9 -0.00117 -0.00015 0.00119
Zn10 -0.00109 0.00217 0.00090
Zn11 -0.00148 0.00072 0.00068
Zn12 0.00238 0.00140 -0.00074
Ga1 0.01093 0.00253 -0.00193
Ga2 0.00274 -0.00063 0.00002
Ga3 0.00045 0.00182 -0.00084
Ga4 -0.00105 0.00040 -0.00194
Ga5 0.00163 0.00154 0.01031
Ga6 -0.00080 -0.00138 -0.00077
Ga7 0.00126 -0.00140 -0.00012
Ga8 -0.00077 -0.00056 -0.00094
Ga9 -0.00174 0.00106 0.00043
Ga10 0.00063 -0.00176 0.00002
Ga11 -0.00021 -0.00029 0.00044
Ga12 -0.00559 -0.00407 0.00154
Ga13 0.00108 0.03002 -0.02483
Ga14 0.00001 0.00023 0.00062
Ga15 0.00108 0.00192 0.00200
Ga16 -0.00071 0.00176 0.00036
Ga17 0.02706 -0.09964 0.00939
Ga18 0.00126 0.00200 -0.00130
Ga19 0.00130 -0.00051 0.00000
Ga20 0.00045 0.00332 -0.00001
Ga21 0.00027 -0.00032 0.00040
Ga22 -0.00018 -0.00227 -0.00127
Ga23 0.00170 -0.00086 -0.00001
Ga24 0.00119 0.00195 0.00107
Ga25 0.00131 -0.00312 -0.00119
Ga26 0.00047 -0.00005 0.00062
Ga27 -0.00125 -0.00047 -0.00162
Ga28 -0.00106 -0.00213 -0.00137
Ga29 -0.00002 0.00081 -0.00089
Ga30 0.00133 0.00093 0.00143
Ga31 -0.00095 -0.00202 0.00012
Ga32 -0.00205 0.00481 0.00116

Ga17 moved by -0.00065 -0.01499 0.00013
Co1 0.00025 -0.00065 0.00104
Co2 0.01736 -0.00683 0.00218
Co3 0.00003 0.00073 0.00158
Co4 0.00008 -0.00170 -0.00008
Zn1 0.00407 -0.00032 -0.00730
Zn2 -0.00160 -0.00219 0.00277
Zn3 -0.00113 0.00086 -0.00018
Zn4 -0.00832 -0.00477 0.00035
Zn5 0.02084 -0.04321 -0.00015
Zn6 -0.00102 -0.00009 0.00124
Zn7 0.00015 -0.00225 0.00019
Zn8 -0.00202 0.00274 -0.00100
Zn9 -0.00095 0.00003 0.00135
Zn10 -0.00022 0.00087 0.00014
Zn11 -0.00061 0.00086 0.00098
Zn12 0.00207 -0.00152 -0.00052
Ga1 -0.01003 -0.00494 0.00028
Ga2 0.00285 -0.00045 0.00157
Ga3 0.00093 0.00013 0.00093
Ga4 0.00155 -0.00020 0.00086
Ga5 -0.00290 0.00035 -0.01219
Ga6 -0.00005 -0.00139 -0.00100
Ga7 0.00132 -0.00094 -0.00050
Ga8 -0.00024 0.00004 0.00000
Ga9 -0.00200 0.00048 0.00012
Ga10 -0.00026 -0.00132 -0.00064
Ga11 0.00069 0.00030 -0.00179
Ga12 0.00256 0.00717 -0.00503
Ga13 -0.00102 -0.03083 0.02401
Ga14 -0.00029 -0.00033 0.00021
Ga15 0.00142 0.00095 0.00217
Ga16 -0.00153 0.00063 -0.00038
Ga17 -0.02783 0.09962 -0.00950
Ga18 0.00065 -0.00370 -0.00207
Ga19 0.00164 -0.00097 0.00111
Ga20 -0.00068 -0.00144 -0.00081
Ga21 -0.00025 -0.00132 0.00074
Ga22 -0.00035 -0.00179 -0.00161
Ga23 0.00097 -0.00116 0.00007
Ga24 0.00124 0.00248 0.00015
Ga25 0.00050 -0.00267 -0.00120
Ga26 0.00072 0.00059 0.00015
Ga27 -0.00159 0.00030 -0.00195
Ga28 -0.00067 -0.00188 0.00059
Ga29 0.00038 -0.00045 0.00148
Ga30 0.00116 0.00129 0.00140
Ga31 -0.00038 0.00169 -0.00085
Ga32 0.00249 -0.00282 0.00110

Ga17 moved by 0.00145 0.00513 0.01402
Co1 -0.00039 -0.00075 0.00053
Co2 0.01154 -0.00148 0.00483
Co3 0.00079 0.00009 -0.00032
Co4 0.00004 0.00133 -0.00035
Zn1 -0.01203 0.00691 0.00436
Zn2 -0.00146 -0.00216 0.00118
Zn3 -0.00117 0.00112 0.00052
Zn4 0.00287 0.00432 -0.00182
Zn5 -0.00634 0.01495 -0.00083
Zn6 -0.00108 -0.00045 0.00219
Zn7 0.00122 -0.00068 0.00077
Zn8 -0.00179 0.00326 -0.00118
Zn9 -0.00094 -0.00003 0.00120
Zn10 -0.00097 0.00249 0.00079
Zn11 -0.00149 0.00055 0.00075
Zn12 0.00227 0.00043 -0.00059
Ga1 0.00572 0.00071 -0.00397
Ga2 0.00302 -0.00076 0.00106
Ga3 -0.00034 0.00191 -0.00104
Ga4 0.00064 -0.00178 -0.00081
Ga5 0.01439 0.01313 0.03461
Ga6 -0.00050 -0.00161 -0.00012
Ga7 0.00113 -0.00135 -0.00042
Ga8 0.00009 -0.00027 -0.00077
Ga9 -0.00169 0.00085 -0.00002
Ga10 -0.00108 -0.00384 0.00386
Ga11 0.00058 -0.00032 -0.00060
Ga12 -0.00962 0.00223 0.00496
Ga13 -0.00160 -0.01421 0.00399
Ga14 -0.00016 -0.00020 0.00033
Ga15 0.00134 0.00142 0.00233
Ga16 -0.00106 0.00129 0.00004
Ga17 -0.00767 -0.02407 -0.06277
Ga18 0.00154 -0.00032 -0.00167
Ga19 0.00029 -0.00105 -0.00091
Ga20 0.00006 0.00090 -0.00042
Ga21 0.00004 -0.00055 0.00049
Ga22 -0.00021 -0.00240 -0.00135
Ga23 0.00173 -0.00119 -0.00042
Ga24 0.00156 0.00247 0.00119
Ga25 0.00090 -0.00299 -0.00124
Ga26 0.00024 0.00075 0.00036
Ga27 -0.00143 -0.00068 -0.00133
Ga28 -0.00102 -0.00243 -0.00069
Ga29 0.00037 -0.00083 0.00190
Ga30 0.00034 0.00190 0.00299
Ga31 0.00232 0.00218 0.00774
Ga32 -0.00104 0.00123 0.00066

Ga17 moved by -0.00145 -0.00513 -0.01402
Co1 -0.00033 -0.00029 0.00081
Co2 -0.00640 0.00110 -0.00774
Co3 -0.00057 0.00241 0.00331
Co4 -0.00010 -0.00337 -0.00102
Zn1 0.00888 -0.00494 -0.00653
Zn2 -0.00137 -0.00094 0.00156
Zn3 -0.00068 0.00116 -0.00011
Zn4 -0.00677 -0.00266 0.00412
Zn5 0.00674 -0.01224 0.00317
Zn6 -0.00127 -0.00012 0.00106
Zn7 -0.00003 -0.00214 0.00057
Zn8 -0.00217 0.00300 -0.00095
Zn9 -0.00119 -0.00009 0.00134
Zn10 -0.00033 0.00056 0.00026
Zn11 -0.00059 0.00104 0.00093
Zn12 0.00220 -0.00055 -0.00067
Ga1 -0.00450 -0.00308 0.00239
Ga2 0.00258 -0.00032 0.00053
Ga3 0.00171 0.00003 0.00116
Ga4 -0.00016 0.00200 -0.00029
Ga5 -0.01455 -0.01032 -0.03427
Ga6 -0.00033 -0.00115 -0.00164
Ga7 0.00145 -0.00098 -0.00019
Ga8 -0.00109 -0.00024 -0.00017
Ga9 -0.00205 0.00068 0.00058
Ga10 0.00142 0.00071 -0.00444
Ga11 -0.00009 0.00034 -0.00078
Ga12 0.00694 0.00092 -0.00852
Ga13 0.00172 0.01213 -0.00335
Ga14 -0.00014 0.00009 0.00051
Ga15 0.00116 0.00144 0.00182
Ga16 -0.00118 0.00110 -0.00006
Ga17 0.00732 0.02155 0.05891
Ga18 0.00040 -0.00147 -0.00174
Ga19 0.00267 -0.00045 0.00203
Ga20 -0.00030 0.00102 -0.00040
Ga21 -0.00003 -0.00110 0.00065
Ga22 -0.00031 -0.00165 -0.00151
Ga23 0.00094 -0.00083 0.00049
Ga24 0.00087 0.00194 0.00003
Ga25 0.00091 -0.00279 -0.00114
Ga26 0.00095 -0.00021 0.00041
Ga27 -0.00142 0.00056 -0.00222
Ga28 -0.00072 -0.00156 -0.00007
Ga29 -0.00002 0.00121 -0.00132
Ga30 0.00212 0.00032 -0.00021
Ga31 -0.00378 -0.00259 -0.00885
Ga32 0.00149 0.00073 0.00158

Ga18 moved by 0.01500 0.00000 0.00004
Co1 -0.00001 -0.00023 0.00136
Co2 0.00267 -0.00183 -0.00121
Co3 -0.00014 0.00095 0.00166
Co4 0.00209 0.00131 -0.00330
Zn1 -0.00139 0.00128 -0.00210
Zn2 -0.00164 -0.00165 0.00150
Zn3 -0.00126 0.00110 0.00019
Zn4 0.00297 -0.01385 -0.00025
Zn5 0.00073 0.00212 0.00120
Zn6 -0.00258 0.00271 0.00455
Zn7 0.00013 -0.00419 0.01204
Zn8 -0.00188 0.00289 -0.00201
Zn9 -0.00083 0.00004 0.00133
Zn10 0.00399 0.00285 -0.00669
Zn11 -0.00096 0.00102 0.00063
Zn12 0.01975 0.00991 -0.00224
Ga1 0.00038 -0.00176 -0.00084
Ga2 0.00282 -0.00061 0.00105
Ga3 0.00033 0.00158 0.00030
Ga4 0.00018 -0.00022 -0.00095
Ga5 -0.00103 0.00068 -0.00133
Ga6 0.00006 -0.00123 -0.00103
Ga7 0.00143 -0.00141 -0.00032
Ga8 -0.00037 -0.00065 -0.00050
Ga9 -0.00176 0.00077 0.00028
Ga10 0.00065 -0.00134 -0.00099
Ga11 0.00020 -0.00035 -0.00082
Ga12 -0.00123 0.00136 -0.00159
Ga13 0.00175 0.00735 0.00494
Ga14 -0.00014 0.00052 0.00040
Ga15 0.00083 0.00150 0.00107
Ga16 -0.00180 0.00130 -0.00380
Ga17 0.00125 -0.00040 -0.00016
Ga18 -0.05029 0.00792 -0.02242
Ga19 0.00164 -0.00078 0.00076
Ga20 0.00028 -0.00191 -0.00053
Ga21 0.00129 -0.00077 0.00055
Ga22 -0.00033 -0.00213 -0.00156
Ga23 0.00146 -0.00116 -0.00028
Ga24 -0.00041 0.00135 0.00261
Ga25 0.00161 -0.00274 -0.00042
Ga26 0.00057 0.00022 0.00030
Ga27 0.01370 -0.01020 0.01736
Ga28 -0.00038 -0.00215 -0.00062
Ga29 -0.00024 -0.00023 0.00010
Ga30 0.00095 0.00134 0.00118
Ga31 -0.00014 0.00005 -0.00022
Ga32 0.00512 -0.00038 0.00084

Ga18 moved by -0.01500 0.00000 -0.00004
Co1 -0.00072 -0.00082 -0.00006
Co2 0.00251 0.00133 -0.00180
Co3 0.00037 0.00158 0.00135
Co4 -0.00222 -0.00344 0.00198
Zn1 -0.00133 0.00048 -0.00022
Zn2 -0.00118 -0.00145 0.00125
Zn3 -0.00057 0.00119 0.00021
Zn4 -0.00702 0.01515 0.00261
Zn5 -0.00036 0.00050 0.00092
Zn6 0.00015 -0.00334 -0.00134
Zn7 0.00096 0.00132 -0.01066
Zn8 -0.00206 0.00336 -0.00012
Zn9 -0.00129 -0.00016 0.00121
Zn10 -0.00553 0.00007 0.00816
Zn11 -0.00113 0.00056 0.00103
Zn12 -0.01455 -0.00946 0.00086
Ga1 0.00079 -0.00067 -0.00082
Ga2 0.00278 -0.00045 0.00054
Ga3 0.00102 0.00038 -0.00021
Ga4 0.00037 0.00039 -0.00010
Ga5 -0.00022 0.00139 -0.00060
Ga6 -0.00090 -0.00154 -0.00073
Ga7 0.00114 -0.00093 -0.00030
Ga8 -0.00065 0.00014 -0.00046
Ga9 -0.00199 0.00077 0.00028
Ga10 -0.00031 -0.00177 0.00039
Ga11 0.00029 0.00035 -0.00055
Ga12 -0.00173 0.00175 -0.00199
Ga13 -0.00159 -0.00965 -0.00459
Ga14 -0.00013 -0.00066 0.00048
Ga15 0.00167 0.00138 0.00312
Ga16 -0.00049 0.00108 0.00381
Ga17 -0.00067 -0.00093 -0.00098
Ga18 0.05272 -0.00975 0.01942
Ga19 0.00129 -0.00071 0.00034
Ga20 -0.00052 0.00380 -0.00030
Ga21 -0.00125 -0.00085 0.00058
Ga22 -0.00019 -0.00193 -0.00131
Ga23 0.00123 -0.00085 0.00035
Ga24 0.00286 0.00306 -0.00136
Ga25 0.00019 -0.00306 -0.00198
Ga26 0.00061 0.00032 0.00046
Ga27 -0.01691 0.01053 -0.02166
Ga28 -0.00136 -0.00186 -0.00014
Ga29 0.00060 0.00062 0.00047
Ga30 0.00154 0.00088 0.00164
Ga31 -0.00121 -0.00038 -0.00057
Ga32 -0.00499 0.00229 0.00139

Ga18 moved by 0.00065 0.01499 -0.00013
Co1 0.00008 0.00098 0.00174
Co2 0.00306 0.00031 -0.00174
Co3 -0.00023 0.00044 0.00188
Co4 0.00119 0.03152 -0.01334
Zn1 -0.00071 0.00212 -0.00168
Zn2 -0.00155 -0.00156 0.00116
Zn3 -0.00107 0.00158 0.00003
Zn4 -0.01834 0.02750 0.00232
Zn5 0.00172 0.00391 0.00165
Zn6 0.00244 0.01132 0.01156
Zn7 -0.00231 0.00076 -0.01349
Zn8 -0.00178 0.00306 -0.00148
Zn9 -0.00099 -0.00023 0.00126
Zn10 0.00088 0.00070 -0.00158
Zn11 -0.00107 0.00114 0.00087
Zn12 0.01579 0.00374 -0.00212
Ga1 -0.00050 -0.00102 -0.00056
Ga2 0.00250 -0.00044 0.00049
Ga3 0.00034 0.00093 0.00015
Ga4 0.00069 -0.00092 -0.00168
Ga5 0.00035 0.00415 -0.00251
Ga6 -0.00035 -0.00173 -0.00066
Ga7 0.00147 -0.00093 -0.00009
Ga8 -0.00023 -0.00022 -0.00088
Ga9 -0.00220 0.00068 0.00042
Ga10 0.00071 -0.00123 -0.00047
Ga11 0.00053 0.00007 -0.00121
Ga12 -0.00100 0.00202 -0.00235
Ga13 0.00626 0.00916 0.01088
Ga14 -0.00158 0.00245 -0.00249
Ga15 0.00282 0.00208 0.00268
Ga16 0.00112 0.00019 -0.00553
Ga17 0.00083 0.00216 -0.00103
Ga18 0.00697 -0.10835 0.02792
Ga19 0.00071 -0.00034 0.00052
Ga20 -0.00493 0.00513 0.00030
Ga21 -0.00093 0.00009 0.00047
Ga22 -0.00017 -0.00235 -0.00099
Ga23 0.00122 -0.00093 -0.00013
Ga24 0.00057 0.00210 0.00150
Ga25 0.00208 -0.00308 -0.00076
Ga26 0.00026 0.00029 0.00020
Ga27 -0.01570 -0.00100 -0.01354
Ga28 0.00110 -0.00092 -0.00099
Ga29 -0.00002 0.00006 0.00085
Ga30 0.00092 0.00204 0.00108
Ga31 0.00022 0.00047 -0.00013
Ga32 -0.00116 0.00208 0.00148

Ga18 moved by -0.00065 -0.01499 0.00013
Co1 -0.00080 -0.00201 -0.00042
Co2 0.00205 -0.00088 -0.00128
Co3 0.00046 0.00210 0.00112
Co4 -0.00097 -0.03114 0.01056
Zn1 -0.00200 -0.00034 -0.00067
Zn2 -0.00127 -0.00154 0.00158
Zn3 -0.00077 0.00071 0.00037
Zn4 0.01548 -0.02751 0.00004
Zn5 -0.00133 -0.00124 0.00047
Zn6 -0.00461 -0.01136 -0.00788
Zn7 0.00356 -0.00346 0.01492
Zn8 -0.00217 0.00320 -0.00068
Zn9 -0.00113 0.00012 0.00129
Zn10 -0.00215 0.00236 0.00254
Zn11 -0.00101 0.00044 0.00078
Zn12 -0.01099 -0.00385 0.00084
Ga1 0.00167 -0.00139 -0.00110
Ga2 0.00308 -0.00062 0.00110
Ga3 0.00100 0.00103 -0.00005
Ga4 -0.00013 0.00105 0.00063
Ga5 -0.00164 -0.00212 0.00062
Ga6 -0.00049 -0.00104 -0.00110
Ga7 0.00111 -0.00141 -0.00052
Ga8 -0.00077 -0.00028 -0.00007
Ga9 -0.00155 0.00087 0.00013
Ga10 -0.00037 -0.00188 -0.00013
Ga11 -0.00004 -0.00007 -0.00015
Ga12 -0.00194 0.00106 -0.00124
Ga13 -0.00664 -0.01182 -0.01104
Ga14 0.00128 -0.00251 0.00328
Ga15 -0.00031 0.00080 0.00149
Ga16 -0.00336 0.00217 0.00551
Ga17 -0.00029 -0.00350 -0.00012
Ga18 -0.00635 0.10582 -0.02956
Ga19 0.00223 -0.00117 0.00058
Ga20 0.00462 -0.00316 -0.00111
Ga21 0.00094 -0.00174 0.00063
Ga22 -0.00035 -0.00170 -0.00187
Ga23 0.00146 -0.00109 0.00018
Ga24 0.00186 0.00231 -0.00026
Ga25 -0.00028 -0.00271 -0.00163
Ga26 0.00092 0.00024 0.00056
Ga27 0.01275 0.00073 0.00987
Ga28 -0.00280 -0.00302 0.00020
Ga29 0.00040 0.00031 -0.00027
Ga30 0.00156 0.00018 0.00174
Ga31 -0.00157 -0.00079 -0.00065
Ga32 0.00162 -0.00012 0.00077

Ga18 moved by 0.00145 0.00513 0.01402
Co1 0.00037 -0.00031 0.00096
Co2 0.00004 -0.00237 -0.00112
Co3 0.00013 0.00073 0.00085
Co4 -0.00228 -0.00185 0.00397
Zn1 -0.00094 0.00103 -0.00147
Zn2 -0.00152 -0.00164 0.00142
Zn3 -0.00085 0.00128 -0.00011
Zn4 -0.00612 0.00691 -0.00246
Zn5 0.00073 0.00156 0.00112
Zn6 0.00157 0.01008 0.00736
Zn7 0.00822 -0.01305 0.02352
Zn8 -0.00262 0.00430 0.00057
Zn9 -0.00105 -0.00005 0.00133
Zn10 -0.00817 -0.00004 0.00679
Zn11 -0.00103 0.00086 0.00077
Zn12 0.00542 0.00072 -0.00329
Ga1 0.00022 -0.00073 -0.00089
Ga2 0.00268 -0.00064 0.00077
Ga3 0.00101 0.00066 -0.00027
Ga4 0.00023 -0.00045 -0.00072
Ga5 -0.00115 -0.00033 -0.00001
Ga6 -0.00043 -0.00129 -0.00094
Ga7 0.00090 -0.00036 0.00038
Ga8 -0.00030 -0.00024 -0.00052
Ga9 -0.00164 0.00044 0.00037
Ga10 0.00037 -0.00150 -0.00046
Ga11 0.00098 0.00125 0.00036
Ga12 -0.00079 0.00162 -0.00193
Ga13 0.00623 0.01215 0.01305
Ga14 0.00033 0.00002 0.00111
Ga15 0.00088 0.00088 0.00115
Ga16 -0.00500 -0.00067 0.00573
Ga17 -0.00056 0.00075 -0.00069
Ga18 -0.02006 -0.00905 -0.06862
Ga19 0.00194 -0.00035 -0.00014
Ga20 -0.00116 0.00152 -0.00078
Ga21 -0.00027 0.00007 0.00145
Ga22 -0.00011 -0.00187 -0.00181
Ga23 0.00155 -0.00147 0.00020
Ga24 0.00145 0.00259 -0.00017
Ga25 0.00229 -0.00219 0.00107
Ga26 0.00057 -0.00018 0.00035
Ga27 0.01592 -0.01061 0.00951
Ga28 -0.00114 -0.00203 0.00036
Ga29 0.00023 -0.00002 0.00082
Ga30 0.00083 0.00179 0.00119
Ga31 0.00021 0.00099 0.00027
Ga32 0.00185 0.00112 -0.00042

Ga18 moved by -0.00145 -0.00513 -0.01402
Co1 -0.00110 -0.00075 0.00030
Co2 0.00512 0.00189 -0.00190
Co3 0.00011 0.00181 0.00218
Co4 0.00220 -0.00037 -0.00524
Zn1 -0.00177 0.00076 -0.00087
Zn2 -0.00131 -0.00145 0.00132
Zn3 -0.00099 0.00101 0.00052
Zn4 0.00220 -0.00524 0.00497
Zn5 -0.00037 0.00109 0.00101
Zn6 -0.00381 -0.01014 -0.00393
Zn7 -0.00661 0.00948 -0.02120
Zn8 -0.00133 0.00198 -0.00271
Zn9 -0.00108 -0.00008 0.00119
Zn10 0.00653 0.00291 -0.00555
Zn11 -0.00106 0.00072 0.00089
Zn12 -0.00103 -0.00092 0.00201
Ga1 0.00095 -0.00170 -0.00078
Ga2 0.00292 -0.00041 0.00081
Ga3 0.00035 0.00129 0.00036
Ga4 0.00031 0.00059 -0.00032
Ga5 -0.00014 0.00239 -0.00192
Ga6 -0.00040 -0.00147 -0.00083
Ga7 0.00166 -0.00197 -0.00098
Ga8 -0.00071 -0.00027 -0.00044
Ga9 -0.00211 0.00110 0.00018
Ga10 -0.00002 -0.00160 -0.00014
Ga11 -0.00049 -0.00128 -0.00180
Ga12 -0.00217 0.00149 -0.00164
Ga13 -0.00665 -0.01514 -0.01313
Ga14 -0.00060 -0.00015 -0.00025
Ga15 0.00159 0.00200 0.00303
Ga16 0.00288 0.00311 -0.00587
Ga17 0.00114 -0.00206 -0.00045
Ga18 0.02260 0.00844 0.06440
Ga19 0.00099 -0.00115 0.00126
Ga20 0.00093 0.00039 -0.00006
Ga21 0.00029 -0.00170 -0.00033
Ga22 -0.00040 -0.00219 -0.00104
Ga23 0.00113 -0.00054 -0.00014
Ga24 0.00101 0.00182 0.00143
Ga25 -0.00047 -0.00361 -0.00346
Ga26 0.00061 0.00072 0.00042
Ga27 -0.01918 0.01079 -0.01322
Ga28 -0.00060 -0.00197 -0.00113
Ga29 0.00014 0.00041 -0.00024
Ga30 0.00165 0.00043 0.00163
Ga31 -0.00155 -0.00132 -0.00106
Ga32 -0.00137 0.00085 0.00272

Ga19 moved by 0.01500 0.00000 0.00004
Co1 -0.00052 -0.00076 0.00057
Co2 0.00334 -0.00034 -0.00084
Co3 0.00426 0.00159 0.00228
Co4 0.00014 -0.00109 -0.00097
Zn1 -0.00113 0.00239 0.00062
Zn2 -0.00095 -0.00153 0.00154
Zn3 -0.00123 0.00182 -0.00009
Zn4 -0.00206 0.00104 0.00187
Zn5 0.00036 0.00139 0.00109
Zn6 -0.00138 -0.00018 0.00149
Zn7 0.00723 0.00416 -0.01143
Zn8 -0.00421 0.00392 -0.00140
Zn9 -0.00218 0.00604 0.00488
Zn10 -0.00241 -0.00061 0.00672
Zn11 0.01091 -0.00677 -0.01575
Zn12 0.00229 -0.00009 -0.00054
Ga1 0.00034 -0.00133 -0.00068
Ga2 0.00287 0.00000 0.00088
Ga3 0.00244 -0.00228 -0.00058
Ga4 0.00042 0.00027 -0.00010
Ga5 0.00000 -0.00400 -0.00403
Ga6 -0.00509 -0.00424 -0.00111
Ga7 0.00111 -0.00163 -0.00044
Ga8 -0.00056 0.00005 -0.00056
Ga9 -0.00182 0.00081 0.00032
Ga10 0.00139 -0.00212 0.00067
Ga11 0.00027 0.00007 -0.00027
Ga12 -0.00158 0.00176 -0.00196
Ga13 0.00056 -0.00089 0.00031
Ga14 0.00029 -0.00068 0.00114
Ga15 0.00117 0.00160 0.00231
Ga16 -0.00115 0.00125 -0.00004
Ga17 0.00011 -0.00083 -0.00176
Ga18 0.00114 -0.00165 -0.00095
Ga19 -0.04278 0.00372 0.01212
Ga20 0.00002 0.00109 -0.00043
Ga21 0.00038 -0.00077 0.00072
Ga22 -0.00003 -0.00223 -0.00140
Ga23 0.01003 -0.00336 0.00216
Ga24 0.01711 0.00507 0.00313
Ga25 0.00074 -0.00283 -0.00156
Ga26 0.00118 0.00036 -0.00057
Ga27 -0.00154 -0.00017 -0.00171
Ga28 -0.00100 -0.00176 -0.00040
Ga29 0.00006 0.00013 0.00052
Ga30 0.00209 0.00230 0.00476
Ga31 -0.00081 0.00023 -0.00107
Ga32 0.00017 0.00109 0.00055

Ga19 moved by -0.01500 0.00000 -0.00004
Co1 -0.00020 -0.00028 0.00076
Co2 0.00184 -0.00015 -0.00216
Co3 -0.00422 0.00095 0.00069
Co4 -0.00019 -0.00092 -0.00039
Zn1 -0.00160 -0.00061 -0.00299
Zn2 -0.00187 -0.00158 0.00120
Zn3 -0.00061 0.00046 0.00050
Zn4 -0.00190 0.00059 0.00047
Zn5 0.00001 0.00127 0.00103
Zn6 -0.00099 -0.00040 0.00175
Zn7 -0.00595 -0.00683 0.01234
Zn8 0.00023 0.00230 -0.00075
Zn9 -0.00007 -0.00621 -0.00238
Zn10 0.00118 0.00370 -0.00581
Zn11 -0.01341 0.00871 0.01813
Zn12 0.00218 -0.00004 -0.00073
Ga1 0.00081 -0.00111 -0.00099
Ga2 0.00272 -0.00107 0.00070
Ga3 -0.00112 0.00417 0.00067
Ga4 0.00012 -0.00013 -0.00096
Ga5 -0.00137 0.00604 0.00204
Ga6 0.00424 0.00157 -0.00070
Ga7 0.00148 -0.00070 -0.00017
Ga8 -0.00045 -0.00057 -0.00040
Ga9 -0.00195 0.00074 0.00024
Ga10 -0.00099 -0.00099 -0.00129
Ga11 0.00021 -0.00006 -0.00110
Ga12 -0.00137 0.00135 -0.00162
Ga13 -0.00046 -0.00122 0.00015
Ga14 -0.00057 0.00059 -0.00032
Ga15 0.00134 0.00126 0.00185
Ga16 -0.00109 0.00114 0.00002
Ga17 0.00048 -0.00049 0.00062
Ga18 0.00079 -0.00013 -0.00248
Ga19 0.04746 -0.00582 -0.01073
Ga20 -0.00026 0.00082 -0.00040
Ga21 -0.00036 -0.00089 0.00040
Ga22 -0.00051 -0.00181 -0.00146
Ga23 -0.00725 0.00124 -0.00196
Ga24 -0.01577 -0.00048 -0.00220
Ga25 0.00105 -0.00291 -0.00083
Ga26 0.00001 0.00018 0.00133
Ga27 -0.00131 0.00002 -0.00185
Ga28 -0.00074 -0.00221 -0.00036
Ga29 0.00030 0.00025 0.00008
Ga30 0.00040 -0.00008 -0.00194
Ga31 -0.00053 -0.00056 0.00028
Ga32 0.00028 0.00089 0.00172

Ga19 moved by 0.00065 0.01499 -0.00013
Co1 -0.00083 -0.00144 0.00077
Co2 0.00289 -0.00016 -0.00098
Co3 -0.00013 0.00308 -0.00068
Co4 0.00013 -0.00065 -0.00117
Zn1 -0.00060 0.00092 -0.00024
Zn2 -0.00071 -0.00129 0.00158
Zn3 -0.00078 0.00149 0.00022
Zn4 -0.00218 0.00067 0.00154
Zn5 0.00012 0.00114 0.00075
Zn6 -0.00139 -0.00192 0.00177
Zn7 0.00414 -0.00285 -0.00480
Zn8 -0.00236 0.00415 -0.00073
Zn9 0.00354 0.01442 0.01062
Zn10 -0.00329 0.00196 -0.00474
Zn11 -0.01036 0.00027 0.00794
Zn12 0.00217 0.00027 -0.00072
Ga1 0.00051 -0.00136 -0.00157
Ga2 0.00299 -0.00047 0.00124
Ga3 0.00026 0.00166 0.00048
Ga4 0.00079 -0.00051 -0.00002
Ga5 -0.00450 0.00356 0.00844
Ga6 0.00051 0.01114 -0.01194
Ga7 0.00093 -0.00050 0.00037
Ga8 -0.00192 -0.00013 -0.00045
Ga9 -0.00190 0.00035 0.00094
Ga10 0.00513 0.00126 0.00005
Ga11 -0.00039 -0.00039 -0.00108
Ga12 -0.00118 0.00146 -0.00215
Ga13 0.00017 -0.00088 0.00001
Ga14 -0.00053 0.00019 -0.00015
Ga15 0.00170 0.00111 0.00214
Ga16 -0.00083 0.00145 0.00006
Ga17 0.00035 -0.00044 -0.00102
Ga18 0.00093 -0.00050 -0.00140
Ga19 0.00403 -0.03520 -0.00284
Ga20 -0.00031 0.00098 -0.00033
Ga21 0.00058 0.00009 -0.00036
Ga22 -0.00016 -0.00162 -0.00113
Ga23 -0.00151 -0.00227 -0.00127
Ga24 -0.00065 0.00161 0.00144
Ga25 0.00429 -0.00167 -0.00179
Ga26 0.00071 0.00084 -0.00131
Ga27 -0.00178 -0.00016 -0.00150
Ga28 -0.00062 -0.00197 -0.00072
Ga29 0.00043 0.00013 0.00009
Ga30 0.00199 0.00076 0.00231
Ga31 -0.00110 0.00014 0.00048
Ga32 0.00069 0.00130 0.00183

Ga19 moved by -0.00065 -0.01499 0.00013
Co1 0.00012 0.00039 0.00056
Co2 0.00229 -0.00032 -0.00203
Co3 0.00034 -0.00054 0.00365
Co4 -0.00020 -0.00138 -0.00020
Zn1 -0.00214 0.00088 -0.00210
Zn2 -0.00212 -0.00180 0.00116
Zn3 -0.00108 0.00078 0.00020
Zn4 -0.00177 0.00095 0.00079
Zn5 0.00025 0.00151 0.00137
Zn6 -0.00096 0.00134 0.00148
Zn7 -0.00294 -0.00011 0.00604
Zn8 -0.00162 0.00224 -0.00142
Zn9 -0.00544 -0.01391 -0.00751
Zn10 0.00193 0.00100 0.00565
Zn11 0.00829 0.00118 -0.00630
Zn12 0.00229 -0.00039 -0.00053
Ga1 0.00065 -0.00107 -0.00010
Ga2 0.00261 -0.00061 0.00036
Ga3 0.00108 0.00030 -0.00038
Ga4 -0.00025 0.00069 -0.00103
Ga5 0.00338 -0.00155 -0.01075
Ga6 -0.00131 -0.01444 0.01070
Ga7 0.00165 -0.00179 -0.00095
Ga8 0.00092 -0.00039 -0.00049
Ga9 -0.00184 0.00120 -0.00038
Ga10 -0.00489 -0.00460 -0.00073
Ga11 0.00086 0.00040 -0.00032
Ga12 -0.00178 0.00166 -0.00143
Ga13 -0.00007 -0.00124 0.00043
Ga14 0.00023 -0.00028 0.00097
Ga15 0.00081 0.00177 0.00200
Ga16 -0.00140 0.00094 -0.00009
Ga17 0.00025 -0.00088 -0.00012
Ga18 0.00099 -0.00128 -0.00203
Ga19 -0.00135 0.03396 0.00367
Ga20 0.00008 0.00094 -0.00050
Ga21 -0.00059 -0.00171 0.00146
Ga22 -0.00038 -0.00242 -0.00173
Ga23 0.00415 0.00030 0.00131
Ga24 0.00320 0.00280 -0.00019
Ga25 -0.00245 -0.00411 -0.00062
Ga26 0.00050 -0.00029 0.00205
Ga27 -0.00107 0.00002 -0.00207
Ga28 -0.00112 -0.00201 -0.00004
Ga29 -0.00007 0.00024 0.00050
Ga30 0.00047 0.00144 0.00049
Ga31 -0.00024 -0.00048 -0.00129
Ga32 -0.00024 0.00067 0.00044

Ga19 moved by 0.00145 0.00513 0.01402
Co1 -0.00097 -0.00064 0.00096
Co2 0.00315 -0.00044 -0.00062
Co3 0.00532 0.00130 0.03485
Co4 0.00018 -0.00074 -0.00051
Zn1 0.00033 0.00231 0.00093
Zn2 -0.00096 -0.00201 0.00151
Zn3 -0.00137 0.00105 0.00014
Zn4 -0.00186 0.00093 0.00061
Zn5 0.00019 0.00207 0.00088
Zn6 -0.00163 -0.00089 0.00193
Zn7 -0.00996 -0.00769 0.01294
Zn8 -0.00209 0.00245 -0.00059
Zn9 0.00493 0.01894 0.00951
Zn10 0.00477 -0.00655 0.01119
Zn11 -0.02254 0.00814 0.01258
Zn12 0.00255 -0.00052 0.00010
Ga1 0.00059 -0.00162 -0.00086
Ga2 0.00293 -0.00067 0.00120
Ga3 -0.00020 0.00209 0.00092
Ga4 0.00052 0.00022 -0.00058
Ga5 -0.00739 0.01316 0.01411
Ga6 -0.00135 -0.00912 -0.00158
Ga7 0.00132 -0.00077 0.00026
Ga8 -0.00123 -0.00084 -0.00042
Ga9 -0.00221 0.00146 0.00054
Ga10 0.00376 0.00106 -0.00026
Ga11 -0.00047 -0.00056 -0.00068
Ga12 -0.00174 0.00127 -0.00188
Ga13 0.00008 -0.00083 0.00066
Ga14 0.00088 -0.00251 0.00282
Ga15 0.00181 0.00131 0.00241
Ga16 -0.00105 0.00135 0.00002
Ga17 0.00050 -0.00114 -0.00210
Ga18 0.00117 -0.00085 -0.00225
Ga19 0.00940 -0.01689 -0.10834
Ga20 -0.00017 0.00113 -0.00046
Ga21 0.00032 -0.00076 0.00075
Ga22 0.00039 -0.00221 -0.00112
Ga23 0.00624 -0.00357 0.00011
Ga24 0.00613 0.00312 0.00222
Ga25 0.00110 -0.00343 -0.00090
Ga26 -0.00153 -0.00083 0.00292
Ga27 -0.00193 -0.00016 -0.00171
Ga28 -0.00062 -0.00182 0.00027
Ga29 0.00025 -0.00003 0.00003
Ga30 0.00515 0.00242 0.00442
Ga31 -0.00230 0.00170 0.00280
Ga32 -0.00040 0.00061 0.00026

Ga19 moved by -0.00145 -0.00513 -0.01402
Co1 0.00026 -0.00040 0.00036
Co2 0.00205 -0.00003 -0.00237
Co3 -0.00465 0.00094 -0.02911
Co4 -0.00023 -0.00129 -0.00087
Zn1 -0.00305 -0.00052 -0.00327
Zn2 -0.00186 -0.00108 0.00122
Zn3 -0.00045 0.00125 0.00026
Zn4 -0.00209 0.00069 0.00172
Zn5 0.00017 0.00056 0.00121
Zn6 -0.00071 0.00032 0.00132
Zn7 0.01142 0.00509 -0.01187
Zn8 -0.00187 0.00379 -0.00154
Zn9 -0.00679 -0.01824 -0.00659
Zn10 -0.00624 0.00988 -0.01049
Zn11 0.01974 -0.00635 -0.01054
Zn12 0.00191 0.00040 -0.00137
Ga1 0.00057 -0.00081 -0.00079
Ga2 0.00266 -0.00041 0.00037
Ga3 0.00154 -0.00015 -0.00082
Ga4 0.00002 -0.00003 -0.00046
Ga5 0.00652 -0.01175 -0.01684
Ga6 0.00049 0.00636 -0.00025
Ga7 0.00127 -0.00155 -0.00088
Ga8 0.00023 0.00034 -0.00055
Ga9 -0.00154 0.00007 0.00003
Ga10 -0.00344 -0.00425 -0.00032
Ga11 0.00096 0.00055 -0.00069
Ga12 -0.00124 0.00183 -0.00170
Ga13 0.00001 -0.00129 -0.00022
Ga14 -0.00113 0.00236 -0.00190
Ga15 0.00069 0.00156 0.00177
Ga16 -0.00118 0.00104 -0.00003
Ga17 0.00014 -0.00018 0.00099
Ga18 0.00077 -0.00091 -0.00118
Ga19 -0.00709 0.01491 0.10718
Ga20 -0.00007 0.00079 -0.00035
Ga21 -0.00030 -0.00092 0.00038
Ga22 -0.00093 -0.00185 -0.00175
Ga23 -0.00349 0.00151 -0.00009
Ga24 -0.00369 0.00132 -0.00093
Ga25 0.00071 -0.00236 -0.00151
Ga26 0.00270 0.00134 -0.00215
Ga27 -0.00092 0.00002 -0.00186
Ga28 -0.00111 -0.00216 -0.00103
Ga29 0.00011 0.00042 0.00057
Ga30 -0.00261 -0.00017 -0.00155
Ga31 0.00095 -0.00202 -0.00349
Ga32 0.00083 0.00137 0.00197

Ga20 moved by 0.01500 0.00000 0.00004
Co1 -0.00001 -0.00015 0.00177
Co2 0.00300 -0.00015 -0.00205
Co3 0.00054 0.00048 0.00261
Co4 0.03081 -0.01166 -0.01148
Zn1 -0.00156 0.00098 -0.00122
Zn2 -0.00304 -0.00399 -0.00388
Zn3 -0.00076 0.00127 0.00010
Zn4 -0.00141 0.00058 0.00111
Zn5 0.01699 0.01400 0.00090
Zn6 0.00703 -0.00220 0.00727
Zn7 0.00048 -0.00122 0.00037
Zn8 -0.00188 0.00227 -0.00055
Zn9 -0.00061 0.00007 0.00129
Zn10 -0.00078 0.00101 0.00021
Zn11 -0.00132 0.00090 0.00056
Zn12 0.01100 0.00460 0.00118
Ga1 0.00662 -0.02098 -0.00167
Ga2 0.00260 -0.00067 0.00088
Ga3 0.00114 0.00075 -0.00010
Ga4 0.00282 -0.00193 -0.00061
Ga5 -0.00056 0.00120 -0.00093
Ga6 -0.00051 -0.00195 -0.00081
Ga7 0.00136 -0.00151 -0.00028
Ga8 0.00005 0.00068 -0.00019
Ga9 -0.00170 0.00131 0.00065
Ga10 0.00052 -0.00131 -0.00008
Ga11 0.00017 -0.00007 -0.00073
Ga12 -0.00203 0.00222 -0.00280
Ga13 0.00022 -0.00027 -0.00050
Ga14 0.00107 0.00213 -0.00764
Ga15 0.00212 0.00215 0.00203
Ga16 0.00003 -0.00123 -0.00274
Ga17 0.00052 -0.00011 -0.00060
Ga18 0.00136 -0.00569 -0.00112
Ga19 0.00162 -0.00095 0.00056
Ga20 -0.08921 0.02192 0.02045
Ga21 0.00206 0.00461 -0.01027
Ga22 -0.00002 -0.00199 -0.00090
Ga23 0.00127 -0.00115 -0.00029
Ga24 0.00202 0.00272 0.00008
Ga25 -0.00049 -0.00375 0.00065
Ga26 0.00062 0.00015 0.00022
Ga27 -0.00890 -0.00292 -0.00331
Ga28 0.01507 -0.00275 0.00878
Ga29 0.00028 0.00071 0.00052
Ga30 0.00159 0.00100 0.00138
Ga31 -0.00110 -0.00056 -0.00019
Ga32 0.00088 0.00148 0.00137

Ga20 moved by -0.01500 0.00000 -0.00004
Co1 -0.00071 -0.00091 -0.00046
Co2 0.00218 -0.00036 -0.00095
Co3 -0.00031 0.00206 0.00040
Co4 -0.02902 0.00859 0.00896
Zn1 -0.00116 0.00081 -0.00111
Zn2 0.00028 0.00082 0.00647
Zn3 -0.00108 0.00102 0.00029
Zn4 -0.00255 0.00105 0.00124
Zn5 -0.01590 -0.01073 0.00116
Zn6 -0.00914 0.00152 -0.00379
Zn7 0.00071 -0.00160 0.00094
Zn8 -0.00209 0.00401 -0.00160
Zn9 -0.00150 -0.00017 0.00124
Zn10 -0.00053 0.00201 0.00082
Zn11 -0.00077 0.00068 0.00109
Zn12 -0.00689 -0.00511 -0.00249
Ga1 -0.00546 0.01899 0.00007
Ga2 0.00299 -0.00041 0.00071
Ga3 0.00022 0.00120 0.00020
Ga4 -0.00228 0.00212 -0.00040
Ga5 -0.00070 0.00088 -0.00098
Ga6 -0.00033 -0.00083 -0.00095
Ga7 0.00122 -0.00084 -0.00033
Ga8 -0.00108 -0.00119 -0.00076
Ga9 -0.00204 0.00024 -0.00008
Ga10 -0.00017 -0.00179 -0.00054
Ga11 0.00030 0.00008 -0.00065
Ga12 -0.00094 0.00090 -0.00078
Ga13 -0.00011 -0.00184 0.00094
Ga14 -0.00136 -0.00224 0.00844
Ga15 0.00038 0.00071 0.00214
Ga16 -0.00224 0.00358 0.00267
Ga17 0.00006 -0.00122 -0.00054
Ga18 0.00057 0.00389 -0.00230
Ga19 0.00133 -0.00055 0.00054
Ga20 0.08724 -0.01960 -0.01974
Ga21 -0.00209 -0.00637 0.01161
Ga22 -0.00052 -0.00206 -0.00199
Ga23 0.00141 -0.00087 0.00035
Ga24 0.00041 0.00171 0.00115
Ga25 0.00228 -0.00204 -0.00303
Ga26 0.00055 0.00039 0.00056
Ga27 0.00605 0.00296 -0.00012
Ga28 -0.01753 -0.00111 -0.01021
Ga29 0.00008 -0.00032 0.00007
Ga30 0.00090 0.00121 0.00145
Ga31 -0.00024 0.00022 -0.00060
Ga32 -0.00042 0.00050 0.00089

Ga20 moved by 0.00065 0.01499 -0.00013
Co1 -0.00062 -0.00056 0.00122
Co2 0.00293 -0.00047 -0.00033
Co3 0.00025 0.00168 0.00149
Co4 -0.01166 0.00594 0.00190
Zn1 -0.00141 0.00052 -0.00113
Zn2 -0.00302 -0.00076 0.01555
Zn3 -0.00098 0.00127 0.00046
Zn4 -0.00219 0.00195 0.00104
Zn5 0.01052 0.00593 0.00041
Zn6 -0.00325 -0.00142 0.00056
Zn7 0.00102 -0.00152 0.00077
Zn8 -0.00156 0.00322 -0.00130
Zn9 -0.00086 0.00001 0.00066
Zn10 -0.00046 0.00200 -0.00018
Zn11 -0.00092 0.00075 0.00090
Zn12 0.00665 0.00491 0.00111
Ga1 -0.01713 0.03188 -0.00259
Ga2 0.00297 -0.00054 0.00136
Ga3 0.00089 0.00105 0.00019
Ga4 -0.00019 0.00065 -0.00039
Ga5 -0.00061 0.00059 -0.00089
Ga6 -0.00068 -0.00117 -0.00061
Ga7 0.00072 -0.00129 -0.00052
Ga8 -0.00021 -0.00009 -0.00097
Ga9 -0.00132 0.00074 0.00005
Ga10 -0.00007 -0.00184 -0.00017
Ga11 -0.00010 0.00058 -0.00063
Ga12 -0.00234 0.00098 -0.00142
Ga13 0.00003 -0.00111 0.00032
Ga14 -0.00052 -0.00196 -0.00100
Ga15 0.00037 0.00125 0.00110
Ga16 -0.00161 0.00183 0.00089
Ga17 0.00185 0.00167 -0.00164
Ga18 -0.00185 0.00313 -0.00233
Ga19 0.00161 -0.00075 0.00072
Ga20 0.01722 -0.08364 -0.02067
Ga21 0.00483 0.00516 -0.01166
Ga22 0.00022 -0.00185 -0.00147
Ga23 0.00126 -0.00078 0.00045
Ga24 0.00152 0.00253 0.00029
Ga25 -0.00051 -0.00294 0.00017
Ga26 0.00049 0.00062 0.00063
Ga27 0.00033 0.02235 0.01890
Ga28 -0.00381 -0.00499 -0.00364
Ga29 0.00044 0.00036 0.00003
Ga30 0.00094 0.00095 0.00147
Ga31 -0.00056 0.00006 -0.00057
Ga32 0.00138 0.00311 0.00150

Ga20 moved by -0.00065 -0.01499 0.00013
Co1 -0.00010 -0.00048 0.00010
Co2 0.00221 0.00004 -0.00268
Co3 -0.00003 0.00086 0.00152
Co4 0.01180 -0.00791 -0.00334
Zn1 -0.00131 0.00125 -0.00122
Zn2 0.00015 -0.00232 -0.01249
Zn3 -0.00085 0.00102 -0.00005
Zn4 -0.00175 -0.00033 0.00131
Zn5 -0.00987 -0.00323 0.00170
Zn6 0.00088 0.00089 0.00269
Zn7 0.00016 -0.00131 0.00055
Zn8 -0.00239 0.00304 -0.00084
Zn9 -0.00126 -0.00013 0.00187
Zn10 -0.00085 0.00099 0.00122
Zn11 -0.00117 0.00082 0.00075
Zn12 -0.00249 -0.00519 -0.00240
Ga1 0.01722 -0.03257 0.00093
Ga2 0.00261 -0.00052 0.00023
Ga3 0.00047 0.00089 -0.00011
Ga4 0.00070 -0.00049 -0.00063
Ga5 -0.00065 0.00148 -0.00101
Ga6 -0.00017 -0.00160 -0.00115
Ga7 0.00186 -0.00104 -0.00009
Ga8 -0.00083 -0.00043 0.00002
Ga9 -0.00243 0.00081 0.00050
Ga10 0.00045 -0.00125 -0.00043
Ga11 0.00059 -0.00058 -0.00074
Ga12 -0.00061 0.00215 -0.00214
Ga13 0.00005 -0.00097 0.00012
Ga14 0.00021 0.00184 0.00189
Ga15 0.00214 0.00160 0.00308
Ga16 -0.00063 0.00057 -0.00091
Ga17 -0.00130 -0.00298 0.00049
Ga18 0.00381 -0.00497 -0.00107
Ga19 0.00133 -0.00075 0.00039
Ga20 -0.01630 0.08478 0.02026
Ga21 -0.00498 -0.00680 0.01308
Ga22 -0.00074 -0.00220 -0.00141
Ga23 0.00142 -0.00123 -0.00039
Ga24 0.00093 0.00189 0.00093
Ga25 0.00232 -0.00285 -0.00257
Ga26 0.00070 -0.00008 0.00014
Ga27 -0.00315 -0.02338 -0.02348
Ga28 0.00209 0.00100 0.00291
Ga29 -0.00009 0.00002 0.00057
Ga30 0.00154 0.00126 0.00135
Ga31 -0.00080 -0.00038 -0.00021
Ga32 -0.00092 -0.00123 0.00077

Ga20 moved by 0.00145 0.00513 0.01402
Co1 0.00040 -0.00060 0.00081
Co2 0.00221 -0.00177 -0.00032
Co3 -0.00082 0.00171 0.00092
Co4 -0.01403 0.00296 0.00818
Zn1 -0.00144 0.00051 -0.00112
Zn2 -0.00490 0.01088 0.02604
Zn3 -0.00084 0.00139 0.00037
Zn4 -0.00183 0.00110 0.00106
Zn5 0.00272 0.00264 -0.00149
Zn6 0.00148 -0.00154 0.00252
Zn7 0.00059 -0.00161 0.00067
Zn8 -0.00157 0.00211 0.00035
Zn9 -0.00162 -0.00030 0.00169
Zn10 -0.00057 0.00163 0.00019
Zn11 -0.00105 0.00080 0.00094
Zn12 0.00362 0.00291 -0.00191
Ga1 -0.00721 0.00929 -0.00591
Ga2 0.00335 0.00030 0.00054
Ga3 0.00113 0.00103 0.00026
Ga4 -0.00087 0.00113 0.00129
Ga5 -0.00056 0.00022 -0.00095
Ga6 -0.00068 -0.00123 -0.00074
Ga7 0.00122 -0.00147 -0.00100
Ga8 0.00104 0.00072 0.00082
Ga9 -0.00142 0.00061 -0.00010
Ga10 -0.00026 -0.00179 0.00000
Ga11 0.00022 0.00036 -0.00064
Ga12 -0.00198 0.00183 -0.00186
Ga13 -0.00038 -0.00118 0.00054
Ga14 -0.00354 -0.00330 0.00722
Ga15 0.00022 0.00175 0.00139
Ga16 -0.00125 0.00254 0.00164
Ga17 0.00082 0.00056 -0.00108
Ga18 -0.00009 0.00076 -0.00247
Ga19 0.00152 -0.00069 0.00052
Ga20 0.01764 -0.04637 -0.07343
Ga21 -0.00597 -0.00935 0.00996
Ga22 0.00013 -0.00190 -0.00184
Ga23 0.00117 -0.00048 0.00054
Ga24 0.00107 0.00169 0.00047
Ga25 0.00131 -0.00251 -0.00193
Ga26 0.00142 0.00025 0.00189
Ga27 0.00013 0.02773 0.01623
Ga28 0.00720 -0.00514 0.00723
Ga29 0.00054 0.00025 0.00048
Ga30 0.00107 0.00071 0.00133
Ga31 -0.00032 -0.00046 -0.00053
Ga32 0.00099 0.00131 0.00121

Ga20 moved by -0.00145 -0.00513 -0.01402
Co1 -0.00113 -0.00044 0.00053
Co2 0.00297 0.00127 -0.00270
Co3 0.00106 0.00083 0.00208
Co4 0.01446 -0.00510 -0.00962
Zn1 -0.00128 0.00129 -0.00122
Zn2 0.00173 -0.01312 -0.02180
Zn3 -0.00099 0.00089 0.00004
Zn4 -0.00213 0.00053 0.00129
Zn5 -0.00243 -0.00005 0.00361
Zn6 -0.00379 0.00094 0.00071
Zn7 0.00060 -0.00122 0.00066
Zn8 -0.00238 0.00414 -0.00247
Zn9 -0.00048 0.00019 0.00083
Zn10 -0.00075 0.00139 0.00085
Zn11 -0.00104 0.00078 0.00071
Zn12 0.00083 -0.00308 0.00076
Ga1 0.00836 -0.01172 0.00413
Ga2 0.00225 -0.00137 0.00107
Ga3 0.00023 0.00092 -0.00017
Ga4 0.00138 -0.00097 -0.00230
Ga5 -0.00070 0.00184 -0.00096
Ga6 -0.00016 -0.00155 -0.00102
Ga7 0.00134 -0.00086 0.00037
Ga8 -0.00206 -0.00122 -0.00177
Ga9 -0.00231 0.00094 0.00067
Ga10 0.00063 -0.00130 -0.00058
Ga11 0.00027 -0.00036 -0.00072
Ga12 -0.00098 0.00129 -0.00171
Ga13 0.00048 -0.00091 -0.00010
Ga14 0.00335 0.00330 -0.00655
Ga15 0.00229 0.00107 0.00276
Ga16 -0.00098 -0.00017 -0.00167
Ga17 -0.00025 -0.00188 -0.00006
Ga18 0.00200 -0.00255 -0.00095
Ga19 0.00143 -0.00082 0.00058
Ga20 -0.01746 0.04910 0.07185
Ga21 0.00566 0.00739 -0.00859
Ga22 -0.00066 -0.00216 -0.00103
Ga23 0.00151 -0.00154 -0.00049
Ga24 0.00137 0.00274 0.00076
Ga25 0.00049 -0.00328 -0.00044
Ga26 -0.00021 0.00031 -0.00116
Ga27 -0.00289 -0.02922 -0.02052
Ga28 -0.00929 0.00131 -0.00808
Ga29 -0.00018 0.00014 0.00011
Ga30 0.00141 0.00151 0.00150
Ga31 -0.00102 0.00013 -0.00026
Ga32 -0.00053 0.00065 0.00105

Ga21 moved by 0.01500 0.00000 0.00004
Co1 0.00066 0.00014 0.00080
Co2 0.00308 -0.00038 -0.00129
Co3 0.00004 0.00068 0.00207
Co4 0.00409 -0.00069 0.00094
Zn1 -0.00131 0.00055 -0.00121
Zn2 -0.00129 0.01116 0.00272
Zn3 -0.00069 0.00132 0.00021
Zn4 -0.00196 0.00076 0.00121
Zn5 0.00012 0.00113 0.00141
Zn6 0.00568 -0.00241 0.00366
Zn7 0.00236 -0.00045 0.00051
Zn8 0.02658 -0.00462 0.02067
Zn9 -0.00172 -0.00021 0.00102
Zn10 0.00417 -0.01187 -0.00004
Zn11 -0.00067 0.00049 0.00103
Zn12 0.00659 0.00155 0.01309
Ga1 0.00054 -0.00125 -0.00100
Ga2 0.00236 -0.00426 -0.00371
Ga3 0.00103 0.00190 0.00051
Ga4 0.00050 0.00079 -0.00044
Ga5 -0.00044 0.00049 -0.00149
Ga6 -0.00071 -0.00149 -0.00055
Ga7 0.00186 -0.00128 0.00097
Ga8 0.00205 0.00111 0.00109
Ga9 -0.00183 0.00109 0.00144
Ga10 0.00004 -0.00147 -0.00039
Ga11 0.00003 0.00006 -0.00069
Ga12 -0.00134 0.00084 -0.00142
Ga13 -0.00009 -0.00104 0.00020
Ga14 -0.00018 -0.00047 0.00044
Ga15 0.00148 0.00185 0.00264
Ga16 -0.00141 0.00128 -0.00070
Ga17 0.00028 -0.00040 -0.00064
Ga18 0.00223 -0.00190 -0.00179
Ga19 0.00185 -0.00018 0.00064
Ga20 0.00195 0.00572 -0.00864
Ga21 -0.07957 -0.00800 -0.00519
Ga22 0.00000 -0.00166 -0.00344
Ga23 0.00203 -0.00067 -0.00022
Ga24 0.00044 0.00234 0.00089
Ga25 0.02077 0.00904 -0.02379
Ga26 0.00069 0.00015 0.00066
Ga27 -0.00088 -0.00052 -0.00276
Ga28 -0.00025 -0.00176 -0.00017
Ga29 -0.00006 0.00028 -0.00005
Ga30 0.00158 0.00120 0.00107
Ga31 -0.00066 -0.00026 -0.00065
Ga32 -0.00004 0.00133 0.00041

Ga21 moved by -0.01500 0.00000 -0.00004
Co1 -0.00142 -0.00121 0.00049
Co2 0.00209 -0.00012 -0.00172
Co3 0.00020 0.00187 0.00095
Co4 -0.00415 -0.00133 -0.00234
Zn1 -0.00142 0.00124 -0.00112
Zn2 -0.00172 -0.01420 0.00002
Zn3 -0.00114 0.00098 0.00019
Zn4 -0.00201 0.00087 0.00114
Zn5 0.00026 0.00155 0.00070
Zn6 -0.00858 0.00198 -0.00059
Zn7 -0.00115 -0.00241 0.00081
Zn8 -0.02927 0.01046 -0.02157
Zn9 -0.00037 0.00010 0.00149
Zn10 -0.00553 0.01457 0.00104
Zn11 -0.00141 0.00109 0.00063
Zn12 -0.00203 -0.00176 -0.01467
Ga1 0.00061 -0.00120 -0.00063
Ga2 0.00331 0.00317 0.00527
Ga3 0.00035 0.00004 -0.00039
Ga4 0.00005 -0.00068 -0.00063
Ga5 -0.00083 0.00158 -0.00042
Ga6 -0.00013 -0.00129 -0.00121
Ga7 0.00070 -0.00107 -0.00154
Ga8 -0.00315 -0.00155 -0.00206
Ga9 -0.00193 0.00048 -0.00084
Ga10 0.00028 -0.00161 -0.00020
Ga11 0.00045 -0.00006 -0.00067
Ga12 -0.00162 0.00226 -0.00214
Ga13 0.00018 -0.00107 0.00025
Ga14 -0.00011 0.00036 0.00040
Ga15 0.00101 0.00103 0.00154
Ga16 -0.00082 0.00111 0.00068
Ga17 0.00030 -0.00092 -0.00052
Ga18 -0.00031 0.00008 -0.00166
Ga19 0.00111 -0.00131 0.00046
Ga20 -0.00219 -0.00371 0.00762
Ga21 0.07980 0.00754 0.00470
Ga22 -0.00052 -0.00240 0.00057
Ga23 0.00065 -0.00135 0.00028
Ga24 0.00203 0.00211 0.00033
Ga25 -0.01974 -0.01543 0.02257
Ga26 0.00050 0.00037 0.00011
Ga27 -0.00199 0.00038 -0.00082
Ga28 -0.00148 -0.00222 -0.00059
Ga29 0.00042 0.00010 0.00064
Ga30 0.00091 0.00102 0.00175
Ga31 -0.00068 -0.00007 -0.00013
Ga32 0.00047 0.00064 0.00185

Ga21 moved by 0.00065 0.01499 -0.00013
Co1 0.00031 0.00015 -0.00149
Co2 0.00221 -0.00007 -0.00265
Co3 -0.00001 0.00031 0.00178
Co4 -0.00220 -0.00066 -0.00116
Zn1 -0.00163 0.00154 -0.00188
Zn2 0.01110 0.03461 0.00406
Zn3 -0.00059 0.00120 -0.00013
Zn4 -0.00185 0.00046 0.00103
Zn5 -0.00057 0.00114 0.00072
Zn6 0.00188 -0.00124 0.00238
Zn7 0.00232 0.00106 0.00071
Zn8 -0.00948 0.00016 -0.00568
Zn9 -0.00167 0.00009 0.00176
Zn10 -0.01363 0.02321 -0.00068
Zn11 -0.00087 0.00037 0.00104
Zn12 0.00452 -0.00170 0.00638
Ga1 0.00127 0.00142 -0.00264
Ga2 -0.00054 0.00028 0.00929
Ga3 0.00071 0.00072 0.00015
Ga4 -0.00245 0.00175 -0.00210
Ga5 -0.00042 0.00198 -0.00083
Ga6 -0.00048 -0.00168 -0.00124
Ga7 0.00252 -0.00123 0.00040
Ga8 0.00112 0.00023 0.00035
Ga9 -0.00193 0.00069 0.00105
Ga10 -0.00011 -0.00226 -0.00083
Ga11 0.00012 -0.00047 -0.00070
Ga12 -0.00125 0.00170 -0.00192
Ga13 -0.00026 -0.00107 -0.00025
Ga14 0.00004 0.00021 -0.00010
Ga15 0.00073 0.00157 0.00254
Ga16 -0.00099 0.00118 -0.00014
Ga17 -0.00014 -0.00013 -0.00044
Ga18 0.00106 -0.00001 -0.00112
Ga19 0.00155 0.00017 0.00031
Ga20 0.00569 0.00691 -0.01266
Ga21 -0.01202 -0.07420 0.01668
Ga22 -0.00044 -0.00227 -0.00242
Ga23 0.00166 -0.00072 -0.00045
Ga24 0.00208 0.00471 -0.00023
Ga25 0.01386 -0.00072 -0.01228
Ga26 0.00059 0.00052 0.00061
Ga27 -0.00119 -0.00027 -0.00092
Ga28 -0.00144 -0.00205 -0.00027
Ga29 0.00041 0.00006 0.00061
Ga30 0.00109 0.00150 0.00120
Ga31 -0.00060 0.00017 -0.00032
Ga32 -0.00009 0.00068 0.00251

Ga21 moved by -0.00065 -0.01499 0.00013
Co1 -0.00104 -0.00118 0.00283
Co2 0.00298 -0.00034 -0.00035
Co3 0.00024 0.00225 0.00125
Co4 0.00217 -0.00135 -0.00020
Zn1 -0.00108 0.00021 -0.00047
Zn2 -0.01313 -0.03559 -0.00106
Zn3 -0.00124 0.00109 0.00053
Zn4 -0.00212 0.00117 0.00131
Zn5 0.00092 0.00152 0.00139
Zn6 -0.00420 0.00067 0.00089
Zn7 -0.00118 -0.00391 0.00059
Zn8 0.00544 0.00622 0.00348
Zn9 -0.00045 -0.00020 0.00077
Zn10 0.01313 -0.02134 0.00177
Zn11 -0.00123 0.00121 0.00062
Zn12 0.00001 0.00172 -0.00757
Ga1 -0.00012 -0.00377 0.00093
Ga2 0.00604 -0.00128 -0.00742
Ga3 0.00065 0.00121 -0.00005
Ga4 0.00297 -0.00162 0.00102
Ga5 -0.00087 0.00011 -0.00109
Ga6 -0.00036 -0.00109 -0.00052
Ga7 0.00005 -0.00111 -0.00101
Ga8 -0.00215 -0.00073 -0.00132
Ga9 -0.00182 0.00086 -0.00049
Ga10 0.00048 -0.00084 0.00023
Ga11 0.00036 0.00048 -0.00068
Ga12 -0.00171 0.00143 -0.00165
Ga13 0.00037 -0.00106 0.00072
Ga14 -0.00033 -0.00032 0.00094
Ga15 0.00178 0.00130 0.00163
Ga16 -0.00125 0.00120 0.00012
Ga17 0.00072 -0.00120 -0.00072
Ga18 0.00087 -0.00177 -0.00230
Ga19 0.00140 -0.00169 0.00081
Ga20 -0.00572 -0.00499 0.01147
Ga21 0.01051 0.07090 -0.01584
Ga22 -0.00007 -0.00178 -0.00047
Ga23 0.00101 -0.00130 0.00053
Ga24 0.00041 -0.00030 0.00148
Ga25 -0.01218 -0.00486 0.01003
Ga26 0.00061 0.00001 0.00015
Ga27 -0.00167 0.00014 -0.00264
Ga28 -0.00031 -0.00193 -0.00048
Ga29 -0.00006 0.00032 -0.00002
Ga30 0.00139 0.00071 0.00162
Ga31 -0.00076 -0.00050 -0.00046
Ga32 0.00053 0.00130 -0.00028

Ga21 moved by 0.00145 0.00513 0.01402
Co1 -0.00016 -0.00140 -0.00225
Co2 0.00286 0.00024 -0.00152
Co3 0.00100 0.00097 0.00147
Co4 0.00119 -0.00100 0.00268
Zn1 -0.00165 0.00075 -0.00140
Zn2 0.00411 0.01363 -0.00236
Zn3 -0.00071 0.00097 0.00006
Zn4 -0.00167 0.00079 0.00128
Zn5 0.00051 0.00156 0.00126
Zn6 0.00004 -0.00001 0.00214
Zn7 0.00027 -0.00107 0.00048
Zn8 0.01808 -0.00218 0.01077
Zn9 0.00020 0.00057 0.00096
Zn10 -0.00381 0.00593 -0.00259
Zn11 -0.00084 0.00058 0.00085
Zn12 0.01800 0.00517 0.02621
Ga1 0.00018 -0.00042 -0.00026
Ga2 -0.00008 0.00673 0.01296
Ga3 0.00040 0.00055 -0.00013
Ga4 -0.00165 0.00223 -0.00206
Ga5 -0.00048 0.00083 -0.00091
Ga6 -0.00034 -0.00134 -0.00119
Ga7 0.00185 -0.00124 0.00102
Ga8 0.00172 0.00044 -0.00043
Ga9 -0.00134 0.00081 0.00129
Ga10 0.00036 -0.00214 -0.00044
Ga11 0.00017 -0.00074 0.00046
Ga12 -0.00145 0.00169 -0.00175
Ga13 -0.00019 -0.00079 -0.00047
Ga14 -0.00064 0.00055 0.00002
Ga15 0.00113 0.00170 0.00293
Ga16 -0.00134 0.00077 -0.00120
Ga17 -0.00004 -0.00060 -0.00054
Ga18 0.00108 -0.00074 -0.00060
Ga19 0.00168 -0.00124 0.00095
Ga20 -0.00815 -0.00749 0.00910
Ga21 -0.01451 -0.01171 -0.07254
Ga22 -0.00148 -0.00324 0.00172
Ga23 0.00120 -0.00120 -0.00011
Ga24 0.00106 0.00208 0.00091
Ga25 -0.01505 -0.01149 0.00625
Ga26 0.00104 0.00025 0.00047
Ga27 -0.00243 0.00011 0.00094
Ga28 -0.00070 -0.00279 0.00174
Ga29 0.00039 -0.00011 0.00050
Ga30 0.00107 0.00130 0.00166
Ga31 -0.00061 -0.00017 -0.00029
Ga32 -0.00028 0.00190 0.00197

Ga21 moved by -0.00145 -0.00513 -0.01402
Co1 -0.00058 0.00035 0.00362
Co2 0.00231 -0.00070 -0.00149
Co3 -0.00079 0.00158 0.00156
Co4 -0.00119 -0.00102 -0.00408
Zn1 -0.00106 0.00104 -0.00093
Zn2 -0.00687 -0.01649 0.00489
Zn3 -0.00114 0.00130 0.00033
Zn4 -0.00231 0.00084 0.00106
Zn5 -0.00015 0.00109 0.00088
Zn6 -0.00239 -0.00055 0.00115
Zn7 0.00092 -0.00175 0.00084
Zn8 -0.02146 0.00820 -0.01274
Zn9 -0.00229 -0.00068 0.00158
Zn10 0.00249 -0.00286 0.00372
Zn11 -0.00126 0.00099 0.00082
Zn12 -0.01459 -0.00567 -0.02933
Ga1 0.00098 -0.00200 -0.00140
Ga2 0.00544 -0.00730 -0.01074
Ga3 0.00097 0.00139 0.00023
Ga4 0.00219 -0.00207 0.00101
Ga5 -0.00077 0.00122 -0.00102
Ga6 -0.00049 -0.00142 -0.00056
Ga7 0.00070 -0.00110 -0.00161
Ga8 -0.00271 -0.00093 -0.00055
Ga9 -0.00236 0.00073 -0.00075
Ga10 -0.00001 -0.00095 -0.00016
Ga11 0.00033 0.00076 -0.00182
Ga12 -0.00151 0.00144 -0.00183
Ga13 0.00028 -0.00132 0.00095
Ga14 0.00035 -0.00067 0.00083
Ga15 0.00134 0.00117 0.00123
Ga16 -0.00088 0.00162 0.00118
Ga17 0.00062 -0.00071 -0.00061
Ga18 0.00084 -0.00105 -0.00284
Ga19 0.00126 -0.00025 0.00015
Ga20 0.00821 0.00974 -0.01013
Ga21 0.01505 0.00967 0.07505
Ga22 0.00098 -0.00081 -0.00454
Ga23 0.00148 -0.00082 0.00017
Ga24 0.00138 0.00234 0.00031
Ga25 0.01661 0.00550 -0.00871
Ga26 0.00016 0.00028 0.00028
Ga27 -0.00037 -0.00026 -0.00453
Ga28 -0.00105 -0.00116 -0.00253
Ga29 -0.00004 0.00051 0.00009
Ga30 0.00140 0.00090 0.00116
Ga31 -0.00075 -0.00016 -0.00049
Ga32 0.00075 0.00003 0.00029

Ga22 moved by 0.01500 0.00000 0.00004
Co1 0.00005 0.00416 0.00388
Co2 0.00265 0.00014 -0.00208
Co3 0.00131 -0.00068 0.00092
Co4 0.00007 -0.00134 -0.00083
Zn1 -0.00132 0.00091 -0.00116
Zn2 -0.00134 -0.00157 0.00120
Zn3 -0.00048 0.00196 0.00023
Zn4 -0.00187 0.00070 0.00111
Zn5 0.00004 0.00105 0.00114
Zn6 -0.00125 -0.00036 0.00118
Zn7 0.00069 -0.00229 -0.00014
Zn8 0.00070 0.00316 -0.00176
Zn9 0.00716 -0.00044 0.00226
Zn10 -0.00102 0.00137 0.00071
Zn11 0.00909 -0.02374 0.00311
Zn12 0.00207 -0.00021 -0.00075
Ga1 0.00101 -0.00143 -0.00094
Ga2 -0.00241 0.00029 -0.00071
Ga3 0.00079 0.00072 -0.00043
Ga4 -0.00002 0.00061 -0.00094
Ga5 -0.00069 0.00126 -0.00072
Ga6 -0.00103 -0.00182 -0.00055
Ga7 0.01706 0.00711 -0.00270
Ga8 -0.00091 -0.00125 0.00002
Ga9 -0.00004 -0.00025 -0.00028
Ga10 -0.00019 -0.00179 0.00000
Ga11 0.01922 -0.01509 -0.01940
Ga12 -0.00138 0.00161 -0.00164
Ga13 -0.00021 -0.00081 0.00117
Ga14 0.00031 0.00027 0.00005
Ga15 0.00123 0.00193 0.00235
Ga16 -0.00139 0.00173 0.00035
Ga17 0.00015 -0.00057 -0.00054
Ga18 0.00090 -0.00080 -0.00158
Ga19 0.00172 -0.00065 0.00118
Ga20 0.00014 0.00143 -0.00019
Ga21 0.00025 -0.00103 -0.00069
Ga22 -0.05987 0.01281 -0.00279
Ga23 0.00221 0.00030 0.00046
Ga24 0.00078 0.00171 -0.00008
Ga25 0.00644 0.00102 0.01849
Ga26 0.00082 0.00097 -0.00045
Ga27 -0.00114 -0.00037 -0.00223
Ga28 -0.00115 -0.00171 0.00005
Ga29 -0.00029 0.00085 0.00599
Ga30 0.00122 0.00963 -0.00355
Ga31 -0.00063 -0.00073 -0.00007
Ga32 0.00056 0.00124 0.00133

Ga22 moved by -0.01500 0.00000 -0.00004
Co1 -0.00096 -0.00536 -0.00262
Co2 0.00254 -0.00063 -0.00090
Co3 -0.00107 0.00320 0.00210
Co4 -0.00013 -0.00068 -0.00054
Zn1 -0.00141 0.00087 -0.00118
Zn2 -0.00150 -0.00154 0.00155
Zn3 -0.00133 0.00031 0.00017
Zn4 -0.00209 0.00093 0.00123
Zn5 0.00032 0.00160 0.00099
Zn6 -0.00110 -0.00020 0.00205
Zn7 0.00048 -0.00056 0.00145
Zn8 -0.00470 0.00311 -0.00044
Zn9 -0.00983 0.00013 0.00024
Zn10 -0.00028 0.00166 0.00033
Zn11 -0.01123 0.02458 -0.00140
Zn12 0.00240 0.00010 -0.00049
Ga1 0.00015 -0.00100 -0.00071
Ga2 0.00798 -0.00150 0.00239
Ga3 0.00058 0.00124 0.00053
Ga4 0.00055 -0.00046 -0.00009
Ga5 -0.00057 0.00079 -0.00120
Ga6 0.00017 -0.00095 -0.00122
Ga7 -0.01393 -0.00894 0.00204
Ga8 -0.00010 0.00074 -0.00097
Ga9 -0.00373 0.00176 0.00083
Ga10 0.00054 -0.00131 -0.00061
Ga11 -0.01934 0.01580 0.01887
Ga12 -0.00157 0.00152 -0.00193
Ga13 0.00030 -0.00129 -0.00074
Ga14 -0.00059 -0.00038 0.00079
Ga15 0.00128 0.00092 0.00182
Ga16 -0.00083 0.00064 -0.00038
Ga17 0.00043 -0.00075 -0.00061
Ga18 0.00103 -0.00099 -0.00184
Ga19 0.00123 -0.00086 -0.00010
Ga20 -0.00036 0.00049 -0.00063
Ga21 -0.00026 -0.00061 0.00182
Ga22 0.06017 -0.01644 -0.00065
Ga23 0.00047 -0.00232 -0.00041
Ga24 0.00164 0.00274 0.00133
Ga25 -0.00453 -0.00687 -0.02124
Ga26 0.00037 -0.00044 0.00122
Ga27 -0.00172 0.00025 -0.00133
Ga28 -0.00059 -0.00227 -0.00082
Ga29 0.00060 -0.00048 -0.00540
Ga30 0.00136 -0.00768 0.00650
Ga31 -0.00073 0.00040 -0.00070
Ga32 -0.00013 0.00073 0.00093

Ga22 moved by 0.00065 0.01499 -0.00013
Co1 0.00450 0.03992 0.01490
Co2 0.00291 0.00088 -0.00250
Co3 0.00249 0.00480 0.00077
Co4 -0.00038 -0.00132 -0.00116
Zn1 -0.00166 0.00172 -0.00031
Zn2 -0.00184 -0.00190 0.00218
Zn3 -0.00010 0.00268 -0.00086
Zn4 -0.00234 0.00091 0.00109
Zn5 -0.00005 0.00140 0.00102
Zn6 -0.00113 -0.00010 0.00157
Zn7 -0.00002 -0.00177 0.00056
Zn8 -0.00201 0.00318 -0.00067
Zn9 -0.00058 0.00073 0.00191
Zn10 -0.00033 0.00164 0.00061
Zn11 -0.02945 0.04189 -0.00211
Zn12 0.00189 -0.00007 -0.00101
Ga1 0.00087 -0.00149 -0.00085
Ga2 0.00068 0.01418 -0.01523
Ga3 0.00131 0.00181 0.00015
Ga4 0.00041 0.00008 -0.00091
Ga5 -0.00081 0.00135 -0.00074
Ga6 -0.00125 -0.00129 -0.00103
Ga7 0.01309 0.00184 -0.00156
Ga8 -0.00076 -0.00022 -0.00017
Ga9 -0.00406 0.00553 -0.00094
Ga10 0.00046 -0.00153 0.00021
Ga11 -0.01760 0.00322 0.01321
Ga12 -0.00141 0.00207 -0.00228
Ga13 0.00132 -0.00015 0.00007
Ga14 0.00014 -0.00033 0.00068
Ga15 0.00346 0.00311 0.00283
Ga16 -0.00285 0.00315 0.00232
Ga17 0.00053 -0.00091 -0.00090
Ga18 0.00087 -0.00121 -0.00140
Ga19 0.00128 -0.00036 0.00025
Ga20 -0.00007 0.00116 -0.00032
Ga21 0.00041 -0.00109 -0.00076
Ga22 0.01082 -0.13803 -0.01239
Ga23 0.00213 0.00168 0.00026
Ga24 0.00155 0.00244 0.00184
Ga25 0.00370 -0.00377 0.00614
Ga26 0.00081 0.00011 0.00106
Ga27 -0.00143 0.00015 -0.00165
Ga28 -0.00073 -0.00163 -0.00028
Ga29 0.00321 -0.00014 0.00760
Ga30 0.01329 0.01402 -0.01213
Ga31 -0.00168 -0.00034 -0.00069
Ga32 0.00045 0.00201 0.00162

Ga22 moved by -0.00065 -0.01499 0.00013
Co1 -0.00475 -0.03805 -0.01236
Co2 0.00228 -0.00135 -0.00052
Co3 -0.00230 -0.00233 0.00226
Co4 0.00031 -0.00069 -0.00020
Zn1 -0.00105 0.00005 -0.00202
Zn2 -0.00101 -0.00120 0.00057
Zn3 -0.00172 -0.00037 0.00124
Zn4 -0.00162 0.00072 0.00127
Zn5 0.00042 0.00125 0.00111
Zn6 -0.00123 -0.00046 0.00167
Zn7 0.00121 -0.00109 0.00074
Zn8 -0.00194 0.00309 -0.00145
Zn9 -0.00155 -0.00082 0.00062
Zn10 -0.00098 0.00139 0.00044
Zn11 0.02903 -0.04258 0.00395
Zn12 0.00258 -0.00006 -0.00024
Ga1 0.00029 -0.00093 -0.00080
Ga2 0.00491 -0.01466 0.01610
Ga3 0.00007 0.00016 -0.00003
Ga4 0.00015 0.00006 -0.00012
Ga5 -0.00046 0.00071 -0.00118
Ga6 0.00040 -0.00146 -0.00073
Ga7 -0.01020 -0.00419 0.00093
Ga8 -0.00026 -0.00028 -0.00078
Ga9 0.00026 -0.00393 0.00148
Ga10 -0.00010 -0.00157 -0.00082
Ga11 0.01782 -0.00329 -0.01436
Ga12 -0.00156 0.00104 -0.00129
Ga13 -0.00122 -0.00198 0.00039
Ga14 -0.00041 0.00024 0.00014
Ga15 -0.00089 -0.00019 0.00137
Ga16 0.00060 -0.00070 -0.00229
Ga17 0.00005 -0.00041 -0.00024
Ga18 0.00108 -0.00057 -0.00202
Ga19 0.00167 -0.00117 0.00083
Ga20 -0.00015 0.00077 -0.00050
Ga21 -0.00040 -0.00055 0.00190
Ga22 -0.01316 0.13318 0.00753
Ga23 0.00052 -0.00375 -0.00021
Ga24 0.00089 0.00202 -0.00061
Ga25 -0.00174 -0.00189 -0.00821
Ga26 0.00040 0.00039 -0.00028
Ga27 -0.00142 -0.00029 -0.00192
Ga28 -0.00102 -0.00235 -0.00048
Ga29 -0.00285 0.00046 -0.00698
Ga30 -0.01129 -0.01234 0.01559
Ga31 0.00034 0.00001 -0.00011
Ga32 -0.00001 -0.00004 0.00064

Ga22 moved by 0.00145 0.00513 0.01402
Co1 0.00521 0.02489 0.01111
Co2 0.00243 0.00050 -0.00135
Co3 0.00249 0.00294 0.00177
Co4 -0.00065 -0.00034 -0.00164
Zn1 -0.00156 0.00148 -0.00059
Zn2 -0.00131 -0.00109 0.00121
Zn3 -0.00064 0.00212 -0.00021
Zn4 -0.00208 0.00102 0.00112
Zn5 0.00009 0.00110 0.00142
Zn6 -0.00185 -0.00024 0.00095
Zn7 0.00015 -0.00224 0.00006
Zn8 -0.00189 0.00349 -0.00041
Zn9 -0.00002 0.00084 -0.00074
Zn10 -0.00069 0.00157 0.00131
Zn11 -0.00875 0.01133 -0.00357
Zn12 0.00161 -0.00002 -0.00017
Ga1 0.00036 -0.00130 -0.00049
Ga2 0.00068 -0.00982 0.00142
Ga3 0.00090 0.00128 0.00010
Ga4 0.00096 0.00014 -0.00056
Ga5 -0.00060 0.00116 -0.00090
Ga6 -0.00028 -0.00156 -0.00104
Ga7 0.00681 0.00066 -0.00380
Ga8 0.00013 -0.00084 -0.00050
Ga9 -0.00370 0.00209 -0.00072
Ga10 0.00046 -0.00173 0.00010
Ga11 -0.02578 0.01175 0.01482
Ga12 -0.00146 0.00042 0.00000
Ga13 0.00027 0.00008 -0.00042
Ga14 -0.00012 -0.00070 0.00063
Ga15 0.00254 0.00280 0.00319
Ga16 -0.00240 0.00213 0.00229
Ga17 0.00024 -0.00057 -0.00066
Ga18 0.00081 -0.00058 -0.00213
Ga19 0.00145 -0.00033 0.00071
Ga20 0.00043 0.00101 -0.00080
Ga21 -0.00172 -0.00174 0.00363
Ga22 -0.00091 -0.05821 -0.08622
Ga23 0.00219 0.00050 -0.00016
Ga24 0.00065 0.00412 0.00176
Ga25 0.02204 0.00440 0.04237
Ga26 0.00052 0.00050 0.00067
Ga27 -0.00138 0.00018 -0.00157
Ga28 -0.00081 -0.00250 -0.00006
Ga29 0.00725 0.00228 0.01320
Ga30 -0.00135 -0.00465 0.00472
Ga31 -0.00138 0.00007 -0.00034
Ga32 0.00062 0.00161 0.00050

Ga22 moved by -0.00145 -0.00513 -0.01402
Co1 -0.00578 -0.02459 -0.00964
Co2 0.00278 -0.00097 -0.00160
Co3 -0.00230 -0.00037 0.00126
Co4 0.00059 -0.00168 0.00027
Zn1 -0.00115 0.00029 -0.00175
Zn2 -0.00154 -0.00202 0.00153
Zn3 -0.00119 0.00018 0.00060
Zn4 -0.00188 0.00061 0.00122
Zn5 0.00027 0.00155 0.00071
Zn6 -0.00050 -0.00035 0.00230
Zn7 0.00103 -0.00061 0.00123
Zn8 -0.00207 0.00277 -0.00173
Zn9 -0.00208 -0.00092 0.00328
Zn10 -0.00061 0.00145 -0.00027
Zn11 0.00657 -0.00954 0.00536
Zn12 0.00286 -0.00010 -0.00109
Ga1 0.00081 -0.00112 -0.00117
Ga2 0.00494 0.00882 0.00021
Ga3 0.00047 0.00069 0.00000
Ga4 -0.00041 0.00000 -0.00048
Ga5 -0.00067 0.00090 -0.00103
Ga6 -0.00056 -0.00121 -0.00073
Ga7 -0.00428 -0.00304 0.00312
Ga8 -0.00114 0.00033 -0.00047
Ga9 -0.00005 -0.00056 0.00128
Ga10 -0.00011 -0.00137 -0.00072
Ga11 0.02543 -0.01139 -0.01591
Ga12 -0.00149 0.00268 -0.00357
Ga13 -0.00021 -0.00218 0.00087
Ga14 -0.00016 0.00058 0.00023
Ga15 -0.00001 0.00008 0.00099
Ga16 0.00016 0.00029 -0.00229
Ga17 0.00034 -0.00075 -0.00050
Ga18 0.00112 -0.00120 -0.00131
Ga19 0.00150 -0.00118 0.00038
Ga20 -0.00066 0.00092 -0.00003
Ga21 0.00174 0.00009 -0.00252
Ga22 0.00230 0.05223 0.08515
Ga23 0.00049 -0.00251 0.00022
Ga24 0.00178 0.00032 -0.00053
Ga25 -0.02170 -0.01041 -0.04749
Ga26 0.00066 0.00004 0.00010
Ga27 -0.00147 -0.00032 -0.00198
Ga28 -0.00092 -0.00149 -0.00070
Ga29 -0.00660 -0.00179 -0.01204
Ga30 0.00385 0.00688 -0.00204
Ga31 0.00003 -0.00039 -0.00045
Ga32 -0.00019 0.00036 0.00173

Ga23 moved by 0.01500 0.00000 0.00004
Co1 -0.00044 -0.00076 0.00003
Co2 0.00306 0.00016 -0.00029
Co3 0.03108 -0.00894 -0.00785
Co4 0.00015 -0.00150 0.00031
Zn1 -0.00172 0.00060 -0.00056
Zn2 -0.00127 -0.00163 0.00148
Zn3 0.00532 -0.01757 -0.00021
Zn4 -0.00178 0.00060 0.00111
Zn5 0.00003 0.00086 0.00099
Zn6 -0.00119 -0.00048 0.00167
Zn7 0.00051 -0.00214 0.00130
Zn8 -0.00193 0.00338 -0.00134
Zn9 -0.00086 -0.00319 0.00148
Zn10 -0.00161 0.00075 0.00216
Zn11 0.00787 0.00743 0.00275
Zn12 0.00214 -0.00007 -0.00099
Ga1 0.00072 -0.00113 -0.00105
Ga2 0.00262 -0.00062 0.00091
Ga3 0.00032 -0.00255 -0.00611
Ga4 0.00065 0.00027 -0.00040
Ga5 0.00017 0.00165 -0.00033
Ga6 0.01457 0.00858 0.00032
Ga7 0.00173 -0.00102 -0.00050
Ga8 -0.00056 -0.00013 -0.00072
Ga9 -0.00166 0.00182 0.00013
Ga10 0.00171 -0.00342 -0.00152
Ga11 0.00037 0.00089 -0.00102
Ga12 -0.00081 0.00215 -0.00185
Ga13 -0.00016 -0.00120 -0.00008
Ga14 0.00132 0.00204 -0.00735
Ga15 0.00085 0.00174 0.00120
Ga16 -0.00133 0.00046 0.00024
Ga17 0.00071 -0.00031 -0.00033
Ga18 0.00108 -0.00102 -0.00145
Ga19 0.01002 -0.00385 0.00592
Ga20 -0.00019 0.00088 -0.00056
Ga21 0.00070 -0.00054 0.00023
Ga22 0.00059 -0.00126 -0.00090
Ga23 -0.08925 0.02421 0.01507
Ga24 0.00357 0.00601 -0.00706
Ga25 0.00092 -0.00341 -0.00139
Ga26 0.01861 -0.00176 0.01221
Ga27 -0.00123 -0.00047 -0.00206
Ga28 -0.00102 -0.00192 -0.00049
Ga29 0.00026 0.00095 0.00061
Ga30 -0.00546 -0.00365 -0.00208
Ga31 0.00008 -0.00235 -0.00265
Ga32 0.00072 0.00143 0.00101

Ga23 moved by -0.01500 0.00000 -0.00004
Co1 -0.00027 -0.00025 0.00127
Co2 0.00213 -0.00063 -0.00270
Co3 -0.03299 0.01253 0.01210
Co4 -0.00022 -0.00052 -0.00167
Zn1 -0.00099 0.00119 -0.00179
Zn2 -0.00157 -0.00147 0.00126
Zn3 -0.00715 0.01943 0.00055
Zn4 -0.00218 0.00103 0.00122
Zn5 0.00033 0.00180 0.00113
Zn6 -0.00117 -0.00010 0.00157
Zn7 0.00068 -0.00069 0.00003
Zn8 -0.00203 0.00287 -0.00079
Zn9 -0.00127 0.00309 0.00106
Zn10 0.00032 0.00227 -0.00113
Zn11 -0.00958 -0.00543 -0.00103
Zn12 0.00233 -0.00005 -0.00027
Ga1 0.00044 -0.00129 -0.00061
Ga2 0.00297 -0.00045 0.00066
Ga3 0.00096 0.00458 0.00637
Ga4 -0.00011 -0.00012 -0.00063
Ga5 -0.00142 0.00043 -0.00159
Ga6 -0.01597 -0.01185 -0.00206
Ga7 0.00085 -0.00131 -0.00012
Ga8 -0.00046 -0.00039 -0.00024
Ga9 -0.00209 -0.00029 0.00042
Ga10 -0.00135 0.00030 0.00090
Ga11 0.00011 -0.00090 -0.00034
Ga12 -0.00215 0.00096 -0.00173
Ga13 0.00026 -0.00091 0.00054
Ga14 -0.00160 -0.00216 0.00824
Ga15 0.00168 0.00112 0.00297
Ga16 -0.00091 0.00194 -0.00026
Ga17 -0.00013 -0.00101 -0.00083
Ga18 0.00086 -0.00077 -0.00197
Ga19 -0.00724 0.00249 -0.00503
Ga20 -0.00005 0.00103 -0.00027
Ga21 -0.00069 -0.00112 0.00089
Ga22 -0.00114 -0.00281 -0.00197
Ga23 0.09359 -0.02678 -0.01678
Ga24 -0.00109 -0.00151 0.00808
Ga25 0.00089 -0.00239 -0.00098
Ga26 -0.01663 0.00216 -0.01066
Ga27 -0.00162 0.00035 -0.00149
Ga28 -0.00072 -0.00206 -0.00027
Ga29 0.00009 -0.00058 -0.00001
Ga30 0.00799 0.00569 0.00478
Ga31 -0.00146 0.00206 0.00190
Ga32 -0.00028 0.00052 0.00126

Ga23 moved by 0.00065 0.01499 -0.00013
Co1 -0.00081 0.00017 0.00134
Co2 0.00250 -0.00009 -0.00081
Co3 -0.01059 0.00772 0.00395
Co4 -0.00009 -0.00081 -0.00044
Zn1 -0.00139 0.00090 -0.00063
Zn2 -0.00140 -0.00138 0.00160
Zn3 -0.01631 0.03077 -0.00272
Zn4 -0.00222 0.00070 0.00120
Zn5 0.00015 0.00147 0.00117
Zn6 -0.00133 -0.00030 0.00182
Zn7 0.00072 -0.00145 0.00049
Zn8 -0.00157 0.00312 -0.00088
Zn9 -0.00300 0.00282 0.00104
Zn10 -0.00150 0.00169 0.00151
Zn11 0.00506 0.00671 0.00290
Zn12 0.00239 -0.00018 -0.00061
Ga1 0.00049 -0.00078 -0.00063
Ga2 0.00240 -0.00062 0.00061
Ga3 -0.00123 0.00297 0.01656
Ga4 -0.00020 -0.00077 -0.00075
Ga5 -0.00012 0.00121 -0.00132
Ga6 0.00674 0.00225 -0.00035
Ga7 0.00122 -0.00026 -0.00042
Ga8 -0.00022 -0.00084 -0.00037
Ga9 -0.00123 0.00310 -0.00086
Ga10 -0.00005 -0.00110 -0.00005
Ga11 0.00018 -0.00006 -0.00050
Ga12 -0.00234 0.00127 -0.00259
Ga13 -0.00031 -0.00057 0.00000
Ga14 -0.00062 -0.00170 -0.00116
Ga15 0.00004 0.00112 0.00229
Ga16 -0.00085 0.00149 -0.00036
Ga17 0.00081 -0.00051 -0.00085
Ga18 0.00083 -0.00081 -0.00221
Ga19 -0.00046 -0.00210 -0.00125
Ga20 -0.00026 0.00118 0.00007
Ga21 0.00037 -0.00053 0.00021
Ga22 0.00107 0.00071 -0.00092
Ga23 0.02207 -0.08235 -0.02581
Ga24 0.00394 0.00592 -0.00830
Ga25 0.00128 -0.00243 -0.00180
Ga26 -0.00212 -0.00180 -0.00266
Ga27 -0.00185 -0.00048 -0.00196
Ga28 -0.00108 -0.00165 -0.00030
Ga29 0.00035 0.00044 -0.00005
Ga30 0.00078 0.02419 0.02370
Ga31 -0.00098 0.00025 0.00029
Ga32 0.00075 0.00140 0.00079

Ga23 moved by -0.00065 -0.01499 0.00013
Co1 0.00013 -0.00125 0.00000
Co2 0.00269 -0.00039 -0.00220
Co3 0.01069 -0.00524 -0.00088
Co4 0.00004 -0.00122 -0.00091
Zn1 -0.00132 0.00088 -0.00172
Zn2 -0.00144 -0.00171 0.00116
Zn3 0.01555 -0.03013 0.00312
Zn4 -0.00174 0.00093 0.00115
Zn5 0.00023 0.00118 0.00096
Zn6 -0.00101 -0.00028 0.00143
Zn7 0.00046 -0.00139 0.00083
Zn8 -0.00237 0.00313 -0.00125
Zn9 0.00087 -0.00289 0.00148
Zn10 0.00019 0.00134 -0.00046
Zn11 -0.00676 -0.00494 -0.00119
Zn12 0.00209 0.00006 -0.00065
Ga1 0.00067 -0.00164 -0.00105
Ga2 0.00320 -0.00046 0.00096
Ga3 0.00264 -0.00106 -0.01685
Ga4 0.00073 0.00093 -0.00030
Ga5 -0.00112 0.00085 -0.00062
Ga6 -0.00777 -0.00501 -0.00143
Ga7 0.00134 -0.00210 -0.00019
Ga8 -0.00079 0.00034 -0.00060
Ga9 -0.00249 -0.00159 0.00141
Ga10 0.00044 -0.00201 -0.00058
Ga11 0.00031 0.00003 -0.00086
Ga12 -0.00063 0.00185 -0.00099
Ga13 0.00040 -0.00154 0.00045
Ga14 0.00037 0.00161 0.00197
Ga15 0.00247 0.00173 0.00188
Ga16 -0.00137 0.00090 0.00035
Ga17 -0.00023 -0.00080 -0.00029
Ga18 0.00111 -0.00096 -0.00121
Ga19 0.00341 0.00056 0.00235
Ga20 0.00002 0.00072 -0.00090
Ga21 -0.00037 -0.00111 0.00091
Ga22 -0.00161 -0.00468 -0.00197
Ga23 -0.02071 0.08101 0.02549
Ga24 -0.00140 -0.00151 0.00930
Ga25 0.00052 -0.00333 -0.00061
Ga26 0.00328 0.00236 0.00340
Ga27 -0.00100 0.00035 -0.00159
Ga28 -0.00066 -0.00234 -0.00047
Ga29 0.00000 -0.00006 0.00064
Ga30 0.00160 -0.02113 -0.01986
Ga31 -0.00037 -0.00059 -0.00107
Ga32 -0.00030 0.00057 0.00147

Ga23 moved by 0.00145 0.00513 0.01402
Co1 -0.00113 -0.00079 0.00164
Co2 0.00294 -0.00052 -0.00172
Co3 -0.01423 0.00456 0.01002
Co4 -0.00073 -0.00037 -0.00096
Zn1 -0.00045 0.00093 -0.00190
Zn2 -0.00128 -0.00109 0.00154
Zn3 -0.00811 0.01137 -0.00548
Zn4 -0.00198 0.00057 0.00079
Zn5 0.00002 0.00130 0.00115
Zn6 -0.00121 -0.00016 0.00164
Zn7 0.00119 -0.00201 0.00197
Zn8 -0.00203 0.00313 -0.00108
Zn9 -0.00184 0.00085 0.00083
Zn10 -0.00009 0.00186 0.00025
Zn11 0.00141 0.00530 -0.00009
Zn12 0.00216 0.00009 -0.00067
Ga1 0.00091 -0.00084 -0.00064
Ga2 0.00231 -0.00038 0.00088
Ga3 -0.00285 0.01576 0.02803
Ga4 -0.00031 -0.00047 -0.00090
Ga5 0.00099 0.00139 0.00038
Ga6 0.00163 0.00003 -0.00318
Ga7 0.00129 -0.00086 -0.00050
Ga8 -0.00026 -0.00107 -0.00031
Ga9 -0.00162 0.00199 -0.00053
Ga10 -0.00027 -0.00157 0.00067
Ga11 -0.00002 -0.00002 -0.00025
Ga12 -0.00280 0.00196 -0.00241
Ga13 -0.00001 -0.00078 0.00050
Ga14 -0.00332 -0.00343 0.00639
Ga15 0.00072 0.00149 0.00224
Ga16 -0.00084 0.00124 -0.00006
Ga17 0.00084 -0.00064 -0.00113
Ga18 0.00063 -0.00100 -0.00162
Ga19 0.00344 -0.00275 0.00076
Ga20 -0.00047 0.00144 0.00014
Ga21 -0.00005 -0.00115 0.00046
Ga22 0.00067 -0.00084 -0.00152
Ga23 0.01603 -0.05245 -0.07574
Ga24 -0.00420 -0.00591 0.00828
Ga25 0.00100 -0.00275 -0.00134
Ga26 0.01182 -0.00348 0.01095
Ga27 -0.00148 -0.00051 -0.00192
Ga28 0.00012 -0.00239 0.00090
Ga29 0.00042 0.00025 0.00032
Ga30 0.00104 0.03048 0.02057
Ga31 -0.00036 0.00127 0.00127
Ga32 0.00034 0.00094 0.00136

Ga23 moved by -0.00145 -0.00513 -0.01402
Co1 0.00041 -0.00024 -0.00032
Co2 0.00224 0.00003 -0.00132
Co3 0.01406 -0.00197 -0.00696
Co4 0.00066 -0.00165 -0.00040
Zn1 -0.00228 0.00085 -0.00046
Zn2 -0.00156 -0.00201 0.00122
Zn3 0.00631 -0.00904 0.00599
Zn4 -0.00197 0.00106 0.00157
Zn5 0.00035 0.00135 0.00098
Zn6 -0.00114 -0.00041 0.00160
Zn7 -0.00001 -0.00082 -0.00067
Zn8 -0.00193 0.00313 -0.00106
Zn9 -0.00027 -0.00096 0.00170
Zn10 -0.00122 0.00116 0.00079
Zn11 -0.00344 -0.00367 0.00165
Zn12 0.00231 -0.00022 -0.00058
Ga1 0.00025 -0.00158 -0.00103
Ga2 0.00328 -0.00070 0.00069
Ga3 0.00459 -0.01488 -0.02971
Ga4 0.00086 0.00064 -0.00016
Ga5 -0.00226 0.00067 -0.00232
Ga6 -0.00243 -0.00277 0.00141
Ga7 0.00130 -0.00148 -0.00011
Ga8 -0.00075 0.00058 -0.00066
Ga9 -0.00213 -0.00046 0.00109
Ga10 0.00064 -0.00154 -0.00131
Ga11 0.00051 0.00000 -0.00112
Ga12 -0.00018 0.00120 -0.00114
Ga13 0.00011 -0.00133 -0.00005
Ga14 0.00298 0.00321 -0.00541
Ga15 0.00177 0.00137 0.00193
Ga16 -0.00139 0.00115 0.00004
Ga17 -0.00028 -0.00069 -0.00004
Ga18 0.00130 -0.00077 -0.00180
Ga19 -0.00050 0.00126 0.00036
Ga20 0.00025 0.00047 -0.00096
Ga21 0.00005 -0.00050 0.00067
Ga22 -0.00121 -0.00321 -0.00136
Ga23 -0.01391 0.04993 0.07674
Ga24 0.00690 0.01059 -0.00728
Ga25 0.00081 -0.00303 -0.00105
Ga26 -0.01018 0.00382 -0.01003
Ga27 -0.00137 0.00038 -0.00164
Ga28 -0.00187 -0.00161 -0.00162
Ga29 -0.00008 0.00013 0.00026
Ga30 0.00128 -0.02689 -0.01697
Ga31 -0.00098 -0.00159 -0.00204
Ga32 0.00010 0.00102 0.00090

Ga24 moved by 0.01500 0.00000 0.00004
Co1 0.00006 -0.00039 0.00106
Co2 0.00329 0.00031 -0.00080
Co3 0.00444 0.00133 0.00317
Co4 -0.00025 -0.00092 -0.00040
Zn1 -0.00201 -0.00183 -0.00541
Zn2 -0.00151 -0.00074 0.00175
Zn3 -0.00054 0.00063 0.00059
Zn4 -0.00168 0.00104 0.00171
Zn5 -0.00006 0.00139 0.00118
Zn6 -0.00132 0.00008 0.00147
Zn7 0.02475 -0.00706 0.01858
Zn8 -0.00111 0.00427 -0.00083
Zn9 -0.00021 -0.00137 0.00091
Zn10 0.01483 0.01238 -0.02014
Zn11 0.00195 0.00268 0.01377
Zn12 0.00242 -0.00043 -0.00014
Ga1 0.00073 -0.00129 -0.00079
Ga2 0.00243 -0.00195 0.00039
Ga3 0.00140 0.01542 0.00229
Ga4 0.00060 -0.00029 -0.00093
Ga5 0.00284 0.00210 0.00083
Ga6 -0.00048 -0.00137 0.00003
Ga7 0.00129 -0.00128 -0.00028
Ga8 0.00017 -0.00140 -0.00065
Ga9 -0.00192 0.00084 0.00021
Ga10 0.00057 -0.00037 -0.00049
Ga11 0.00033 -0.00007 -0.00088
Ga12 -0.00141 0.00191 -0.00124
Ga13 0.00032 -0.00101 0.00033
Ga14 -0.00004 -0.00049 0.00019
Ga15 0.00103 0.00102 0.00209
Ga16 -0.00104 0.00112 -0.00018
Ga17 0.00046 -0.00069 -0.00022
Ga18 -0.00067 -0.00146 -0.00109
Ga19 0.01845 -0.00344 0.00524
Ga20 0.00069 0.00121 -0.00076
Ga21 -0.00081 0.00002 0.00016
Ga22 -0.00069 -0.00169 -0.00212
Ga23 0.00366 0.00144 -0.00695
Ga24 -0.07705 -0.00495 -0.00546
Ga25 0.00645 -0.01480 -0.00187
Ga26 0.00119 0.00006 0.00026
Ga27 -0.00096 0.00003 -0.00194
Ga28 -0.00096 -0.00207 -0.00012
Ga29 -0.00020 0.00034 -0.00039
Ga30 0.00150 0.00076 0.00033
Ga31 -0.00096 0.00004 -0.00106
Ga32 0.00004 0.00093 -0.00139

Ga24 moved by -0.01500 0.00000 -0.00004
Co1 -0.00078 -0.00063 0.00025
Co2 0.00191 -0.00077 -0.00218
Co3 -0.00420 0.00120 -0.00010
Co4 0.00017 -0.00111 -0.00097
Zn1 -0.00078 0.00366 0.00308
Zn2 -0.00133 -0.00237 0.00098
Zn3 -0.00129 0.00167 -0.00020
Zn4 -0.00226 0.00060 0.00061
Zn5 0.00043 0.00127 0.00096
Zn6 -0.00105 -0.00065 0.00178
Zn7 -0.02473 0.00460 -0.01833
Zn8 -0.00290 0.00201 -0.00130
Zn9 -0.00191 0.00128 0.00165
Zn10 -0.01562 -0.00887 0.02029
Zn11 -0.00415 -0.00103 -0.01188
Zn12 0.00204 0.00030 -0.00112
Ga1 0.00042 -0.00115 -0.00087
Ga2 0.00317 0.00089 0.00120
Ga3 0.00014 -0.01358 -0.00217
Ga4 -0.00004 0.00043 -0.00013
Ga5 -0.00404 -0.00008 -0.00276
Ga6 -0.00035 -0.00142 -0.00177
Ga7 0.00129 -0.00104 -0.00032
Ga8 -0.00116 0.00086 -0.00031
Ga9 -0.00184 0.00070 0.00036
Ga10 -0.00022 -0.00268 -0.00008
Ga11 0.00016 0.00008 -0.00048
Ga12 -0.00154 0.00119 -0.00234
Ga13 -0.00021 -0.00110 0.00012
Ga14 -0.00023 0.00038 0.00064
Ga15 0.00147 0.00184 0.00208
Ga16 -0.00120 0.00127 0.00015
Ga17 0.00013 -0.00064 -0.00096
Ga18 0.00260 -0.00032 -0.00231
Ga19 -0.01442 0.00176 -0.00379
Ga20 -0.00092 0.00071 -0.00008
Ga21 0.00077 -0.00171 0.00097
Ga22 0.00017 -0.00237 -0.00074
Ga23 -0.00099 -0.00353 0.00716
Ga24 0.07905 0.00842 0.00780
Ga25 -0.00464 0.00934 -0.00053
Ga26 0.00000 0.00048 0.00051
Ga27 -0.00189 -0.00017 -0.00161
Ga28 -0.00078 -0.00190 -0.00065
Ga29 0.00056 0.00004 0.00097
Ga30 0.00098 0.00146 0.00251
Ga31 -0.00039 -0.00038 0.00027
Ga32 0.00040 0.00103 0.00366

Ga24 moved by 0.00065 0.01499 -0.00013
Co1 -0.00024 -0.00100 -0.00011
Co2 0.00337 0.00060 -0.00242
Co3 -0.00260 0.00165 0.00062
Co4 0.00002 -0.00186 -0.00037
Zn1 -0.00513 0.00268 0.00921
Zn2 -0.00124 -0.00160 0.00150
Zn3 -0.00015 0.00236 -0.00015
Zn4 -0.00118 0.00089 0.00141
Zn5 0.00025 0.00114 0.00082
Zn6 -0.00070 -0.00011 0.00194
Zn7 -0.00629 -0.00528 -0.00433
Zn8 0.00057 0.00498 -0.00034
Zn9 -0.00025 0.00070 0.00170
Zn10 0.01063 0.00386 -0.00937
Zn11 0.00086 -0.00033 0.00791
Zn12 0.00223 -0.00038 -0.00032
Ga1 0.00044 -0.00151 -0.00088
Ga2 0.00275 0.00042 0.00020
Ga3 0.01311 0.03657 0.00159
Ga4 -0.00030 -0.00122 -0.00139
Ga5 0.00111 0.00105 -0.00033
Ga6 -0.00103 -0.00171 -0.00116
Ga7 0.00144 -0.00170 -0.00100
Ga8 -0.00128 0.00145 -0.00050
Ga9 -0.00178 0.00106 0.00018
Ga10 -0.00348 0.00105 -0.00213
Ga11 -0.00002 0.00023 -0.00072
Ga12 -0.00172 0.00159 -0.00162
Ga13 0.00025 -0.00146 0.00017
Ga14 0.00023 0.00035 -0.00004
Ga15 0.00098 0.00151 0.00202
Ga16 -0.00108 0.00178 -0.00042
Ga17 0.00049 -0.00094 -0.00020
Ga18 0.00003 -0.00099 -0.00115
Ga19 0.00489 -0.00159 0.00166
Ga20 0.00043 0.00127 -0.00116
Ga21 0.00006 0.00172 -0.00054
Ga22 -0.00079 -0.00178 0.00053
Ga23 0.00521 0.00262 -0.01069
Ga24 -0.00814 -0.06457 0.01000
Ga25 -0.01083 0.01657 -0.00088
Ga26 0.00022 0.00022 0.00057
Ga27 -0.00132 0.00010 -0.00221
Ga28 -0.00106 -0.00165 -0.00026
Ga29 0.00026 -0.00014 0.00040
Ga30 0.00142 0.00093 0.00195
Ga31 -0.00077 -0.00024 -0.00058
Ga32 0.00013 0.00073 0.00090

Ga24 moved by -0.00065 -0.01499 0.00013
Co1 -0.00048 -0.00010 0.00143
Co2 0.00183 -0.00108 -0.00061
Co3 0.00279 0.00086 0.00238
Co4 -0.00008 -0.00016 -0.00102
Zn1 0.00251 -0.00098 -0.01193
Zn2 -0.00160 -0.00148 0.00125
Zn3 -0.00167 -0.00013 0.00059
Zn4 -0.00277 0.00074 0.00093
Zn5 0.00011 0.00152 0.00131
Zn6 -0.00164 -0.00045 0.00131
Zn7 0.00753 0.00234 0.00570
Zn8 -0.00448 0.00130 -0.00177
Zn9 -0.00187 -0.00080 0.00083
Zn10 -0.01181 -0.00096 0.01025
Zn11 -0.00300 0.00177 -0.00631
Zn12 0.00225 0.00026 -0.00095
Ga1 0.00071 -0.00092 -0.00076
Ga2 0.00280 -0.00147 0.00137
Ga3 -0.01263 -0.03681 -0.00173
Ga4 0.00085 0.00141 0.00037
Ga5 -0.00236 0.00101 -0.00160
Ga6 0.00020 -0.00109 -0.00059
Ga7 0.00115 -0.00064 0.00038
Ga8 0.00031 -0.00200 -0.00045
Ga9 -0.00196 0.00049 0.00037
Ga10 0.00387 -0.00414 0.00157
Ga11 0.00049 -0.00022 -0.00065
Ga12 -0.00125 0.00152 -0.00195
Ga13 -0.00015 -0.00066 0.00029
Ga14 -0.00050 -0.00046 0.00088
Ga15 0.00153 0.00135 0.00215
Ga16 -0.00115 0.00061 0.00040
Ga17 0.00011 -0.00039 -0.00096
Ga18 0.00191 -0.00080 -0.00226
Ga19 -0.00203 0.00006 -0.00059
Ga20 -0.00065 0.00065 0.00032
Ga21 -0.00010 -0.00335 0.00163
Ga22 0.00028 -0.00229 -0.00338
Ga23 -0.00270 -0.00466 0.01108
Ga24 0.01201 0.07088 -0.00832
Ga25 0.01195 -0.02142 -0.00159
Ga26 0.00097 0.00031 0.00020
Ga27 -0.00153 -0.00022 -0.00134
Ga28 -0.00068 -0.00233 -0.00050
Ga29 0.00011 0.00051 0.00020
Ga30 0.00107 0.00129 0.00087
Ga31 -0.00057 -0.00008 -0.00020
Ga32 0.00030 0.00122 0.00138

Ga24 moved by 0.00145 0.00513 0.01402
Co1 -0.00012 -0.00099 0.00045
Co2 0.00231 -0.00141 -0.00345
Co3 0.00121 0.00073 0.00430
Co4 0.00090 -0.00104 -0.00022
Zn1 -0.00522 0.00961 0.01303
Zn2 -0.00157 -0.00163 0.00151
Zn3 -0.00144 0.00126 0.00087
Zn4 -0.00135 0.00075 0.00259
Zn5 0.00020 0.00119 0.00077
Zn6 -0.00128 -0.00047 0.00194
Zn7 0.01727 -0.00645 0.00922
Zn8 -0.00168 0.00349 -0.00072
Zn9 -0.00049 0.00001 0.00169
Zn10 -0.01435 -0.00566 0.00687
Zn11 0.01241 0.00636 0.02984
Zn12 0.00275 -0.00049 -0.00090
Ga1 0.00068 -0.00112 -0.00080
Ga2 0.00254 -0.00078 0.00065
Ga3 0.00615 0.01591 -0.00301
Ga4 0.00043 -0.00099 -0.00060
Ga5 0.00123 0.00201 -0.00099
Ga6 -0.00007 -0.00102 -0.00070
Ga7 0.00154 -0.00116 -0.00046
Ga8 -0.00104 -0.00037 -0.00053
Ga9 -0.00196 0.00058 0.00011
Ga10 -0.00231 0.00126 -0.00214
Ga11 -0.00007 0.00068 -0.00072
Ga12 -0.00136 0.00162 -0.00134
Ga13 -0.00053 -0.00151 0.00082
Ga14 -0.00064 0.00063 0.00021
Ga15 0.00113 0.00151 0.00244
Ga16 -0.00077 0.00099 0.00000
Ga17 0.00058 -0.00034 -0.00001
Ga18 0.00238 -0.00023 -0.00275
Ga19 0.00649 -0.00059 0.00234
Ga20 -0.00037 0.00080 -0.00069
Ga21 0.00023 -0.00070 0.00073
Ga22 -0.00116 -0.00072 -0.00004
Ga23 -0.00436 -0.00755 0.00722
Ga24 -0.01496 -0.01299 -0.07211
Ga25 -0.00132 -0.00015 -0.00311
Ga26 0.00041 -0.00013 0.00202
Ga27 -0.00223 -0.00056 -0.00184
Ga28 -0.00020 -0.00204 -0.00042
Ga29 0.00044 0.00050 0.00120
Ga30 0.00031 0.00128 0.00365
Ga31 -0.00122 -0.00061 -0.00154
Ga32 0.00048 0.00053 0.00459

Ga24 moved by -0.00145 -0.00513 -0.01402
Co1 -0.00060 -0.00010 0.00086
Co2 0.00290 0.00093 0.00039
Co3 -0.00100 0.00180 -0.00126
Co4 -0.00095 -0.00100 -0.00116
Zn1 0.00283 -0.00852 -0.01622
Zn2 -0.00127 -0.00146 0.00124
Zn3 -0.00039 0.00104 -0.00047
Zn4 -0.00260 0.00089 -0.00025
Zn5 0.00017 0.00146 0.00135
Zn6 -0.00107 -0.00009 0.00130
Zn7 -0.01655 0.00382 -0.00799
Zn8 -0.00229 0.00277 -0.00143
Zn9 -0.00161 -0.00010 0.00086
Zn10 0.01326 0.00886 -0.00577
Zn11 -0.01359 -0.00441 -0.02632
Zn12 0.00173 0.00038 -0.00037
Ga1 0.00050 -0.00131 -0.00086
Ga2 0.00304 -0.00028 0.00091
Ga3 -0.00485 -0.01418 0.00327
Ga4 0.00011 0.00114 -0.00046
Ga5 -0.00250 0.00003 -0.00089
Ga6 -0.00078 -0.00176 -0.00107
Ga7 0.00106 -0.00118 -0.00014
Ga8 0.00003 -0.00015 -0.00043
Ga9 -0.00179 0.00096 0.00045
Ga10 0.00267 -0.00435 0.00153
Ga11 0.00055 -0.00067 -0.00067
Ga12 -0.00158 0.00148 -0.00222
Ga13 0.00062 -0.00061 -0.00036
Ga14 0.00037 -0.00073 0.00063
Ga15 0.00137 0.00135 0.00173
Ga16 -0.00146 0.00140 -0.00003
Ga17 -0.00001 -0.00099 -0.00113
Ga18 -0.00044 -0.00154 -0.00070
Ga19 -0.00354 -0.00094 -0.00132
Ga20 0.00013 0.00111 -0.00014
Ga21 -0.00022 -0.00095 0.00040
Ga22 0.00061 -0.00331 -0.00284
Ga23 0.00682 0.00525 -0.00699
Ga24 0.01669 0.01802 0.07221
Ga25 0.00316 -0.00569 0.00062
Ga26 0.00077 0.00063 -0.00123
Ga27 -0.00062 0.00044 -0.00171
Ga28 -0.00154 -0.00195 -0.00033
Ga29 -0.00006 -0.00013 -0.00061
Ga30 0.00213 0.00094 -0.00079
Ga31 -0.00014 0.00028 0.00075
Ga32 -0.00007 0.00143 -0.00236

Ga25 moved by 0.01500 0.00000 0.00004
Co1 0.00074 -0.00017 0.00070
Co2 0.00278 -0.00019 -0.00129
Co3 -0.00002 0.00037 0.00196
Co4 0.00014 -0.00070 -0.00048
Zn1 -0.00117 0.00116 -0.00097
Zn2 -0.00199 -0.00122 0.00107
Zn3 -0.00090 0.00174 0.00003
Zn4 -0.00187 0.00074 0.00130
Zn5 -0.00012 0.00168 0.00114
Zn6 -0.00254 -0.00287 0.00811
Zn7 0.00029 0.01436 0.01085
Zn8 0.03948 -0.00266 0.00242
Zn9 0.00063 -0.00014 -0.00335
Zn10 0.00292 0.00126 0.00106
Zn11 -0.00051 -0.00092 0.00260
Zn12 0.00247 -0.00032 -0.00203
Ga1 0.00107 -0.00103 -0.00025
Ga2 0.00563 0.00899 0.00375
Ga3 0.00146 0.00205 0.00051
Ga4 0.00065 0.00105 -0.00078
Ga5 -0.00049 0.00063 -0.00084
Ga6 -0.00049 -0.00091 -0.00069
Ga7 0.00372 -0.00252 -0.00188
Ga8 -0.00010 -0.00460 -0.00228
Ga9 -0.00211 0.00035 -0.00028
Ga10 0.00044 -0.00271 -0.00014
Ga11 0.00061 0.00013 -0.00205
Ga12 -0.00145 0.00147 -0.00188
Ga13 0.00026 -0.00127 0.00088
Ga14 -0.00003 0.00010 0.00003
Ga15 0.00117 0.00168 0.00191
Ga16 -0.00095 0.00081 -0.00005
Ga17 0.00038 -0.00026 -0.00074
Ga18 0.00168 0.00027 -0.00073
Ga19 0.00134 0.00260 -0.00045
Ga20 -0.00149 -0.00040 0.00067
Ga21 0.02059 0.01139 -0.02336
Ga22 0.00515 0.00070 0.02070
Ga23 0.00137 -0.00062 -0.00001
Ga24 0.00674 -0.00954 0.00190
Ga25 -0.08536 -0.02086 -0.01657
Ga26 0.00074 0.00012 0.00084
Ga27 -0.00102 0.00007 -0.00180
Ga28 -0.00102 -0.00226 -0.00046
Ga29 0.00039 0.00000 -0.00030
Ga30 0.00155 0.00130 0.00087
Ga31 -0.00064 0.00000 -0.00077
Ga32 -0.00012 0.00114 0.00114

Ga25 moved by -0.01500 0.00000 -0.00004
Co1 -0.00146 -0.00083 0.00064
Co2 0.00240 -0.00029 -0.00170
Co3 0.00022 0.00217 0.00104
Co4 -0.00021 -0.00130 -0.00092
Zn1 -0.00155 0.00061 -0.00138
Zn2 -0.00084 -0.00187 0.00165
Zn3 -0.00094 0.00055 0.00037
Zn4 -0.00210 0.00090 0.00106
Zn5 0.00047 0.00096 0.00099
Zn6 0.00023 0.00235 -0.00496
Zn7 0.00107 -0.01736 -0.00966
Zn8 -0.04604 0.00941 -0.00477
Zn9 -0.00288 -0.00004 0.00617
Zn10 -0.00423 0.00172 -0.00005
Zn11 -0.00159 0.00249 -0.00093
Zn12 0.00199 0.00021 0.00080
Ga1 0.00010 -0.00139 -0.00140
Ga2 -0.00009 -0.00995 -0.00211
Ga3 -0.00008 -0.00010 -0.00040
Ga4 -0.00011 -0.00090 -0.00026
Ga5 -0.00079 0.00141 -0.00109
Ga6 -0.00036 -0.00187 -0.00107
Ga7 -0.00114 0.00025 0.00136
Ga8 -0.00093 0.00413 0.00132
Ga9 -0.00163 0.00119 0.00085
Ga10 -0.00008 -0.00039 -0.00046
Ga11 -0.00011 -0.00012 0.00065
Ga12 -0.00151 0.00164 -0.00170
Ga13 -0.00016 -0.00085 -0.00043
Ga14 -0.00025 -0.00022 0.00081
Ga15 0.00132 0.00119 0.00227
Ga16 -0.00128 0.00158 0.00004
Ga17 0.00020 -0.00106 -0.00041
Ga18 0.00027 -0.00204 -0.00270
Ga19 0.00164 -0.00414 0.00156
Ga20 0.00127 0.00229 -0.00147
Ga21 -0.01992 -0.01245 0.02338
Ga22 -0.00581 -0.00468 -0.02322
Ga23 0.00133 -0.00138 0.00007
Ga24 -0.00433 0.01372 -0.00066
Ga25 0.08925 0.01419 0.01496
Ga26 0.00044 0.00040 -0.00007
Ga27 -0.00183 -0.00020 -0.00176
Ga28 -0.00071 -0.00174 -0.00030
Ga29 -0.00003 0.00039 0.00087
Ga30 0.00095 0.00093 0.00193
Ga31 -0.00070 -0.00033 -0.00003
Ga32 0.00056 0.00084 0.00111

Ga25 moved by 0.00065 0.01499 -0.00013
Co1 0.00168 0.00255 0.00485
Co2 0.00320 -0.00028 -0.00099
Co3 0.00104 0.00254 0.00139
Co4 -0.00058 -0.00080 0.00043
Zn1 -0.00131 0.00040 -0.00147
Zn2 -0.00167 -0.00071 0.00207
Zn3 -0.00095 0.00036 0.00048
Zn4 -0.00176 0.00075 0.00089
Zn5 0.00033 0.00123 0.00153
Zn6 -0.00339 0.00220 -0.00751
Zn7 0.01739 0.02656 0.02431
Zn8 -0.00717 -0.00127 -0.00072
Zn9 -0.00048 -0.00081 0.00056
Zn10 0.00024 0.00175 0.00161
Zn11 -0.00199 0.00126 -0.00084
Zn12 0.00244 -0.00040 -0.00220
Ga1 0.00069 -0.00083 -0.00059
Ga2 0.00640 0.01116 0.00523
Ga3 0.00017 0.00031 -0.00124
Ga4 0.00122 0.00083 -0.00059
Ga5 -0.00072 0.00010 -0.00110
Ga6 -0.00048 -0.00118 -0.00070
Ga7 -0.00069 -0.00072 -0.00009
Ga8 0.00137 0.00143 0.00171
Ga9 -0.00151 0.00105 0.00112
Ga10 -0.00059 0.00204 -0.00086
Ga11 0.00109 0.00047 -0.00099
Ga12 -0.00136 0.00194 -0.00198
Ga13 0.00009 -0.00079 0.00044
Ga14 -0.00031 -0.00012 0.00034
Ga15 0.00099 0.00178 0.00203
Ga16 -0.00111 0.00099 -0.00027
Ga17 0.00032 -0.00087 -0.00061
Ga18 0.00116 -0.00103 -0.00088
Ga19 0.00151 0.00062 -0.00052
Ga20 -0.00105 0.00089 0.00015
Ga21 0.01341 0.00113 -0.01154
Ga22 0.00367 -0.00309 0.00693
Ga23 0.00084 -0.00052 0.00006
Ga24 -0.01025 0.02071 -0.00222
Ga25 -0.02049 -0.07231 -0.01803
Ga26 0.00070 0.00065 0.00021
Ga27 -0.00089 -0.00029 -0.00178
Ga28 -0.00089 -0.00204 -0.00021
Ga29 0.00008 0.00031 -0.00017
Ga30 0.00065 0.00074 0.00070
Ga31 -0.00093 -0.00003 -0.00032
Ga32 -0.00009 0.00137 0.00136

Ga25 moved by -0.00065 -0.01499 0.00013
Co1 -0.00237 -0.00362 -0.00352
Co2 0.00198 -0.00019 -0.00202
Co3 -0.00082 -0.00003 0.00167
Co4 0.00052 -0.00123 -0.00179
Zn1 -0.00141 0.00137 -0.00087
Zn2 -0.00114 -0.00236 0.00065
Zn3 -0.00089 0.00189 -0.00009
Zn4 -0.00221 0.00089 0.00146
Zn5 0.00004 0.00142 0.00059
Zn6 0.00098 -0.00277 0.01055
Zn7 -0.01698 -0.03069 -0.02423
Zn8 0.00342 0.00742 -0.00138
Zn9 -0.00161 0.00071 0.00195
Zn10 -0.00158 0.00130 -0.00057
Zn11 -0.00010 0.00032 0.00251
Zn12 0.00204 0.00027 0.00093
Ga1 0.00048 -0.00159 -0.00108
Ga2 -0.00047 -0.01148 -0.00339
Ga3 0.00118 0.00162 0.00132
Ga4 -0.00069 -0.00061 -0.00046
Ga5 -0.00055 0.00195 -0.00082
Ga6 -0.00035 -0.00160 -0.00105
Ga7 0.00329 -0.00164 -0.00054
Ga8 -0.00238 -0.00191 -0.00265
Ga9 -0.00225 0.00054 -0.00054
Ga10 0.00098 -0.00513 0.00025
Ga11 -0.00060 -0.00047 -0.00039
Ga12 -0.00160 0.00118 -0.00159
Ga13 0.00001 -0.00132 0.00001
Ga14 0.00002 0.00001 0.00050
Ga15 0.00151 0.00109 0.00214
Ga16 -0.00112 0.00140 0.00024
Ga17 0.00026 -0.00045 -0.00054
Ga18 0.00079 -0.00076 -0.00255
Ga19 0.00143 -0.00211 0.00162
Ga20 0.00082 0.00103 -0.00097
Ga21 -0.01325 -0.00296 0.01249
Ga22 -0.00430 -0.00113 -0.01000
Ga23 0.00185 -0.00151 0.00001
Ga24 0.01335 -0.01727 0.00348
Ga25 0.02183 0.06846 0.01714
Ga26 0.00049 -0.00011 0.00055
Ga27 -0.00196 0.00015 -0.00178
Ga28 -0.00084 -0.00194 -0.00055
Ga29 0.00028 0.00008 0.00077
Ga30 0.00183 0.00147 0.00213
Ga31 -0.00042 -0.00030 -0.00046
Ga32 0.00053 0.00060 0.00088

Ga25 moved by 0.00145 0.00513 0.01402
Co1 0.00112 0.00212 0.00465
Co2 0.00253 0.00007 -0.00185
Co3 -0.00008 0.00110 0.00196
Co4 -0.00043 -0.00032 -0.00183
Zn1 -0.00120 0.00127 -0.00113
Zn2 -0.00111 -0.00082 0.00107
Zn3 -0.00096 0.00030 0.00048
Zn4 -0.00173 0.00068 0.00097
Zn5 0.00029 0.00164 0.00051
Zn6 0.00318 -0.00563 0.00935
Zn7 0.01554 0.03058 0.01981
Zn8 0.00300 0.00049 -0.00306
Zn9 -0.00523 -0.00116 0.00505
Zn10 0.00067 0.00249 0.00091
Zn11 0.00011 -0.00027 0.00144
Zn12 0.00208 0.00014 0.00238
Ga1 -0.00019 -0.00113 -0.00091
Ga2 0.00646 0.00774 0.00198
Ga3 0.00025 0.00118 -0.00008
Ga4 0.00071 0.00024 -0.00058
Ga5 -0.00065 0.00002 -0.00072
Ga6 -0.00034 -0.00113 -0.00061
Ga7 -0.00061 0.00002 0.00156
Ga8 0.00051 -0.00176 -0.00105
Ga9 -0.00186 0.00091 0.00103
Ga10 -0.00011 -0.00103 -0.00027
Ga11 0.00009 0.00097 0.00074
Ga12 -0.00172 0.00126 -0.00156
Ga13 0.00052 -0.00065 0.00029
Ga14 -0.00050 -0.00025 0.00065
Ga15 0.00134 0.00107 0.00232
Ga16 -0.00096 0.00113 0.00028
Ga17 0.00025 -0.00069 -0.00065
Ga18 0.00182 -0.00044 0.00070
Ga19 0.00113 -0.00052 0.00064
Ga20 0.00119 0.00203 -0.00150
Ga21 -0.01542 -0.00847 0.00778
Ga22 0.02080 0.00423 0.04545
Ga23 0.00098 -0.00136 0.00011
Ga24 -0.00300 0.00814 -0.00217
Ga25 -0.02848 -0.04466 -0.09730
Ga26 0.00134 -0.00012 0.00067
Ga27 -0.00165 0.00023 -0.00143
Ga28 -0.00104 -0.00216 0.00023
Ga29 -0.00002 0.00094 -0.00045
Ga30 0.00133 0.00099 0.00286
Ga31 -0.00007 -0.00055 -0.00067
Ga32 0.00010 0.00116 0.00196

Ga25 moved by -0.00145 -0.00513 -0.01402
Co1 -0.00183 -0.00313 -0.00328
Co2 0.00267 -0.00053 -0.00114
Co3 0.00029 0.00144 0.00106
Co4 0.00036 -0.00170 0.00041
Zn1 -0.00151 0.00050 -0.00121
Zn2 -0.00173 -0.00229 0.00168
Zn3 -0.00088 0.00198 -0.00008
Zn4 -0.00223 0.00093 0.00137
Zn5 0.00007 0.00101 0.00162
Zn6 -0.00573 0.00536 -0.00638
Zn7 -0.01505 -0.03506 -0.01918
Zn8 -0.00670 0.00579 0.00103
Zn9 0.00293 0.00097 -0.00239
Zn10 -0.00200 0.00053 0.00016
Zn11 -0.00221 0.00183 0.00021
Zn12 0.00237 -0.00027 -0.00364
Ga1 0.00135 -0.00129 -0.00075
Ga2 -0.00076 -0.00852 -0.00048
Ga3 0.00110 0.00078 0.00017
Ga4 -0.00017 -0.00009 -0.00046
Ga5 -0.00062 0.00204 -0.00121
Ga6 -0.00051 -0.00164 -0.00114
Ga7 0.00320 -0.00235 -0.00215
Ga8 -0.00150 0.00122 0.00007
Ga9 -0.00191 0.00065 -0.00048
Ga10 0.00047 -0.00207 -0.00035
Ga11 0.00037 -0.00093 -0.00208
Ga12 -0.00122 0.00185 -0.00199
Ga13 -0.00044 -0.00147 0.00017
Ga14 0.00021 0.00014 0.00019
Ga15 0.00115 0.00181 0.00185
Ga16 -0.00128 0.00126 -0.00030
Ga17 0.00033 -0.00063 -0.00050
Ga18 0.00012 -0.00133 -0.00414
Ga19 0.00183 -0.00095 0.00046
Ga20 -0.00140 -0.00009 0.00068
Ga21 0.01566 0.00698 -0.00656
Ga22 -0.01989 -0.00809 -0.04563
Ga23 0.00171 -0.00066 -0.00005
Ga24 0.00542 -0.00365 0.00344
Ga25 0.02939 0.03960 0.09288
Ga26 -0.00015 0.00066 0.00010
Ga27 -0.00119 -0.00037 -0.00213
Ga28 -0.00070 -0.00183 -0.00098
Ga29 0.00037 -0.00058 0.00101
Ga30 0.00114 0.00119 -0.00002
Ga31 -0.00128 0.00023 -0.00013
Ga32 0.00037 0.00078 0.00028

Ga26 moved by 0.01500 0.00000 0.00004
Co1 0.00085 0.00183 0.00144
Co2 0.00307 -0.00040 -0.00257
Co3 0.02035 0.01057 -0.00193
Co4 0.00293 0.00114 -0.00454
Zn1 -0.00086 0.00082 -0.00165
Zn2 -0.00146 -0.00132 0.00170
Zn3 0.00014 0.00841 0.00426
Zn4 -0.00201 0.00044 0.00140
Zn5 -0.00008 0.00234 0.00102
Zn6 -0.00116 0.00005 0.00160
Zn7 0.00053 -0.00128 0.00035
Zn8 -0.00190 0.00288 -0.00081
Zn9 -0.00073 0.00105 0.00080
Zn10 -0.00073 0.00166 0.00012
Zn11 -0.00617 0.00069 -0.00035
Zn12 0.00323 -0.00064 -0.00012
Ga1 0.00057 -0.00111 -0.00059
Ga2 0.00267 -0.00099 0.00069
Ga3 0.00112 0.00133 -0.00012
Ga4 0.00045 0.00002 -0.00036
Ga5 -0.00070 0.00087 -0.00141
Ga6 0.01746 -0.01940 -0.02437
Ga7 0.00135 -0.00128 -0.00052
Ga8 -0.00047 -0.00021 -0.00047
Ga9 -0.00211 0.00146 0.00072
Ga10 0.00069 -0.00070 -0.00073
Ga11 0.00010 -0.00034 -0.00019
Ga12 -0.00134 0.00046 -0.00250
Ga13 0.00034 -0.00101 0.00031
Ga14 0.01041 -0.00180 0.00670
Ga15 0.00209 0.00114 0.00294
Ga16 -0.00106 0.00155 -0.00094
Ga17 0.00023 -0.00078 -0.00091
Ga18 0.00095 -0.00122 -0.00162
Ga19 0.00207 -0.00070 -0.00178
Ga20 -0.00008 0.00085 0.00050
Ga21 0.00009 -0.00084 0.00103
Ga22 -0.00004 -0.00183 -0.00161
Ga23 0.01857 -0.00433 0.01088
Ga24 0.00181 0.00181 0.00052
Ga25 0.00105 -0.00279 -0.00045
Ga26 -0.08330 -0.00812 0.03891
Ga27 -0.00181 -0.00014 -0.00153
Ga28 0.00824 0.00218 -0.02926
Ga29 0.00005 -0.00020 0.00062
Ga30 0.00472 0.00110 0.00138
Ga31 -0.00014 0.00584 0.00219
Ga32 0.00004 0.00096 0.00126

Ga26 moved by -0.01500 0.00000 -0.00004
Co1 -0.00156 -0.00288 -0.00011
Co2 0.00212 -0.00010 -0.00045
Co3 -0.01872 -0.00707 0.00433
Co4 -0.00300 -0.00318 0.00321
Zn1 -0.00186 0.00097 -0.00070
Zn2 -0.00137 -0.00179 0.00104
Zn3 -0.00196 -0.00623 -0.00394
Zn4 -0.00194 0.00120 0.00095
Zn5 0.00043 0.00032 0.00112
Zn6 -0.00120 -0.00062 0.00164
Zn7 0.00066 -0.00155 0.00097
Zn8 -0.00206 0.00337 -0.00133
Zn9 -0.00138 -0.00115 0.00173
Zn10 -0.00058 0.00137 0.00091
Zn11 0.00412 0.00069 0.00214
Zn12 0.00125 0.00051 -0.00115
Ga1 0.00059 -0.00130 -0.00108
Ga2 0.00292 -0.00008 0.00089
Ga3 0.00024 0.00061 0.00020
Ga4 0.00009 0.00014 -0.00068
Ga5 -0.00056 0.00119 -0.00052
Ga6 -0.01775 0.01603 0.02173
Ga7 0.00124 -0.00107 -0.00009
Ga8 -0.00055 -0.00030 -0.00049
Ga9 -0.00163 0.00009 -0.00020
Ga10 -0.00033 -0.00240 0.00013
Ga11 0.00037 0.00036 -0.00118
Ga12 -0.00162 0.00267 -0.00106
Ga13 -0.00025 -0.00110 0.00015
Ga14 -0.01035 0.00161 -0.00559
Ga15 0.00042 0.00176 0.00122
Ga16 -0.00117 0.00084 0.00091
Ga17 0.00035 -0.00053 -0.00025
Ga18 0.00099 -0.00056 -0.00181
Ga19 0.00089 -0.00080 0.00289
Ga20 -0.00015 0.00105 -0.00132
Ga21 -0.00009 -0.00082 0.00010
Ga22 -0.00049 -0.00222 -0.00127
Ga23 -0.01667 0.00244 -0.01157
Ga24 0.00062 0.00262 0.00072
Ga25 0.00076 -0.00299 -0.00194
Ga26 0.08261 0.00843 -0.03634
Ga27 -0.00105 0.00001 -0.00204
Ga28 -0.00966 -0.00617 0.02866
Ga29 0.00031 0.00058 -0.00001
Ga30 -0.00220 0.00117 0.00146
Ga31 -0.00123 -0.00609 -0.00297
Ga32 0.00040 0.00100 0.00100

Ga26 moved by 0.00065 0.01499 -0.00013
Co1 0.00021 0.00180 0.00112
Co2 0.00304 -0.00088 -0.00269
Co3 0.00983 0.00789 -0.00074
Co4 0.00139 0.00035 -0.00262
Zn1 -0.00093 0.00111 -0.00134
Zn2 -0.00124 -0.00167 0.00160
Zn3 0.00575 0.00969 0.00857
Zn4 -0.00202 0.00125 0.00112
Zn5 0.00010 0.00192 0.00154
Zn6 -0.00115 -0.00051 0.00190
Zn7 0.00079 -0.00146 0.00070
Zn8 -0.00164 0.00354 -0.00110
Zn9 -0.00113 0.00084 0.00095
Zn10 -0.00074 0.00153 0.00018
Zn11 -0.00415 0.02905 -0.02058
Zn12 0.00260 -0.00001 -0.00104
Ga1 0.00031 -0.00123 0.00054
Ga2 0.00272 -0.00095 0.00069
Ga3 0.00104 0.00115 -0.00018
Ga4 0.00027 0.00029 -0.00014
Ga5 -0.00072 0.00081 -0.00117
Ga6 -0.01284 0.00041 0.00950
Ga7 0.00174 -0.00136 -0.00025
Ga8 -0.00058 -0.00006 -0.00016
Ga9 -0.00145 0.00055 -0.00033
Ga10 0.00027 -0.00132 0.00018
Ga11 -0.00008 0.00067 -0.00077
Ga12 -0.00177 0.00199 -0.00070
Ga13 0.00008 -0.00022 0.00027
Ga14 0.00047 -0.00286 0.00032
Ga15 0.00081 0.00472 -0.00008
Ga16 -0.00020 0.00175 -0.00042
Ga17 0.00012 -0.00098 0.00005
Ga18 0.00092 -0.00088 -0.00219
Ga19 0.00160 -0.00018 -0.00094
Ga20 -0.00023 0.00131 -0.00054
Ga21 -0.00010 -0.00056 0.00049
Ga22 0.00045 -0.00217 -0.00122
Ga23 0.00011 -0.00320 -0.00250
Ga24 0.00104 0.00215 0.00023
Ga25 0.00077 -0.00251 -0.00170
Ga26 -0.01206 -0.06280 0.02158
Ga27 -0.00210 0.00083 -0.00290
Ga28 0.00378 -0.00235 -0.01347
Ga29 0.00024 0.00032 0.00006
Ga30 0.00132 0.00345 0.00291
Ga31 0.00308 0.00752 0.00468
Ga32 0.00029 0.00123 0.00058

Ga26 moved by -0.00065 -0.01499 0.00013
Co1 -0.00095 -0.00290 0.00018
Co2 0.00217 0.00043 -0.00032
Co3 -0.00902 -0.00518 0.00356
Co4 -0.00148 -0.00237 0.00126
Zn1 -0.00179 0.00068 -0.00100
Zn2 -0.00160 -0.00143 0.00114
Zn3 -0.00794 -0.00779 -0.00867
Zn4 -0.00193 0.00039 0.00123
Zn5 0.00025 0.00074 0.00059
Zn6 -0.00121 -0.00007 0.00134
Zn7 0.00039 -0.00137 0.00062
Zn8 -0.00231 0.00272 -0.00105
Zn9 -0.00096 -0.00093 0.00158
Zn10 -0.00058 0.00150 0.00086
Zn11 0.00201 -0.02617 0.02109
Zn12 0.00187 -0.00014 -0.00020
Ga1 0.00086 -0.00119 -0.00219
Ga2 0.00288 -0.00012 0.00090
Ga3 0.00031 0.00080 0.00025
Ga4 0.00028 -0.00014 -0.00090
Ga5 -0.00054 0.00125 -0.00074
Ga6 0.01220 -0.00304 -0.01139
Ga7 0.00083 -0.00097 -0.00034
Ga8 -0.00044 -0.00045 -0.00080
Ga9 -0.00228 0.00098 0.00087
Ga10 0.00008 -0.00179 -0.00080
Ga11 0.00058 -0.00068 -0.00060
Ga12 -0.00117 0.00112 -0.00287
Ga13 0.00002 -0.00190 0.00019
Ga14 -0.00081 0.00274 0.00047
Ga15 0.00177 -0.00220 0.00427
Ga16 -0.00205 0.00063 0.00040
Ga17 0.00045 -0.00034 -0.00120
Ga18 0.00102 -0.00090 -0.00122
Ga19 0.00134 -0.00132 0.00206
Ga20 0.00000 0.00061 -0.00029
Ga21 0.00011 -0.00108 0.00064
Ga22 -0.00099 -0.00184 -0.00167
Ga23 0.00267 0.00107 0.00262
Ga24 0.00140 0.00227 0.00100
Ga25 0.00104 -0.00328 -0.00068
Ga26 0.01249 0.06205 -0.01865
Ga27 -0.00074 -0.00098 -0.00063
Ga28 -0.00537 -0.00140 0.01230
Ga29 0.00012 0.00006 0.00051
Ga30 0.00116 -0.00118 -0.00008
Ga31 -0.00431 -0.00762 -0.00529
Ga32 0.00015 0.00073 0.00167

Ga26 moved by 0.00145 0.00513 0.01402
Co1 0.00030 -0.00131 0.00074
Co2 0.00312 0.00033 -0.00081
Co3 -0.00493 0.00087 0.00745
Co4 0.00275 0.00021 -0.00168
Zn1 -0.00104 0.00112 -0.00135
Zn2 -0.00167 -0.00161 0.00163
Zn3 0.00418 0.01348 0.01046
Zn4 -0.00211 0.00093 0.00126
Zn5 0.00093 0.00118 0.00041
Zn6 -0.00142 -0.00050 0.00232
Zn7 0.00081 -0.00143 0.00123
Zn8 -0.00214 0.00314 -0.00119
Zn9 -0.00116 0.00005 0.00172
Zn10 -0.00077 0.00167 0.00093
Zn11 -0.00145 -0.00908 0.00303
Zn12 0.00253 0.00066 -0.00103
Ga1 0.00041 -0.00147 0.00090
Ga2 0.00292 -0.00077 0.00096
Ga3 0.00119 0.00048 0.00054
Ga4 0.00070 0.00020 -0.00026
Ga5 -0.00069 0.00067 -0.00030
Ga6 -0.02118 0.01122 0.01380
Ga7 0.00132 -0.00134 0.00013
Ga8 -0.00072 0.00005 0.00000
Ga9 -0.00076 -0.00059 0.00027
Ga10 -0.00074 -0.00142 0.00151
Ga11 0.00032 0.00021 -0.00066
Ga12 -0.00190 0.00273 -0.00184
Ga13 0.00029 -0.00088 0.00020
Ga14 0.00325 -0.00245 0.00012
Ga15 0.00116 0.00352 0.00084
Ga16 -0.00175 0.00066 -0.00108
Ga17 0.00046 -0.00057 -0.00051
Ga18 0.00088 -0.00107 -0.00183
Ga19 0.00067 -0.00204 0.00303
Ga20 -0.00030 0.00131 0.00108
Ga21 0.00023 -0.00053 0.00057
Ga22 -0.00079 -0.00141 -0.00125
Ga23 0.01277 -0.00515 0.01055
Ga24 0.00108 0.00235 0.00203
Ga25 0.00130 -0.00294 -0.00100
Ga26 0.02613 -0.00465 -0.12259
Ga27 -0.00125 -0.00082 -0.00251
Ga28 -0.02669 -0.01237 0.06913
Ga29 0.00015 -0.00001 -0.00039
Ga30 0.00201 0.00054 0.00158
Ga31 0.00107 0.00565 0.00060
Ga32 0.00052 0.00118 0.00127

Ga26 moved by -0.00145 -0.00513 -0.01402
Co1 -0.00104 0.00029 0.00058
Co2 0.00207 -0.00078 -0.00220
Co3 0.00499 0.00154 -0.00433
Co4 -0.00279 -0.00224 0.00034
Zn1 -0.00167 0.00068 -0.00100
Zn2 -0.00116 -0.00149 0.00112
Zn3 -0.00643 -0.01198 -0.01055
Zn4 -0.00183 0.00071 0.00110
Zn5 -0.00057 0.00147 0.00174
Zn6 -0.00093 -0.00008 0.00092
Zn7 0.00037 -0.00140 0.00008
Zn8 -0.00182 0.00312 -0.00095
Zn9 -0.00097 -0.00016 0.00082
Zn10 -0.00055 0.00135 0.00011
Zn11 -0.00064 0.01059 -0.00121
Zn12 0.00194 -0.00079 -0.00021
Ga1 0.00076 -0.00091 -0.00252
Ga2 0.00267 -0.00030 0.00062
Ga3 0.00012 0.00145 -0.00048
Ga4 -0.00016 -0.00005 -0.00079
Ga5 -0.00056 0.00139 -0.00162
Ga6 0.02116 -0.01436 -0.01590
Ga7 0.00126 -0.00101 -0.00074
Ga8 -0.00031 -0.00055 -0.00096
Ga9 -0.00301 0.00214 0.00028
Ga10 0.00112 -0.00170 -0.00220
Ga11 0.00016 -0.00021 -0.00072
Ga12 -0.00104 0.00038 -0.00174
Ga13 -0.00020 -0.00123 0.00026
Ga14 -0.00349 0.00228 0.00072
Ga15 0.00134 -0.00068 0.00336
Ga16 -0.00046 0.00176 0.00106
Ga17 0.00011 -0.00075 -0.00064
Ga18 0.00107 -0.00070 -0.00159
Ga19 0.00229 0.00058 -0.00194
Ga20 0.00009 0.00058 -0.00189
Ga21 -0.00023 -0.00112 0.00056
Ga22 0.00025 -0.00265 -0.00162
Ga23 -0.01060 0.00330 -0.01070
Ga24 0.00135 0.00208 -0.00082
Ga25 0.00052 -0.00286 -0.00139
Ga26 -0.02323 0.00704 0.12110
Ga27 -0.00160 0.00070 -0.00104
Ga28 0.02345 0.00755 -0.06689
Ga29 0.00022 0.00038 0.00098
Ga30 0.00047 0.00167 0.00123
Ga31 -0.00239 -0.00583 -0.00135
Ga32 -0.00009 0.00079 0.00099

Ga27 moved by 0.01500 0.00000 0.00004
Co1 0.00221 0.00170 0.00458
Co2 0.00442 0.00214 -0.00171
Co3 0.00100 0.00071 0.00247
Co4 0.03844 0.01997 0.00860
Zn1 -0.00120 0.00105 -0.00080
Zn2 -0.00094 -0.00180 0.00068
Zn3 -0.00119 0.00236 -0.00061
Zn4 -0.00228 -0.00030 0.00117
Zn5 0.00062 0.00317 0.00163
Zn6 -0.00078 0.00074 0.00414
Zn7 -0.00002 -0.00118 -0.00026
Zn8 -0.00206 0.00348 -0.00084
Zn9 -0.00136 -0.00026 0.00144
Zn10 -0.00080 0.00121 0.00056
Zn11 -0.00116 0.00048 0.00097
Zn12 0.01844 -0.00408 -0.00830
Ga1 0.00110 -0.00067 -0.00052
Ga2 0.00244 -0.00007 0.00049
Ga3 0.00082 0.00074 0.00034
Ga4 0.00008 -0.00010 -0.00056
Ga5 -0.00059 0.00121 -0.00084
Ga6 -0.00037 -0.00135 -0.00109
Ga7 0.00183 -0.00194 -0.00107
Ga8 -0.00031 -0.00037 -0.00056
Ga9 -0.00112 0.00089 -0.00077
Ga10 0.00003 -0.00125 -0.00045
Ga11 0.00060 -0.00022 -0.00115
Ga12 -0.00179 0.00054 -0.00259
Ga13 0.00064 -0.00248 -0.00003
Ga14 0.00018 0.00665 -0.00176
Ga15 0.01126 0.00598 0.03840
Ga16 0.01301 -0.00027 -0.00558
Ga17 0.00054 -0.00051 -0.00066
Ga18 0.01645 -0.01586 0.02132
Ga19 0.00136 -0.00110 0.00015
Ga20 -0.00758 0.00301 0.00117
Ga21 0.00056 -0.00061 -0.00068
Ga22 0.00002 -0.00204 -0.00141
Ga23 0.00154 -0.00144 0.00011
Ga24 0.00169 0.00228 -0.00033
Ga25 0.00131 -0.00238 -0.00167
Ga26 0.00020 -0.00040 0.00085
Ga27 -0.10232 -0.02843 -0.05337
Ga28 0.00315 -0.00122 0.00029
Ga29 0.00020 0.00057 0.00111
Ga30 0.00176 0.00128 0.00169
Ga31 -0.00098 -0.00061 -0.00045
Ga32 0.00095 0.01079 -0.00412

Ga27 moved by -0.01500 0.00000 -0.00004
Co1 -0.00296 -0.00277 -0.00329
Co2 0.00076 -0.00262 -0.00130
Co3 -0.00077 0.00181 0.00056
Co4 -0.03628 -0.02023 -0.00904
Zn1 -0.00152 0.00073 -0.00153
Zn2 -0.00189 -0.00130 0.00207
Zn3 -0.00066 -0.00007 0.00099
Zn4 -0.00167 0.00191 0.00120
Zn5 -0.00024 -0.00049 0.00052
Zn6 -0.00156 -0.00131 -0.00087
Zn7 0.00121 -0.00164 0.00155
Zn8 -0.00190 0.00279 -0.00130
Zn9 -0.00077 0.00015 0.00109
Zn10 -0.00051 0.00183 0.00044
Zn11 -0.00094 0.00110 0.00068
Zn12 -0.01476 0.00408 0.00769
Ga1 0.00007 -0.00176 -0.00114
Ga2 0.00316 -0.00100 0.00110
Ga3 0.00054 0.00121 -0.00023
Ga4 0.00046 0.00025 -0.00048
Ga5 -0.00069 0.00084 -0.00107
Ga6 -0.00047 -0.00144 -0.00065
Ga7 0.00074 -0.00040 0.00047
Ga8 -0.00072 -0.00014 -0.00040
Ga9 -0.00263 0.00065 0.00133
Ga10 0.00034 -0.00186 -0.00016
Ga11 -0.00011 0.00021 -0.00022
Ga12 -0.00119 0.00259 -0.00100
Ga13 -0.00054 0.00038 0.00047
Ga14 -0.00049 -0.00668 0.00259
Ga15 -0.00843 -0.00314 -0.03465
Ga16 -0.01482 0.00259 0.00528
Ga17 0.00007 -0.00082 -0.00048
Ga18 -0.01413 0.01363 -0.02394
Ga19 0.00158 -0.00039 0.00094
Ga20 0.00739 -0.00126 -0.00213
Ga21 -0.00055 -0.00103 0.00178
Ga22 -0.00055 -0.00201 -0.00146
Ga23 0.00115 -0.00058 -0.00005
Ga24 0.00076 0.00214 0.00155
Ga25 0.00050 -0.00340 -0.00072
Ga26 0.00097 0.00093 -0.00009
Ga27 0.09692 0.02717 0.04819
Ga28 -0.00486 -0.00272 -0.00107
Ga29 0.00017 -0.00020 -0.00053
Ga30 0.00073 0.00095 0.00113
Ga31 -0.00037 0.00027 -0.00034
Ga32 -0.00055 -0.00900 0.00652

Ga27 moved by 0.00065 0.01499 -0.00013
Co1 0.00202 0.00174 0.00255
Co2 0.00292 0.00063 -0.00188
Co3 0.00085 0.00000 0.00278
Co4 0.02337 0.01521 0.00459
Zn1 -0.00119 0.00024 -0.00060
Zn2 -0.00169 -0.00179 0.00091
Zn3 -0.00103 0.00138 -0.00054
Zn4 -0.00138 0.00016 0.00193
Zn5 0.00019 0.00255 0.00174
Zn6 -0.00011 -0.00046 0.00279
Zn7 0.00092 -0.00106 0.00054
Zn8 -0.00163 0.00290 -0.00137
Zn9 -0.00104 0.00045 0.00144
Zn10 -0.00075 0.00149 0.00021
Zn11 -0.00092 0.00110 0.00092
Zn12 0.00263 -0.00422 0.00049
Ga1 0.00049 -0.00198 -0.00104
Ga2 0.00285 -0.00054 0.00070
Ga3 0.00087 0.00087 0.00077
Ga4 0.00099 0.00065 -0.00116
Ga5 -0.00090 0.00118 -0.00098
Ga6 -0.00013 -0.00069 -0.00229
Ga7 0.00202 -0.00146 0.00001
Ga8 -0.00037 -0.00028 -0.00049
Ga9 -0.00233 0.00059 0.00091
Ga10 -0.00035 -0.00118 -0.00085
Ga11 -0.00086 0.00050 0.00093
Ga12 -0.00226 0.00304 -0.00206
Ga13 -0.00064 0.00432 0.00150
Ga14 0.00369 0.00798 -0.00474
Ga15 0.00605 -0.00176 0.01492
Ga16 -0.00045 -0.00238 0.00014
Ga17 0.00131 -0.00107 -0.00120
Ga18 -0.00881 -0.00186 -0.01099
Ga19 0.00137 -0.00085 0.00047
Ga20 -0.00346 0.02451 0.02233
Ga21 -0.00041 -0.00101 0.00079
Ga22 -0.00055 -0.00180 -0.00123
Ga23 0.00095 -0.00143 -0.00025
Ga24 0.00134 0.00237 -0.00002
Ga25 0.00106 -0.00309 -0.00083
Ga26 0.00050 0.00114 -0.00072
Ga27 -0.03364 -0.06096 -0.02510
Ga28 -0.00060 0.00013 -0.00154
Ga29 0.00134 0.00105 0.00101
Ga30 0.00121 0.00180 0.00167
Ga31 -0.00049 0.00045 -0.00020
Ga32 0.00704 0.01143 -0.00693

Ga27 moved by -0.00065 -0.01499 0.00013
Co1 -0.00277 -0.00279 -0.00124
Co2 0.00223 -0.00120 -0.00112
Co3 -0.00060 0.00255 0.00023
Co4 -0.02230 -0.01689 -0.00563
Zn1 -0.00152 0.00155 -0.00175
Zn2 -0.00113 -0.00132 0.00182
Zn3 -0.00081 0.00092 0.00094
Zn4 -0.00256 0.00147 0.00042
Zn5 0.00020 0.00013 0.00040
Zn6 -0.00224 -0.00010 0.00048
Zn7 0.00026 -0.00177 0.00078
Zn8 -0.00234 0.00335 -0.00077
Zn9 -0.00108 -0.00055 0.00110
Zn10 -0.00055 0.00154 0.00083
Zn11 -0.00117 0.00048 0.00074
Zn12 0.00194 0.00402 -0.00177
Ga1 0.00067 -0.00042 -0.00062
Ga2 0.00274 -0.00052 0.00088
Ga3 0.00048 0.00108 -0.00068
Ga4 -0.00044 -0.00050 0.00013
Ga5 -0.00037 0.00089 -0.00093
Ga6 -0.00072 -0.00210 0.00053
Ga7 0.00056 -0.00090 -0.00064
Ga8 -0.00064 -0.00022 -0.00046
Ga9 -0.00142 0.00096 -0.00035
Ga10 0.00071 -0.00194 0.00024
Ga11 0.00134 -0.00049 -0.00233
Ga12 -0.00067 0.00006 -0.00151
Ga13 0.00084 -0.00684 -0.00100
Ga14 -0.00387 -0.00786 0.00538
Ga15 -0.00332 0.00487 -0.01027
Ga16 -0.00185 0.00474 -0.00013
Ga17 -0.00074 -0.00021 0.00004
Ga18 0.01084 0.00021 0.00766
Ga19 0.00157 -0.00064 0.00062
Ga20 0.00315 -0.02167 -0.02212
Ga21 0.00043 -0.00064 0.00032
Ga22 0.00003 -0.00226 -0.00166
Ga23 0.00174 -0.00060 0.00031
Ga24 0.00110 0.00205 0.00125
Ga25 0.00075 -0.00269 -0.00156
Ga26 0.00068 -0.00061 0.00149
Ga27 0.02963 0.05988 0.01936
Ga28 -0.00114 -0.00403 0.00077
Ga29 -0.00100 -0.00068 -0.00043
Ga30 0.00127 0.00041 0.00116
Ga31 -0.00086 -0.00077 -0.00057
Ga32 -0.00703 -0.00992 0.00968

Ga27 moved by 0.00145 0.00513 0.01402
Co1 -0.00039 0.00000 0.00196
Co2 0.00343 0.00352 -0.00189
Co3 -0.00015 -0.00005 0.00278
Co4 0.02857 0.01427 0.01103
Zn1 -0.00095 0.00103 -0.00053
Zn2 -0.00174 -0.00269 0.00082
Zn3 -0.00206 0.00182 -0.00122
Zn4 -0.00262 0.00102 0.00097
Zn5 0.00041 0.00236 0.00211
Zn6 0.00133 0.00068 0.00381
Zn7 -0.00051 -0.00070 0.00010
Zn8 -0.00162 0.00302 -0.00125
Zn9 -0.00114 0.00007 0.00120
Zn10 -0.00067 0.00102 0.00232
Zn11 -0.00097 0.00087 0.00116
Zn12 -0.00580 0.00126 0.00367
Ga1 0.00031 -0.00179 -0.00075
Ga2 0.00264 -0.00058 0.00080
Ga3 0.00088 0.00116 0.00068
Ga4 0.00051 0.00029 -0.00073
Ga5 -0.00067 0.00090 -0.00074
Ga6 0.00010 -0.00121 0.00004
Ga7 0.00147 -0.00220 -0.00066
Ga8 0.00030 -0.00044 -0.00048
Ga9 -0.00250 0.00055 0.00205
Ga10 -0.00056 -0.00140 -0.00024
Ga11 -0.00061 0.00128 -0.00057
Ga12 -0.00237 0.00157 -0.00208
Ga13 0.00087 -0.00137 -0.00031
Ga14 0.00016 -0.00006 -0.00230
Ga15 0.03674 0.01099 0.08109
Ga16 -0.00313 0.00131 -0.00164
Ga17 0.00137 -0.00067 -0.00046
Ga18 0.01730 -0.01431 0.01080
Ga19 0.00150 -0.00055 0.00046
Ga20 -0.00343 0.02976 0.01895
Ga21 -0.00100 0.00000 0.00307
Ga22 -0.00075 -0.00180 -0.00117
Ga23 0.00096 -0.00135 -0.00010
Ga24 0.00115 0.00187 0.00041
Ga25 0.00097 -0.00292 -0.00076
Ga26 0.00077 -0.00057 -0.00033
Ga27 -0.06698 -0.04338 -0.13534
Ga28 -0.00091 0.00061 -0.00111
Ga29 0.00085 0.00060 -0.00046
Ga30 0.00132 0.00156 0.00149
Ga31 -0.00057 -0.00024 -0.00096
Ga32 -0.00180 -0.00515 0.00431

Ga27 moved by -0.00145 -0.00513 -0.01402
Co1 -0.00035 -0.00107 -0.00069
Co2 0.00176 -0.00399 -0.00110
Co3 0.00037 0.00257 0.00024
Co4 -0.02777 -0.01590 -0.01248
Zn1 -0.00175 0.00074 -0.00179
Zn2 -0.00109 -0.00044 0.00192
Zn3 0.00021 0.00048 0.00160
Zn4 -0.00136 0.00064 0.00136
Zn5 -0.00004 0.00030 0.00004
Zn6 -0.00365 -0.00123 -0.00054
Zn7 0.00168 -0.00213 0.00123
Zn8 -0.00233 0.00324 -0.00089
Zn9 -0.00100 -0.00017 0.00134
Zn10 -0.00064 0.00201 -0.00128
Zn11 -0.00112 0.00071 0.00049
Zn12 0.01009 -0.00144 -0.00495
Ga1 0.00087 -0.00064 -0.00091
Ga2 0.00295 -0.00049 0.00078
Ga3 0.00049 0.00079 -0.00057
Ga4 0.00001 -0.00014 -0.00031
Ga5 -0.00061 0.00117 -0.00117
Ga6 -0.00092 -0.00155 -0.00181
Ga7 0.00108 -0.00017 0.00000
Ga8 -0.00132 -0.00008 -0.00049
Ga9 -0.00120 0.00099 -0.00151
Ga10 0.00090 -0.00172 -0.00038
Ga11 0.00110 -0.00126 -0.00080
Ga12 -0.00060 0.00153 -0.00150
Ga13 -0.00075 -0.00073 0.00078
Ga14 -0.00048 -0.00011 0.00316
Ga15 -0.03654 -0.00844 -0.08166
Ga16 0.00086 0.00107 0.00165
Ga17 -0.00078 -0.00066 -0.00067
Ga18 -0.01496 0.01213 -0.01406
Ga19 0.00145 -0.00095 0.00063
Ga20 0.00309 -0.02649 -0.01903
Ga21 0.00102 -0.00164 -0.00193
Ga22 0.00025 -0.00225 -0.00172
Ga23 0.00173 -0.00068 0.00018
Ga24 0.00130 0.00255 0.00081
Ga25 0.00084 -0.00287 -0.00163
Ga26 0.00042 0.00110 0.00109
Ga27 0.06552 0.04224 0.13590
Ga28 -0.00084 -0.00455 0.00032
Ga29 -0.00049 -0.00021 0.00105
Ga30 0.00118 0.00065 0.00134
Ga31 -0.00077 -0.00008 0.00017
Ga32 0.00224 0.00715 -0.00219

Ga28 moved by 0.01500 0.00000 0.00004
Co1 0.00020 -0.00081 -0.00079
Co2 0.00410 0.00194 -0.00099
Co3 0.00247 0.00344 -0.00280
Co4 0.01744 0.00584 -0.00300
Zn1 -0.00148 0.00115 -0.00099
Zn2 -0.00109 -0.00125 0.00025
Zn3 -0.00093 0.00121 0.00073
Zn4 -0.00190 0.00088 0.00117
Zn5 0.01871 -0.01545 -0.01868
Zn6 -0.00063 -0.00023 -0.00044
Zn7 0.00084 -0.00159 0.00084
Zn8 -0.00181 0.00326 -0.00103
Zn9 -0.00097 -0.00020 0.00109
Zn10 -0.00057 0.00169 0.00108
Zn11 -0.00005 0.00035 0.00122
Zn12 -0.00345 0.00080 -0.00191
Ga1 0.00109 0.00692 0.00398
Ga2 0.00320 -0.00071 0.00049
Ga3 0.00092 0.00131 0.00014
Ga4 0.00047 0.00064 -0.00121
Ga5 -0.00071 0.00088 -0.00100
Ga6 -0.00065 -0.00008 -0.00030
Ga7 0.00135 -0.00147 -0.00016
Ga8 -0.00047 -0.00072 -0.00084
Ga9 -0.00183 0.00052 -0.00007
Ga10 0.00024 -0.00152 -0.00005
Ga11 0.00048 -0.00004 -0.00061
Ga12 -0.00066 0.00139 -0.00123
Ga13 0.00002 -0.00135 0.00063
Ga14 0.01075 -0.00129 0.00655
Ga15 0.00137 0.00032 0.00154
Ga16 -0.00106 0.00664 0.00294
Ga17 0.00034 -0.00086 -0.00065
Ga18 0.00145 0.00101 -0.00275
Ga19 0.00134 -0.00049 0.00074
Ga20 0.01654 -0.00271 0.00839
Ga21 0.00062 -0.00141 0.00090
Ga22 -0.00054 -0.00187 -0.00141
Ga23 0.00119 -0.00120 0.00118
Ga24 0.00113 0.00203 0.00140
Ga25 0.00075 -0.00291 -0.00135
Ga26 0.00939 0.00418 -0.02866
Ga27 0.00257 -0.00001 -0.00227
Ga28 -0.08103 -0.01019 0.03617
Ga29 0.00009 -0.00011 0.00055
Ga30 0.00088 0.00069 0.00163
Ga31 -0.00054 0.00012 -0.00126
Ga32 0.00042 0.00122 0.00089

Ga28 moved by -0.01500 0.00000 -0.00004
Co1 -0.00093 -0.00021 0.00213
Co2 0.00107 -0.00240 -0.00204
Co3 -0.00221 -0.00089 0.00579
Co4 -0.01884 -0.00885 0.00213
Zn1 -0.00123 0.00064 -0.00135
Zn2 -0.00173 -0.00184 0.00251
Zn3 -0.00090 0.00108 -0.00033
Zn4 -0.00207 0.00075 0.00118
Zn5 -0.01903 0.01873 0.02169
Zn6 -0.00173 -0.00034 0.00368
Zn7 0.00035 -0.00124 0.00048
Zn8 -0.00215 0.00300 -0.00111
Zn9 -0.00116 0.00008 0.00145
Zn10 -0.00075 0.00133 -0.00004
Zn11 -0.00205 0.00123 0.00044
Zn12 0.00788 -0.00073 0.00052
Ga1 0.00008 -0.00921 -0.00555
Ga2 0.00239 -0.00037 0.00110
Ga3 0.00044 0.00064 -0.00004
Ga4 0.00008 -0.00049 0.00015
Ga5 -0.00056 0.00118 -0.00092
Ga6 -0.00017 -0.00270 -0.00147
Ga7 0.00123 -0.00088 -0.00045
Ga8 -0.00055 0.00021 -0.00012
Ga9 -0.00192 0.00103 0.00063
Ga10 0.00011 -0.00158 -0.00055
Ga11 0.00000 0.00004 -0.00076
Ga12 -0.00230 0.00171 -0.00234
Ga13 0.00010 -0.00077 -0.00017
Ga14 -0.01138 0.00124 -0.00597
Ga15 0.00113 0.00255 0.00262
Ga16 -0.00114 -0.00432 -0.00295
Ga17 0.00023 -0.00045 -0.00046
Ga18 0.00046 -0.00282 -0.00067
Ga19 0.00160 -0.00101 0.00038
Ga20 -0.01606 0.00449 -0.00858
Ga21 -0.00061 -0.00024 0.00020
Ga22 0.00001 -0.00218 -0.00148
Ga23 0.00149 -0.00081 -0.00112
Ga24 0.00132 0.00239 -0.00018
Ga25 0.00106 -0.00288 -0.00104
Ga26 -0.00852 -0.00364 0.02925
Ga27 -0.00545 -0.00019 -0.00129
Ga28 0.08126 0.00636 -0.03845
Ga29 0.00027 0.00049 0.00003
Ga30 0.00162 0.00153 0.00120
Ga31 -0.00081 -0.00045 0.00047
Ga32 0.00003 0.00074 0.00138

Ga28 moved by 0.00065 0.01499 -0.00013
Co1 -0.00020 -0.00140 -0.00049
Co2 0.00351 0.00157 -0.00051
Co3 0.00157 0.00258 -0.00049
Co4 0.00942 0.00639 -0.00297
Zn1 -0.00138 0.00120 -0.00122
Zn2 -0.00129 -0.00161 0.00128
Zn3 -0.00113 0.00126 0.00147
Zn4 -0.00151 0.00081 0.00101
Zn5 -0.01158 0.00373 0.00969
Zn6 -0.00113 0.00012 0.00008
Zn7 0.00087 -0.00109 0.00031
Zn8 -0.00172 0.00312 -0.00111
Zn9 -0.00108 0.00012 0.00094
Zn10 -0.00083 0.00191 -0.00007
Zn11 -0.00076 0.00073 0.00022
Zn12 -0.00143 0.02909 -0.02243
Ga1 0.00650 0.00799 0.00700
Ga2 0.00311 -0.00042 0.00090
Ga3 0.00067 0.00113 0.00054
Ga4 0.00012 0.00050 0.00045
Ga5 -0.00080 0.00113 -0.00071
Ga6 -0.00030 -0.00043 -0.00018
Ga7 0.00110 -0.00076 -0.00021
Ga8 -0.00063 -0.00034 -0.00035
Ga9 -0.00181 0.00032 0.00072
Ga10 0.00003 -0.00156 0.00015
Ga11 0.00031 0.00077 -0.00077
Ga12 -0.00228 0.00424 -0.00335
Ga13 -0.00030 -0.00057 0.00041
Ga14 0.00051 -0.00281 0.00050
Ga15 0.00075 0.00157 0.00288
Ga16 0.00188 0.00800 0.00534
Ga17 0.00044 -0.00079 -0.00100
Ga18 0.00083 0.00023 -0.00217
Ga19 0.00169 -0.00072 0.00071
Ga20 -0.00034 -0.00210 -0.00241
Ga21 0.00026 -0.00093 -0.00031
Ga22 0.00000 -0.00168 -0.00213
Ga23 0.00141 -0.00069 -0.00047
Ga24 0.00113 0.00254 0.00049
Ga25 0.00064 -0.00293 -0.00134
Ga26 0.00536 -0.00034 -0.01216
Ga27 -0.00051 0.00198 0.00012
Ga28 -0.01269 -0.06520 0.02049
Ga29 0.00041 0.00021 0.00025
Ga30 0.00041 0.00221 0.00012
Ga31 -0.00004 0.00021 -0.00070
Ga32 0.00081 0.00067 0.00144

Ga28 moved by -0.00065 -0.01499 0.00013
Co1 -0.00054 0.00032 0.00181
Co2 0.00172 -0.00198 -0.00249
Co3 -0.00131 -0.00004 0.00350
Co4 -0.01013 -0.00865 0.00179
Zn1 -0.00134 0.00058 -0.00113
Zn2 -0.00153 -0.00149 0.00149
Zn3 -0.00071 0.00102 -0.00107
Zn4 -0.00244 0.00081 0.00132
Zn5 0.01173 -0.00122 -0.00742
Zn6 -0.00120 -0.00068 0.00315
Zn7 0.00031 -0.00175 0.00101
Zn8 -0.00224 0.00314 -0.00103
Zn9 -0.00104 -0.00024 0.00159
Zn10 -0.00049 0.00112 0.00110
Zn11 -0.00133 0.00086 0.00141
Zn12 0.00596 -0.03062 0.02241
Ga1 -0.00495 -0.01002 -0.00820
Ga2 0.00248 -0.00065 0.00069
Ga3 0.00069 0.00082 -0.00043
Ga4 0.00042 -0.00034 -0.00149
Ga5 -0.00046 0.00093 -0.00121
Ga6 -0.00053 -0.00235 -0.00158
Ga7 0.00147 -0.00158 -0.00040
Ga8 -0.00039 -0.00017 -0.00061
Ga9 -0.00192 0.00123 -0.00016
Ga10 0.00032 -0.00154 -0.00077
Ga11 0.00017 -0.00077 -0.00060
Ga12 -0.00075 -0.00077 -0.00024
Ga13 0.00038 -0.00153 0.00004
Ga14 -0.00073 0.00270 0.00039
Ga15 0.00173 0.00130 0.00128
Ga16 -0.00420 -0.00582 -0.00555
Ga17 0.00012 -0.00052 -0.00013
Ga18 0.00107 -0.00205 -0.00125
Ga19 0.00125 -0.00077 0.00041
Ga20 0.00003 0.00411 0.00155
Ga21 -0.00026 -0.00072 0.00143
Ga22 -0.00053 -0.00237 -0.00075
Ga23 0.00127 -0.00133 0.00054
Ga24 0.00132 0.00187 0.00074
Ga25 0.00117 -0.00285 -0.00105
Ga26 -0.00433 0.00064 0.01334
Ga27 -0.00234 -0.00218 -0.00369
Ga28 0.01171 0.06264 -0.02350
Ga29 -0.00005 0.00017 0.00036
Ga30 0.00206 0.00002 0.00267
Ga31 -0.00131 -0.00054 -0.00009
Ga32 -0.00035 0.00124 0.00082

Ga28 moved by 0.00145 0.00513 0.01402
Co1 -0.00008 -0.00041 0.00110
Co2 0.00274 -0.00115 -0.00107
Co3 0.00333 0.00269 0.00010
Co4 -0.00377 -0.00075 0.00568
Zn1 -0.00128 0.00128 -0.00091
Zn2 -0.00132 -0.00146 0.00143
Zn3 -0.00102 0.00105 0.00163
Zn4 -0.00197 0.00069 0.00149
Zn5 -0.01944 0.01262 0.01210
Zn6 -0.00204 -0.00133 0.00340
Zn7 0.00034 -0.00150 0.00026
Zn8 -0.00189 0.00288 -0.00060
Zn9 -0.00104 -0.00018 0.00121
Zn10 -0.00052 0.00179 0.00052
Zn11 -0.00068 0.00146 0.00026
Zn12 0.00187 -0.01096 0.00148
Ga1 0.00517 0.01184 0.01005
Ga2 0.00294 -0.00064 0.00104
Ga3 0.00025 0.00124 0.00061
Ga4 0.00016 0.00078 0.00138
Ga5 -0.00072 0.00099 -0.00089
Ga6 0.00058 -0.00132 -0.00140
Ga7 0.00098 -0.00116 -0.00009
Ga8 -0.00051 -0.00054 -0.00006
Ga9 -0.00161 0.00102 0.00016
Ga10 0.00077 -0.00144 -0.00027
Ga11 0.00038 0.00017 -0.00083
Ga12 -0.00171 0.00332 -0.00285
Ga13 0.00000 -0.00091 0.00046
Ga14 0.00287 -0.00239 0.00024
Ga15 0.00078 0.00293 0.00183
Ga16 0.00039 0.00698 0.00146
Ga17 0.00075 -0.00166 -0.00074
Ga18 0.00075 -0.00089 -0.00099
Ga19 0.00151 -0.00103 0.00139
Ga20 0.01024 -0.00387 0.00768
Ga21 0.00034 -0.00080 0.00239
Ga22 0.00022 -0.00182 -0.00142
Ga23 0.00123 -0.00080 0.00118
Ga24 0.00144 0.00241 0.00053
Ga25 0.00072 -0.00274 -0.00072
Ga26 -0.02364 -0.00944 0.06694
Ga27 -0.00014 -0.00047 -0.00154
Ga28 0.02281 -0.00741 -0.11450
Ga29 0.00016 0.00007 -0.00030
Ga30 0.00128 0.00037 0.00078
Ga31 -0.00144 -0.00107 -0.00098
Ga32 -0.00018 0.00154 0.00140

Ga28 moved by -0.00145 -0.00513 -0.01402
Co1 -0.00065 -0.00067 0.00022
Co2 0.00243 0.00064 -0.00195
Co3 -0.00312 -0.00015 0.00289
Co4 0.00389 -0.00113 -0.00714
Zn1 -0.00144 0.00050 -0.00143
Zn2 -0.00149 -0.00162 0.00136
Zn3 -0.00082 0.00120 -0.00127
Zn4 -0.00199 0.00095 0.00086
Zn5 0.01910 -0.00970 -0.00974
Zn6 -0.00032 0.00074 -0.00015
Zn7 0.00084 -0.00133 0.00106
Zn8 -0.00207 0.00338 -0.00153
Zn9 -0.00109 0.00006 0.00132
Zn10 -0.00080 0.00124 0.00052
Zn11 -0.00141 0.00012 0.00138
Zn12 0.00259 0.01088 -0.00291
Ga1 -0.00357 -0.01351 -0.01125
Ga2 0.00265 -0.00045 0.00055
Ga3 0.00112 0.00071 -0.00051
Ga4 0.00038 -0.00061 -0.00236
Ga5 -0.00053 0.00106 -0.00102
Ga6 -0.00141 -0.00145 -0.00039
Ga7 0.00159 -0.00119 -0.00054
Ga8 -0.00051 0.00004 -0.00090
Ga9 -0.00212 0.00053 0.00039
Ga10 -0.00040 -0.00166 -0.00034
Ga11 0.00011 -0.00017 -0.00054
Ga12 -0.00126 -0.00014 -0.00077
Ga13 0.00010 -0.00120 0.00000
Ga14 -0.00322 0.00233 0.00061
Ga15 0.00170 -0.00006 0.00235
Ga16 -0.00264 -0.00474 -0.00153
Ga17 -0.00016 0.00034 -0.00041
Ga18 0.00120 -0.00090 -0.00244
Ga19 0.00143 -0.00046 -0.00028
Ga20 -0.01005 0.00564 -0.00836
Ga21 -0.00032 -0.00086 -0.00124
Ga22 -0.00074 -0.00224 -0.00145
Ga23 0.00142 -0.00119 -0.00114
Ga24 0.00101 0.00201 0.00070
Ga25 0.00109 -0.00305 -0.00169
Ga26 0.02632 0.01079 -0.06917
Ga27 -0.00270 0.00033 -0.00202
Ga28 -0.02627 0.00165 0.11626
Ga29 0.00019 0.00033 0.00089
Ga30 0.00120 0.00183 0.00204
Ga31 0.00007 0.00072 0.00019
Ga32 0.00063 0.00042 0.00085

Ga29 moved by 0.01500 0.00000 0.00004
Co1 0.00897 -0.01154 0.01311
Co2 0.01337 -0.01334 0.01318
Co3 -0.00043 0.00071 0.00219
Co4 -0.00058 -0.00172 -0.00025
Zn1 -0.00100 0.00067 -0.00081
Zn2 -0.00136 -0.00156 0.00119
Zn3 -0.00099 0.00017 0.00086
Zn4 -0.00089 0.00007 -0.00085
Zn5 0.00052 0.00146 0.00071
Zn6 -0.00123 -0.00009 0.00159
Zn7 0.00028 -0.00146 0.00060
Zn8 -0.00226 0.00303 -0.00118
Zn9 -0.00152 -0.00061 0.00114
Zn10 -0.00064 0.00138 0.00001
Zn11 -0.00124 0.00103 0.00099
Zn12 0.00208 0.00014 -0.00065
Ga1 0.00039 -0.00290 0.00015
Ga2 0.00334 -0.00110 0.00193
Ga3 0.00054 0.00107 -0.00046
Ga4 0.00055 0.00000 -0.00049
Ga5 -0.00072 0.00100 -0.00106
Ga6 -0.00003 -0.00101 -0.00105
Ga7 0.00235 -0.00191 -0.00282
Ga8 -0.00048 -0.00003 -0.00128
Ga9 -0.00172 0.00047 0.00038
Ga10 0.00027 -0.00175 -0.00051
Ga11 0.00999 0.00025 0.00100
Ga12 -0.00086 0.00536 -0.00240
Ga13 0.00935 -0.00076 0.00171
Ga14 0.00043 0.00038 0.00032
Ga15 0.00128 0.00454 0.00146
Ga16 -0.00051 -0.00418 -0.00091
Ga17 0.00060 -0.00087 -0.00032
Ga18 0.00055 -0.00107 -0.00154
Ga19 0.00135 -0.00049 0.00055
Ga20 -0.00002 0.00122 -0.00013
Ga21 -0.00024 -0.00058 0.00073
Ga22 -0.00068 0.00110 0.00488
Ga23 0.00142 -0.00084 0.00023
Ga24 0.00083 0.00230 0.00088
Ga25 0.00111 -0.00301 -0.00138
Ga26 0.00046 0.00033 0.00034
Ga27 -0.00142 0.00112 -0.00149
Ga28 -0.00096 -0.00177 -0.00048
Ga29 -0.04111 0.02501 -0.03740
Ga30 0.00148 0.00227 0.00174
Ga31 0.00013 -0.00616 -0.00194
Ga32 -0.00079 0.00366 0.00753

Ga29 moved by -0.01500 0.00000 -0.00004
Co1 -0.00966 0.01090 -0.01233
Co2 -0.00817 0.01240 -0.01558
Co3 0.00067 0.00182 0.00082
Co4 0.00052 -0.00030 -0.00112
Zn1 -0.00172 0.00111 -0.00154
Zn2 -0.00147 -0.00154 0.00156
Zn3 -0.00086 0.00210 -0.00047
Zn4 -0.00301 0.00157 0.00317
Zn5 -0.00015 0.00118 0.00144
Zn6 -0.00113 -0.00049 0.00167
Zn7 0.00091 -0.00137 0.00072
Zn8 -0.00170 0.00323 -0.00097
Zn9 -0.00060 0.00048 0.00139
Zn10 -0.00066 0.00165 0.00104
Zn11 -0.00086 0.00054 0.00066
Zn12 0.00240 -0.00026 -0.00060
Ga1 0.00079 0.00050 -0.00181
Ga2 0.00226 0.00006 -0.00033
Ga3 0.00082 0.00088 0.00056
Ga4 0.00000 0.00016 -0.00055
Ga5 -0.00054 0.00105 -0.00086
Ga6 -0.00081 -0.00175 -0.00072
Ga7 0.00015 -0.00044 0.00226
Ga8 -0.00054 -0.00047 0.00031
Ga9 -0.00198 0.00107 0.00018
Ga10 0.00009 -0.00136 -0.00010
Ga11 -0.00971 -0.00025 -0.00257
Ga12 -0.00202 -0.00222 -0.00119
Ga13 -0.00905 -0.00134 -0.00108
Ga14 -0.00071 -0.00049 0.00052
Ga15 0.00115 -0.00171 0.00272
Ga16 -0.00168 0.00663 0.00089
Ga17 -0.00007 -0.00044 -0.00083
Ga18 0.00139 -0.00069 -0.00187
Ga19 0.00159 -0.00101 0.00056
Ga20 -0.00022 0.00070 -0.00069
Ga21 0.00024 -0.00107 0.00040
Ga22 0.00022 -0.00515 -0.00781
Ga23 0.00126 -0.00118 -0.00017
Ga24 0.00160 0.00212 0.00033
Ga25 0.00069 -0.00279 -0.00101
Ga26 0.00072 0.00021 0.00043
Ga27 -0.00145 -0.00123 -0.00205
Ga28 -0.00077 -0.00223 -0.00028
Ga29 0.04145 -0.02454 0.03793
Ga30 0.00103 -0.00008 0.00107
Ga31 -0.00153 0.00574 0.00115
Ga32 0.00115 -0.00172 -0.00524

Ga29 moved by 0.00065 0.01499 -0.00013
Co1 -0.00981 0.02316 -0.02137
Co2 -0.00883 0.02380 -0.02536
Co3 -0.00006 0.00001 0.00051
Co4 -0.00052 -0.00215 -0.00146
Zn1 -0.00201 0.00048 -0.00270
Zn2 -0.00170 -0.00135 0.00149
Zn3 -0.00046 0.00250 0.00009
Zn4 -0.00062 -0.00086 -0.00094
Zn5 0.00030 0.00100 0.00076
Zn6 -0.00106 -0.00030 0.00145
Zn7 0.00052 -0.00152 0.00051
Zn8 -0.00221 0.00305 -0.00123
Zn9 -0.00157 -0.00038 0.00124
Zn10 -0.00104 0.00172 0.00128
Zn11 -0.00159 0.00123 0.00063
Zn12 0.00211 0.00041 -0.00087
Ga1 0.00127 0.00088 -0.00126
Ga2 0.00221 -0.00061 -0.00152
Ga3 0.00053 0.00086 0.00022
Ga4 0.00068 0.00004 -0.00089
Ga5 -0.00095 0.00117 -0.00045
Ga6 -0.00005 -0.00169 -0.00145
Ga7 0.00313 -0.00333 -0.00356
Ga8 -0.00102 -0.00007 0.00009
Ga9 -0.00385 0.00237 -0.00054
Ga10 0.00027 -0.00162 -0.00030
Ga11 -0.00091 -0.00263 -0.00180
Ga12 0.00569 0.01035 -0.00590
Ga13 0.00001 -0.00344 -0.00084
Ga14 0.00040 0.00074 0.00019
Ga15 0.00787 0.00983 -0.00162
Ga16 -0.00756 0.00958 0.00145
Ga17 -0.00204 0.00006 -0.00169
Ga18 0.00052 -0.00102 -0.00186
Ga19 0.00141 -0.00078 0.00034
Ga20 0.00040 0.00112 -0.00045
Ga21 0.00009 -0.00096 0.00028
Ga22 0.00036 -0.00221 0.00103
Ga23 0.00211 -0.00078 -0.00007
Ga24 0.00135 0.00189 0.00105
Ga25 0.00072 -0.00277 -0.00044
Ga26 0.00020 0.00042 0.00017
Ga27 -0.00103 0.00083 -0.00166
Ga28 -0.00118 -0.00195 -0.00051
Ga29 0.02322 -0.07865 0.06091
Ga30 0.00197 0.00173 0.00151
Ga31 -0.00761 0.00859 0.00211
Ga32 0.00038 0.00123 0.00343

Ga29 moved by -0.00065 -0.01499 0.00013
Co1 0.00843 -0.02350 0.02112
Co2 0.01476 -0.02502 0.02398
Co3 0.00031 0.00247 0.00252
Co4 0.00044 0.00017 0.00009
Zn1 -0.00070 0.00130 0.00036
Zn2 -0.00113 -0.00175 0.00125
Zn3 -0.00139 -0.00023 0.00030
Zn4 -0.00330 0.00249 0.00327
Zn5 0.00008 0.00166 0.00137
Zn6 -0.00130 -0.00027 0.00179
Zn7 0.00066 -0.00131 0.00081
Zn8 -0.00174 0.00321 -0.00091
Zn9 -0.00055 0.00027 0.00131
Zn10 -0.00026 0.00131 -0.00020
Zn11 -0.00048 0.00035 0.00102
Zn12 0.00235 -0.00053 -0.00038
Ga1 -0.00009 -0.00328 -0.00039
Ga2 0.00339 -0.00044 0.00312
Ga3 0.00082 0.00108 -0.00011
Ga4 -0.00014 0.00013 -0.00016
Ga5 -0.00031 0.00089 -0.00147
Ga6 -0.00078 -0.00109 -0.00031
Ga7 -0.00060 0.00098 0.00299
Ga8 0.00000 -0.00044 -0.00105
Ga9 0.00012 -0.00082 0.00109
Ga10 0.00009 -0.00149 -0.00031
Ga11 0.00148 0.00262 0.00046
Ga12 -0.00884 -0.00748 0.00253
Ga13 0.00000 0.00133 0.00126
Ga14 -0.00068 -0.00085 0.00065
Ga15 -0.00521 -0.00677 0.00560
Ga16 0.00513 -0.00697 -0.00144
Ga17 0.00262 -0.00138 0.00055
Ga18 0.00141 -0.00077 -0.00158
Ga19 0.00154 -0.00071 0.00078
Ga20 -0.00064 0.00080 -0.00036
Ga21 -0.00008 -0.00070 0.00085
Ga22 -0.00082 -0.00174 -0.00378
Ga23 0.00058 -0.00124 0.00011
Ga24 0.00108 0.00254 0.00017
Ga25 0.00109 -0.00303 -0.00199
Ga26 0.00099 0.00012 0.00061
Ga27 -0.00179 -0.00096 -0.00187
Ga28 -0.00056 -0.00203 -0.00027
Ga29 -0.02297 0.07916 -0.06042
Ga30 0.00049 0.00049 0.00130
Ga31 0.00649 -0.00919 -0.00297
Ga32 0.00000 0.00063 -0.00130

Ga29 moved by 0.00145 0.00513 0.01402
Co1 0.00792 -0.01843 0.02847
Co2 0.01346 -0.02121 0.02844
Co3 0.00062 0.00180 0.00200
Co4 0.00034 -0.00042 0.00006
Zn1 -0.00129 0.00029 -0.00072
Zn2 -0.00159 -0.00176 0.00151
Zn3 -0.00122 0.00032 0.00132
Zn4 -0.00668 -0.00024 0.00576
Zn5 0.00012 0.00161 0.00110
Zn6 -0.00092 -0.00051 0.00165
Zn7 0.00076 -0.00122 0.00010
Zn8 -0.00172 0.00302 -0.00163
Zn9 -0.00157 -0.00006 0.00115
Zn10 -0.00138 0.00155 -0.00013
Zn11 -0.00155 0.00132 0.00077
Zn12 0.00207 0.00050 -0.00080
Ga1 0.00068 -0.00265 0.00055
Ga2 0.00294 -0.00110 0.00190
Ga3 0.00080 0.00083 0.00002
Ga4 0.00013 -0.00019 -0.00029
Ga5 -0.00046 0.00098 -0.00149
Ga6 -0.00057 -0.00116 -0.00062
Ga7 -0.00404 -0.00252 0.00539
Ga8 -0.00117 -0.00067 -0.00019
Ga9 -0.00007 0.00013 0.00180
Ga10 -0.00002 -0.00172 -0.00035
Ga11 0.00547 -0.00126 -0.00200
Ga12 -0.00145 -0.00049 -0.00391
Ga13 0.00510 -0.00219 -0.00112
Ga14 -0.00006 0.00025 0.00022
Ga15 0.00120 -0.00040 0.00027
Ga16 -0.00229 0.00179 -0.00108
Ga17 0.00172 -0.00162 0.00089
Ga18 0.00061 -0.00042 -0.00140
Ga19 0.00165 -0.00094 0.00026
Ga20 0.00028 0.00077 -0.00014
Ga21 -0.00031 -0.00054 0.00060
Ga22 0.00510 0.00475 0.00932
Ga23 0.00190 -0.00125 0.00014
Ga24 0.00059 0.00223 0.00172
Ga25 0.00033 -0.00328 -0.00146
Ga26 0.00075 0.00011 -0.00033
Ga27 -0.00051 0.00098 -0.00281
Ga28 -0.00074 -0.00204 -0.00102
Ga29 -0.03034 0.03275 -0.08679
Ga30 0.00253 0.00235 0.00053
Ga31 -0.00244 0.00111 -0.00136
Ga32 0.00534 0.00887 0.01371

Ga29 moved by -0.00145 -0.00513 -0.01402
Co1 -0.00918 0.01867 -0.02825
Co2 -0.00767 0.01941 -0.03041
Co3 -0.00040 0.00073 0.00099
Co4 -0.00039 -0.00160 -0.00140
Zn1 -0.00143 0.00147 -0.00165
Zn2 -0.00124 -0.00134 0.00124
Zn3 -0.00062 0.00196 -0.00093
Zn4 0.00263 0.00181 -0.00332
Zn5 0.00025 0.00103 0.00103
Zn6 -0.00144 -0.00006 0.00160
Zn7 0.00043 -0.00161 0.00123
Zn8 -0.00224 0.00325 -0.00049
Zn9 -0.00054 -0.00005 0.00138
Zn10 0.00003 0.00148 0.00115
Zn11 -0.00053 0.00024 0.00090
Zn12 0.00239 -0.00061 -0.00046
Ga1 0.00050 0.00024 -0.00220
Ga2 0.00267 0.00006 -0.00027
Ga3 0.00056 0.00112 0.00008
Ga4 0.00042 0.00036 -0.00075
Ga5 -0.00080 0.00108 -0.00044
Ga6 -0.00027 -0.00159 -0.00115
Ga7 0.00672 0.00025 -0.00609
Ga8 0.00016 0.00017 -0.00077
Ga9 -0.00365 0.00141 -0.00124
Ga10 0.00037 -0.00139 -0.00025
Ga11 -0.00501 0.00131 0.00068
Ga12 -0.00141 0.00371 0.00030
Ga13 -0.00498 0.00004 0.00153
Ga14 -0.00023 -0.00036 0.00061
Ga15 0.00123 0.00317 0.00392
Ga16 0.00014 0.00043 0.00103
Ga17 -0.00117 0.00031 -0.00203
Ga18 0.00132 -0.00136 -0.00203
Ga19 0.00130 -0.00055 0.00084
Ga20 -0.00051 0.00114 -0.00068
Ga21 0.00032 -0.00111 0.00052
Ga22 -0.00587 -0.00898 -0.01267
Ga23 0.00078 -0.00076 -0.00008
Ga24 0.00184 0.00219 -0.00048
Ga25 0.00151 -0.00251 -0.00092
Ga26 0.00044 0.00045 0.00109
Ga27 -0.00231 -0.00109 -0.00078
Ga28 -0.00100 -0.00196 0.00027
Ga29 0.03062 -0.03239 0.08734
Ga30 -0.00009 -0.00017 0.00232
Ga31 0.00101 -0.00129 0.00062
Ga32 -0.00465 -0.00669 -0.01090

Ga30 moved by 0.01500 0.00000 0.00004
Co1 0.00131 0.00075 0.00011
Co2 0.00572 0.00214 0.00189
Co3 0.03187 0.01889 0.01054
Co4 0.00050 -0.00154 0.00043
Zn1 -0.00159 0.00090 -0.00140
Zn2 -0.00108 -0.00153 0.00120
Zn3 -0.00078 0.00186 0.00051
Zn4 -0.00147 0.00020 0.00067
Zn5 0.00015 0.00124 0.00091
Zn6 -0.00128 -0.00017 0.00135
Zn7 0.00066 -0.00106 0.00079
Zn8 -0.00225 0.00345 -0.00190
Zn9 0.01177 -0.01324 0.02034
Zn10 -0.00042 0.00172 0.00085
Zn11 0.01570 -0.00307 -0.00689
Zn12 0.00196 -0.00027 -0.00063
Ga1 0.00024 0.00041 -0.00157
Ga2 0.00259 0.00000 0.00122
Ga3 0.00133 0.00068 -0.00071
Ga4 0.00021 0.00058 -0.00093
Ga5 -0.00026 0.00030 -0.00143
Ga6 -0.00004 0.00098 -0.00026
Ga7 0.00105 -0.00210 -0.00020
Ga8 -0.00044 -0.00042 -0.00027
Ga9 -0.00146 0.00071 0.00028
Ga10 0.00004 -0.00172 -0.00004
Ga11 0.00100 -0.00059 -0.00074
Ga12 0.00864 0.00657 0.03318
Ga13 0.00031 -0.00113 -0.00021
Ga14 0.00001 0.00668 -0.00205
Ga15 0.00118 0.00066 0.00151
Ga16 -0.00153 0.00088 -0.00024
Ga17 0.00096 -0.00061 -0.00161
Ga18 0.00067 -0.00120 -0.00200
Ga19 0.00231 0.00001 0.00435
Ga20 0.00023 0.00064 -0.00051
Ga21 0.00034 -0.00099 0.00042
Ga22 -0.00034 0.01025 -0.00873
Ga23 -0.00543 -0.00098 0.00074
Ga24 0.00147 0.00237 -0.00044
Ga25 0.00120 -0.00350 -0.00090
Ga26 0.00404 0.00019 0.00088
Ga27 -0.00091 -0.00012 -0.00173
Ga28 -0.00123 -0.00280 0.00000
Ga29 0.00040 0.00094 0.00140
Ga30 -0.09459 -0.02505 -0.04297
Ga31 0.01684 -0.00275 -0.00645
Ga32 0.00039 0.00084 0.00126

Ga30 moved by -0.01500 0.00000 -0.00004
Co1 -0.00203 -0.00177 0.00122
Co2 -0.00052 -0.00260 -0.00487
Co3 -0.03353 -0.01797 -0.00848
Co4 -0.00056 -0.00047 -0.00181
Zn1 -0.00112 0.00089 -0.00094
Zn2 -0.00176 -0.00158 0.00155
Zn3 -0.00106 0.00044 -0.00012
Zn4 -0.00248 0.00143 0.00168
Zn5 0.00022 0.00143 0.00120
Zn6 -0.00107 -0.00041 0.00189
Zn7 0.00051 -0.00178 0.00054
Zn8 -0.00172 0.00280 -0.00023
Zn9 -0.01423 0.01356 -0.01851
Zn10 -0.00089 0.00131 0.00018
Zn11 -0.01701 0.00454 0.00796
Zn12 0.00252 0.00014 -0.00062
Ga1 0.00094 -0.00284 -0.00008
Ga2 0.00301 -0.00105 0.00035
Ga3 0.00004 0.00127 0.00080
Ga4 0.00034 -0.00041 -0.00010
Ga5 -0.00099 0.00176 -0.00049
Ga6 -0.00081 -0.00378 -0.00151
Ga7 0.00153 -0.00022 -0.00043
Ga8 -0.00057 -0.00009 -0.00068
Ga9 -0.00231 0.00084 0.00026
Ga10 0.00032 -0.00139 -0.00057
Ga11 -0.00052 0.00057 -0.00063
Ga12 -0.01191 -0.00343 -0.03632
Ga13 -0.00021 -0.00098 0.00067
Ga14 -0.00025 -0.00685 0.00289
Ga15 0.00135 0.00219 0.00266
Ga16 -0.00070 0.00151 0.00023
Ga17 -0.00037 -0.00070 0.00046
Ga18 0.00127 -0.00058 -0.00142
Ga19 0.00062 -0.00151 -0.00325
Ga20 -0.00046 0.00127 -0.00031
Ga21 -0.00033 -0.00066 0.00071
Ga22 -0.00020 -0.01414 0.00572
Ga23 0.00804 -0.00086 -0.00053
Ga24 0.00096 0.00205 0.00167
Ga25 0.00061 -0.00230 -0.00148
Ga26 -0.00287 0.00032 -0.00011
Ga27 -0.00194 -0.00002 -0.00182
Ga28 -0.00050 -0.00118 -0.00075
Ga29 -0.00005 -0.00054 -0.00081
Ga30 0.09952 0.02816 0.04723
Ga31 -0.01882 0.00251 0.00600
Ga32 0.00005 0.00112 0.00099

Ga30 moved by 0.00065 0.01499 -0.00013
Co1 -0.00062 -0.00093 -0.00002
Co2 0.00473 0.00212 0.00079
Co3 0.02065 0.01689 0.00650
Co4 0.00036 -0.00254 0.00040
Zn1 -0.00143 0.00072 -0.00114
Zn2 -0.00101 -0.00138 0.00176
Zn3 -0.00075 0.00033 -0.00039
Zn4 -0.00144 0.00061 0.00142
Zn5 0.00068 0.00181 -0.00030
Zn6 -0.00120 -0.00028 0.00132
Zn7 0.00081 -0.00155 0.00035
Zn8 -0.00193 0.00316 -0.00119
Zn9 -0.01137 0.00131 -0.00816
Zn10 -0.00046 0.00126 0.00088
Zn11 -0.00050 -0.00366 0.00164
Zn12 0.00206 0.00012 -0.00062
Ga1 0.00039 -0.00046 -0.00191
Ga2 0.00307 -0.00080 0.00115
Ga3 0.00014 0.00083 0.00002
Ga4 -0.00027 0.00087 -0.00068
Ga5 -0.00029 0.00073 -0.00074
Ga6 0.00004 0.00063 -0.00007
Ga7 0.00197 -0.00139 0.00030
Ga8 -0.00064 0.00020 -0.00045
Ga9 -0.00141 0.00072 -0.00053
Ga10 0.00078 -0.00137 -0.00099
Ga11 -0.00067 0.00438 0.00062
Ga12 0.00364 -0.00082 0.01081
Ga13 -0.00085 -0.00091 0.00164
Ga14 0.00368 0.00863 -0.00502
Ga15 0.00088 0.00293 0.00194
Ga16 -0.00089 0.00198 0.00046
Ga17 -0.00023 -0.00080 0.00031
Ga18 0.00119 0.00002 -0.00136
Ga19 0.00267 -0.00111 0.00209
Ga20 -0.00021 0.00080 -0.00078
Ga21 0.00011 -0.00044 0.00061
Ga22 0.00872 0.01161 -0.01386
Ga23 -0.00357 0.02142 0.02213
Ga24 0.00089 0.00205 0.00083
Ga25 0.00110 -0.00328 -0.00120
Ga26 0.00072 0.00252 -0.00102
Ga27 -0.00124 0.00062 -0.00156
Ga28 -0.00131 -0.00091 -0.00150
Ga29 0.00136 0.00080 0.00137
Ga30 -0.02863 -0.06399 -0.01706
Ga31 0.00045 -0.00436 -0.00014
Ga32 -0.00016 0.00094 0.00134

Ga30 moved by -0.00065 -0.01499 0.00013
Co1 -0.00006 -0.00002 0.00131
Co2 0.00050 -0.00260 -0.00378
Co3 -0.02153 -0.01476 -0.00387
Co4 -0.00045 0.00049 -0.00177
Zn1 -0.00129 0.00107 -0.00119
Zn2 -0.00182 -0.00172 0.00100
Zn3 -0.00108 0.00193 0.00077
Zn4 -0.00252 0.00103 0.00094
Zn5 -0.00031 0.00086 0.00242
Zn6 -0.00115 -0.00030 0.00193
Zn7 0.00037 -0.00128 0.00097
Zn8 -0.00203 0.00310 -0.00095
Zn9 0.00907 -0.00151 0.01055
Zn10 -0.00086 0.00177 0.00015
Zn11 -0.00168 0.00531 0.00004
Zn12 0.00241 -0.00024 -0.00064
Ga1 0.00078 -0.00197 0.00025
Ga2 0.00252 -0.00028 0.00046
Ga3 0.00122 0.00113 0.00010
Ga4 0.00082 -0.00070 -0.00036
Ga5 -0.00097 0.00132 -0.00118
Ga6 -0.00092 -0.00342 -0.00172
Ga7 0.00059 -0.00094 -0.00092
Ga8 -0.00038 -0.00071 -0.00052
Ga9 -0.00232 0.00079 0.00110
Ga10 -0.00042 -0.00173 0.00037
Ga11 0.00109 -0.00405 -0.00201
Ga12 -0.00680 0.00369 -0.01478
Ga13 0.00095 -0.00121 -0.00115
Ga14 -0.00408 -0.00899 0.00608
Ga15 0.00159 -0.00005 0.00223
Ga16 -0.00134 0.00040 -0.00049
Ga17 0.00082 -0.00052 -0.00147
Ga18 0.00075 -0.00180 -0.00207
Ga19 0.00028 -0.00039 -0.00100
Ga20 -0.00002 0.00113 -0.00005
Ga21 -0.00011 -0.00121 0.00051
Ga22 -0.00874 -0.01509 0.01035
Ga23 0.00639 -0.02431 -0.02312
Ga24 0.00154 0.00237 0.00041
Ga25 0.00070 -0.00250 -0.00121
Ga26 0.00048 -0.00206 0.00181
Ga27 -0.00161 -0.00075 -0.00201
Ga28 -0.00043 -0.00307 0.00074
Ga29 -0.00099 -0.00041 -0.00078
Ga30 0.03213 0.06714 0.02228
Ga31 -0.00170 0.00404 -0.00070
Ga32 0.00059 0.00102 0.00093

Ga30 moved by 0.00145 0.00513 0.01402
Co1 0.00037 0.00301 0.00024
Co2 0.00195 0.00079 0.00018
Co3 0.02606 0.01483 0.01364
Co4 -0.00053 -0.00234 0.00045
Zn1 -0.00155 0.00075 -0.00130
Zn2 -0.00136 -0.00136 0.00198
Zn3 -0.00052 0.00008 -0.00014
Zn4 -0.00191 -0.00015 0.00086
Zn5 0.00053 0.00103 0.00208
Zn6 -0.00105 0.00002 0.00125
Zn7 0.00092 -0.00162 0.00030
Zn8 -0.00245 0.00320 -0.00151
Zn9 0.01190 -0.01171 0.01210
Zn10 -0.00048 0.00157 0.00093
Zn11 -0.00743 0.00176 0.00478
Zn12 0.00195 -0.00008 -0.00027
Ga1 -0.00072 -0.00032 -0.00225
Ga2 0.00301 -0.00041 0.00122
Ga3 0.00019 -0.00027 -0.00027
Ga4 -0.00005 0.00055 -0.00020
Ga5 0.00012 0.00109 -0.00071
Ga6 -0.00009 0.00021 0.00019
Ga7 0.00092 -0.00098 -0.00007
Ga8 -0.00056 -0.00031 0.00003
Ga9 -0.00111 0.00091 0.00027
Ga10 0.00054 -0.00166 -0.00043
Ga11 0.00094 -0.00066 -0.00062
Ga12 0.03443 0.01323 0.07743
Ga13 -0.00051 0.00001 0.00015
Ga14 0.00033 0.00024 -0.00221
Ga15 0.00065 0.00169 0.00170
Ga16 -0.00118 0.00118 -0.00034
Ga17 -0.00036 -0.00065 0.00130
Ga18 0.00081 -0.00091 -0.00171
Ga19 0.00506 -0.00008 0.00377
Ga20 -0.00015 0.00094 -0.00066
Ga21 -0.00026 -0.00089 0.00092
Ga22 -0.00202 -0.00920 0.00244
Ga23 -0.00405 0.02680 0.01902
Ga24 0.00010 0.00274 0.00271
Ga25 0.00048 -0.00370 0.00055
Ga26 0.00088 0.00243 -0.00038
Ga27 -0.00106 0.00039 -0.00174
Ga28 -0.00085 -0.00289 -0.00095
Ga29 0.00092 0.00053 -0.00021
Ga30 -0.05971 -0.04070 -0.13385
Ga31 -0.00299 -0.00011 -0.00232
Ga32 -0.00010 0.00101 0.00164

Ga30 moved by -0.00145 -0.00513 -0.01402
Co1 -0.00110 -0.00407 0.00107
Co2 0.00325 -0.00123 -0.00311
Co3 -0.02677 -0.01278 -0.01063
Co4 0.00048 0.00032 -0.00181
Zn1 -0.00116 0.00103 -0.00104
Zn2 -0.00148 -0.00174 0.00076
Zn3 -0.00133 0.00222 0.00054
Zn4 -0.00203 0.00180 0.00153
Zn5 -0.00017 0.00162 0.00005
Zn6 -0.00130 -0.00060 0.00201
Zn7 0.00026 -0.00122 0.00104
Zn8 -0.00150 0.00307 -0.00064
Zn9 -0.01437 0.01194 -0.00970
Zn10 -0.00083 0.00145 0.00010
Zn11 0.00549 -0.00013 -0.00308
Zn12 0.00253 -0.00005 -0.00098
Ga1 0.00191 -0.00211 0.00061
Ga2 0.00257 -0.00065 0.00034
Ga3 0.00117 0.00225 0.00038
Ga4 0.00061 -0.00038 -0.00085
Ga5 -0.00139 0.00098 -0.00121
Ga6 -0.00075 -0.00300 -0.00197
Ga7 0.00168 -0.00138 -0.00053
Ga8 -0.00045 -0.00020 -0.00099
Ga9 -0.00264 0.00065 0.00029
Ga10 -0.00017 -0.00144 -0.00020
Ga11 -0.00047 0.00066 -0.00076
Ga12 -0.03515 -0.00971 -0.07645
Ga13 0.00061 -0.00213 0.00031
Ga14 -0.00056 -0.00028 0.00304
Ga15 0.00187 0.00118 0.00247
Ga16 -0.00107 0.00119 0.00032
Ga17 0.00090 -0.00067 -0.00243
Ga18 0.00114 -0.00089 -0.00172
Ga19 -0.00216 -0.00143 -0.00270
Ga20 -0.00009 0.00099 -0.00019
Ga21 0.00025 -0.00077 0.00021
Ga22 0.00150 0.00512 -0.00516
Ga23 0.00694 -0.03020 -0.01975
Ga24 0.00234 0.00169 -0.00151
Ga25 0.00131 -0.00207 -0.00296
Ga26 0.00030 -0.00193 0.00118
Ga27 -0.00180 -0.00052 -0.00182
Ga28 -0.00089 -0.00108 0.00017
Ga29 -0.00056 -0.00016 0.00080
Ga30 0.06087 0.04391 0.13285
Ga31 0.00169 -0.00022 0.00150
Ga32 0.00052 0.00094 0.00062

Ga31 moved by 0.01500 0.00000 0.00004
Co1 -0.00104 -0.00105 0.00044
Co2 0.01402 -0.01126 -0.01715
Co3 0.00962 -0.01159 -0.01220
Co4 -0.00078 -0.00156 -0.00125
Zn1 -0.00123 0.00059 -0.00215
Zn2 -0.00155 -0.00152 0.00115
Zn3 -0.00059 0.00176 0.00076
Zn4 -0.00191 0.00051 0.00112
Zn5 0.00025 0.00078 0.00134
Zn6 -0.00127 -0.00015 0.00157
Zn7 0.00053 -0.00183 0.00036
Zn8 -0.00194 0.00289 -0.00113
Zn9 -0.00163 0.00219 -0.00339
Zn10 -0.00067 0.00154 0.00063
Zn11 0.00129 0.00071 0.00740
Zn12 0.00232 0.00023 -0.00072
Ga1 0.00013 0.00038 -0.00478
Ga2 0.00269 -0.00035 0.00076
Ga3 0.00037 0.00069 -0.00029
Ga4 0.00020 -0.00028 -0.00048
Ga5 -0.00072 0.00116 -0.00037
Ga6 -0.00083 -0.00326 -0.00167
Ga7 0.00077 -0.00107 -0.00017
Ga8 -0.00051 -0.00023 -0.00038
Ga9 -0.00170 0.00130 0.00016
Ga10 0.00055 -0.00141 -0.00013
Ga11 0.00041 0.00093 -0.00157
Ga12 0.01040 0.00170 -0.00581
Ga13 0.00029 0.00157 0.00084
Ga14 0.00046 -0.00663 0.00136
Ga15 0.00079 0.00195 0.00202
Ga16 -0.00029 0.00171 0.00000
Ga17 0.00126 -0.00097 0.00271
Ga18 0.00150 0.00000 -0.00114
Ga19 0.00133 -0.00118 -0.00098
Ga20 -0.00055 0.00110 -0.00004
Ga21 0.00001 -0.00075 0.00061
Ga22 -0.00021 -0.00303 -0.00183
Ga23 0.00207 -0.00134 0.00041
Ga24 0.00093 0.00212 0.00009
Ga25 0.00093 -0.00315 -0.00046
Ga26 0.00118 0.00397 0.00084
Ga27 -0.00173 0.00014 -0.00171
Ga28 -0.00073 -0.00138 -0.00143
Ga29 0.00102 -0.00685 0.00095
Ga30 0.01933 0.00137 -0.00318
Ga31 -0.05483 0.03008 0.03844
Ga32 0.00004 -0.00054 0.00049

Ga31 moved by -0.01500 0.00000 -0.00004
Co1 0.00030 0.00002 0.00088
Co2 -0.00870 0.01115 0.01465
Co3 -0.00938 0.01355 0.01457
Co4 0.00073 -0.00047 -0.00011
Zn1 -0.00151 0.00120 -0.00021
Zn2 -0.00129 -0.00159 0.00160
Zn3 -0.00124 0.00052 -0.00036
Zn4 -0.00202 0.00111 0.00122
Zn5 0.00012 0.00186 0.00079
Zn6 -0.00109 -0.00042 0.00167
Zn7 0.00066 -0.00101 0.00096
Zn8 -0.00202 0.00338 -0.00101
Zn9 -0.00054 -0.00232 0.00589
Zn10 -0.00065 0.00147 0.00042
Zn11 -0.00334 0.00086 -0.00581
Zn12 0.00214 -0.00036 -0.00054
Ga1 0.00108 -0.00278 0.00314
Ga2 0.00290 -0.00072 0.00082
Ga3 0.00100 0.00127 0.00037
Ga4 0.00035 0.00045 -0.00056
Ga5 -0.00053 0.00089 -0.00155
Ga6 0.00002 0.00051 -0.00009
Ga7 0.00181 -0.00127 -0.00043
Ga8 -0.00051 -0.00028 -0.00057
Ga9 -0.00204 0.00025 0.00038
Ga10 -0.00020 -0.00169 -0.00048
Ga11 0.00006 -0.00092 0.00020
Ga12 -0.01365 0.00141 0.00247
Ga13 -0.00024 -0.00370 -0.00041
Ga14 -0.00078 0.00646 -0.00051
Ga15 0.00171 0.00090 0.00214
Ga16 -0.00194 0.00069 -0.00003
Ga17 -0.00072 -0.00037 -0.00388
Ga18 0.00044 -0.00177 -0.00228
Ga19 0.00162 -0.00031 0.00214
Ga20 0.00031 0.00081 -0.00078
Ga21 0.00000 -0.00090 0.00052
Ga22 -0.00032 -0.00099 -0.00106
Ga23 0.00055 -0.00068 -0.00034
Ga24 0.00150 0.00231 0.00113
Ga25 0.00088 -0.00264 -0.00194
Ga26 0.00008 -0.00341 -0.00005
Ga27 -0.00112 -0.00026 -0.00184
Ga28 -0.00100 -0.00262 0.00066
Ga29 -0.00063 0.00732 -0.00036
Ga30 -0.01632 0.00084 0.00573
Ga31 0.05313 -0.03021 -0.03893
Ga32 0.00039 0.00247 0.00177

Ga31 moved by 0.00065 0.01499 -0.00013
Co1 -0.00111 -0.00229 0.00171
Co2 -0.00906 0.02662 0.02640
Co3 -0.01245 0.02671 0.02364
Co4 -0.00041 -0.00291 0.00074
Zn1 -0.00131 0.00111 0.00010
Zn2 -0.00141 -0.00148 0.00129
Zn3 -0.00072 0.00134 0.00077
Zn4 -0.00325 0.00132 0.00181
Zn5 -0.00017 0.00094 0.00119
Zn6 -0.00109 -0.00010 0.00157
Zn7 0.00064 -0.00170 0.00028
Zn8 -0.00219 0.00310 -0.00100
Zn9 -0.00119 -0.00039 -0.00011
Zn10 -0.00084 0.00133 0.00064
Zn11 0.00182 -0.00088 0.00623
Zn12 0.00231 0.00033 -0.00062
Ga1 0.00070 -0.00194 -0.00265
Ga2 0.00290 -0.00046 0.00087
Ga3 0.00089 0.00119 -0.00028
Ga4 0.00058 0.00024 -0.00100
Ga5 -0.00067 0.00105 -0.00114
Ga6 0.00005 0.00080 -0.00051
Ga7 0.00048 -0.00093 -0.00044
Ga8 -0.00034 0.00021 -0.00109
Ga9 -0.00154 0.00122 0.00013
Ga10 -0.00011 -0.00174 -0.00031
Ga11 0.00097 0.00071 -0.00154
Ga12 -0.00258 -0.00164 -0.00011
Ga13 0.00433 0.00373 0.00293
Ga14 -0.00548 0.00784 -0.00155
Ga15 0.00079 0.00208 0.00177
Ga16 -0.00060 0.00225 0.00014
Ga17 0.00181 -0.00258 0.00256
Ga18 0.00120 -0.00023 -0.00071
Ga19 0.00186 -0.00046 0.00230
Ga20 -0.00053 0.00120 -0.00075
Ga21 -0.00009 -0.00048 0.00044
Ga22 -0.00084 -0.00222 -0.00110
Ga23 -0.00082 -0.00051 0.00160
Ga24 0.00143 0.00212 0.00013
Ga25 0.00108 -0.00278 -0.00165
Ga26 0.00647 0.00763 0.00317
Ga27 -0.00188 0.00056 -0.00205
Ga28 -0.00057 -0.00162 -0.00153
Ga29 -0.00583 0.00913 -0.00113
Ga30 -0.00063 -0.00294 0.00306
Ga31 0.02688 -0.07735 -0.06575
Ga32 0.00052 0.00285 0.00154

Ga31 moved by -0.00065 -0.01499 0.00013
Co1 0.00037 0.00130 -0.00039
Co2 0.01362 -0.02650 -0.02782
Co3 0.01352 -0.02508 -0.02225
Co4 0.00037 0.00086 -0.00211
Zn1 -0.00141 0.00068 -0.00244
Zn2 -0.00143 -0.00163 0.00146
Zn3 -0.00111 0.00095 -0.00037
Zn4 -0.00070 0.00032 0.00055
Zn5 0.00054 0.00172 0.00094
Zn6 -0.00126 -0.00047 0.00168
Zn7 0.00054 -0.00113 0.00104
Zn8 -0.00177 0.00316 -0.00114
Zn9 -0.00097 0.00021 0.00274
Zn10 -0.00047 0.00169 0.00040
Zn11 -0.00384 0.00250 -0.00450
Zn12 0.00217 -0.00046 -0.00064
Ga1 0.00051 -0.00041 0.00089
Ga2 0.00270 -0.00062 0.00072
Ga3 0.00047 0.00075 0.00037
Ga4 -0.00004 -0.00009 -0.00003
Ga5 -0.00059 0.00101 -0.00079
Ga6 -0.00088 -0.00356 -0.00125
Ga7 0.00209 -0.00141 -0.00017
Ga8 -0.00067 -0.00071 0.00013
Ga9 -0.00221 0.00033 0.00041
Ga10 0.00046 -0.00138 -0.00030
Ga11 -0.00047 -0.00071 0.00015
Ga12 -0.00027 0.00474 -0.00350
Ga13 -0.00412 -0.00575 -0.00236
Ga14 0.00537 -0.00816 0.00244
Ga15 0.00171 0.00079 0.00242
Ga16 -0.00164 0.00013 -0.00017
Ga17 -0.00128 0.00125 -0.00375
Ga18 0.00073 -0.00155 -0.00271
Ga19 0.00108 -0.00103 -0.00118
Ga20 0.00029 0.00071 -0.00007
Ga21 0.00010 -0.00117 0.00068
Ga22 0.00030 -0.00184 -0.00177
Ga23 0.00349 -0.00152 -0.00154
Ga24 0.00101 0.00231 0.00108
Ga25 0.00074 -0.00301 -0.00076
Ga26 -0.00544 -0.00729 -0.00257
Ga27 -0.00098 -0.00070 -0.00153
Ga28 -0.00117 -0.00238 0.00080
Ga29 0.00596 -0.00849 0.00168
Ga30 0.00298 0.00518 -0.00022
Ga31 -0.02831 0.07734 0.06503
Ga32 -0.00008 -0.00090 0.00072

Ga31 moved by 0.00145 0.00513 0.01402
Co1 -0.00079 -0.00195 0.00215
Co2 -0.01626 0.03518 0.04955
Co3 -0.01895 0.03617 0.04430
Co4 -0.00041 -0.00309 0.00066
Zn1 -0.00112 0.00089 0.00057
Zn2 -0.00126 -0.00120 0.00145
Zn3 -0.00099 0.00102 0.00084
Zn4 -0.00426 0.00150 0.00215
Zn5 0.00045 0.00144 0.00120
Zn6 -0.00107 0.00020 0.00137
Zn7 0.00059 -0.00166 0.00056
Zn8 -0.00191 0.00349 -0.00157
Zn9 -0.00423 -0.00451 0.00735
Zn10 -0.00072 0.00114 0.00093
Zn11 0.00979 0.00126 0.01464
Zn12 0.00221 0.00048 -0.00084
Ga1 -0.00299 -0.00547 0.00525
Ga2 0.00277 -0.00035 0.00072
Ga3 0.00080 0.00074 -0.00037
Ga4 -0.00017 0.00022 -0.00066
Ga5 -0.00097 0.00090 -0.00130
Ga6 0.00020 0.00127 0.00074
Ga7 0.00123 -0.00134 -0.00021
Ga8 -0.00083 -0.00051 -0.00029
Ga9 -0.00173 0.00134 0.00024
Ga10 0.00032 -0.00163 -0.00012
Ga11 -0.00018 -0.00010 -0.00200
Ga12 -0.00746 0.00048 -0.00182
Ga13 0.00411 0.00495 0.00061
Ga14 -0.00208 0.00246 -0.00140
Ga15 0.00083 0.00218 0.00159
Ga16 -0.00085 0.00184 -0.00011
Ga17 0.00783 -0.00110 0.00847
Ga18 0.00126 -0.00036 -0.00076
Ga19 0.00096 0.00018 0.00390
Ga20 -0.00010 0.00087 -0.00059
Ga21 -0.00028 -0.00063 0.00061
Ga22 -0.00017 -0.00246 -0.00123
Ga23 -0.00145 -0.00015 0.00219
Ga24 0.00065 0.00201 -0.00061
Ga25 0.00061 -0.00280 -0.00155
Ga26 0.00506 0.00761 0.00045
Ga27 -0.00165 0.00033 -0.00248
Ga28 -0.00156 -0.00206 -0.00129
Ga29 -0.00321 0.00502 -0.00187
Ga30 -0.00379 0.00025 0.00015
Ga31 0.04112 -0.08819 -0.13470
Ga32 0.00067 0.00412 0.00314

Ga31 moved by -0.00145 -0.00513 -0.01402
Co1 0.00009 0.00087 -0.00083
Co2 0.01967 -0.03290 -0.04906
Co3 0.02089 -0.03619 -0.04396
Co4 0.00034 0.00108 -0.00202
Zn1 -0.00159 0.00090 -0.00288
Zn2 -0.00157 -0.00189 0.00129
Zn3 -0.00084 0.00129 -0.00043
Zn4 0.00026 0.00016 0.00023
Zn5 -0.00008 0.00121 0.00093
Zn6 -0.00128 -0.00077 0.00188
Zn7 0.00059 -0.00117 0.00077
Zn8 -0.00204 0.00277 -0.00057
Zn9 0.00222 0.00449 -0.00498
Zn10 -0.00059 0.00189 0.00011
Zn11 -0.01235 0.00021 -0.01371
Zn12 0.00227 -0.00060 -0.00042
Ga1 0.00406 0.00296 -0.00679
Ga2 0.00282 -0.00071 0.00085
Ga3 0.00056 0.00121 0.00047
Ga4 0.00072 -0.00005 -0.00039
Ga5 -0.00030 0.00116 -0.00065
Ga6 -0.00104 -0.00408 -0.00253
Ga7 0.00137 -0.00100 -0.00040
Ga8 -0.00019 0.00000 -0.00067
Ga9 -0.00201 0.00020 0.00032
Ga10 0.00003 -0.00148 -0.00048
Ga11 0.00065 0.00010 0.00063
Ga12 0.00453 0.00262 -0.00184
Ga13 -0.00393 -0.00692 -0.00014
Ga14 0.00178 -0.00251 0.00223
Ga15 0.00167 0.00068 0.00258
Ga16 -0.00138 0.00055 0.00009
Ga17 -0.00702 -0.00018 -0.00929
Ga18 0.00068 -0.00143 -0.00266
Ga19 0.00200 -0.00171 -0.00283
Ga20 -0.00014 0.00104 -0.00024
Ga21 0.00028 -0.00103 0.00051
Ga22 -0.00037 -0.00160 -0.00165
Ga23 0.00417 -0.00192 -0.00217
Ga24 0.00179 0.00241 0.00185
Ga25 0.00119 -0.00300 -0.00085
Ga26 -0.00395 -0.00722 0.00030
Ga27 -0.00120 -0.00047 -0.00107
Ga28 -0.00017 -0.00192 0.00051
Ga29 0.00358 -0.00471 0.00244
Ga30 0.00619 0.00198 0.00275
Ga31 -0.04212 0.08778 0.13364
Ga32 -0.00023 -0.00211 -0.00086

Ga32 moved by 0.01500 0.00000 0.00004
Co1 -0.00029 -0.00041 0.00052
Co2 0.00381 0.00125 -0.00049
Co3 0.00008 0.00118 0.00140
Co4 0.00082 -0.00369 -0.00073
Zn1 -0.00612 0.00047 -0.00144
Zn2 -0.00136 -0.00142 0.00120
Zn3 -0.00047 0.00130 0.00030
Zn4 0.01696 0.01221 -0.00095
Zn5 0.00023 0.00088 0.00122
Zn6 -0.00137 0.00016 0.00233
Zn7 0.00283 -0.00136 -0.00034
Zn8 -0.00206 0.00249 -0.00147
Zn9 -0.00109 -0.00007 0.00144
Zn10 0.00586 0.00554 0.01874
Zn11 -0.00125 0.00070 0.00064
Zn12 0.00911 -0.01991 0.00085
Ga1 0.00136 0.00028 -0.00098
Ga2 0.00286 -0.00041 0.00057
Ga3 0.00081 0.00115 -0.00027
Ga4 0.00022 -0.00033 -0.00019
Ga5 -0.00074 0.00053 -0.00025
Ga6 -0.00063 -0.00170 -0.00085
Ga7 0.00144 -0.00146 -0.00057
Ga8 -0.00060 -0.00008 -0.00039
Ga9 -0.00205 0.00092 0.00015
Ga10 -0.00003 -0.00171 0.00016
Ga11 -0.00006 0.00016 0.00032
Ga12 -0.00100 0.00228 -0.00111
Ga13 0.02063 -0.01370 -0.01840
Ga14 0.00011 0.00024 0.00001
Ga15 0.00134 0.00185 0.00227
Ga16 -0.00112 0.00067 0.00012
Ga17 0.00029 -0.00292 -0.00110
Ga18 0.00615 -0.00246 0.00010
Ga19 0.00142 -0.00029 -0.00027
Ga20 0.00054 0.00209 -0.00007
Ga21 -0.00025 -0.00115 0.00013
Ga22 0.00009 -0.00180 -0.00112
Ga23 0.00184 -0.00051 -0.00008
Ga24 0.00105 0.00214 0.00095
Ga25 0.00055 -0.00319 -0.00119
Ga26 0.00041 0.00035 0.00070
Ga27 -0.00071 0.00700 -0.00661
Ga28 -0.00067 -0.00142 -0.00105
Ga29 -0.00076 0.00048 0.00567
Ga30 0.00142 0.00072 0.00120
Ga31 -0.00086 0.00016 0.00001
Ga32 -0.05871 0.01280 -0.00109

Ga32 moved by -0.01500 0.00000 -0.00004
Co1 -0.00045 -0.00062 0.00076
Co2 0.00143 -0.00155 -0.00242
Co3 0.00017 0.00135 0.00162
Co4 -0.00087 0.00167 -0.00065
Zn1 0.00336 0.00149 -0.00106
Zn2 -0.00148 -0.00170 0.00155
Zn3 -0.00136 0.00099 0.00009
Zn4 -0.02176 -0.01130 0.00339
Zn5 0.00013 0.00177 0.00091
Zn6 -0.00098 -0.00073 0.00094
Zn7 -0.00160 -0.00148 0.00168
Zn8 -0.00189 0.00379 -0.00066
Zn9 -0.00104 -0.00003 0.00110
Zn10 -0.00717 -0.00239 -0.01724
Zn11 -0.00084 0.00087 0.00101
Zn12 -0.00448 0.02027 -0.00212
Ga1 -0.00020 -0.00266 -0.00070
Ga2 0.00274 -0.00064 0.00101
Ga3 0.00057 0.00080 0.00037
Ga4 0.00033 0.00049 -0.00084
Ga5 -0.00054 0.00153 -0.00167
Ga6 -0.00021 -0.00108 -0.00091
Ga7 0.00114 -0.00087 -0.00002
Ga8 -0.00042 -0.00043 -0.00056
Ga9 -0.00170 0.00062 0.00041
Ga10 0.00039 -0.00139 -0.00076
Ga11 0.00055 -0.00016 -0.00166
Ga12 -0.00196 0.00085 -0.00246
Ga13 -0.01986 0.01092 0.01802
Ga14 -0.00039 -0.00035 0.00083
Ga15 0.00116 0.00101 0.00190
Ga16 -0.00110 0.00170 -0.00016
Ga17 0.00030 0.00163 -0.00005
Ga18 -0.00395 0.00073 -0.00346
Ga19 0.00153 -0.00122 0.00138
Ga20 -0.00076 -0.00016 -0.00075
Ga21 0.00026 -0.00055 0.00096
Ga22 -0.00060 -0.00224 -0.00175
Ga23 0.00085 -0.00151 0.00014
Ga24 0.00142 0.00229 0.00025
Ga25 0.00123 -0.00260 -0.00120
Ga26 0.00077 0.00019 0.00007
Ga27 -0.00221 -0.00689 0.00292
Ga28 -0.00107 -0.00255 0.00027
Ga29 0.00117 -0.00009 -0.00506
Ga30 0.00107 0.00149 0.00162
Ga31 -0.00051 -0.00046 -0.00078
Ga32 0.05882 -0.01080 0.00377

Ga32 moved by 0.00065 0.01499 -0.00013
Co1 0.00006 0.00052 -0.00037
Co2 0.00476 0.03279 0.01039
Co3 -0.00061 0.00124 0.00134
Co4 0.00132 0.00172 -0.00120
Zn1 -0.00475 0.01896 -0.02296
Zn2 -0.00082 -0.00062 0.00162
Zn3 -0.00096 0.00091 0.00012
Zn4 0.01302 0.00588 -0.00011
Zn5 -0.00040 0.00143 0.00091
Zn6 -0.00144 -0.00028 0.00144
Zn7 0.00109 -0.00132 0.00129
Zn8 -0.00224 0.00358 -0.00086
Zn9 -0.00102 -0.00029 0.00126
Zn10 0.00344 0.00102 0.00990
Zn11 -0.00163 0.00084 0.00069
Zn12 -0.02279 0.04382 -0.00336
Ga1 0.00187 0.00180 -0.00209
Ga2 0.00235 0.00013 0.00238
Ga3 0.00040 0.00070 0.00054
Ga4 0.00032 0.00013 -0.00004
Ga5 -0.00072 0.00095 -0.00053
Ga6 -0.00078 -0.00139 -0.00131
Ga7 0.00073 -0.00081 -0.00030
Ga8 -0.00018 -0.00002 -0.00044
Ga9 -0.00134 0.00051 -0.00016
Ga10 0.00043 -0.00169 0.00020
Ga11 0.00155 0.00110 -0.00129
Ga12 0.00090 0.00317 -0.00063
Ga13 -0.01535 0.00096 0.01075
Ga14 0.00022 -0.00025 0.00061
Ga15 0.00139 0.00178 0.00148
Ga16 -0.00199 0.00091 -0.00021
Ga17 -0.00371 0.00320 -0.00135
Ga18 -0.00016 0.00020 -0.00176
Ga19 0.00157 -0.00043 0.00000
Ga20 0.00041 0.00316 -0.00088
Ga21 0.00035 -0.00119 0.00161
Ga22 0.00001 -0.00101 -0.00115
Ga23 0.00182 -0.00059 -0.00022
Ga24 0.00119 0.00196 0.00020
Ga25 0.00104 -0.00253 -0.00116
Ga26 0.00057 0.00053 0.00051
Ga27 0.00880 0.01067 -0.01361
Ga28 -0.00063 -0.00224 0.00026
Ga29 0.00274 0.00046 0.00835
Ga30 0.00111 0.00107 0.00147
Ga31 -0.00218 0.00177 0.00234
Ga32 0.01024 -0.13324 -0.00365

Ga32 moved by -0.00065 -0.01499 0.00013
Co1 -0.00079 -0.00157 0.00171
Co2 0.00023 -0.03589 -0.01453
Co3 0.00085 0.00128 0.00168
Co4 -0.00132 -0.00365 -0.00019
Zn1 0.00210 -0.01799 0.02162
Zn2 -0.00202 -0.00250 0.00112
Zn3 -0.00087 0.00138 0.00027
Zn4 -0.01741 -0.00429 0.00249
Zn5 0.00077 0.00121 0.00122
Zn6 -0.00091 -0.00028 0.00181
Zn7 0.00009 -0.00152 0.00003
Zn8 -0.00172 0.00269 -0.00126
Zn9 -0.00111 0.00018 0.00128
Zn10 -0.00486 0.00186 -0.00904
Zn11 -0.00045 0.00074 0.00097
Zn12 0.02577 -0.04153 0.00195
Ga1 -0.00072 -0.00429 0.00044
Ga2 0.00323 -0.00118 -0.00079
Ga3 0.00097 0.00124 -0.00041
Ga4 0.00023 0.00002 -0.00100
Ga5 -0.00056 0.00111 -0.00139
Ga6 -0.00006 -0.00138 -0.00046
Ga7 0.00185 -0.00152 -0.00032
Ga8 -0.00084 -0.00048 -0.00051
Ga9 -0.00241 0.00103 0.00072
Ga10 -0.00009 -0.00141 -0.00081
Ga11 -0.00108 -0.00109 -0.00010
Ga12 -0.00391 -0.00011 -0.00297
Ga13 0.01559 -0.00296 -0.01040
Ga14 -0.00050 0.00012 0.00025
Ga15 0.00112 0.00108 0.00268
Ga16 -0.00027 0.00148 0.00020
Ga17 0.00434 -0.00456 0.00022
Ga18 0.00207 -0.00198 -0.00167
Ga19 0.00137 -0.00107 0.00111
Ga20 -0.00063 -0.00121 0.00006
Ga21 -0.00033 -0.00050 -0.00051
Ga22 -0.00053 -0.00305 -0.00173
Ga23 0.00086 -0.00143 0.00027
Ga24 0.00126 0.00245 0.00101
Ga25 0.00077 -0.00326 -0.00124
Ga26 0.00062 0.00000 0.00026
Ga27 -0.01121 -0.01037 0.00956
Ga28 -0.00112 -0.00171 -0.00104
Ga29 -0.00240 -0.00002 -0.00781
Ga30 0.00138 0.00117 0.00137
Ga31 0.00085 -0.00217 -0.00320
Ga32 -0.00823 0.13591 0.00711

Ga32 moved by 0.00145 0.00513 0.01402
Co1 -0.00057 0.00070 0.00083
Co2 0.00586 0.02074 0.00802
Co3 -0.00056 0.00215 0.00016
Co4 0.00238 0.00022 -0.00081
Zn1 -0.00213 -0.01077 0.00212
Zn2 -0.00144 -0.00139 0.00121
Zn3 -0.00083 0.00114 0.00029
Zn4 0.00513 0.00344 -0.00179
Zn5 0.00009 0.00113 0.00080
Zn6 -0.00144 -0.00043 0.00192
Zn7 0.00045 -0.00082 0.00119
Zn8 -0.00193 0.00229 -0.00138
Zn9 -0.00111 0.00027 0.00087
Zn10 0.02074 0.00897 0.03546
Zn11 -0.00134 0.00094 0.00146
Zn12 -0.00449 0.01122 -0.00458
Ga1 0.00121 0.00001 -0.00195
Ga2 0.00271 -0.00039 0.00149
Ga3 0.00062 0.00201 -0.00023
Ga4 0.00032 0.00008 -0.00008
Ga5 -0.00026 0.00001 -0.00027
Ga6 -0.00044 -0.00174 -0.00073
Ga7 0.00123 -0.00106 -0.00028
Ga8 -0.00043 -0.00031 -0.00064
Ga9 -0.00200 0.00083 0.00027
Ga10 0.00073 -0.00154 -0.00037
Ga11 0.00038 0.00090 -0.00130
Ga12 -0.00026 0.00304 -0.00065
Ga13 -0.02181 0.00690 0.01146
Ga14 -0.00021 -0.00069 0.00083
Ga15 0.00110 0.00033 0.00374
Ga16 -0.00148 0.00164 -0.00011
Ga17 -0.00154 0.00053 -0.00131
Ga18 0.00072 -0.00032 -0.00325
Ga19 0.00096 0.00007 -0.00074
Ga20 0.00034 0.00213 -0.00061
Ga21 -0.00057 0.00036 0.00130
Ga22 0.00006 -0.00121 -0.00209
Ga23 0.00142 -0.00114 0.00030
Ga24 -0.00119 0.00203 0.00426
Ga25 0.00093 -0.00256 -0.00042
Ga26 0.00069 -0.00014 0.00076
Ga27 -0.00296 -0.00343 0.00045
Ga28 -0.00099 -0.00174 -0.00003
Ga29 0.00679 0.00228 0.01414
Ga30 0.00134 0.00125 0.00184
Ga31 -0.00182 0.00095 0.00248
Ga32 -0.00441 -0.04886 -0.07407

Ga32 moved by -0.00145 -0.00513 -0.01402
Co1 -0.00018 -0.00175 0.00044
Co2 -0.00068 -0.02254 -0.01124
Co3 0.00080 0.00039 0.00286
Co4 -0.00239 -0.00225 -0.00056
Zn1 -0.00062 0.01237 -0.00453
Zn2 -0.00140 -0.00172 0.00152
Zn3 -0.00101 0.00114 0.00010
Zn4 -0.00899 -0.00173 0.00424
Zn5 0.00028 0.00152 0.00134
Zn6 -0.00091 -0.00014 0.00133
Zn7 0.00074 -0.00202 0.00012
Zn8 -0.00201 0.00401 -0.00073
Zn9 -0.00101 -0.00038 0.00168
Zn10 -0.02066 -0.00558 -0.03229
Zn11 -0.00074 0.00063 0.00019
Zn12 0.00898 -0.01150 0.00318
Ga1 -0.00006 -0.00245 0.00030
Ga2 0.00288 -0.00066 0.00010
Ga3 0.00075 -0.00006 0.00034
Ga4 0.00024 0.00008 -0.00096
Ga5 -0.00101 0.00204 -0.00165
Ga6 -0.00040 -0.00102 -0.00103
Ga7 0.00133 -0.00127 -0.00031
Ga8 -0.00059 -0.00020 -0.00031
Ga9 -0.00174 0.00071 0.00029
Ga10 -0.00039 -0.00155 -0.00024
Ga11 0.00013 -0.00091 -0.00006
Ga12 -0.00269 0.00006 -0.00293
Ga13 0.02255 -0.00921 -0.01116
Ga14 -0.00007 0.00058 0.00000
Ga15 0.00140 0.00253 0.00042
Ga16 -0.00076 0.00073 0.00009
Ga17 0.00209 -0.00184 0.00018
Ga18 0.00118 -0.00147 -0.00017
Ga19 0.00198 -0.00156 0.00186
Ga20 -0.00057 -0.00022 -0.00021
Ga21 0.00058 -0.00204 -0.00020
Ga22 -0.00057 -0.00284 -0.00075
Ga23 0.00125 -0.00090 -0.00022
Ga24 0.00362 0.00239 -0.00304
Ga25 0.00087 -0.00321 -0.00197
Ga26 0.00050 0.00069 0.00000
Ga27 0.00008 0.00327 -0.00389
Ga28 -0.00073 -0.00225 -0.00075
Ga29 -0.00673 -0.00204 -0.01421
Ga30 0.00114 0.00097 0.00098
Ga31 0.00046 -0.00131 -0.00330
Ga32 0.00307 0.05248 0.07515
```

### The modes' shifts

Each relaxed mode's eigenvector was applied to the two cells' dynamical matrices, which gives its frequency in each to first order and keeps the modes paired. The bulk modulus from the two cells is 2.0264/0.02400 = 84.4 GPa. For the highest mode the slope is (311.21 − 299.95)/2.0264 = 5.56 cm⁻¹ per GPa, and its Grüneisen parameter, the modulus times the slope over the frequency, is 84.4 × 5.56/305.6 = 1.54. An error bar is half the difference between the slopes from squeezing and from stretching, so it holds both the noise and the curvature.

| cm⁻¹ | Symmetry | Squeezed | Stretched | Slope (cm⁻¹ per GPa) | Grüneisen parameter | Kinetic energy and motion |
| --- | --- | --- | --- | --- | --- | --- |
| 17.64 | A | 19.11 | 18.22 | 0.44 ± 1.00 | 2.12 | Ga 67%, Zn 33% |
| 28.49 | A | 30.97 | 26.78 | 2.07 ± 0.33 | 6.14 | Ga 72%, Zn 28% |
| 34.16 | A | 35.69 | 33.02 | 1.32 ± 0.16 | 3.26 | Ga 82%, Zn 18% |
| 38.88 | A | 39.53 | 38.48 | 0.52 ± 0.12 | 1.12 | Ga 52%, Zn 47% |
| 39.26 | A | 38.94 | 39.85 | -0.45 ± 0.15 | -0.97 | Ga 69%, Zn 30% |
| 40.88 | A | 42.15 | 40.04 | 1.04 ± 0.18 | 2.15 | Ga 73%, Zn 26% |
| 44.20 | A | 44.36 | 44.14 | 0.11 ± 0.05 | 0.21 | Ga 61%, Zn 39% |
| 48.84 | A | 49.33 | 48.49 | 0.42 ± 0.06 | 0.72 | Ga 75%, Zn 24% |
| 50.31 | A | 50.95 | 49.77 | 0.58 ± 0.04 | 0.98 | Ga 75%, Zn 24% |
| 51.59 | A | 51.90 | 51.40 | 0.25 ± 0.06 | 0.41 | Ga 68%, Zn 32% |
| 52.45 | A | 53.17 | 51.89 | 0.63 ± 0.06 | 1.02 | Ga 71%, Zn 28% |
| 52.68 | A | 53.53 | 51.95 | 0.78 ± 0.04 | 1.25 | Ga 72%, Zn 26% |
| 53.85 | A | 54.88 | 52.91 | 0.97 ± 0.03 | 1.52 | Ga 64%, Zn 35% |
| 55.42 | A | 56.52 | 54.53 | 0.98 ± 0.09 | 1.49 | Ga 69%, Zn 30% |
| 56.77 | A | 57.86 | 55.83 | 1.00 ± 0.05 | 1.48 | Ga 72%, Zn 28% |
| 57.81 | A | 58.82 | 56.92 | 0.94 ± 0.03 | 1.37 | Ga 74%, Zn 25% |
| 59.14 | A | 60.36 | 57.99 | 1.17 ± 0.01 | 1.67 | Ga 80%, Zn 19% |
| 60.39 | A | 60.99 | 59.80 | 0.59 ± 0.02 | 0.82 | Ga 66%, Zn 32% |
| 60.92 | A | 62.01 | 59.97 | 1.00 ± 0.04 | 1.39 | Ga 80%, Zn 20% |
| 63.60 | A | 65.45 | 61.94 | 1.74 ± 0.04 | 2.30 | Ga 68%, Zn 31% |
| 64.98 | A | 66.65 | 63.49 | 1.56 ± 0.05 | 2.03 | Ga 61%, Zn 38% |
| 66.35 | A | 67.83 | 64.96 | 1.42 ± 0.01 | 1.81 | Ga 50%, Zn 48% |
| 68.30 | A | 70.03 | 66.76 | 1.61 ± 0.05 | 2.00 | Ga 61%, Zn 37% |
| 69.90 | A | 71.52 | 68.39 | 1.54 ± 0.02 | 1.87 | Ga 69%, Zn 30% |
| 70.22 | A | 71.31 | 69.19 | 1.05 ± 0.01 | 1.26 | Ga 81%, Zn 18% |
| 71.24 | A | 72.52 | 70.03 | 1.23 ± 0.01 | 1.46 | Ga 79%, Zn 20% |
| 73.82 | A | 75.74 | 72.03 | 1.83 ± 0.02 | 2.10 | Ga 72%, Zn 28% |
| 74.71 | A | 76.36 | 73.15 | 1.59 ± 0.01 | 1.79 | Ga 69%, Zn 31% |
| 75.24 | A | 76.53 | 73.99 | 1.25 ± 0.02 | 1.40 | Ga 69%, Zn 30% |
| 77.25 | A | 79.11 | 75.50 | 1.78 ± 0.01 | 1.95 | Ga 75%, Zn 23% |
| 78.64 | A | 80.46 | 76.89 | 1.77 ± 0.02 | 1.90 | Ga 83%, Zn 17% |
| 79.47 | A | 81.53 | 77.50 | 1.99 ± 0.02 | 2.11 | Ga 71%, Zn 28% |
| 80.31 | A | 82.50 | 78.24 | 2.10 ± 0.01 | 2.21 | Ga 72%, Zn 27% |
| 81.49 | A | 83.17 | 79.86 | 1.63 ± 0.03 | 1.69 | Ga 66%, Zn 34% |
| 82.55 | A | 84.26 | 80.96 | 1.63 ± 0.02 | 1.66 | Ga 66%, Zn 33% |
| 83.63 | A | 85.06 | 82.25 | 1.39 ± 0.02 | 1.40 | Ga 79%, Zn 21% |
| 84.60 | A | 86.36 | 82.93 | 1.69 ± 0.01 | 1.69 | Ga 75%, Zn 25% |
| 86.42 | A | 88.37 | 84.55 | 1.89 ± 0.02 | 1.84 | Ga 70%, Zn 30% |
| 88.03 | A | 90.82 | 85.39 | 2.68 ± 0.01 | 2.57 | Ga 70%, Zn 30% |
| 88.42 | A | 89.86 | 87.02 | 1.40 ± 0.02 | 1.34 | Ga 87% |
| 93.44 | A | 95.63 | 91.34 | 2.12 ± 0.03 | 1.91 | Ga 69%, Zn 30% |
| 93.76 | A | 96.25 | 91.37 | 2.41 ± 0.03 | 2.17 | Ga 64%, Zn 34% |
| 96.48 | A | 99.04 | 94.02 | 2.48 ± 0.03 | 2.17 | Ga 69%, Zn 30% |
| 99.00 | A | 100.66 | 97.35 | 1.63 ± 0.05 | 1.39 | Ga 60%, Zn 39% |
| 99.22 | A | 100.73 | 97.69 | 1.50 ± 0.05 | 1.28 | Ga 73%, Zn 24% |
| 100.35 | A | 102.41 | 98.32 | 2.01 ± 0.05 | 1.69 | Ga 80%, Zn 19% |
| 102.11 | A | 104.15 | 100.14 | 1.98 ± 0.03 | 1.64 | Ga 68%, Zn 31% |
| 104.16 | A | 106.49 | 101.89 | 2.27 ± 0.03 | 1.84 | Ga 78%, Zn 22% |
| 105.33 | A | 107.71 | 102.97 | 2.34 ± 0.07 | 1.88 | Ga 68%, Zn 31% |
| 106.42 | A | 108.99 | 103.93 | 2.50 ± 0.04 | 1.98 | Ga 57%, Zn 42% |
| 109.72 | A | 111.90 | 107.57 | 2.14 ± 0.05 | 1.64 | Ga 69%, Zn 30% |
| 110.75 | A | 113.34 | 108.19 | 2.54 ± 0.07 | 1.94 | Ga 74%, Zn 25% |
| 111.38 | A | 113.68 | 109.10 | 2.26 ± 0.06 | 1.71 | Ga 74%, Zn 24% |
| 112.05 | A | 114.52 | 109.64 | 2.41 ± 0.05 | 1.81 | Ga 65%, Zn 34% |
| 114.24 | A | 116.75 | 111.77 | 2.46 ± 0.05 | 1.82 | Ga 78%, Zn 21% |
| 114.98 | A | 117.45 | 112.53 | 2.43 ± 0.06 | 1.78 | Ga 75%, Zn 23% |
| 117.60 | A | 120.34 | 114.87 | 2.70 ± 0.07 | 1.94 | Ga 69%, Zn 30% |
| 118.79 | A | 121.09 | 116.52 | 2.26 ± 0.06 | 1.60 | Ga 68%, Zn 30% |
| 119.70 | A | 122.29 | 117.13 | 2.55 ± 0.07 | 1.80 | Ga 67%, Zn 32% |
| 121.40 | A | 123.83 | 119.01 | 2.38 ± 0.06 | 1.65 | Ga 79%, Zn 18% |
| 122.45 | A | 125.06 | 119.89 | 2.55 ± 0.05 | 1.76 | Ga 77%, Zn 20% |
| 125.19 | A | 127.78 | 122.61 | 2.55 ± 0.07 | 1.72 | Ga 73%, Zn 26% |
| 126.76 | A | 129.54 | 124.02 | 2.72 ± 0.07 | 1.81 | Ga 74%, Zn 25% |
| 128.14 | A | 131.23 | 125.07 | 3.04 ± 0.08 | 2.00 | Ga 69%, Zn 29% |
| 128.85 | A | 132.22 | 125.55 | 3.29 ± 0.07 | 2.16 | Ga 72%, Zn 27% |
| 130.51 | A | 133.47 | 127.57 | 2.91 ± 0.08 | 1.88 | Ga 58%, Zn 39% |
| 132.87 | A | 135.31 | 130.46 | 2.39 ± 0.06 | 1.52 | Ga 69%, Zn 26% |
| 134.13 | A | 136.61 | 131.63 | 2.45 ± 0.09 | 1.54 | Ga 63%, Zn 30% |
| 135.00 | A | 138.05 | 131.97 | 3.00 ± 0.08 | 1.88 | Ga 63%, Zn 30% |
| 137.47 | A | 140.44 | 134.49 | 2.94 ± 0.10 | 1.80 | Ga 58%, Zn 39% |
| 138.08 | A | 141.06 | 135.08 | 2.95 ± 0.10 | 1.80 | Ga 66%, Zn 28% |
| 138.53 | A | 141.30 | 135.77 | 2.73 ± 0.08 | 1.66 | Ga 66%, Zn 28% |
| 140.05 | A | 143.26 | 136.88 | 3.15 ± 0.08 | 1.90 | Ga 65%, Zn 31% |
| 140.50 | A | 143.26 | 137.73 | 2.73 ± 0.09 | 1.64 | Ga 72%, Zn 16% |
| 141.48 | A | 144.39 | 138.63 | 2.84 ± 0.06 | 1.70 | Ga 73%, Zn 20% |
| 142.38 | A | 145.46 | 139.33 | 3.02 ± 0.08 | 1.79 | Ga 74%, Zn 19% |
| 144.80 | A | 147.66 | 141.96 | 2.81 ± 0.08 | 1.64 | Ga 69%, Zn 27% |
| 145.49 | A | 148.59 | 142.40 | 3.06 ± 0.09 | 1.77 | Ga 68%, Zn 26% |
| 146.79 | A | 149.25 | 144.33 | 2.42 ± 0.08 | 1.39 | Ga 74%, Zn 20% |
| 146.93 | A | 149.60 | 144.29 | 2.62 ± 0.07 | 1.51 | Ga 51%, Zn 32%, Co 17% |
| 149.08 | A | 152.17 | 146.00 | 3.05 ± 0.08 | 1.73 | Ga 59%, Zn 30% |
| 150.45 | A | 153.14 | 147.77 | 2.65 ± 0.08 | 1.49 | Ga 53%, Zn 35% |
| 151.65 | A | 154.55 | 148.73 | 2.87 ± 0.09 | 1.60 | Ga 66%, Zn 25% |
| 152.66 | A | 155.18 | 150.16 | 2.48 ± 0.07 | 1.37 | Ga 74%, Zn 22% |
| 153.97 | A | 156.88 | 151.03 | 2.88 ± 0.10 | 1.58 | Ga 78%, Zn 16% |
| 155.66 | A | 158.51 | 152.74 | 2.85 ± 0.12 | 1.55 | Ga 72%, Zn 21% |
| 159.31 | A | 162.39 | 156.21 | 3.05 ± 0.11 | 1.62 | Ga 79%, Zn 16% |
| 162.17 | A | 165.79 | 158.58 | 3.56 ± 0.10 | 1.85 | Ga 69%, Zn 24% |
| 162.65 | A | 165.95 | 159.34 | 3.26 ± 0.10 | 1.69 | Ga 66%, Zn 29% |
| 167.53 | A | 171.50 | 163.59 | 3.90 ± 0.10 | 1.97 | Ga 63%, Zn 32% |
| 169.42 | A | 173.03 | 165.83 | 3.55 ± 0.09 | 1.77 | Ga 71%, Zn 27% |
| 170.16 | A | 174.12 | 166.23 | 3.89 ± 0.10 | 1.93 | Ga 67%, Zn 29% |
| 170.93 | A | 175.23 | 166.66 | 4.23 ± 0.12 | 2.09 | Ga 76%, Zn 21% |
| 171.34 | A | 175.35 | 167.33 | 3.96 ± 0.11 | 1.95 | Ga 67%, Zn 30% |
| 172.45 | A | 176.84 | 168.09 | 4.32 ± 0.11 | 2.12 | Ga 68%, Zn 31% |
| 175.95 | A | 179.81 | 172.11 | 3.80 ± 0.11 | 1.82 | Ga 71%, Zn 27% |
| 176.73 | A | 180.55 | 172.92 | 3.77 ± 0.11 | 1.80 | Ga 64%, Zn 32% |
| 178.06 | A | 182.17 | 173.99 | 4.03 ± 0.11 | 1.91 | Ga 70%, Zn 24% |
| 179.71 | A | 183.60 | 175.90 | 3.80 ± 0.08 | 1.79 | Ga 77%, Zn 21% |
| 179.99 | A | 183.63 | 176.33 | 3.60 ± 0.11 | 1.69 | Ga 65%, Zn 29% |
| 182.16 | A | 185.91 | 178.43 | 3.69 ± 0.10 | 1.71 | Ga 58%, Zn 39% |
| 183.06 | A | 187.32 | 178.79 | 4.21 ± 0.13 | 1.94 | Ga 69%, Zn 29% |
| 186.68 | A | 191.02 | 182.34 | 4.29 ± 0.13 | 1.94 | Ga 68%, Zn 30% |
| 188.02 | A | 191.84 | 184.21 | 3.77 ± 0.11 | 1.69 | Ga 61%, Zn 36% |
| 190.26 | A | 193.52 | 186.95 | 3.24 ± 0.13 | 1.44 | Ga 73%, Zn 24% |
| 191.88 | A | 196.26 | 187.45 | 4.35 ± 0.15 | 1.91 | Ga 77%, Zn 16% |
| 192.38 | A | 196.57 | 188.21 | 4.12 ± 0.11 | 1.81 | Ga 79% |
| 192.96 | A | 196.44 | 189.48 | 3.43 ± 0.11 | 1.50 | Ga 74%, Zn 18% |
| 195.50 | A | 199.21 | 191.82 | 3.65 ± 0.10 | 1.57 | Ga 80%, Zn 17% |
| 197.43 | A | 202.76 | 192.09 | 5.27 ± 0.16 | 2.25 | Ga 76%, Zn 19% |
| 199.99 | A | 203.58 | 196.38 | 3.55 ± 0.11 | 1.50 | Ga 86% |
| 203.29 | A | 206.84 | 199.65 | 3.55 ± 0.15 | 1.47 | Ga 66%, Zn 28% |
| 206.61 | A | 210.42 | 202.67 | 3.82 ± 0.18 | 1.56 | Ga 67%, Zn 30% |
| 207.57 | A | 212.26 | 202.81 | 4.66 ± 0.17 | 1.90 | Ga 57%, Zn 29% |
| 208.37 | A | 212.15 | 204.50 | 3.78 ± 0.15 | 1.53 | Ga 68%, Zn 21% |
| 210.79 | A | 215.28 | 206.22 | 4.47 ± 0.17 | 1.79 | Ga 63%, Zn 28% |
| 213.30 | A | 217.28 | 209.22 | 3.98 ± 0.17 | 1.57 | Ga 56%, Zn 28%, Co 16% |
| 214.36 | A | 218.98 | 209.68 | 4.59 ± 0.16 | 1.81 | Ga 58%, Zn 30% |
| 219.46 | A | 223.69 | 215.17 | 4.20 ± 0.16 | 1.62 | Ga 62%, Co 20%, Zn 18% |
| 223.34 | A | 227.68 | 218.95 | 4.31 ± 0.16 | 1.63 | Ga 51%, Co 29%, Zn 20% |
| 223.70 | A | 227.86 | 219.37 | 4.19 ± 0.21 | 1.58 | Ga 56%, Zn 40% |
| 226.85 | A | 231.34 | 222.15 | 4.53 ± 0.24 | 1.69 | Ga 61%, Zn 31% |
| 227.49 | A | 231.69 | 223.22 | 4.18 ± 0.16 | 1.55 | Ga 65%, Zn 25% |
| 228.47 | A | 232.58 | 224.17 | 4.15 ± 0.22 | 1.54 | Ga 60%, Zn 35% |
| 231.51 | A | 235.00 | 227.78 | 3.56 ± 0.22 | 1.30 | Ga 55%, Zn 43% |
| 239.87 | A | 245.01 | 234.72 | 5.08 ± 0.16 | 1.79 | Co 41%, Ga 40%, Zn 19% |
| 245.14 | A | 249.84 | 240.41 | 4.65 ± 0.15 | 1.60 | Co 48%, Ga 46% |
| 246.13 | A | 250.77 | 241.46 | 4.59 ± 0.15 | 1.58 | Ga 61%, Co 21%, Zn 18% |
| 250.63 | A | 256.16 | 245.13 | 5.45 ± 0.15 | 1.83 | Co 68%, Ga 29% |
| 259.60 | A | 264.73 | 254.47 | 5.06 ± 0.15 | 1.65 | Co 62%, Ga 30% |
| 261.73 | A | 266.82 | 256.62 | 5.03 ± 0.16 | 1.62 | Co 61%, Ga 32% |
| 265.69 | A | 270.89 | 260.49 | 5.13 ± 0.15 | 1.63 | Co 63%, Ga 29% |
| 266.37 | A | 271.72 | 261.01 | 5.29 ± 0.16 | 1.68 | Co 46%, Ga 43% |
| 273.10 | A | 277.76 | 268.38 | 4.63 ± 0.17 | 1.43 | Ga 69%, Co 26% |
| 276.90 | A | 281.13 | 272.58 | 4.22 ± 0.17 | 1.29 | Ga 85% |
| 278.95 | A | 283.92 | 273.96 | 4.91 ± 0.15 | 1.49 | Ga 49%, Co 49% |
| 284.24 | A | 288.73 | 279.67 | 4.47 ± 0.18 | 1.33 | Ga 65%, Co 33% |
| 292.98 | A | 297.81 | 288.05 | 4.82 ± 0.19 | 1.39 | Ga 65%, Co 29% |
| 294.82 | A | 300.00 | 289.64 | 5.11 ± 0.15 | 1.46 | Co 51%, Ga 47% |
| 298.88 | A | 304.91 | 292.87 | 5.94 ± 0.17 | 1.68 | Co 54%, Ga 42% |
| 305.57 | A | 311.21 | 299.95 | 5.56 ± 0.15 | 1.54 | Co 51%, Ga 47% |

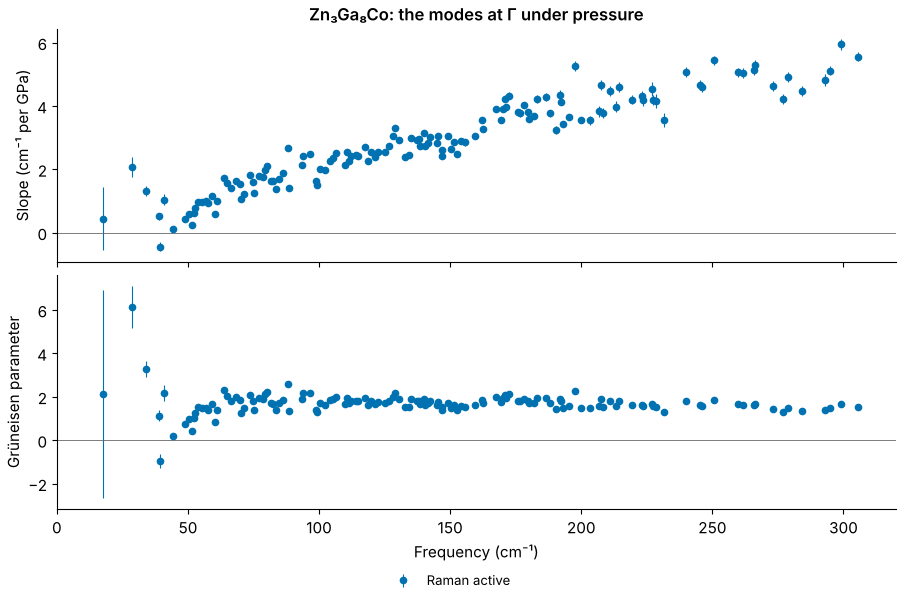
The slope with pressure (top) and the Grüneisen parameter (bottom) of each mode at Γ of ordering F2-183 (P1). An error bar is half the difference between the slopes from squeezing and from stretching.

The error bars are numerical, and rounded up. They leave out the functional's own error, which is usually the larger, and all effects of temperature.
